# Simulated properties of Sn2B2OF8, polymorph S4 (part 2 of 2)

The nominal charges in Sn2B2OF8 are Sn +2, B +3, O -2 and F -1. A structure search gave the polymorphs and their orderings their names. “The learned potential” is the interatomic potential of that search. PET-MAD and PET-OMat are open learned potentials, and are named wherever they're used. Our DFT code, like VASP, is a plane-wave DFT code. These logs supplement a report on the compound, whose other calculations supply the inputs that aren't derived here.

S8, an ordered state of polymorph S4, as relaxed in r²SCAN+rVV10 with no U, in fractional coordinates:
P1; a 4.536, b 6.687, c 11.499, α 87.4, β 84.6, γ 70.5
Sn 0.737 0.592 0.625
Sn 0.099 0.926 0.810
Sn 0.732 0.090 0.123
Sn 0.038 0.418 0.310
B 0.544 0.109 0.587
B 0.439 0.395 0.924
B 0.537 0.609 0.088
B 0.442 0.893 0.424
O 0.560 0.914 0.535
O 0.555 0.414 0.035
F 0.667 0.383 0.829
F 0.309 0.165 0.684
F 0.631 0.795 0.772
F 0.223 0.688 0.675
F 0.376 0.201 0.930
F 0.481 0.281 0.509
F 0.832 0.083 0.634
F 0.165 0.564 0.903
F 0.666 0.886 0.329
F 0.308 0.664 0.184
F 0.656 0.291 0.270
F 0.231 0.183 0.176
F 0.388 0.697 0.430
F 0.480 0.780 0.010
F 0.832 0.580 0.134
F 0.162 0.059 0.405
Sn has 3 to 5 O/F at 2.14–2.54 Å (uncounted ones from 2.61); B has 4 O/F at 1.39–1.45 Å.
By those neighbours, the Sn polyhedra share corners and edges with one another and form isolated groups and chains; the B polyhedra share corners with one another and form isolated groups. All the bonds between cations and anions together form sheets.

A calculation below may use another cell or other axes, or relax the structure again.

## NMR shieldings of Sn2B2OF8, polymorph S4

A magnetic field drives currents in the electrons, whose own field at a nucleus is −σB. The shielding tensor σ has principal values σ₁₁ ≤ σ₂₂ ≤ σ₃₃. Their mean is the isotropic shielding, which places a line under fast spinning. The span σ₃₃ − σ₁₁ and the skew, 3(mean − σ₂₂)/span, give the shape of a powder's line at rest. A spectrum shows shifts and not shieldings, δ = σ(reference) − σ, so each reference here is calculated too.

VASP finds the currents by linear response with gauge-including projectors (GIPAW), at a cutoff of 600 eV and with scalar relativity. It has that response neither for hybrids nor with the kinetic-energy density, so the functional is r²SCAN-L, the form of r²SCAN that takes the density's Laplacian in its place, on the structures as r²SCAN+rVV10 relaxed them. Its gaps are too narrow, which tends to stretch the differences between sites. The k-meshes are moved off Γ, which makes them converge faster, and each crystal is run on two. Their difference is the error bar, which leaves out the functional's error, vibrations and spin–orbit coupling. That last omission matters at and beside Sn.

VASP lists each atom's tensor without and with the field of the sample's own magnetisation. The first is used here, and that field is added for a sphere from the valence electrons' susceptibility, since spherical cores add nothing to another nucleus's isotropic shielding. VASP has two approximations to that susceptibility, and this is the one called vGv, whereas its own second column takes pGv. The tensors are then averaged over the crystal's symmetry, of which VASP may use only a part.

Polymorph S4, in its structure S8, has the space group P1 and 26 atoms in its cell.

For reference, Sn2BF7, SnB2F8 and SnB2O3F2 are relaxed in the same way and put through the same calculation. They made up the lowest mixture of competing phases at 0 K in the learned potential of the structure search. DFT may favour another mixture, so a sample that split could hold other phases, with other spectra.

### Sn2B2OF8, polymorph S4, ordering S8

Within 0.02 Å its space group is P1, and its cell of 26 atoms has these vectors in Å, which fix x, y and z: a₁ = (4.5362, 0.0000, 0.0000); a₂ = (2.2357, 6.3026, 0.0000); a₃ = (1.0920, 0.1652, 11.4460). Each atom's number in VASP's tables for this cell (a supercell has its own), its site and its fractional coordinates are:

```
  1 B1    0.54418 0.10936 0.58716
  2 B2    0.43872 0.39457 0.92383
  3 B3    0.53666 0.60863 0.08832
  4 B4    0.44216 0.89329 0.42422
  5 O1    0.56000 0.91392 0.53479
  6 O2    0.55489 0.41362 0.03486
  7 F1    0.66716 0.38270 0.82946
  8 F2    0.30856 0.16489 0.68354
  9 F3    0.63069 0.79505 0.77195
 10 F4    0.22297 0.68785 0.67482
 11 F5    0.37608 0.20074 0.92962
 12 F6    0.48113 0.28064 0.50942
 13 F7    0.83237 0.08340 0.63423
 14 F8    0.16536 0.56382 0.90292
 15 F9    0.66606 0.88640 0.32877
 16 F10   0.30777 0.66422 0.18399
 17 F11   0.65631 0.29146 0.27013
 18 F12   0.23081 0.18334 0.17624
 19 F13   0.38842 0.69708 0.42956
 20 F14   0.48020 0.78018 0.01011
 21 F15   0.83156 0.57981 0.13449
 22 F16   0.16230 0.05930 0.40471
 23 Sn1   0.73721 0.59192 0.62470
 24 Sn2   0.09925 0.92565 0.80990
 25 Sn3   0.73182 0.08972 0.12271
 26 Sn4   0.03778 0.41831 0.31022
```

| Site | Atoms in the cell | Neighbours (within 1.2 times either atom's nearest, as they are or scaled by covalent radii, with no atom but hydrogen between; a cation among anions lists only those) |
| --- | --- | --- |
| B1 | 1 | 3 F at 1.39–1.43 Å; 1 O at 1.44 Å |
| B2 | 1 | 3 F at 1.40–1.41 Å; 1 O at 1.45 Å |
| B3 | 1 | 3 F at 1.39–1.44 Å; 1 O at 1.44 Å |
| B4 | 1 | 3 F at 1.41–1.41 Å; 1 O at 1.45 Å |
| O1 | 1 | 2 B at 1.44–1.45 Å; 1 Sn at 2.27 Å |
| O2 | 1 | 2 B at 1.44–1.45 Å; 1 Sn at 2.27 Å |
| F1 | 1 | 1 B at 1.41 Å |
| F2 | 1 | 1 B at 1.43 Å; 1 Sn at 2.47 Å |
| F3 | 1 | 2 Sn at 2.14–2.28 Å; 1 F at 2.56 Å |
| F4 | 1 | 2 Sn at 2.17–2.23 Å; 1 F at 2.56 Å |
| F5 | 1 | 1 B at 1.41 Å |
| F6 | 1 | 1 B at 1.39 Å |
| F7 | 1 | 1 B at 1.42 Å; 1 Sn at 2.47 Å |
| F8 | 1 | 1 B at 1.40 Å; 1 Sn at 2.54 Å |
| F9 | 1 | 1 B at 1.41 Å |
| F10 | 1 | 1 B at 1.41 Å |
| F11 | 1 | 2 Sn at 2.14–2.26 Å |
| F12 | 1 | 2 Sn at 2.16–2.18 Å |
| F13 | 1 | 1 B at 1.41 Å |
| F14 | 1 | 1 B at 1.39 Å |
| F15 | 1 | 1 B at 1.44 Å; 1 Sn at 2.37 Å |
| F16 | 1 | 1 B at 1.41 Å; 1 Sn at 2.50 Å |
| Sn1 | 1 | 2 F at 2.14–2.23 Å; 1 O at 2.27 Å |
| Sn2 | 1 | 5 F at 2.17–2.54 Å |
| Sn3 | 1 | 2 F at 2.14–2.18 Å; 1 O at 2.27 Å |
| Sn4 | 1 | 4 F at 2.16–2.50 Å |

The main mesh makes the crystal repeat after at least 26.7 Å, with 72 k-points. On it r²SCAN-L's least direct gap is 4.67 eV. VASP's susceptibility, in 10⁻⁶ cm³ per mole of cells, and its tensors, in ppm, are:

```
Approximate magnetic susceptibility, vGv (10^-6 cm^3/mole)
     1       -169.650095          0.350809          0.328755
     2          0.313644       -165.955264         -3.944526
     3          0.287863         -3.983564       -164.761103

CSA tensor (J. Mason, Solid State Nucl. Magn. Reson. 2, 285 (1993))
  for chemical shielding  (including the isotropic core contribution)
  BDIR labels direction of applied magnetic field (i.e. B0)
  For BDIR==1, B0 along x-axis, etc.
  Induced field listed along cartesian directions for each BDIR
 ------------------------------------------------------------------------------------------
                 EXCLUDING G=0 CONTRIBUTION              INCLUDING G=0 CONTRIBUTION
 ------------------------------------------------------------------------------------------
  ion  BDIR            X           Y           Z                X           Y           Z
          (   iso_shield        span        skew ) (   iso_shield        span        skew )
 ------------------------------------------------------------------------------------------
    1     1      91.0993      1.9690     -0.1002          99.0724      1.9506     -0.1070
          2       1.5984     95.2672     -1.5333           1.5768    103.1766     -1.3332
          3       0.4206     -0.7248     91.2019           0.4159     -0.5282     99.0680
          (      92.5228      6.0147      0.6011 ) (     100.4390      5.8225      0.6370 )
    2     1      92.2697     -0.2537     -0.2301         100.2428     -0.2721     -0.2369
          2      -0.5204     90.7821      0.5251          -0.5421     98.6914      0.7252
          3      -0.9739     -0.9844     93.3290          -0.9786     -0.7878    101.1951
          (      92.1269      2.9677     -0.0175 ) (     100.0431      2.9209     -0.0088 )
    3     1      90.0995      1.7168     -2.2021          98.0725      1.6984     -2.2089
          2       1.3100     94.9969     -0.1066           1.2884    102.9062      0.0935
          3      -1.5656      0.4211     92.3965          -1.5703      0.6177    100.2626
          (      92.4976      6.7532     -0.3504 ) (     100.4138      6.7068     -0.3796 )
    4     1      92.1092      0.1396     -0.1942         100.0822      0.1212     -0.2010
          2      -0.0546     90.8632      0.7877          -0.0763     98.7726      0.9878
          3      -0.9246     -0.8000     93.2815          -0.9294     -0.6034    101.1476
          (      92.0846      2.6441      0.2249 ) (     100.0008      2.6489      0.1743 )
    5     1     164.8608     -1.0864      7.1801         172.8338     -1.1048      7.1733
          2      -6.1423    195.6944    -17.6735          -6.1639    203.6038    -17.4734
          3      -3.5629    -28.8304    151.8791          -3.5676    -28.6337    159.7452
          (     170.8114     64.2904      0.2960 ) (     178.7276     64.0371      0.2947 )
    6     1     164.6994     -0.3613      9.8215         172.6724     -0.3797      9.8148
          2      -5.9838    196.4183    -19.4369          -6.0055    204.3277    -19.2368
          3      -1.5999    -30.1367    151.3136          -1.6047    -29.9400    159.1796
          (     170.8104     67.7584      0.2808 ) (     178.7266     67.4993      0.2796 )
    7     1     256.2658     -0.3204    -26.7936         264.2388     -0.3388    -26.8003
          2       0.1389    265.8211    -10.1428           0.1172    273.7305     -9.9427
          3     -26.8043     -7.8871    296.2969         -26.8090     -7.6905    304.1630
          (     272.7946     69.0686      0.3325 ) (     280.7108     68.9266      0.3316 )
    8     1     252.4905      5.2691    -22.3638         260.4636      5.2507    -22.3706
          2       0.4337    243.0493    -12.1412           0.4121    250.9587    -11.9411
          3     -27.8162    -13.5674    273.7198         -27.8209    -13.3708    281.5859
          (     256.4199     60.4771      0.6662 ) (     264.3360     60.2762      0.6688 )
    9     1     227.4216    -13.1876    -12.0858         235.3946    -13.2060    -12.0925
          2      -8.6905    162.3806     53.6162          -8.7121    170.2899     53.8163
          3     -13.9172     53.6860    163.5605         -13.9219     53.8826    171.4266
          (     184.4542    130.5083     -0.4551 ) (     192.3704    130.8478     -0.4566 )
   10     1     203.5404    -11.4946      0.7522         211.5135    -11.5130      0.7454
          2     -13.8934    162.5150     51.3902         -13.9151    170.4243     51.5903
          3      -2.9013     54.3397    174.1318          -2.9060     54.5364    181.9979
          (     180.0624    111.2634     -0.5475 ) (     187.9786    111.6497     -0.5472 )
   11     1     277.1973     19.2277      4.7648         285.1704     19.2093      4.7581
          2      21.2790    287.6144     -2.1586          21.2574    295.5238     -1.9585
          3      13.7539      5.6707    260.6192          13.7492      5.8674    268.4853
          (     275.1437     50.2434      0.5032 ) (     283.0598     50.1952      0.5121 )
   12     1     278.7140      5.1721     -4.8490         286.6870      5.1537     -4.8558
          2       5.0842    294.1993    -21.9245           5.0625    302.1087    -21.7244
          3      -1.1290    -18.0837    283.9500          -1.1337    -17.8871    291.8161
          (     285.6211     42.4439      0.5599 ) (     293.5373     42.0719      0.5614 )
   13     1     273.2815     -8.4584     27.3888         281.2546     -8.4767     27.3821
          2       0.2556    229.5037    -18.0620           0.2339    237.4130    -17.8619
          3      32.5239    -18.6694    265.6593          32.5192    -18.4728    273.5254
          (     256.1482     82.7342      0.3911 ) (     264.0643     82.5289      0.3959 )
   14     1     266.3501     -9.4653      1.8968         274.3232     -9.4837      1.8900
          2      -7.9504    303.1837    -25.9007          -7.9721    311.0931    -25.7006
          3       3.7389    -26.8537    255.9538           3.7342    -26.6571    263.8198
          (     275.1625     72.5007      0.4309 ) (     283.0787     72.2476      0.4307 )
   15     1     255.2332      0.5977    -27.0268         263.2062      0.5793    -27.0336
          2       0.8093    265.9757    -11.6116           0.7877    273.8851    -11.4115
          3     -25.9865     -8.8018    296.4172         -25.9912     -8.6052    304.2833
          (     272.5420     69.7634      0.3401 ) (     280.4582     69.6112      0.3388 )
   16     1     264.6706     -0.5893    -15.1596         272.6437     -0.6077    -15.1663
          2      -5.3288    252.5767     -4.7748          -5.3505    260.4860     -4.5747
          3     -21.2414     -6.1884    281.8333         -21.2461     -5.9918    289.6993
          (     266.3602     46.2989      0.5306 ) (     274.2764     46.1537      0.5364 )
   17     1     229.2808     24.3260     13.4123         237.2538     24.3076     13.4055
          2      28.2038    165.5266     53.3964          28.1821    173.4360     53.5965
          3      11.3986     54.1982    166.7644          11.3939     54.3948    174.6304
          (     187.1906    141.2607     -0.2170 ) (     195.1067    141.5671     -0.2194 )
   18     1     207.7734    -20.2671    -11.9663         215.7464    -20.2855    -11.9731
          2     -21.5879    167.1820     53.5126         -21.6096    175.0914     53.7127
          3     -17.3712     56.1953    182.4705         -17.3759     56.3920    190.3366
          (     185.8087    127.3159     -0.1491 ) (     193.7248    127.6876     -0.1503 )
   19     1     274.2321     12.4096      0.8245         282.2051     12.3912      0.8177
          2      14.2104    287.2735     -1.5023          14.1888    295.1829     -1.3022
          3       7.5833      5.0344    259.7337           7.5786      5.2310    267.5998
          (     273.7464     37.5235      0.5518 ) (     281.6626     37.5514      0.5536 )
   20     1     277.7061      7.5537      0.6354         285.6791      7.5353      0.6286
          2       7.3371    289.2307    -23.3866           7.3154    297.1401    -23.1865
          3       4.5809    -20.3145    281.7144           4.5762    -20.1179    289.5805
          (     282.8837     47.6342      0.1876 ) (     290.7999     47.2547      0.1858 )
   21     1     263.9982    -10.9477     29.4336         271.9712    -10.9661     29.4268
          2      -3.2602    218.6560    -22.3815          -3.2819    226.5654    -22.1814
          3      32.6698    -22.4844    263.7890          32.6651    -22.2878    271.6551
          (     248.8144     91.6828      0.3752 ) (     256.7306     91.4667      0.3786 )
   22     1     264.5711    -14.7198      0.3023         272.5441    -14.7382      0.2956
          2     -12.6620    303.7570    -27.5688         -12.6837    311.6663    -27.3687
          3       0.7658    -27.8358    251.6542           0.7611    -27.6392    259.5203
          (     273.3274     80.1120      0.4030 ) (     281.2436     79.8739      0.4030 )
   23     1    3723.0513   -157.1810    -96.6186        3731.0243   -157.1994    -96.6253
          2    -163.0266   4077.4821    181.3089        -163.0483   4085.3915    181.5090
          3     -93.2855    207.3954   3708.5770         -93.2902    207.5920   3716.4430
          (    3836.3701    615.5061      0.8226 ) (    3844.2863    615.7453      0.8225 )
   24     1    3988.7412    -82.6817   -100.5900        3996.7143    -82.7001   -100.5968
          2     -78.5172   4060.1938    277.5034         -78.5389   4068.1032    277.7035
          3    -109.0498    283.8171   4167.5804        -109.0545    284.0137   4175.4465
          (    4072.1718    610.4985      0.6000 ) (    4080.0880    610.8805      0.5993 )
   25     1    3734.0593   -161.5772    -97.3333        3742.0323   -161.5956    -97.3400
          2    -170.3878   4075.0600    171.1124        -170.4095   4082.9694    171.3125
          3    -115.7577    199.3082   3712.1857        -115.7624    199.5048   3720.0518
          (    3840.4350    617.1770      0.7815 ) (    3848.3511    617.3819      0.7815 )
   26     1    3964.6168     55.0352     71.9241        3972.5898     55.0168     71.9173
          2      79.6479   4059.8629    286.1627          79.6263   4067.7723    286.3628
          3      73.4352    289.7155   4164.7026          73.4305    289.9121   4172.5687
          (    4063.0608    606.7641      0.5906 ) (    4070.9769    607.1330      0.5899 )
```

The susceptibility's mean is -166.8. For a cell of 327.2 Å³ that is -0.846×10⁻⁶ by volume, so the sample's own field adds −(8π/3) × (-0.846) = 7.09 ppm. Atom 1's tensor without that term has the diagonal 91.10, 95.27, 91.20, whose mean is 92.52. With the term, and averaged over like atoms, B1 has 99.61 ppm. Like atoms differ by at most 0.00 ppm before they are averaged.

| Site | σ₁₁ | σ₂₂ | σ₃₃ | Isotropic |
| --- | --- | --- | --- | --- |
| B1 | 97.3 | 98.4 | 103.1 | 99.6 |
| B2 | 97.7 | 99.3 | 100.7 | 99.2 |
| B3 | 95.8 | 100.4 | 102.5 | 99.6 |
| B4 | 97.9 | 99.1 | 100.6 | 99.2 |
| O1 | 149.0 | 171.7 | 213.1 | 177.9 |
| O2 | 147.2 | 171.7 | 214.8 | 177.9 |
| F1 | 249.3 | 272.2 | 318.2 | 279.9 |
| F2 | 240.1 | 250.1 | 300.4 | 263.5 |
| F3 | 116.2 | 211.4 | 247.0 | 191.5 |
| F4 | 121.1 | 207.6 | 232.8 | 187.2 |
| F5 | 261.4 | 273.7 | 311.6 | 282.2 |
| F6 | 275.6 | 284.9 | 317.7 | 292.7 |
| F7 | 227.4 | 252.4 | 310.0 | 263.2 |
| F8 | 251.3 | 271.9 | 323.6 | 282.3 |
| F9 | 248.8 | 271.7 | 318.4 | 279.6 |
| F10 | 254.5 | 265.2 | 300.7 | 273.5 |
| F11 | 118.3 | 204.6 | 259.9 | 194.3 |
| F12 | 125.9 | 199.3 | 253.5 | 192.9 |
| F13 | 265.5 | 273.9 | 303.1 | 280.8 |
| F14 | 267.8 | 287.1 | 315.1 | 290.0 |
| F15 | 215.9 | 244.4 | 307.4 | 255.9 |
| F16 | 245.8 | 269.8 | 325.7 | 280.4 |
| Sn1 | 3620.0 | 3674.7 | 4235.7 | 3843.5 |
| Sn2 | 3834.8 | 3957.3 | 4445.7 | 4079.3 |
| Sn3 | 3619.2 | 3686.7 | 4236.6 | 3847.5 |
| Sn4 | 3826.3 | 3950.8 | 4433.4 | 4070.2 |

The coarser mesh makes the crystal repeat after at least 20.1 Å, with 30 k-points. On it r²SCAN-L's least direct gap is 4.67 eV. VASP's susceptibility, in 10⁻⁶ cm³ per mole of cells, and its tensors, in ppm, are:

```
Approximate magnetic susceptibility, vGv (10^-6 cm^3/mole)
     1       -169.287097          0.299103          0.340832
     2          0.329302       -165.752664         -3.826065
     3          0.241224         -3.877545       -164.720339

CSA tensor (J. Mason, Solid State Nucl. Magn. Reson. 2, 285 (1993))
  for chemical shielding  (including the isotropic core contribution)
  BDIR labels direction of applied magnetic field (i.e. B0)
  For BDIR==1, B0 along x-axis, etc.
  Induced field listed along cartesian directions for each BDIR
 ------------------------------------------------------------------------------------------
                 EXCLUDING G=0 CONTRIBUTION              INCLUDING G=0 CONTRIBUTION
 ------------------------------------------------------------------------------------------
  ion  BDIR            X           Y           Z                X           Y           Z
          (   iso_shield        span        skew ) (   iso_shield        span        skew )
 ------------------------------------------------------------------------------------------
    1     1      91.0895      1.9677     -0.0982          99.0522      1.9504     -0.1059
          2       1.5967     95.2616     -1.5435           1.5737    103.1672     -1.3476
          3       0.4213     -0.7330     91.1935           0.4208     -0.5395     99.0605
          (      92.5148      6.0236      0.5999 ) (     100.4266      5.8363      0.6330 )
    2     1      92.2644     -0.2538     -0.2321         100.2271     -0.2712     -0.2399
          2      -0.5202     90.7806      0.5263          -0.5433     98.6862      0.7222
          3      -0.9756     -0.9827     93.3149          -0.9761     -0.7892    101.1819
          (      92.1200      2.9581     -0.0166 ) (     100.0317      2.9136     -0.0060 )
    3     1      90.0912      1.7150     -2.2005          98.0539      1.6977     -2.2083
          2       1.3070     94.9919     -0.1170           1.2840    102.8975      0.0789
          3      -1.5647      0.4124     92.3882          -1.5652      0.6059    100.2552
          (      92.4904      6.7532     -0.3478 ) (     100.4022      6.7071     -0.3777 )
    4     1      92.1038      0.1387     -0.1977         100.0665      0.1214     -0.2055
          2      -0.0550     90.8602      0.7896          -0.0781     98.7659      0.9855
          3      -0.9277     -0.7969     93.2672          -0.9282     -0.6034    101.1342
          (      92.0771      2.6362      0.2271 ) (      99.9888      2.6428      0.1802 )
    5     1     164.7066     -1.0118      7.2528         172.6693     -1.0291      7.2450
          2      -6.0859    195.7312    -17.6677          -6.1090    203.6369    -17.4718
          3      -3.4637    -28.8504    151.8059          -3.4642    -28.6569    159.6729
          (     170.7479     64.3722      0.2994 ) (     178.6597     64.1213      0.2984 )
    6     1     164.5274     -0.3279      9.9201         172.4901     -0.3452      9.9123
          2      -5.9471    196.4634    -19.4339          -5.9701    204.3690    -19.2380
          3      -1.4867    -30.1483    151.2360          -1.4872    -29.9548    159.1030
          (     170.7423     67.8719      0.2838 ) (     178.6541     67.6158      0.2828 )
    7     1     256.5096     -0.3083    -26.8740         264.4723     -0.3257    -26.8818
          2       0.1305    265.9792    -10.1911           0.1074    273.8848     -9.9953
          3     -26.8201     -7.9154    296.4329         -26.8206     -7.7218    304.2999
          (     272.9739     69.1002      0.3332 ) (     280.8857     68.9637      0.3324 )
    8     1     252.6112      5.2585    -22.4218         260.5739      5.2411    -22.4296
          2       0.4174    243.2170    -12.3104           0.3944    251.1226    -12.1145
          3     -27.8693    -13.6442    273.9574         -27.8698    -13.4506    281.8244
          (     256.5952     60.7225      0.6631 ) (     264.5070     60.5246      0.6657 )
    9     1     227.2818    -13.2219    -12.1043         235.2445    -13.2392    -12.1121
          2      -8.6569    162.2983     53.7203          -8.6799    170.2039     53.9162
          3     -13.9051     53.6943    163.5746         -13.9056     53.8879    171.4416
          (     184.3849    130.5189     -0.4558 ) (     192.2967    130.8469     -0.4573 )
   10     1     203.5143    -11.4943      0.7655         211.4770    -11.5117      0.7578
          2     -13.8687    162.4673     51.4717         -13.8918    170.3729     51.6676
          3      -2.8637     54.3518    174.1093          -2.8642     54.5454    181.9763
          (     180.0303    111.3337     -0.5481 ) (     187.9421    111.7119     -0.5477 )
   11     1     277.4202     19.1996      4.7117         285.3829     19.1823      4.7040
          2      21.2693    287.9126     -2.1974          21.2462    295.8182     -2.0015
          3      13.7041      5.5435    260.8614          13.7036      5.7370    268.7284
          (     275.3981     50.2082      0.5014 ) (     283.3098     50.1585      0.5100 )
   12     1     279.0599      5.1406     -4.8124         287.0226      5.1233     -4.8201
          2       5.1029    294.4826    -22.0122           5.0798    302.3882    -21.8163
          3      -1.0729    -18.1506    284.2548          -1.0734    -17.9571    292.1218
          (     285.9324     42.5808      0.5544 ) (     293.8442     42.2139      0.5562 )
   13     1     273.4484     -8.4531     27.3606         281.4111     -8.4705     27.3529
          2       0.2317    229.7107    -18.1946           0.2087    237.6163    -17.9988
          3      32.5119    -18.7313    265.9279          32.5114    -18.5378    273.7949
          (     256.3623     82.8128      0.3887 ) (     264.2741     82.6108      0.3935 )
   14     1     266.3953     -9.4315      1.8672         274.3580     -9.4488      1.8594
          2      -7.9498    303.3438    -25.9055          -7.9729    311.2494    -25.7097
          3       3.7260    -26.8573    255.9157           3.7255    -26.6638    263.7827
          (     275.2183     72.6286      0.4302 ) (     283.1301     72.3781      0.4301 )
   15     1     255.4804      0.6276    -27.0670         263.4431      0.6103    -27.0747
          2       0.8110    266.1325    -11.6674           0.7879    274.0381    -11.4715
          3     -25.9936     -8.8147    296.5750         -25.9941     -8.6212    304.4420
          (     272.7293     69.7628      0.3418 ) (     280.6411     69.6164      0.3404 )
   16     1     264.8074     -0.6221    -15.2241         272.7701     -0.6395    -15.2318
          2      -5.3829    252.7277     -4.9251          -5.4060    260.6333     -4.7292
          3     -21.3132     -6.2500    282.0852         -21.3137     -6.0565    289.9522
          (     266.5401     46.5542      0.5255 ) (     274.4519     46.4116      0.5311 )
   17     1     229.1344     24.3036     13.4151         237.0971     24.2863     13.4074
          2      28.2449    165.4478     53.4780          28.2218    173.3534     53.6739
          3      11.4240     54.2248    166.7955          11.4235     54.4183    174.6625
          (     187.1259    141.2804     -0.2173 ) (     195.0377    141.5772     -0.2196 )
   18     1     207.7395    -20.2541    -11.9622         215.7022    -20.2714    -11.9700
          2     -21.5539    167.1308     53.5620         -21.5770    175.0364     53.7579
          3     -17.3324     56.2048    182.4362         -17.3329     56.3983    190.3032
          (     185.7688    127.3404     -0.1500 ) (     193.6806    127.7030     -0.1512 )
   19     1     274.4382     12.3564      0.7407         282.4009     12.3391      0.7329
          2      14.1789    287.5764     -1.5226          14.1559    295.4820     -1.3267
          3       7.5221      4.9166    259.9629           7.5216      5.1101    267.8299
          (     273.9925     37.4781      0.5515 ) (     281.9043     37.5008      0.5533 )
   20     1     278.0939      7.5351      0.7048         286.0566      7.5178      0.6971
          2       7.3579    289.4936    -23.4573           7.3348    297.3993    -23.2614
          3       4.6469    -20.3892    282.0200           4.6464    -20.1956    289.8870
          (     283.2025     47.7717      0.1812 ) (     291.1143     47.3995      0.1795 )
   21     1     264.1236    -10.9437     29.3833         272.0863    -10.9610     29.3755
          2      -3.2635    218.8500    -22.5160          -3.2865    226.7556    -22.3201
          3      32.6332    -22.5522    264.0527          32.6327    -22.3586    271.9197
          (     249.0088     91.7460      0.3730 ) (     256.9205     91.5340      0.3763 )
   22     1     264.6154    -14.7067      0.2418         272.5781    -14.7241      0.2341
          2     -12.6844    303.9259    -27.6044         -12.7075    311.8315    -27.4085
          3       0.7573    -27.8280    251.6400           0.7568    -27.6345    259.5070
          (     273.3938     80.2574      0.4025 ) (     281.3055     80.0216      0.4027 )
   23     1    3723.3127   -157.1067    -96.6632        3731.2754   -157.1240    -96.6709
          2    -162.9644   4077.6534    181.4198        -162.9875   4085.5590    181.6157
          3     -93.3314    207.4859   3708.6123         -93.3319    207.6795   3716.4793
          (    3836.5261    615.7050      0.8218 ) (    3844.4379    615.9369      0.8217 )
   24     1    3989.0578    -82.5910   -100.6293        3997.0205    -82.6084   -100.6370
          2     -78.5126   4060.3672    277.6758         -78.5357   4068.2728    277.8716
          3    -109.0998    283.7407   4167.8951        -109.1003    283.9343   4175.7621
          (    4072.4400    610.6264      0.5996 ) (    4080.3518    611.0008      0.5990 )
   25     1    3734.4301   -161.4740    -97.4543        3742.3928   -161.4913    -97.4620
          2    -170.2930   4075.3168    171.1470        -170.3161   4083.2224    171.3428
          3    -115.8877    199.3252   3712.3305        -115.8882    199.5187   3720.1975
          (    3840.6924    617.3440      0.7803 ) (    3848.6042    617.5426      0.7804 )
   26     1    3965.0550     54.8589     71.8691        3973.0177     54.8415     71.8613
          2      79.4675   4059.9599    286.3085          79.4444   4067.8655    286.5044
          3      73.4166    289.7246   4165.0898          73.4161    289.9181   4172.9568
          (    4063.3682    606.9060      0.5896 ) (    4071.2800    607.2687      0.5889 )
```

The susceptibility's mean is -166.6. For a cell of 327.2 Å³ that is -0.845×10⁻⁶ by volume, so the sample's own field adds −(8π/3) × (-0.845) = 7.08 ppm. Atom 1's tensor without that term has the diagonal 91.09, 95.26, 91.19, whose mean is 92.51. With the term, and averaged over like atoms, B1 has 99.60 ppm. Like atoms differ by at most 0.00 ppm before they are averaged.

| Site | σ₁₁ | σ₂₂ | σ₃₃ | Isotropic |
| --- | --- | --- | --- | --- |
| B1 | 97.3 | 98.4 | 103.1 | 99.6 |
| B2 | 97.7 | 99.2 | 100.6 | 99.2 |
| B3 | 95.8 | 100.4 | 102.5 | 99.6 |
| B4 | 97.9 | 99.0 | 100.5 | 99.2 |
| O1 | 148.9 | 171.5 | 213.1 | 177.8 |
| O2 | 147.1 | 171.5 | 214.8 | 177.8 |
| F1 | 249.4 | 272.4 | 318.4 | 280.1 |
| F2 | 240.1 | 250.2 | 300.7 | 263.7 |
| F3 | 116.1 | 211.4 | 246.9 | 191.5 |
| F4 | 121.1 | 207.5 | 232.7 | 187.1 |
| F5 | 261.7 | 274.0 | 311.8 | 282.5 |
| F6 | 275.8 | 285.2 | 318.0 | 293.0 |
| F7 | 227.5 | 252.6 | 310.2 | 263.4 |
| F8 | 251.2 | 272.0 | 323.7 | 282.3 |
| F9 | 249.0 | 271.9 | 318.6 | 279.8 |
| F10 | 254.5 | 265.4 | 300.9 | 273.6 |
| F11 | 118.2 | 204.6 | 259.8 | 194.2 |
| F12 | 125.8 | 199.3 | 253.5 | 192.9 |
| F13 | 265.8 | 274.2 | 303.3 | 281.1 |
| F14 | 268.0 | 287.5 | 315.4 | 290.3 |
| F15 | 216.0 | 244.7 | 307.6 | 256.1 |
| F16 | 245.8 | 269.8 | 325.8 | 280.5 |
| Sn1 | 3620.0 | 3675.0 | 4235.9 | 3843.6 |
| Sn2 | 3835.0 | 3957.6 | 4446.0 | 4079.5 |
| Sn3 | 3619.3 | 3687.2 | 4236.8 | 3847.8 |
| Sn4 | 3826.4 | 3951.3 | 4433.6 | 4070.5 |

| Site | Atoms | Isotropic shielding (ppm) | Span (ppm) | Skew |
| --- | --- | --- | --- | --- |
| B1 | 1 | 99.6 ± <0.1 | 5.8 ± <0.1 | +0.64 |
| B2 | 1 | 99.2 ± <0.1 | 2.9 ± <0.1 | -0.05 |
| B3 | 1 | 99.6 ± <0.1 | 6.7 ± <0.1 | -0.37 |
| B4 | 1 | 99.2 ± <0.1 | 2.7 ± <0.1 | +0.13 |
| O1 | 1 | 177.9 ± 0.1 | 64.1 ± 0.1 | +0.29 |
| O2 | 1 | 177.9 ± 0.1 | 67.5 ± 0.1 | +0.28 |
| F1 | 1 | 279.9 ± 0.2 | 68.9 ± <0.1 | +0.33 |
| F2 | 1 | 263.5 ± 0.2 | 60.3 ± 0.3 | +0.67 |
| F3 | 1 | 191.5 ± 0.1 | 130.9 ± <0.1 | -0.46 |
| F4 | 1 | 187.2 ± <0.1 | 111.6 ± 0.1 | -0.55 |
| F5 | 1 | 282.2 ± 0.2 | 50.2 ± <0.1 | +0.51 |
| F6 | 1 | 292.7 ± 0.3 | 42.1 ± 0.1 | +0.56 |
| F7 | 1 | 263.2 ± 0.2 | 82.6 ± 0.1 | +0.39 |
| F8 | 1 | 282.3 ± <0.1 | 72.3 ± 0.1 | +0.43 |
| F9 | 1 | 279.6 ± 0.2 | 69.6 ± <0.1 | +0.34 |
| F10 | 1 | 273.5 ± 0.2 | 46.2 ± 0.3 | +0.54 |
| F11 | 1 | 194.3 ± 0.1 | 141.6 ± <0.1 | -0.22 |
| F12 | 1 | 192.9 ± <0.1 | 127.7 ± <0.1 | -0.15 |
| F13 | 1 | 280.8 ± 0.2 | 37.6 ± 0.1 | +0.55 |
| F14 | 1 | 290.0 ± 0.3 | 47.3 ± 0.1 | +0.18 |
| F15 | 1 | 255.9 ± 0.2 | 91.5 ± 0.1 | +0.38 |
| F16 | 1 | 280.4 ± 0.1 | 79.9 ± 0.1 | +0.40 |
| Sn1 | 1 | 3843.5 ± 0.1 | 615.7 ± 0.2 | +0.82 |
| Sn2 | 1 | 4079.3 ± 0.3 | 610.8 ± 0.1 | +0.60 |
| Sn3 | 1 | 3847.5 ± 0.2 | 617.4 ± 0.2 | +0.78 |
| Sn4 | 1 | 4070.2 ± 0.3 | 607.1 ± 0.1 | +0.59 |

### Sn2BF7, a competing phase

Within 0.02 Å its space group is Pnma, and its cell of 40 atoms has these vectors in Å, which fix x, y and z: a₁ = (0.0000, -5.2896, 0.0000); a₂ = (-8.4509, 0.0000, 0.0000); a₃ = (0.0000, 0.0000, -13.6723). Each atom's number in VASP's tables for this cell (a supercell has its own), its site and its fractional coordinates are:

```
  1 B1    0.75000 0.70476 0.62377
  2 B1    0.75000 0.20476 0.87623
  3 B1    0.25000 0.29524 0.37623
  4 B1    0.25000 0.79524 0.12377
  5 F1    0.75000 0.73065 0.52185
  6 F1    0.75000 0.23065 0.97815
  7 F1    0.25000 0.26935 0.47815
  8 F1    0.25000 0.76935 0.02185
  9 F2    0.50009 0.15704 0.64574
 10 F2    0.99991 0.65704 0.85426
 11 F2    0.49991 0.84296 0.35426
 12 F2    0.00009 0.34296 0.14574
 13 F3    0.75000 0.08776 0.45974
 14 F3    0.75000 0.58776 0.04026
 15 F3    0.25000 0.91224 0.54026
 16 F3    0.25000 0.41224 0.95974
 17 F2    0.00009 0.84296 0.35426
 18 F2    0.49991 0.34296 0.14574
 19 F2    0.99991 0.15704 0.64574
 20 F2    0.50009 0.65704 0.85426
 21 F4    0.53139 0.12051 0.85194
 22 F4    0.96861 0.62051 0.64806
 23 F4    0.46861 0.87949 0.14806
 24 F4    0.03139 0.37949 0.35194
 25 F5    0.75000 0.85127 0.67248
 26 F5    0.75000 0.35127 0.82752
 27 F5    0.25000 0.14873 0.32752
 28 F5    0.25000 0.64873 0.17248
 29 F4    0.03139 0.87949 0.14806
 30 F4    0.46861 0.37949 0.35194
 31 F4    0.96861 0.12051 0.85194
 32 F4    0.53139 0.62051 0.64806
 33 Sn1   0.25000 0.71640 0.44568
 34 Sn1   0.25000 0.21640 0.05432
 35 Sn1   0.75000 0.28360 0.55432
 36 Sn1   0.75000 0.78360 0.94568
 37 Sn2   0.75000 0.02210 0.30730
 38 Sn2   0.75000 0.52210 0.19270
 39 Sn2   0.25000 0.97790 0.69270
 40 Sn2   0.25000 0.47790 0.80730
```

| Site | Atoms in the cell | Neighbours (within 1.2 times either atom's nearest, as they are or scaled by covalent radii, with no atom but hydrogen between; a cation among anions lists only those) |
| --- | --- | --- |
| B1 | 4 | 4 F at 1.40–1.41 Å |
| F1 | 4 | 1 B at 1.41 Å |
| F2 | 8 | 2 Sn at 2.11 Å |
| F3 | 4 | 2 Sn at 2.10–2.16 Å |
| F4 | 8 | 1 B at 1.40 Å |
| F5 | 4 | 1 B at 1.41 Å |
| Sn1 | 4 | 3 F at 2.10–2.11 Å |
| Sn2 | 4 | 3 F at 2.11–2.16 Å |

The main mesh makes the crystal repeat after at least 27.3 Å, with 48 k-points. On it r²SCAN-L's least direct gap is 4.70 eV. VASP's susceptibility, in 10⁻⁶ cm³ per mole of cells, and its tensors, in ppm, are:

```
Approximate magnetic susceptibility, vGv (10^-6 cm^3/mole)
     1       -279.518130          0.000000          0.000000
     2          0.000000       -275.842507          0.000000
     3          0.000000          0.000000       -280.675850

CSA tensor (J. Mason, Solid State Nucl. Magn. Reson. 2, 285 (1993))
  for chemical shielding  (including the isotropic core contribution)
  BDIR labels direction of applied magnetic field (i.e. B0)
  For BDIR==1, B0 along x-axis, etc.
  Induced field listed along cartesian directions for each BDIR
 ------------------------------------------------------------------------------------------
                 EXCLUDING G=0 CONTRIBUTION              INCLUDING G=0 CONTRIBUTION
 ------------------------------------------------------------------------------------------
  ion  BDIR            X           Y           Z                X           Y           Z
          (   iso_shield        span        skew ) (   iso_shield        span        skew )
 ------------------------------------------------------------------------------------------
    1     1      93.5492      0.0000     -0.3849         100.8153      0.0000     -0.3849
          2       0.0000     94.2520      0.0000           0.0000    101.4004      0.0000
          3      -1.0075     -0.0000     92.2078          -1.0075     -0.0000     99.4543
          (      93.3363      2.3402     -0.6524 ) (     100.5567      2.2391     -0.7391 )
    2     1      93.5492      0.0000      0.3849         100.8153      0.0000      0.3849
          2       0.0000     94.2520      0.0000           0.0000    101.4004      0.0000
          3       1.0075      0.0000     92.2078           1.0075      0.0000     99.4543
          (      93.3363      2.3402     -0.6524 ) (     100.5567      2.2391     -0.7391 )
    3     1      93.5492      0.0000     -0.3849         100.8153      0.0000     -0.3849
          2       0.0000     94.2520      0.0000           0.0000    101.4004      0.0000
          3      -1.0075     -0.0000     92.2078          -1.0075     -0.0000     99.4543
          (      93.3363      2.3402     -0.6524 ) (     100.5567      2.2391     -0.7391 )
    4     1      93.5492      0.0000      0.3849         100.8153      0.0000      0.3849
          2       0.0000     94.2520     -0.0000           0.0000    101.4004     -0.0000
          3       1.0075      0.0000     92.2078           1.0075      0.0000     99.4543
          (      93.3363      2.3402     -0.6524 ) (     100.5567      2.2391     -0.7391 )
    5     1     237.0569      0.0000     -9.1127         244.3229      0.0000     -9.1127
          2       0.0000    275.5946     -0.0000           0.0000    282.7430     -0.0000
          3      -6.4972     -0.0000    291.5574          -6.4972     -0.0000    298.8039
          (     268.0696     56.6920     -0.3982 ) (     275.2900     56.6732     -0.3945 )
    6     1     237.0569      0.0000      9.1127         244.3229      0.0000      9.1127
          2      -0.0000    275.5946      0.0000          -0.0000    282.7430      0.0000
          3       6.4972      0.0000    291.5574           6.4972      0.0000    298.8039
          (     268.0696     56.6920     -0.3982 ) (     275.2900     56.6732     -0.3945 )
    7     1     237.0569      0.0000     -9.1127         244.3229      0.0000     -9.1127
          2       0.0000    275.5946     -0.0000           0.0000    282.7430     -0.0000
          3      -6.4972     -0.0000    291.5574          -6.4972     -0.0000    298.8039
          (     268.0696     56.6920     -0.3982 ) (     275.2900     56.6732     -0.3945 )
    8     1     237.0569      0.0000      9.1127         244.3229      0.0000      9.1127
          2      -0.0000    275.5946      0.0000          -0.0000    282.7430      0.0000
          3       6.4972      0.0000    291.5574           6.4972      0.0000    298.8039
          (     268.0696     56.6920     -0.3982 ) (     275.2900     56.6732     -0.3945 )
    9     1     227.2847     94.6888    -69.4083         234.5508     94.6888    -69.4083
          2      90.9192    207.5485    -65.7241          90.9192    214.6969    -65.7241
          3     -70.5073    -68.5937    181.4450         -70.5073    -68.5937    188.6915
          (     205.4261    239.6928      0.9347 ) (     212.6464    239.7253      0.9341 )
   10     1     227.2847    -94.6888     69.4083         234.5508    -94.6888     69.4083
          2     -90.9192    207.5485    -65.7241         -90.9192    214.6969    -65.7241
          3      70.5073    -68.5937    181.4450          70.5073    -68.5937    188.6915
          (     205.4261    239.6928      0.9347 ) (     212.6464    239.7253      0.9341 )
   11     1     227.2847     94.6888    -69.4083         234.5508     94.6888    -69.4083
          2      90.9192    207.5485    -65.7241          90.9192    214.6969    -65.7241
          3     -70.5073    -68.5937    181.4450         -70.5073    -68.5937    188.6915
          (     205.4261    239.6928      0.9347 ) (     212.6464    239.7253      0.9341 )
   12     1     227.2847    -94.6888     69.4083         234.5508    -94.6888     69.4083
          2     -90.9192    207.5485    -65.7241         -90.9192    214.6969    -65.7241
          3      70.5073    -68.5937    181.4450          70.5073    -68.5937    188.6915
          (     205.4261    239.6928      0.9347 ) (     212.6464    239.7253      0.9341 )
   13     1     208.9757     -0.0000     78.4097         216.2418     -0.0000     78.4097
          2      -0.0000    141.8192     -0.0000          -0.0000    148.9676     -0.0000
          3      82.1320      0.0000    266.3307          82.1320      0.0000    273.5772
          (     205.7085    181.0737      0.8830 ) (     212.9288    181.1783      0.8818 )
   14     1     208.9757     -0.0000    -78.4097         216.2418     -0.0000    -78.4097
          2       0.0000    141.8192     -0.0000           0.0000    148.9676     -0.0000
          3     -82.1320      0.0000    266.3307         -82.1320      0.0000    273.5772
          (     205.7085    181.0737      0.8830 ) (     212.9288    181.1783      0.8818 )
   15     1     208.9757     -0.0000     78.4097         216.2418     -0.0000     78.4097
          2       0.0000    141.8192     -0.0000           0.0000    148.9676     -0.0000
          3      82.1320      0.0000    266.3307          82.1320      0.0000    273.5772
          (     205.7085    181.0737      0.8830 ) (     212.9288    181.1783      0.8818 )
   16     1     208.9757     -0.0000    -78.4097         216.2418     -0.0000    -78.4097
          2       0.0000    141.8192      0.0000           0.0000    148.9676      0.0000
          3     -82.1320      0.0000    266.3307         -82.1320      0.0000    273.5772
          (     205.7085    181.0737      0.8830 ) (     212.9288    181.1783      0.8818 )
   17     1     227.2847    -94.6888    -69.4083         234.5508    -94.6888    -69.4083
          2     -90.9192    207.5485     65.7241         -90.9192    214.6969     65.7241
          3     -70.5073     68.5937    181.4450         -70.5073     68.5937    188.6915
          (     205.4261    239.6928      0.9347 ) (     212.6464    239.7253      0.9341 )
   18     1     227.2847     94.6888     69.4083         234.5508     94.6888     69.4083
          2      90.9192    207.5485     65.7241          90.9192    214.6969     65.7241
          3      70.5073     68.5937    181.4450          70.5073     68.5937    188.6915
          (     205.4261    239.6928      0.9347 ) (     212.6464    239.7253      0.9341 )
   19     1     227.2847    -94.6888    -69.4083         234.5508    -94.6888    -69.4083
          2     -90.9192    207.5485     65.7241         -90.9192    214.6969     65.7241
          3     -70.5073     68.5937    181.4450         -70.5073     68.5937    188.6915
          (     205.4261    239.6928      0.9347 ) (     212.6464    239.7253      0.9341 )
   20     1     227.2847     94.6888     69.4083         234.5508     94.6888     69.4083
          2      90.9192    207.5485     65.7241          90.9192    214.6969     65.7241
          3      70.5073     68.5937    181.4450          70.5073     68.5937    188.6915
          (     205.4261    239.6928      0.9347 ) (     212.6464    239.7253      0.9341 )
   21     1     279.3958     18.7947     10.9086         286.6619     18.7947     10.9086
          2      23.8484    296.4476     17.8266          23.8484    303.5959     17.8266
          3      13.3233     16.2596    279.4955          13.3233     16.2596    286.7420
          (     285.1129     56.4181      0.8519 ) (     292.3333     56.3825      0.8519 )
   22     1     279.3958    -18.7947    -10.9086         286.6619    -18.7947    -10.9086
          2     -23.8484    296.4476     17.8266         -23.8484    303.5959     17.8266
          3     -13.3233     16.2596    279.4955         -13.3233     16.2596    286.7420
          (     285.1129     56.4181      0.8519 ) (     292.3333     56.3825      0.8519 )
   23     1     279.3958     18.7947     10.9086         286.6619     18.7947     10.9086
          2      23.8484    296.4476     17.8266          23.8484    303.5959     17.8266
          3      13.3233     16.2596    279.4955          13.3233     16.2596    286.7420
          (     285.1129     56.4181      0.8519 ) (     292.3333     56.3825      0.8519 )
   24     1     279.3958    -18.7947    -10.9086         286.6619    -18.7947    -10.9086
          2     -23.8484    296.4476     17.8266         -23.8484    303.5959     17.8266
          3     -13.3233     16.2596    279.4955         -13.3233     16.2596    286.7420
          (     285.1129     56.4181      0.8519 ) (     292.3333     56.3825      0.8519 )
   25     1     288.5789      0.0000     21.2471         295.8450      0.0000     21.2471
          2       0.0000    285.1866      0.0000           0.0000    292.3350      0.0000
          3      16.3380      0.0000    256.8873          16.3380      0.0000    264.1338
          (     276.8842     49.1629     -0.5066 ) (     284.1046     49.1755     -0.5021 )
   26     1     288.5789      0.0000    -21.2471         295.8450      0.0000    -21.2471
          2       0.0000    285.1866      0.0000           0.0000    292.3350      0.0000
          3     -16.3380      0.0000    256.8873         -16.3380      0.0000    264.1338
          (     276.8842     49.1629     -0.5066 ) (     284.1046     49.1755     -0.5021 )
   27     1     288.5789      0.0000     21.2471         295.8450      0.0000     21.2471
          2       0.0000    285.1866      0.0000           0.0000    292.3350      0.0000
          3      16.3380      0.0000    256.8873          16.3380      0.0000    264.1338
          (     276.8842     49.1629     -0.5066 ) (     284.1046     49.1755     -0.5021 )
   28     1     288.5789      0.0000    -21.2471         295.8450      0.0000    -21.2471
          2       0.0000    285.1866      0.0000           0.0000    292.3350      0.0000
          3     -16.3380      0.0000    256.8873         -16.3380      0.0000    264.1338
          (     276.8842     49.1629     -0.5066 ) (     284.1046     49.1755     -0.5021 )
   29     1     279.3958    -18.7947     10.9086         286.6619    -18.7947     10.9086
          2     -23.8484    296.4476    -17.8266         -23.8484    303.5959    -17.8266
          3      13.3233    -16.2596    279.4955          13.3233    -16.2596    286.7420
          (     285.1129     56.4181      0.8519 ) (     292.3333     56.3825      0.8519 )
   30     1     279.3958     18.7947    -10.9086         286.6619     18.7947    -10.9086
          2      23.8484    296.4476    -17.8266          23.8484    303.5959    -17.8266
          3     -13.3233    -16.2596    279.4955         -13.3233    -16.2596    286.7420
          (     285.1129     56.4181      0.8519 ) (     292.3333     56.3825      0.8519 )
   31     1     279.3958    -18.7947     10.9086         286.6619    -18.7947     10.9086
          2     -23.8484    296.4476    -17.8266         -23.8484    303.5959    -17.8266
          3      13.3233    -16.2596    279.4955          13.3233    -16.2596    286.7420
          (     285.1129     56.4181      0.8519 ) (     292.3333     56.3825      0.8519 )
   32     1     279.3958     18.7947    -10.9086         286.6619     18.7947    -10.9086
          2      23.8484    296.4476    -17.8266          23.8484    303.5959    -17.8266
          3     -13.3233    -16.2596    279.4955         -13.3233    -16.2596    286.7420
          (     285.1129     56.4181      0.8519 ) (     292.3333     56.3825      0.8519 )
   33     1    4188.6290      0.0000    -90.0146        4195.8950      0.0000    -90.0146
          2      -0.0000   3577.6950      0.0000          -0.0000   3584.8433      0.0000
          3     -67.9090     -0.0000   3667.6281         -67.9090     -0.0000   3674.8746
          (    3811.3173    622.6384      0.7487 ) (    3818.5377    622.7556      0.7484 )
   34     1    4188.6290      0.0000     90.0146        4195.8950      0.0000     90.0146
          2      -0.0000   3577.6950      0.0000          -0.0000   3584.8433      0.0000
          3      67.9090      0.0000   3667.6281          67.9090      0.0000   3674.8746
          (    3811.3173    622.6384      0.7487 ) (    3818.5377    622.7556      0.7484 )
   35     1    4188.6290      0.0000    -90.0146        4195.8950      0.0000    -90.0146
          2      -0.0000   3577.6950      0.0000          -0.0000   3584.8433      0.0000
          3     -67.9090      0.0000   3667.6281         -67.9090      0.0000   3674.8746
          (    3811.3173    622.6384      0.7487 ) (    3818.5377    622.7556      0.7484 )
   36     1    4188.6290      0.0000     90.0146        4195.8950      0.0000     90.0146
          2      -0.0000   3577.6950     -0.0000          -0.0000   3584.8433     -0.0000
          3      67.9090      0.0000   3667.6281          67.9090      0.0000   3674.8746
          (    3811.3173    622.6384      0.7487 ) (    3818.5377    622.7556      0.7484 )
   37     1    3932.5247      0.0000   -258.1759        3939.7908      0.0000   -258.1759
          2      -0.0000   3675.8666      0.0000          -0.0000   3683.0150      0.0000
          3    -292.1176      0.0000   4034.6041        -292.1176      0.0000   4041.8506
          (    3880.9985    587.5385      0.9052 ) (    3888.2188    587.6446      0.9048 )
   38     1    3932.5247      0.0000    258.1759        3939.7908      0.0000    258.1759
          2      -0.0000   3675.8666      0.0000          -0.0000   3683.0150      0.0000
          3     292.1176     -0.0000   4034.6041         292.1176     -0.0000   4041.8506
          (    3880.9985    587.5385      0.9052 ) (    3888.2188    587.6446      0.9048 )
   39     1    3932.5247      0.0000   -258.1759        3939.7908      0.0000   -258.1759
          2      -0.0000   3675.8666      0.0000          -0.0000   3683.0150      0.0000
          3    -292.1176      0.0000   4034.6041        -292.1176      0.0000   4041.8506
          (    3880.9985    587.5385      0.9052 ) (    3888.2188    587.6446      0.9048 )
   40     1    3932.5247      0.0000    258.1759        3939.7908      0.0000    258.1759
          2      -0.0000   3675.8666      0.0000          -0.0000   3683.0150      0.0000
          3     292.1176      0.0000   4034.6041         292.1176      0.0000   4041.8506
          (    3880.9985    587.5385      0.9052 ) (    3888.2188    587.6446      0.9048 )
```

The susceptibility's mean is -278.7. For a cell of 611.2 Å³ that is -0.757×10⁻⁶ by volume, so the sample's own field adds −(8π/3) × (-0.757) = 6.34 ppm. Atom 1's tensor without that term has the diagonal 93.55, 94.25, 92.21, whose mean is 93.34. With the term, and averaged over like atoms, B1 has 99.68 ppm. Like atoms differ by at most 0.00 ppm before they are averaged.

| Site | σ₁₁ | σ₂₂ | σ₃₃ | Isotropic |
| --- | --- | --- | --- | --- |
| B1 | 98.3 | 100.2 | 100.5 | 99.7 |
| F1 | 242.3 | 281.9 | 299.0 | 274.4 |
| F2 | 129.2 | 137.1 | 368.9 | 211.8 |
| F3 | 148.1 | 158.8 | 329.3 | 212.1 |
| F4 | 271.3 | 275.5 | 327.7 | 291.5 |
| F5 | 254.5 | 291.5 | 303.7 | 283.2 |
| Sn1 | 3584.0 | 3662.3 | 4206.7 | 3817.7 |
| Sn2 | 3682.1 | 3710.1 | 4269.8 | 3887.3 |

The coarser mesh makes the crystal repeat after at least 21.2 Å, with 24 k-points. On it r²SCAN-L's least direct gap is 4.74 eV. VASP's susceptibility, in 10⁻⁶ cm³ per mole of cells, and its tensors, in ppm, are:

```
Approximate magnetic susceptibility, vGv (10^-6 cm^3/mole)
     1       -280.919360          0.000000          0.000000
     2          0.000000       -275.656819          0.000000
     3          0.000000          0.000000       -280.236577

CSA tensor (J. Mason, Solid State Nucl. Magn. Reson. 2, 285 (1993))
  for chemical shielding  (including the isotropic core contribution)
  BDIR labels direction of applied magnetic field (i.e. B0)
  For BDIR==1, B0 along x-axis, etc.
  Induced field listed along cartesian directions for each BDIR
 ------------------------------------------------------------------------------------------
                 EXCLUDING G=0 CONTRIBUTION              INCLUDING G=0 CONTRIBUTION
 ------------------------------------------------------------------------------------------
  ion  BDIR            X           Y           Z                X           Y           Z
          (   iso_shield        span        skew ) (   iso_shield        span        skew )
 ------------------------------------------------------------------------------------------
    1     1      93.5511     -0.0000     -0.3866         100.8631     -0.0000     -0.3866
          2       0.0000     94.2548      0.0000           0.0000    101.4027      0.0000
          3      -1.0075      0.0000     92.2095          -1.0075      0.0000     99.4633
          (      93.3385      2.3418     -0.6523 ) (     100.5763      2.2273     -0.7740 )
    2     1      93.5511      0.0000      0.3866         100.8631      0.0000      0.3866
          2       0.0000     94.2548      0.0000           0.0000    101.4027      0.0000
          3       1.0075      0.0000     92.2095           1.0075      0.0000     99.4633
          (      93.3385      2.3418     -0.6523 ) (     100.5763      2.2273     -0.7740 )
    3     1      93.5511     -0.0000     -0.3866         100.8631     -0.0000     -0.3866
          2       0.0000     94.2548     -0.0000           0.0000    101.4027     -0.0000
          3      -1.0075     -0.0000     92.2095          -1.0075     -0.0000     99.4633
          (      93.3385      2.3418     -0.6523 ) (     100.5763      2.2273     -0.7740 )
    4     1      93.5511      0.0000      0.3866         100.8631      0.0000      0.3866
          2      -0.0000     94.2548      0.0000          -0.0000    101.4027      0.0000
          3       1.0075      0.0000     92.2095           1.0075      0.0000     99.4633
          (      93.3385      2.3418     -0.6523 ) (     100.5763      2.2273     -0.7740 )
    5     1     236.8738      0.0000     -9.0506         244.1858      0.0000     -9.0506
          2       0.0000    275.5663     -0.0000           0.0000    282.7142     -0.0000
          3      -6.5929     -0.0000    291.5248          -6.5929     -0.0000    298.7785
          (     267.9883     56.8459     -0.3999 ) (     275.2262     56.7899     -0.3956 )
    6     1     236.8738      0.0000      9.0506         244.1858      0.0000      9.0506
          2      -0.0000    275.5663      0.0000          -0.0000    282.7142      0.0000
          3       6.5929     -0.0000    291.5248           6.5929     -0.0000    298.7785
          (     267.9883     56.8459     -0.3999 ) (     275.2262     56.7899     -0.3956 )
    7     1     236.8738      0.0000     -9.0506         244.1858      0.0000     -9.0506
          2       0.0000    275.5663      0.0000           0.0000    282.7142      0.0000
          3      -6.5929     -0.0000    291.5248          -6.5929     -0.0000    298.7785
          (     267.9883     56.8459     -0.3999 ) (     275.2262     56.7899     -0.3956 )
    8     1     236.8738      0.0000      9.0506         244.1858      0.0000      9.0506
          2      -0.0000    275.5663     -0.0000          -0.0000    282.7142     -0.0000
          3       6.5929     -0.0000    291.5248           6.5929     -0.0000    298.7785
          (     267.9883     56.8459     -0.3999 ) (     275.2262     56.7899     -0.3956 )
    9     1     227.4652     94.6409    -69.3340         234.7772     94.6409    -69.3340
          2      90.8176    207.5640    -65.7070          90.8176    214.7119    -65.7070
          3     -70.4054    -68.6048    181.5791         -70.4054    -68.6048    188.8329
          (     205.5361    239.5924      0.9335 ) (     212.7740    239.6349      0.9329 )
   10     1     227.4652    -94.6409     69.3340         234.7772    -94.6409     69.3340
          2     -90.8176    207.5640    -65.7070         -90.8176    214.7119    -65.7070
          3      70.4054    -68.6048    181.5791          70.4054    -68.6048    188.8329
          (     205.5361    239.5924      0.9335 ) (     212.7740    239.6349      0.9329 )
   11     1     227.4652     94.6409    -69.3340         234.7772     94.6409    -69.3340
          2      90.8176    207.5640    -65.7070          90.8176    214.7119    -65.7070
          3     -70.4054    -68.6048    181.5791         -70.4054    -68.6048    188.8329
          (     205.5361    239.5924      0.9335 ) (     212.7740    239.6349      0.9329 )
   12     1     227.4652    -94.6409     69.3340         234.7772    -94.6409     69.3340
          2     -90.8176    207.5640    -65.7070         -90.8176    214.7119    -65.7070
          3      70.4054    -68.6048    181.5791          70.4054    -68.6048    188.8329
          (     205.5361    239.5924      0.9335 ) (     212.7740    239.6349      0.9329 )
   13     1     209.0764      0.0000     78.3710         216.3884      0.0000     78.3710
          2       0.0000    141.8119      0.0000           0.0000    148.9598      0.0000
          3      82.0333      0.0000    266.4528          82.0333      0.0000    273.7066
          (     205.7804    181.1313      0.8810 ) (     213.0182    181.2565      0.8795 )
   14     1     209.0764      0.0000    -78.3710         216.3884      0.0000    -78.3710
          2      -0.0000    141.8119      0.0000          -0.0000    148.9598      0.0000
          3     -82.0333      0.0000    266.4528         -82.0333      0.0000    273.7066
          (     205.7804    181.1313      0.8810 ) (     213.0182    181.2565      0.8795 )
   15     1     209.0764      0.0000     78.3710         216.3884      0.0000     78.3710
          2      -0.0000    141.8119      0.0000          -0.0000    148.9598      0.0000
          3      82.0333      0.0000    266.4528          82.0333      0.0000    273.7066
          (     205.7804    181.1313      0.8810 ) (     213.0182    181.2565      0.8795 )
   16     1     209.0764     -0.0000    -78.3710         216.3884     -0.0000    -78.3710
          2      -0.0000    141.8119      0.0000          -0.0000    148.9598      0.0000
          3     -82.0333      0.0000    266.4528         -82.0333      0.0000    273.7066
          (     205.7804    181.1313      0.8810 ) (     213.0182    181.2565      0.8795 )
   17     1     227.4652    -94.6409    -69.3340         234.7772    -94.6409    -69.3340
          2     -90.8176    207.5640     65.7070         -90.8176    214.7119     65.7070
          3     -70.4054     68.6048    181.5791         -70.4054     68.6048    188.8329
          (     205.5361    239.5924      0.9335 ) (     212.7740    239.6349      0.9329 )
   18     1     227.4652     94.6409     69.3340         234.7772     94.6409     69.3340
          2      90.8176    207.5640     65.7070          90.8176    214.7119     65.7070
          3      70.4054     68.6048    181.5791          70.4054     68.6048    188.8329
          (     205.5361    239.5924      0.9335 ) (     212.7740    239.6349      0.9329 )
   19     1     227.4652    -94.6409    -69.3340         234.7772    -94.6409    -69.3340
          2     -90.8176    207.5640     65.7070         -90.8176    214.7119     65.7070
          3     -70.4054     68.6048    181.5791         -70.4054     68.6048    188.8329
          (     205.5361    239.5924      0.9335 ) (     212.7740    239.6349      0.9329 )
   20     1     227.4652     94.6409     69.3340         234.7772     94.6409     69.3340
          2      90.8176    207.5640     65.7070          90.8176    214.7119     65.7070
          3      70.4054     68.6048    181.5791          70.4054     68.6048    188.8329
          (     205.5361    239.5924      0.9335 ) (     212.7740    239.6349      0.9329 )
   21     1     279.2126     18.8590     10.9257         286.5246     18.8590     10.9257
          2      23.8269    296.3702     17.8123          23.8269    303.5182     17.8123
          3      13.3229     16.2838    279.4156          13.3229     16.2838    286.6694
          (     284.9995     56.5096      0.8490 ) (     292.2374     56.4538      0.8499 )
   22     1     279.2126    -18.8590    -10.9257         286.5246    -18.8590    -10.9257
          2     -23.8269    296.3702     17.8123         -23.8269    303.5182     17.8123
          3     -13.3229     16.2838    279.4156         -13.3229     16.2838    286.6694
          (     284.9995     56.5096      0.8490 ) (     292.2374     56.4538      0.8499 )
   23     1     279.2126     18.8590     10.9257         286.5246     18.8590     10.9257
          2      23.8269    296.3702     17.8123          23.8269    303.5182     17.8123
          3      13.3229     16.2838    279.4156          13.3229     16.2838    286.6694
          (     284.9995     56.5096      0.8490 ) (     292.2374     56.4538      0.8499 )
   24     1     279.2126    -18.8590    -10.9257         286.5246    -18.8590    -10.9257
          2     -23.8269    296.3702     17.8123         -23.8269    303.5182     17.8123
          3     -13.3229     16.2838    279.4156         -13.3229     16.2838    286.6694
          (     284.9995     56.5096      0.8490 ) (     292.2374     56.4538      0.8499 )
   25     1     288.5374      0.0000     21.2212         295.8495      0.0000     21.2212
          2      -0.0000    285.1537      0.0000          -0.0000    292.3017      0.0000
          3      16.4382      0.0000    256.7112          16.4382      0.0000    263.9649
          (     276.8008     49.3066     -0.5082 ) (     284.0387     49.3442     -0.5024 )
   26     1     288.5374      0.0000    -21.2212         295.8495      0.0000    -21.2212
          2       0.0000    285.1537     -0.0000           0.0000    292.3017     -0.0000
          3     -16.4382      0.0000    256.7112         -16.4382      0.0000    263.9649
          (     276.8008     49.3066     -0.5082 ) (     284.0387     49.3442     -0.5024 )
   27     1     288.5374     -0.0000     21.2212         295.8495     -0.0000     21.2212
          2      -0.0000    285.1537     -0.0000          -0.0000    292.3017     -0.0000
          3      16.4382     -0.0000    256.7112          16.4382     -0.0000    263.9649
          (     276.8008     49.3066     -0.5082 ) (     284.0387     49.3442     -0.5024 )
   28     1     288.5374      0.0000    -21.2212         295.8495      0.0000    -21.2212
          2       0.0000    285.1537     -0.0000           0.0000    292.3017     -0.0000
          3     -16.4382      0.0000    256.7112         -16.4382      0.0000    263.9649
          (     276.8008     49.3066     -0.5082 ) (     284.0387     49.3442     -0.5024 )
   29     1     279.2126    -18.8590     10.9257         286.5246    -18.8590     10.9257
          2     -23.8269    296.3702    -17.8123         -23.8269    303.5182    -17.8123
          3      13.3229    -16.2838    279.4156          13.3229    -16.2838    286.6694
          (     284.9995     56.5096      0.8490 ) (     292.2374     56.4538      0.8499 )
   30     1     279.2126     18.8590    -10.9257         286.5246     18.8590    -10.9257
          2      23.8269    296.3702    -17.8123          23.8269    303.5182    -17.8123
          3     -13.3229    -16.2838    279.4156         -13.3229    -16.2838    286.6694
          (     284.9995     56.5096      0.8490 ) (     292.2374     56.4538      0.8499 )
   31     1     279.2126    -18.8590     10.9257         286.5246    -18.8590     10.9257
          2     -23.8269    296.3702    -17.8123         -23.8269    303.5182    -17.8123
          3      13.3229    -16.2838    279.4156          13.3229    -16.2838    286.6694
          (     284.9995     56.5096      0.8490 ) (     292.2374     56.4538      0.8499 )
   32     1     279.2126     18.8590    -10.9257         286.5246     18.8590    -10.9257
          2      23.8269    296.3702    -17.8123          23.8269    303.5182    -17.8123
          3     -13.3229    -16.2838    279.4156         -13.3229    -16.2838    286.6694
          (     284.9995     56.5096      0.8490 ) (     292.2374     56.4538      0.8499 )
   33     1    4188.8614      0.0000    -89.8115        4196.1734      0.0000    -89.8115
          2       0.0000   3577.8279     -0.0000           0.0000   3584.9758     -0.0000
          3     -67.7687      0.0000   3668.2202         -67.7687      0.0000   3675.4739
          (    3811.6365    622.6958      0.7471 ) (    3818.8744    622.8587      0.7469 )
   34     1    4188.8614      0.0000     89.8115        4196.1734      0.0000     89.8115
          2       0.0000   3577.8279     -0.0000           0.0000   3584.9758     -0.0000
          3      67.7687      0.0000   3668.2202          67.7687      0.0000   3675.4739
          (    3811.6365    622.6958      0.7471 ) (    3818.8744    622.8587      0.7469 )
   35     1    4188.8614      0.0000    -89.8115        4196.1734      0.0000    -89.8115
          2       0.0000   3577.8279      0.0000           0.0000   3584.9758      0.0000
          3     -67.7687      0.0000   3668.2202         -67.7687      0.0000   3675.4739
          (    3811.6365    622.6958      0.7471 ) (    3818.8744    622.8587      0.7469 )
   36     1    4188.8614      0.0000     89.8115        4196.1734      0.0000     89.8115
          2       0.0000   3577.8279      0.0000           0.0000   3584.9758      0.0000
          3      67.7687     -0.0000   3668.2202          67.7687     -0.0000   3675.4739
          (    3811.6365    622.6958      0.7471 ) (    3818.8744    622.8587      0.7469 )
   37     1    3932.6405      0.0000   -258.1033        3939.9525      0.0000   -258.1033
          2       0.0000   3676.5158     -0.0000           0.0000   3683.6637     -0.0000
          3    -291.9792      0.0000   4035.1322        -291.9792      0.0000   4042.3860
          (    3881.4295    587.1452      0.9060 ) (    3888.6674    587.2748      0.9055 )
   38     1    3932.6405      0.0000    258.1033        3939.9525      0.0000    258.1033
          2      -0.0000   3676.5158     -0.0000          -0.0000   3683.6637     -0.0000
          3     291.9792      0.0000   4035.1322         291.9792      0.0000   4042.3860
          (    3881.4295    587.1452      0.9060 ) (    3888.6674    587.2748      0.9055 )
   39     1    3932.6405      0.0000   -258.1033        3939.9525      0.0000   -258.1033
          2       0.0000   3676.5158     -0.0000           0.0000   3683.6637     -0.0000
          3    -291.9792      0.0000   4035.1322        -291.9792      0.0000   4042.3860
          (    3881.4295    587.1452      0.9060 ) (    3888.6674    587.2748      0.9055 )
   40     1    3932.6405      0.0000    258.1033        3939.9525      0.0000    258.1033
          2      -0.0000   3676.5158     -0.0000          -0.0000   3683.6637     -0.0000
          3     291.9792      0.0000   4035.1322         291.9792      0.0000   4042.3860
          (    3881.4295    587.1452      0.9060 ) (    3888.6674    587.2748      0.9055 )
```

The susceptibility's mean is -278.9. For a cell of 611.2 Å³ that is -0.758×10⁻⁶ by volume, so the sample's own field adds −(8π/3) × (-0.758) = 6.35 ppm. Atom 1's tensor without that term has the diagonal 93.55, 94.25, 92.21, whose mean is 93.34. With the term, and averaged over like atoms, B1 has 99.69 ppm. Like atoms differ by at most 0.00 ppm before they are averaged.

| Site | σ₁₁ | σ₂₂ | σ₃₃ | Isotropic |
| --- | --- | --- | --- | --- |
| B1 | 98.3 | 100.2 | 100.5 | 99.7 |
| F1 | 242.2 | 281.8 | 299.0 | 274.3 |
| F2 | 129.3 | 137.4 | 369.0 | 211.9 |
| F3 | 148.1 | 159.0 | 329.3 | 212.1 |
| F4 | 271.1 | 275.4 | 327.6 | 291.3 |
| F5 | 254.4 | 291.4 | 303.7 | 283.1 |
| Sn1 | 3584.1 | 3662.9 | 4206.9 | 3818.0 |
| Sn2 | 3682.8 | 3710.5 | 4270.0 | 3887.8 |

| Site | Atoms | Isotropic shielding (ppm) | Span (ppm) | Skew |
| --- | --- | --- | --- | --- |
| B1 | 4 | 99.7 ± <0.1 | 2.2 ± <0.1 | -0.71 |
| F1 | 4 | 274.4 ± 0.1 | 56.7 ± 0.1 | -0.39 |
| F2 | 8 | 211.8 ± 0.1 | 239.7 ± 0.1 | +0.93 |
| F3 | 4 | 212.1 ± 0.1 | 181.2 ± 0.1 | +0.88 |
| F4 | 8 | 291.5 ± 0.1 | 56.4 ± 0.1 | +0.85 |
| F5 | 4 | 283.2 ± 0.1 | 49.1 ± 0.2 | -0.50 |
| Sn1 | 4 | 3817.7 ± 0.3 | 622.7 ± 0.1 | +0.75 |
| Sn2 | 4 | 3887.3 ± 0.4 | 587.6 ± 0.4 | +0.90 |

### SnB2F8, a competing phase

Within 0.02 Å its space group is C2, and its cell of 11 atoms has these vectors in Å, which fix x, y and z: a₁ = (0.0000, -5.0273, 0.0000); a₂ = (-4.7108, 2.5137, 0.0000); a₃ = (2.4796, 0.0000, -5.6302). Each atom's number in VASP's tables for this cell (a supercell has its own), its site and its fractional coordinates are:

```
  1 B1    0.18591 0.40648 0.18975
  2 B1    0.77944 0.59352 0.81025
  3 F1    0.61629 0.71316 0.74848
  4 F1    0.90313 0.28684 0.25152
  5 F2    0.16484 0.32788 0.94809
  6 F2    0.83696 0.67212 0.05191
  7 F3    0.05965 0.69539 0.72870
  8 F3    0.36426 0.30461 0.27130
  9 F4    0.34428 0.74009 0.31077
 10 F4    0.60419 0.25991 0.68923
 11 Sn1   0.09138 0.00000 0.50000
```

| Site | Atoms in the cell | Neighbours (within 1.2 times either atom's nearest, as they are or scaled by covalent radii, with no atom but hydrogen between; a cation among anions lists only those) |
| --- | --- | --- |
| B1 | 2 | 4 F at 1.38–1.44 Å |
| F1 | 2 | 1 B at 1.38 Å |
| F2 | 2 | 1 B at 1.38 Å; 1 Sn at 2.60 Å |
| F3 | 2 | 1 B at 1.42 Å; 1 Sn at 2.46 Å |
| F4 | 2 | 1 B at 1.44 Å; 1 Sn at 2.33 Å |
| Sn1 | 1 | 6 F at 2.33–2.60 Å |

The main mesh makes the crystal repeat after at least 26.8 Å, with 180 k-points. On it r²SCAN-L's least direct gap is 5.65 eV. VASP's susceptibility, in 10⁻⁶ cm³ per mole of cells, and its tensors, in ppm, are:

```
Approximate magnetic susceptibility, vGv (10^-6 cm^3/mole)
     1        -68.763623          0.000000          0.642378
     2          0.000000        -68.877721         -0.000000
     3          0.640526         -0.000000        -67.621238

CSA tensor (J. Mason, Solid State Nucl. Magn. Reson. 2, 285 (1993))
  for chemical shielding  (including the isotropic core contribution)
  BDIR labels direction of applied magnetic field (i.e. B0)
  For BDIR==1, B0 along x-axis, etc.
  Induced field listed along cartesian directions for each BDIR
 ------------------------------------------------------------------------------------------
                 EXCLUDING G=0 CONTRIBUTION              INCLUDING G=0 CONTRIBUTION
 ------------------------------------------------------------------------------------------
  ion  BDIR            X           Y           Z                X           Y           Z
          (   iso_shield        span        skew ) (   iso_shield        span        skew )
 ------------------------------------------------------------------------------------------
    1     1      89.3701      2.5127     -3.0021          96.9094      2.5127     -3.0739
          2       2.4645     93.4906     -2.1695           2.4645    101.0426     -2.1695
          3      -3.2943     -1.7642     95.4963          -3.3595     -1.7642    102.9183
          (      92.7857     10.8749      0.1284 ) (     100.2901     10.8990      0.1283 )
    2     1      89.3701     -2.5127     -3.0021          96.9094     -2.5127     -3.0739
          2      -2.4645     93.4906      2.1695          -2.4645    101.0426      2.1695
          3      -3.2943      1.7642     95.4963          -3.3595      1.7642    102.9183
          (      92.7857     10.8749      0.1284 ) (     100.2901     10.8990      0.1283 )
    3     1     289.8066     -4.9511     -4.6473         297.3459     -4.9511     -4.7191
          2      -9.4000    299.2175     11.3574          -9.4000    306.7695     11.3574
          3      -2.4741      9.2534    267.2611          -2.5393      9.2534    274.6831
          (     285.4284     41.9407     -0.0447 ) (     292.9328     42.0728     -0.0466 )
    4     1     289.8066      4.9511     -4.6473         297.3459      4.9511     -4.7191
          2       9.4000    299.2175    -11.3574           9.4000    306.7695    -11.3574
          3      -2.4741     -9.2534    267.2611          -2.5393     -9.2534    274.6831
          (     285.4284     41.9407     -0.0447 ) (     292.9328     42.0728     -0.0466 )
    5     1     265.7455     -5.3111      0.8852         273.2848     -5.3111      0.8134
          2      -3.9544    256.6577    -11.3642          -3.9544    264.2096    -11.3642
          3      -0.4517     -7.7514    347.8063          -0.5169     -7.7514    355.2284
          (     290.0698     94.9121      0.7129 ) (     297.5743     94.7899      0.7125 )
    6     1     265.7455      5.3111      0.8852         273.2848      5.3111      0.8134
          2       3.9544    256.6577     11.3642           3.9544    264.2096     11.3642
          3      -0.4517      7.7514    347.8063          -0.5169      7.7514    355.2284
          (     290.0698     94.9121      0.7129 ) (     297.5743     94.7899      0.7125 )
    7     1     278.0445     -3.4880    -24.6484         285.5838     -3.4880    -24.7202
          2       7.2879    254.4951     -6.6838           7.2879    262.0471     -6.6838
          3     -24.6096     -1.1597    254.9725         -24.6748     -1.1597    262.3945
          (     262.5040     55.0852      0.4365 ) (     270.0085     55.2557      0.4327 )
    8     1     278.0445      3.4880    -24.6484         285.5838      3.4880    -24.7202
          2      -7.2879    254.4951      6.6838          -7.2879    262.0471      6.6838
          3     -24.6096      1.1597    254.9725         -24.6748      1.1597    262.3945
          (     262.5040     55.0852      0.4365 ) (     270.0085     55.2557      0.4327 )
    9     1     264.7434    -21.5910     38.1836         272.2827    -21.5910     38.1118
          2     -18.6422    274.7021    -25.9109         -18.6422    282.2541    -25.9109
          3      37.6561    -26.6769    240.9891          37.5909    -26.6769    248.4111
          (     260.1449    105.5373      0.2308 ) (     267.6493    105.4897      0.2303 )
   10     1     264.7434     21.5910     38.1836         272.2827     21.5910     38.1118
          2      18.6422    274.7021     25.9109          18.6422    282.2541     25.9109
          3      37.6561     26.6769    240.9891          37.5909     26.6769    248.4111
          (     260.1449    105.5373      0.2308 ) (     267.6493    105.4897      0.2303 )
   11     1    4302.5038      0.0000    -29.7460        4310.0431      0.0000    -29.8178
          2       0.0000   4408.6647     -0.0000           0.0000   4416.2167     -0.0000
          3     -31.2883     -0.0000   4288.9618         -31.3535     -0.0000   4296.3838
          (    4333.3768    144.1912      0.1328 ) (    4340.8812    144.3421      0.1315 )
```

The susceptibility's mean is -68.4. For a cell of 133.3 Å³ that is -0.852×10⁻⁶ by volume, so the sample's own field adds −(8π/3) × (-0.852) = 7.14 ppm. Atom 1's tensor without that term has the diagonal 89.37, 93.49, 95.50, whose mean is 92.79. With the term, and averaged over like atoms, B1 has 99.92 ppm. Like atoms differ by at most 0.00 ppm before they are averaged.

| Site | σ₁₁ | σ₂₂ | σ₃₃ | Isotropic |
| --- | --- | --- | --- | --- |
| B1 | 94.7 | 99.5 | 105.6 | 99.9 |
| F1 | 271.2 | 293.2 | 313.3 | 292.6 |
| F2 | 261.1 | 274.7 | 355.9 | 297.2 |
| F3 | 246.0 | 261.7 | 301.3 | 269.6 |
| F4 | 218.6 | 259.2 | 324.1 | 267.3 |
| Sn1 | 4271.5 | 4334.2 | 4415.9 | 4340.5 |

The coarser mesh makes the crystal repeat after at least 17.9 Å, with 48 k-points. On it r²SCAN-L's least direct gap is 5.72 eV. VASP's susceptibility, in 10⁻⁶ cm³ per mole of cells, and its tensors, in ppm, are:

```
Approximate magnetic susceptibility, vGv (10^-6 cm^3/mole)
     1        -68.718913          0.000000          0.744535
     2          0.000000        -68.838991          0.000000
     3          0.607308          0.000000        -67.510293

CSA tensor (J. Mason, Solid State Nucl. Magn. Reson. 2, 285 (1993))
  for chemical shielding  (including the isotropic core contribution)
  BDIR labels direction of applied magnetic field (i.e. B0)
  For BDIR==1, B0 along x-axis, etc.
  Induced field listed along cartesian directions for each BDIR
 ------------------------------------------------------------------------------------------
                 EXCLUDING G=0 CONTRIBUTION              INCLUDING G=0 CONTRIBUTION
 ------------------------------------------------------------------------------------------
  ion  BDIR            X           Y           Z                X           Y           Z
          (   iso_shield        span        skew ) (   iso_shield        span        skew )
 ------------------------------------------------------------------------------------------
    1     1      89.3727      2.5115     -2.9998          96.9172      2.5115     -3.0751
          2       2.4570     93.4897     -2.1716           2.4570    101.0505     -2.1716
          3      -3.2932     -1.7638     95.4933          -3.3528     -1.7638    102.9132
          (      92.7852     10.8659      0.1291 ) (     100.2936     10.8861      0.1287 )
    2     1      89.3727     -2.5115     -2.9998          96.9172     -2.5115     -3.0751
          2      -2.4570     93.4897      2.1716          -2.4570    101.0505      2.1716
          3      -3.2932      1.7638     95.4933          -3.3528      1.7638    102.9132
          (      92.7852     10.8659      0.1291 ) (     100.2936     10.8861      0.1287 )
    3     1     289.8085     -4.8753     -4.6633         297.3530     -4.8753     -4.7386
          2      -9.3481    299.1869     11.3862          -9.3481    306.7477     11.3862
          3      -2.4752      9.2758    267.2792          -2.5348      9.2758    274.6991
          (     285.4249     41.8876     -0.0483 ) (     292.9333     42.0280     -0.0503 )
    4     1     289.8085      4.8753     -4.6633         297.3530      4.8753     -4.7386
          2       9.3481    299.1869    -11.3862           9.3481    306.7477    -11.3862
          3      -2.4752     -9.2758    267.2792          -2.5348     -9.2758    274.6991
          (     285.4249     41.8876     -0.0483 ) (     292.9333     42.0280     -0.0503 )
    5     1     265.7431     -5.3281      0.9571         273.2875     -5.3281      0.8818
          2      -4.0393    256.5764    -11.3304          -4.0393    264.1373    -11.3304
          3      -0.4498     -7.7753    347.8388          -0.5094     -7.7753    355.2587
          (     290.0528     95.0437      0.7108 ) (     297.5611     94.9111      0.7104 )
    6     1     265.7431      5.3281      0.9571         273.2875      5.3281      0.8818
          2       4.0393    256.5764     11.3304           4.0393    264.1373     11.3304
          3      -0.4498      7.7753    347.8388          -0.5094      7.7753    355.2587
          (     290.0528     95.0437      0.7108 ) (     297.5611     94.9111      0.7104 )
    7     1     278.0417     -3.5466    -24.6553         285.5861     -3.5466    -24.7306
          2       7.2666    254.4150     -6.7099           7.2666    261.9758     -6.7099
          3     -24.6094     -1.1762    254.9790         -24.6690     -1.1762    262.3989
          (     262.4786     55.0958      0.4384 ) (     269.9870     55.2673      0.4343 )
    8     1     278.0417      3.5466    -24.6553         285.5861      3.5466    -24.7306
          2      -7.2666    254.4150      6.7099          -7.2666    261.9758      6.7099
          3     -24.6094      1.1762    254.9790         -24.6690      1.1762    262.3989
          (     262.4786     55.0958      0.4384 ) (     269.9870     55.2673      0.4343 )
    9     1     264.7713    -21.6259     38.1505         272.3158    -21.6259     38.0753
          2     -18.6955    274.6831    -25.9261         -18.6955    282.2439    -25.9261
          3      37.5957    -26.6836    241.0339          37.5361    -26.6836    248.4538
          (     260.1628    105.4786      0.2330 ) (     267.6712    105.4370      0.2324 )
   10     1     264.7713     21.6259     38.1505         272.3158     21.6259     38.0753
          2      18.6955    274.6831     25.9261          18.6955    282.2439     25.9261
          3      37.5957     26.6836    241.0339          37.5361     26.6836    248.4538
          (     260.1628    105.4786      0.2330 ) (     267.6712    105.4370      0.2324 )
   11     1    4302.4564      0.0000    -29.7402        4310.0009      0.0000    -29.8155
          2       0.0000   4408.7494      0.0000           0.0000   4416.3103      0.0000
          3     -31.3067      0.0000   4288.8966         -31.3663      0.0000   4296.3165
          (    4333.3675    144.3403      0.1335 ) (    4340.8759    144.4983      0.1323 )
```

The susceptibility's mean is -68.4. For a cell of 133.3 Å³ that is -0.851×10⁻⁶ by volume, so the sample's own field adds −(8π/3) × (-0.851) = 7.13 ppm. Atom 1's tensor without that term has the diagonal 89.37, 93.49, 95.49, whose mean is 92.79. With the term, and averaged over like atoms, B1 has 99.92 ppm. Like atoms differ by at most 0.00 ppm before they are averaged.

| Site | σ₁₁ | σ₂₂ | σ₃₃ | Isotropic |
| --- | --- | --- | --- | --- |
| B1 | 94.7 | 99.4 | 105.6 | 99.9 |
| F1 | 271.2 | 293.3 | 313.2 | 292.6 |
| F2 | 261.0 | 274.7 | 355.9 | 297.2 |
| F3 | 246.0 | 261.6 | 301.2 | 269.6 |
| F4 | 218.7 | 259.1 | 324.1 | 267.3 |
| Sn1 | 4271.4 | 4334.1 | 4415.9 | 4340.5 |

| Site | Atoms | Isotropic shielding (ppm) | Span (ppm) | Skew |
| --- | --- | --- | --- | --- |
| B1 | 2 | 99.9 ± <0.1 | 10.9 ± <0.1 | +0.13 |
| F1 | 2 | 292.6 ± <0.1 | 42.1 ± <0.1 | -0.05 |
| F2 | 2 | 297.2 ± <0.1 | 94.8 ± 0.1 | +0.71 |
| F3 | 2 | 269.6 ± <0.1 | 55.3 ± <0.1 | +0.43 |
| F4 | 2 | 267.3 ± <0.1 | 105.5 ± 0.1 | +0.23 |
| Sn1 | 1 | 4340.5 ± <0.1 | 144.3 ± 0.2 | +0.13 |

### SnB2O3F2, a competing phase

Within 0.02 Å its space group is P31m, and its cell of 8 atoms has these vectors in Å, which fix x, y and z: a₁ = (4.4981, 0.0000, 0.0000); a₂ = (-2.2491, 3.8955, 0.0000); a₃ = (0.0000, 0.0000, 4.6642). Each atom's number in VASP's tables for this cell (a supercell has its own), its site and its fractional coordinates are:

```
  1 B1    0.33333 0.66667 0.32171
  2 B1    0.66667 0.33333 0.32171
  3 O1    0.39264 0.39264 0.42609
  4 O1    0.60736 0.00000 0.42609
  5 O1    0.00000 0.60736 0.42609
  6 F1    0.33333 0.66667 0.01619
  7 F1    0.66667 0.33333 0.01619
  8 Sn1   0.00000 0.00000 0.73432
```

| Site | Atoms in the cell | Neighbours (within 1.2 times either atom's nearest, as they are or scaled by covalent radii, with no atom but hydrogen between; a cation among anions lists only those) |
| --- | --- | --- |
| B1 | 2 | 1 F at 1.43 Å; 3 O at 1.47 Å |
| O1 | 3 | 2 B at 1.47 Å; 1 Sn at 2.28 Å |
| F1 | 2 | 1 B at 1.43 Å |
| Sn1 | 1 | 3 O at 2.28 Å |

The main mesh makes the crystal repeat after at least 27 Å, with 216 k-points. On it r²SCAN-L's least direct gap is 5.10 eV. VASP's susceptibility, in 10⁻⁶ cm³ per mole of cells, and its tensors, in ppm, are:

```
Approximate magnetic susceptibility, vGv (10^-6 cm^3/mole)
     1        -50.111860         -0.000000         -0.475882
     2         -0.000000        -49.593932          0.000000
     3         -0.252906          0.000000        -49.606963

CSA tensor (J. Mason, Solid State Nucl. Magn. Reson. 2, 285 (1993))
  for chemical shielding  (including the isotropic core contribution)
  BDIR labels direction of applied magnetic field (i.e. B0)
  For BDIR==1, B0 along x-axis, etc.
  Induced field listed along cartesian directions for each BDIR
 ------------------------------------------------------------------------------------------
                 EXCLUDING G=0 CONTRIBUTION              INCLUDING G=0 CONTRIBUTION
 ------------------------------------------------------------------------------------------
  ion  BDIR            X           Y           Z                X           Y           Z
          (   iso_shield        span        skew ) (   iso_shield        span        skew )
 ------------------------------------------------------------------------------------------
    1     1      91.4859     -2.4907     -0.0007         100.9340     -2.4907      0.0330
          2       2.4902     91.4849      0.0001           2.4902    100.8002      0.0001
          3      -0.0001     -0.0006     91.3850          -0.0412     -0.0006    100.7448
          (      91.4519      0.1010     -0.9779 ) (     100.8263      0.1894      0.4140 )
    2     1      91.4859      2.4907     -0.0007         100.9340      2.4907      0.0330
          2      -2.4902     91.4849     -0.0001          -2.4902    100.8002     -0.0001
          3      -0.0001      0.0006     91.3850          -0.0412      0.0006    100.7448
          (      91.4519      0.1010     -0.9779 ) (     100.8263      0.1894      0.4140 )
    3     1     157.5549      2.9379     -6.0615         167.0030      2.9379     -6.0278
          2       2.9462    160.9497    -10.5042           2.9462    170.2650    -10.5042
          3      -8.4724    -14.6884    180.6947          -8.5135    -14.6884    190.0544
          (     166.3997     34.2279      0.9242 ) (     175.7741     34.2390      0.9201 )
    4     1     162.6488     -0.0000     12.1220         172.0969     -0.0000     12.1557
          2      -0.0000    155.8518      0.0000          -0.0000    165.1671      0.0000
          3      16.9603      0.0000    180.7062          16.9191      0.0000    190.0659
          (     166.4023     34.2323      0.9246 ) (     175.7766     34.1794      0.9312 )
    5     1     157.5549     -2.9379     -6.0615         167.0030     -2.9379     -6.0278
          2      -2.9462    160.9497     10.5042          -2.9462    170.2650     10.5042
          3      -8.4724     14.6884    180.6947          -8.5135     14.6884    190.0544
          (     166.3997     34.2279      0.9242 ) (     175.7741     34.2390      0.9201 )
    6     1     255.1491      5.5514      0.0003         264.5972      5.5514      0.0340
          2      -5.5497    255.1679     -0.0009          -5.5497    264.4831     -0.0009
          3       0.0014     -0.0025    241.0008          -0.0397     -0.0025    250.3606
          (     250.4392     14.1671     -0.9973 ) (     259.8136     14.2366     -0.9840 )
    7     1     255.1491     -5.5514      0.0003         264.5972     -5.5514      0.0340
          2       5.5497    255.1679      0.0009           5.5497    264.4831      0.0009
          3       0.0014      0.0025    241.0008          -0.0397      0.0025    250.3606
          (     250.4392     14.1671     -0.9973 ) (     259.8136     14.2366     -0.9840 )
    8     1    3733.3244     -0.0000     -0.0171        3742.7725     -0.0000      0.0166
          2      -0.0000   3733.2989      0.0000          -0.0000   3742.6141      0.0000
          3       0.0047      0.0000   4198.2994          -0.0365      0.0000   4207.6591
          (    3888.3075    465.0005      0.9999 ) (    3897.6819    465.0450      0.9993 )
```

The susceptibility's mean is -49.8. For a cell of 81.7 Å³ that is -1.011×10⁻⁶ by volume, so the sample's own field adds −(8π/3) × (-1.011) = 8.47 ppm. Atom 1's tensor without that term has the diagonal 91.49, 91.48, 91.39, whose mean is 91.45. With the term, and averaged over like atoms, B1 has 99.92 ppm. Like atoms differ by at most 0.00 ppm before they are averaged.

| Site | σ₁₁ | σ₂₂ | σ₃₃ | Isotropic |
| --- | --- | --- | --- | --- |
| B1 | 99.8 | 100.0 | 100.0 | 99.9 |
| O1 | 163.0 | 164.3 | 197.2 | 174.9 |
| F1 | 249.4 | 263.6 | 263.6 | 258.9 |
| Sn1 | 3741.8 | 3741.8 | 4206.7 | 3896.8 |

The coarser mesh makes the crystal repeat after at least 22.5 Å, with 125 k-points. On it r²SCAN-L's least direct gap is 5.12 eV. VASP's susceptibility, in 10⁻⁶ cm³ per mole of cells, and its tensors, in ppm, are:

```
Approximate magnetic susceptibility, vGv (10^-6 cm^3/mole)
     1        -50.141418         -0.000000         -0.469137
     2         -0.000000        -50.016430          0.000000
     3         -0.553678          0.000000        -49.961820

CSA tensor (J. Mason, Solid State Nucl. Magn. Reson. 2, 285 (1993))
  for chemical shielding  (including the isotropic core contribution)
  BDIR labels direction of applied magnetic field (i.e. B0)
  For BDIR==1, B0 along x-axis, etc.
  Induced field listed along cartesian directions for each BDIR
 ------------------------------------------------------------------------------------------
                 EXCLUDING G=0 CONTRIBUTION              INCLUDING G=0 CONTRIBUTION
 ------------------------------------------------------------------------------------------
  ion  BDIR            X           Y           Z                X           Y           Z
          (   iso_shield        span        skew ) (   iso_shield        span        skew )
 ------------------------------------------------------------------------------------------
    1     1      91.4869     -2.4906     -0.0001         100.9486     -2.4906      0.0342
          2       2.4917     91.4844     -0.0006           2.4917    100.9180     -0.0006
          3      -0.0014     -0.0017     91.3856           0.0398     -0.0017    100.8479
          (      91.4523      0.1015     -0.9450 ) (     100.9048      0.1251     -0.3169 )
    2     1      91.4869      2.4906     -0.0001         100.9486      2.4906      0.0342
          2      -2.4917     91.4844      0.0006          -2.4917    100.9180      0.0006
          3      -0.0014      0.0017     91.3856           0.0398      0.0017    100.8479
          (      91.4523      0.1015     -0.9450 ) (     100.9048      0.1251     -0.3169 )
    3     1     157.5692      2.9334     -6.0577         167.0309      2.9334     -6.0234
          2       2.9297    160.9479    -10.5018           2.9297    170.3816    -10.5018
          3      -8.4802    -14.6807    180.7117          -8.4390    -14.6807    190.1740
          (     166.4096     34.2349      0.9231 ) (     175.8622     34.2149      0.9234 )
    4     1     162.6613     -0.0000     12.1130         172.1230     -0.0000     12.1473
          2      -0.0000    155.8390      0.0000          -0.0000    165.2727      0.0000
          3      16.9604      0.0000    180.7205          17.0017      0.0000    190.1828
          (     166.4069     34.2257      0.9263 ) (     175.8595     34.2902      0.9262 )
    5     1     157.5692     -2.9334     -6.0577         167.0309     -2.9334     -6.0234
          2      -2.9297    160.9479     10.5018          -2.9297    170.3816     10.5018
          3      -8.4802     14.6807    180.7117          -8.4390     14.6807    190.1740
          (     166.4096     34.2349      0.9231 ) (     175.8622     34.2149      0.9234 )
    6     1     255.1687      5.5557      0.0003         264.6304      5.5557      0.0346
          2      -5.5504    255.1522     -0.0144          -5.5504    264.5858     -0.0144
          3      -0.0030     -0.0035    241.0178           0.0382     -0.0035    250.4800
          (     250.4462     14.1513     -0.9976 ) (     259.8987     14.1507     -0.9936 )
    7     1     255.1687     -5.5557      0.0003         264.6304     -5.5557      0.0346
          2       5.5504    255.1522      0.0144           5.5504    264.5858      0.0144
          3      -0.0030      0.0035    241.0178           0.0382      0.0035    250.4800
          (     250.4462     14.1513     -0.9976 ) (     259.8987     14.1507     -0.9936 )
    8     1    3733.2992     -0.0000     -0.0214        3742.7609     -0.0000      0.0129
          2      -0.0000   3733.2820      0.0000          -0.0000   3742.7157      0.0000
          3       0.0212      0.0000   4198.2895           0.0625      0.0000   4207.7517
          (    3888.2902    465.0074      0.9999 ) (    3897.7428    465.0360      0.9998 )
```

The susceptibility's mean is -50.0. For a cell of 81.7 Å³ that is -1.017×10⁻⁶ by volume, so the sample's own field adds −(8π/3) × (-1.017) = 8.52 ppm. Atom 1's tensor without that term has the diagonal 91.49, 91.48, 91.39, whose mean is 91.45. With the term, and averaged over like atoms, B1 has 99.97 ppm. Like atoms differ by at most 0.00 ppm before they are averaged.

| Site | σ₁₁ | σ₂₂ | σ₃₃ | Isotropic |
| --- | --- | --- | --- | --- |
| B1 | 99.9 | 100.0 | 100.0 | 100.0 |
| O1 | 163.1 | 164.4 | 197.3 | 174.9 |
| F1 | 249.5 | 263.7 | 263.7 | 259.0 |
| Sn1 | 3741.8 | 3741.8 | 4206.8 | 3896.8 |

| Site | Atoms | Isotropic shielding (ppm) | Span (ppm) | Skew |
| --- | --- | --- | --- | --- |
| B1 | 2 | 99.9 ± <0.1 | 0.1 ± <0.1 | none |
| O1 | 3 | 174.9 ± 0.1 | 34.2 ± <0.1 | +0.92 |
| F1 | 2 | 258.9 ± 0.1 | 14.2 ± <0.1 | -1.00 |
| Sn1 | 1 | 3896.8 ± <0.1 | 464.9 ± <0.1 | +1.00 |

### Shifts

B's mean shielding in Sn2BF7 is 99.7 ppm, so B1 has a shift of 99.7 − (99.6) = +0.1 ppm. The others follow in the same way.

| Element | Reference | Its mean shielding (ppm) |
| --- | --- | --- |
| B | Sn2BF7 | 99.7 |
| O | SnB2O3F2 | 174.9 |
| F | Sn2BF7 | 253.7 |
| Sn | Sn2BF7 | 3852.5 |

| Phase | Site | Reference | Shift (ppm) |
| --- | --- | --- | --- |
| S8 | B1 | Sn2BF7 | +0.1 ± <0.1 |
| S8 | B2 | Sn2BF7 | +0.5 ± <0.1 |
| S8 | B3 | Sn2BF7 | +0.1 ± <0.1 |
| S8 | B4 | Sn2BF7 | +0.5 ± <0.1 |
| SnB2F8 | B1 | Sn2BF7 | -0.2 ± <0.1 |
| SnB2O3F2 | B1 | Sn2BF7 | -0.2 ± <0.1 |
| S8 | O1 | SnB2O3F2 | -3.0 ± 0.1 |
| S8 | O2 | SnB2O3F2 | -3.0 ± 0.1 |
| S8 | F1 | Sn2BF7 | -26.2 ± 0.2 |
| S8 | F2 | Sn2BF7 | -9.8 ± 0.2 |
| S8 | F3 | Sn2BF7 | +62.2 ± 0.1 |
| S8 | F4 | Sn2BF7 | +66.6 ± <0.1 |
| S8 | F5 | Sn2BF7 | -28.5 ± 0.3 |
| S8 | F6 | Sn2BF7 | -39.0 ± 0.3 |
| S8 | F7 | Sn2BF7 | -9.5 ± 0.2 |
| S8 | F8 | Sn2BF7 | -28.5 ± 0.1 |
| S8 | F9 | Sn2BF7 | -25.9 ± 0.2 |
| S8 | F10 | Sn2BF7 | -19.7 ± 0.2 |
| S8 | F11 | Sn2BF7 | +59.5 ± 0.1 |
| S8 | F12 | Sn2BF7 | +60.8 ± <0.1 |
| S8 | F13 | Sn2BF7 | -27.1 ± 0.2 |
| S8 | F14 | Sn2BF7 | -36.2 ± 0.3 |
| S8 | F15 | Sn2BF7 | -2.2 ± 0.2 |
| S8 | F16 | Sn2BF7 | -26.7 ± 0.1 |
| Sn2BF7 | F1 | Sn2BF7 | -20.7 ± 0.1 |
| Sn2BF7 | F2 | Sn2BF7 | +42.0 ± 0.1 |
| Sn2BF7 | F3 | Sn2BF7 | +41.7 ± 0.1 |
| Sn2BF7 | F4 | Sn2BF7 | -37.7 ± 0.1 |
| Sn2BF7 | F5 | Sn2BF7 | -29.5 ± 0.1 |
| SnB2F8 | F1 | Sn2BF7 | -38.8 ± <0.1 |
| SnB2F8 | F2 | Sn2BF7 | -43.5 ± <0.1 |
| SnB2F8 | F3 | Sn2BF7 | -15.9 ± <0.1 |
| SnB2F8 | F4 | Sn2BF7 | -13.5 ± <0.1 |
| SnB2O3F2 | F1 | Sn2BF7 | -5.2 ± 0.1 |
| S8 | Sn1 | Sn2BF7 | +9.0 ± 0.2 |
| S8 | Sn2 | Sn2BF7 | -226.8 ± 0.1 |
| S8 | Sn3 | Sn2BF7 | +5.0 ± 0.1 |
| S8 | Sn4 | Sn2BF7 | -217.7 ± 0.1 |
| Sn2BF7 | Sn1 | Sn2BF7 | +34.8 ± 0.1 |
| Sn2BF7 | Sn2 | Sn2BF7 | -34.8 ± 0.1 |
| SnB2F8 | Sn1 | Sn2BF7 | -488.0 ± 0.4 |
| SnB2O3F2 | Sn1 | Sn2BF7 | -44.3 ± 0.4 |

### Pictures

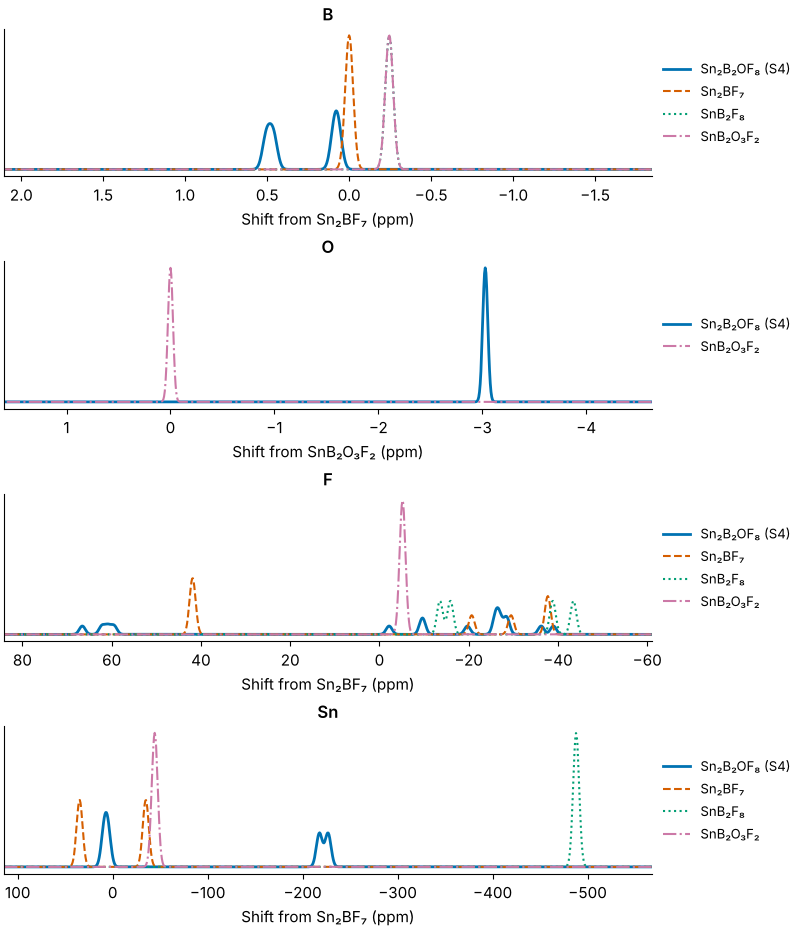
The isotropic NMR lines of Sn2B2OF8 (S4) and of its competing phases, as fast spinning would leave them, in r²SCAN-L. Areas follow the numbers of atoms. The widths are only for drawing, and quadrupolar shifts and broadening are left out.

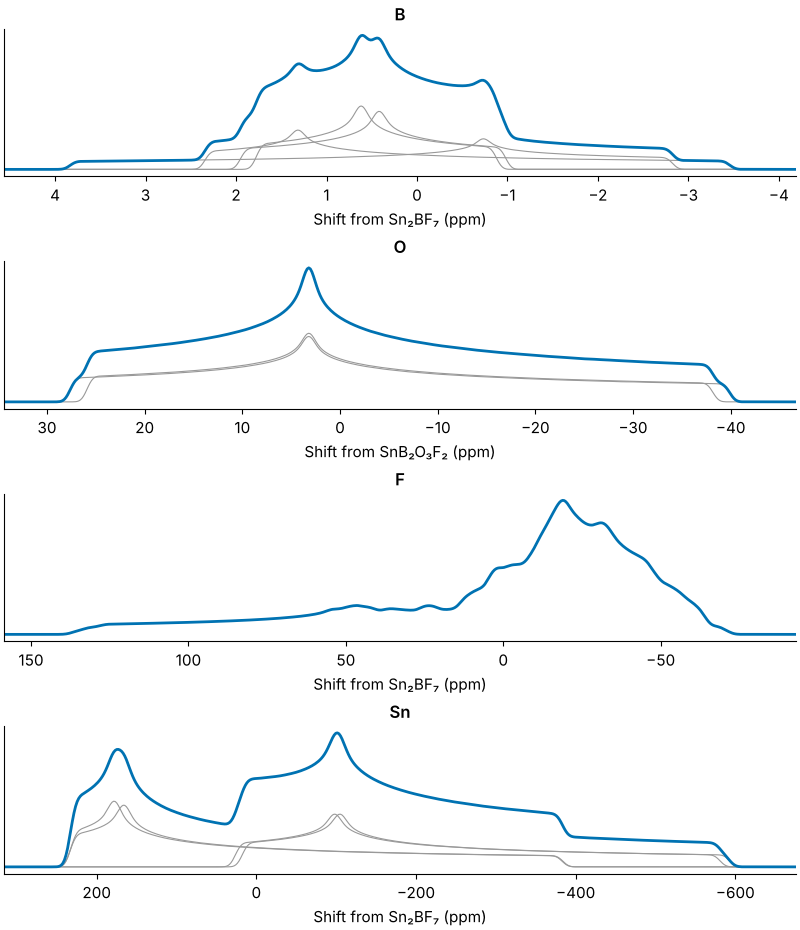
The lines of a powder of Sn2B2OF8 (S8) at rest, from the shieldings' anisotropy alone. Thick lines are the sums, and thin ones single sites. Quadrupolar and dipolar broadening are left out.

Each is the whole time from the start to the converged result. Like runs can differ several times over from one machine to another.

```
```

## Field gradients at the nuclei of Sn2B2OF8, polymorph S4

A nucleus with a spin above 1/2 isn't spherical, so its energy depends on its direction in the gradient of the electric field at its site. That gradient is a traceless tensor, zero at a cubic site, and comes mostly from the atom's own p and d electrons close to the nucleus. It is therefore a sensitive mark of how a site is bonded. Its principal values are ordered so that |Vxx| ≤ |Vyy| ≤ |Vzz|, and it is described by Vzz and the asymmetry η = |Vxx − Vyy|/|Vzz|. The sign of Vzz means little where η is near 1.

VASP finds the tensor from the all-electron density that the PAW method rebuilds inside each atom. The structures are held as they were relaxed in r²SCAN+rVV10, and the dispersion term, which hardly touches the density, is left out here. Each run is made in r²SCAN and again in LAK, a meta-GGA of another design, and the difference is the error bar. Each functional has its own zero of total energy, so the two energies can't be compared. The bar shows how far a value hangs on the functional, and leaves out the error of the structure, vibrations and spin–orbit coupling. Like atoms' values are averaged. A gradient under 0.005×10²¹ V/m² is within the numerical noise, and gets no η or coupling.

The coupling C_Q = eQVzz/h sets the levels of H = h C_Q [3Iz² − I(I + 1) + η(Ix² − Iy²)]/(4I(2I − 1)), whose transitions in no magnetic field are the lines of quadrupole resonance. Nuclear constants, which are inputs: ¹¹B, spin 3/2, Q = 40.59 mb; ¹⁷O, spin 5/2, Q = -25.6 mb; ¹¹⁹Sn's excited level, Q = -132 mb, Eγ = 23.87 keV. The usual NMR nuclei of F have no quadrupole moment, so their gradients split no NMR line.

Polymorph S4, in its structure S8, has the space group P1 and 26 atoms in its cell.

For reference, Sn2BF7, SnB2F8 and SnB2O3F2 are relaxed in the same way and put through the same calculation. They made up the lowest mixture of competing phases at 0 K in the learned potential of the structure search. DFT may favour another mixture, so a sample that split could hold other phases, with other spectra.

### Sn2B2OF8, polymorph S4, ordering S8

Within 0.02 Å its space group is P1, and its cell of 26 atoms has these vectors in Å, which fix x, y and z: a₁ = (4.5357, 0.0122, 0.0642); a₂ = (2.2192, 6.3084, -0.0169); a₃ = (0.9293, 0.2559, 11.4587). Each atom's number in VASP's tables for this cell (a supercell has its own), its site and its fractional coordinates are:

```
  1 B1    0.54418 0.10936 0.58716
  2 B2    0.43872 0.39457 0.92383
  3 B3    0.53666 0.60863 0.08832
  4 B4    0.44216 0.89329 0.42422
  5 O1    0.56000 0.91392 0.53479
  6 O2    0.55489 0.41362 0.03486
  7 F1    0.66716 0.38270 0.82946
  8 F2    0.30856 0.16489 0.68354
  9 F3    0.63069 0.79505 0.77195
 10 F4    0.22297 0.68785 0.67482
 11 F5    0.37608 0.20074 0.92962
 12 F6    0.48113 0.28064 0.50942
 13 F7    0.83237 0.08340 0.63423
 14 F8    0.16536 0.56382 0.90292
 15 F9    0.66606 0.88640 0.32878
 16 F10   0.30777 0.66422 0.18399
 17 F11   0.65631 0.29146 0.27013
 18 F12   0.23081 0.18334 0.17624
 19 F13   0.38842 0.69708 0.42956
 20 F14   0.48020 0.78018 0.01011
 21 F15   0.83156 0.57981 0.13449
 22 F16   0.16230 0.05930 0.40471
 23 Sn1   0.73721 0.59192 0.62470
 24 Sn2   0.09925 0.92565 0.80990
 25 Sn3   0.73182 0.08972 0.12271
 26 Sn4   0.03778 0.41831 0.31022
```

(This table is printed above, under “NMR shieldings of Sn2B2OF8, polymorph S4”.)

The main run is in r²SCAN, on a 6×4×2 mesh of k-points. Its settings, its last cycles and its gradients are:

```
ENCUT = 600
LASPH = True
EDIFF = 5.199999999999999e-06
ISMEAR = 0
SIGMA = 0.03
METAGGA = R2SCAN
LEFG = True

       N       E                     dE             d eps       ncg     rms          rms(c)
DAV:   8    -0.260804119454E+03    0.31227E-05   -0.80348E-05  8288   0.828E-02    0.101E-02
DAV:   9    -0.260804107378E+03    0.12076E-04   -0.22626E-05  6568   0.653E-02    0.320E-03
DAV:  10    -0.260804105796E+03    0.15812E-05   -0.67014E-06  5072   0.438E-02
   1 F= -.26080411E+03 E0= -.26080411E+03  d E =-.104689E-15

Electric field gradients (V/A^2)
---------------------------------------------------------------------
 ion       V_xx      V_yy      V_zz      V_xy      V_xz      V_yz
---------------------------------------------------------------------
   1       3.406    -4.034     0.628    -2.227    -1.590    -1.503
   2       0.892     1.952    -2.843    -0.227    -1.981    -1.059
   3       4.251    -3.748    -0.502    -1.996     0.602    -2.646
   4       1.004     1.747    -2.751    -0.829    -1.968    -1.139
   5     -69.550    40.084    29.466    22.294    68.081    24.830
   6     -71.119    41.091    30.028    21.319    67.720    25.583
   7       7.165   -67.596    60.431   -15.824  -113.723     1.699
   8      -5.546   -46.078    51.624   -18.147  -117.121    28.159
   9      23.952   -20.638    -3.315   -15.620    -8.615    66.602
  10      28.987    -7.850   -21.137   -14.828    -8.843    65.817
  11     -12.945    89.976   -77.031    89.470     5.208   -14.273
  12     -70.325    58.288    12.037     7.698     2.304  -107.858
  13      95.813   -74.642   -21.171   -24.533    92.234   -27.729
  14       6.289    71.309   -77.598   -95.412    23.827   -47.238
  15       2.871   -67.183    64.312   -12.909  -113.431    -0.216
  16      -4.268   -49.566    53.834   -25.400  -110.528    37.617
  17      24.232   -21.873    -2.359    23.757    17.469    66.183
  18      27.151    -8.720   -18.431   -24.883   -18.141    67.084
  19     -17.808    96.088   -78.280    82.142     2.195   -13.041
  20     -70.643    57.923    12.720    10.830     4.460  -108.996
  21      88.221   -74.798   -13.423   -27.634    89.784   -34.385
  22      10.568    67.275   -77.843  -100.659    24.262   -46.688
  23      99.688  -143.953    44.265    90.134    42.091   -93.419
  24      43.937    -0.209   -43.728    45.975    49.556  -126.205
  25      85.715  -136.265    50.549    94.926    44.452   -93.785
  26      58.342    -3.150   -55.192   -30.552   -41.974  -134.389
```

For an error bar it is repeated in LAK, on a 6×4×2 mesh of k-points. Its settings, its last cycles and its gradients are:

```
ENCUT = 600
LASPH = True
EDIFF = 5.199999999999999e-06
ISMEAR = 0
SIGMA = 0.03
METAGGA = LAK
LEFG = True

       N       E                     dE             d eps       ncg     rms          rms(c)
DAV:   8    -0.205370081507E+02   -0.16410E-03   -0.39283E-04 12464   0.277E-01    0.270E-02
DAV:   9    -0.205369996797E+02    0.84710E-05   -0.64142E-05 11320   0.103E-01    0.464E-03
DAV:  10    -0.205370025791E+02   -0.28995E-05   -0.78280E-06  5208   0.485E-02
   1 F= -.20537003E+02 E0= -.20537003E+02  d E =-.482163E-22

Electric field gradients (V/A^2)
---------------------------------------------------------------------
 ion       V_xx      V_yy      V_zz      V_xy      V_xz      V_yz
---------------------------------------------------------------------
   1       3.436    -4.089     0.653    -2.319    -1.648    -1.688
   2       0.887     2.072    -2.959    -0.225    -2.112    -1.155
   3       4.290    -3.815    -0.475    -2.093     0.539    -2.822
   4       0.992     1.874    -2.865    -0.828    -2.096    -1.239
   5     -67.386    37.884    29.502    22.568    67.590    26.863
   6     -68.897    38.774    30.123    21.577    67.166    27.611
   7       8.855   -67.609    58.754   -15.315  -111.677     2.702
   8      -5.133   -46.053    51.186   -19.419  -113.972    29.902
   9      21.005   -18.706    -2.299   -14.718    -8.120    61.465
  10      25.035    -6.148   -18.887   -13.976    -8.273    60.289
  11     -12.596    89.093   -76.497    88.400     3.730   -13.841
  12     -69.236    57.453    11.783     6.862     1.394  -106.860
  13      95.828   -73.247   -22.581   -24.020    89.457   -25.664
  14       7.387    68.584   -75.971   -95.153    23.460   -44.869
  15       4.776   -67.367    62.591   -12.526  -111.420     0.733
  16      -4.196   -49.478    53.674   -26.206  -108.108    38.648
  17      21.116   -19.790    -1.326    22.103    16.359    61.122
  18      23.394    -7.025   -16.368   -23.136   -16.601    61.467
  19     -17.370    95.086   -77.716    81.919     1.299   -12.621
  20     -69.474    57.101    12.373    10.043     3.079  -107.836
  21      88.667   -73.296   -15.371   -27.139    87.070   -31.912
  22      11.850    64.392   -76.242   -99.969    23.804   -44.189
  23      95.688  -139.007    43.319    86.583    40.399   -91.251
  24      42.566    -1.150   -41.416    44.397    46.910  -123.493
  25      81.997  -131.431    49.434    91.525    42.907   -91.908
  26      55.638    -3.822   -51.816   -30.338   -41.029  -131.385
```

At O2, atom 6 of the table, the tensor's principal values are 18.46, 87.02 and -105.48 V/Å². As 1 V/Å² is 10²⁰ V/m², Vzz = -10.548×10²¹ V/m², and η = |1.846 − (8.702)|/10.548 = 0.65. Its coupling is C_Q = eQVzz/h = 0.02418 × (-25.6) × (-10.548) = 6.529 MHz. At Sn1 the Mössbauer line splits by (e|QVzz|/2)√(1 + η²/3) c/Eγ = (132×10⁻³¹ × 21.394×10²¹/2) × 1.009 × c/(23.87×10³) = 1.79 mm/s.

| Site | Atoms | Vzz (10²¹ V/m²) | η |
| --- | --- | --- | --- |
| B1 | 1 | -0.526 ± 0.021 | 0.67 ± 0.04 |
| B2 | 1 | -0.389 ± 0.021 | 0.15 ± 0.02 |
| B3 | 1 | -0.545 ± 0.022 | 0.84 ± 0.04 |
| B4 | 1 | -0.393 ± 0.022 | 0.17 ± 0.02 |
| O1 | 1 | -10.475 ± 0.220 | 0.65 ± 0.06 |
| O2 | 1 | -10.548 ± 0.230 | 0.65 ± 0.06 |
| F1 | 1 | +15.117 ± 0.230 | 0.18 ± 0.02 |
| F2 | 1 | +14.929 ± 0.233 | 0.31 ± 0.02 |
| F3 | 1 | -7.950 ± 0.663 | 0.57 ± 0.03 |
| F4 | 1 | -8.075 ± 0.750 | 0.50 ± 0.03 |
| F5 | 1 | +14.216 ± 0.146 | 0.19 ± 0.01 |
| F6 | 1 | +14.557 ± 0.158 | 0.10 ± 0.01 |
| F7 | 1 | +15.192 ± 0.301 | 0.17 ± 0.01 |
| F8 | 1 | +15.154 ± 0.245 | 0.21 ± 0.01 |
| F9 | 1 | +15.138 ± 0.227 | 0.18 ± 0.02 |
| F10 | 1 | +14.938 ± 0.171 | 0.20 ± 0.02 |
| F11 | 1 | -7.946 ± 0.666 | 0.82 ± 0.03 |
| F12 | 1 | -8.097 ± 0.749 | 0.82 ± 0.03 |
| F13 | 1 | +13.960 ± 0.087 | 0.17 ± 0.01 |
| F14 | 1 | +14.678 ± 0.175 | 0.14 ± 0.02 |
| F15 | 1 | +14.822 ± 0.302 | 0.24 ± 0.02 |
| F16 | 1 | +15.507 ± 0.283 | 0.19 ± 0.01 |
| Sn1 | 1 | -21.394 ± 0.700 | 0.23 ± 0.01 |
| Sn2 | 1 | -17.123 ± 0.490 | 0.24 ± 0.01 |
| Sn3 | 1 | -21.206 ± 0.662 | 0.16 ± 0.01 |
| Sn4 | 1 | -17.745 ± 0.471 | 0.22 ± 0.01 |

| Site | Nucleus | C_Q (MHz) | Lines with no applied or hyperfine field (MHz) |
| --- | --- | --- | --- |
| B1 | ¹¹B | -0.516 ± 0.020 | 0.277 |
| B2 | ¹¹B | -0.382 ± 0.021 | 0.192 |
| B3 | ¹¹B | -0.535 ± 0.022 | 0.297 |
| B4 | ¹¹B | -0.385 ± 0.021 | 0.194 |
| O1 | ¹⁷O | +6.48 ± 0.14 | 1.35, 1.82 |
| O2 | ¹⁷O | +6.53 ± 0.14 | 1.35, 1.83 |

| Site | Nucleus | Quadrupole splitting (mm/s) |
| --- | --- | --- |
| Sn1 | ¹¹⁹Sn | 1.79 ± 0.06 |
| Sn2 | ¹¹⁹Sn | 1.43 ± 0.04 |
| Sn3 | ¹¹⁹Sn | 1.77 ± 0.06 |
| Sn4 | ¹¹⁹Sn | 1.48 ± 0.04 |

### Sn2BF7, a competing phase

Within 0.02 Å its space group is Pnma, and its cell of 40 atoms has these vectors in Å, which fix x, y and z: a₁ = (0.0000, -5.2896, 0.0000); a₂ = (-8.4509, 0.0000, 0.0000); a₃ = (0.0000, 0.0000, -13.6723). Each atom's number in VASP's tables for this cell (a supercell has its own), its site and its fractional coordinates are:

(This output is printed above, under “NMR shieldings of Sn2B2OF8, polymorph S4”.)

(This table is printed above, under “NMR shieldings of Sn2B2OF8, polymorph S4”.)

The main run is in r²SCAN, on a 5×3×2 mesh of k-points. Its settings, its last cycles and its gradients are:

```
ENCUT = 600
LASPH = True
EDIFF = 8e-06
ISMEAR = 0
SIGMA = 0.03
METAGGA = R2SCAN
LEFG = True

       N       E                     dE             d eps       ncg     rms          rms(c)
DAV:  10    -0.422543830070E+03    0.44437E-04   -0.18577E-05  3808   0.819E-02    0.108E-02
DAV:  11    -0.422543843467E+03   -0.13397E-04   -0.15659E-05  3488   0.548E-02    0.379E-03
DAV:  12    -0.422543844123E+03   -0.65554E-06   -0.90171E-06  3072   0.634E-02
   1 F= -.42254384E+03 E0= -.42254384E+03  d E =-.620922E-12

Electric field gradients (V/A^2)
---------------------------------------------------------------------
 ion       V_xx      V_yy      V_zz      V_xy      V_xz      V_yz
---------------------------------------------------------------------
   1       0.211    -0.784     0.573     0.000    -0.105     0.000
   2       0.211    -0.784     0.573    -0.000     0.105     0.000
   3       0.211    -0.784     0.573     0.000    -0.105     0.000
   4       0.211    -0.784     0.573    -0.000     0.105     0.000
   5     -82.634   -49.480   132.113    -0.000   -27.634    -0.000
   6     -82.634   -49.480   132.113     0.000    27.634     0.000
   7     -82.634   -49.480   132.113    -0.000   -27.634    -0.000
   8     -82.634   -49.480   132.113    -0.000    27.634    -0.000
   9      19.575    -2.730   -16.845    77.507   -47.033   -61.866
  10      19.575    -2.730   -16.845   -77.507    47.033   -61.866
  11      19.575    -2.730   -16.845    77.507   -47.033   -61.866
  12      19.575    -2.730   -16.845   -77.507    47.033   -61.866
  13       3.659   -64.650    60.991     0.000    72.583    -0.000
  14       3.659   -64.650    60.991    -0.000   -72.583    -0.000
  15       3.659   -64.650    60.991     0.000    72.583     0.000
  16       3.659   -64.650    60.991     0.000   -72.583     0.000
  17      19.575    -2.730   -16.845   -77.507   -47.033    61.866
  18      19.575    -2.730   -16.845    77.507    47.033    61.866
  19      19.575    -2.730   -16.845   -77.507   -47.033    61.866
  20      19.575    -2.730   -16.845    77.507    47.033    61.866
  21     -14.550    77.475   -62.925    89.538    30.176    44.026
  22     -14.550    77.475   -62.925   -89.538   -30.176    44.026
  23     -14.550    77.475   -62.925    89.538    30.176    44.026
  24     -14.550    77.475   -62.925   -89.538   -30.176    44.026
  25      86.652   -52.451   -34.201     0.000    95.220     0.000
  26      86.652   -52.451   -34.201     0.000   -95.220     0.000
  27      86.652   -52.451   -34.201    -0.000    95.220     0.000
  28      86.652   -52.451   -34.201    -0.000   -95.220    -0.000
  29     -14.550    77.475   -62.925   -89.538    30.176   -44.026
  30     -14.550    77.475   -62.925    89.538   -30.176   -44.026
  31     -14.550    77.475   -62.925   -89.538    30.176   -44.026
  32     -14.550    77.475   -62.925    89.538   -30.176   -44.026
  33    -192.613   122.547    70.067    -0.000    60.600    -0.000
  34    -192.613   122.547    70.067     0.000   -60.600    -0.000
  35    -192.613   122.547    70.067     0.000    60.600    -0.000
  36    -192.613   122.547    70.067    -0.000   -60.600    -0.000
  37     -34.619   101.396   -66.777    -0.000   157.474     0.000
  38     -34.619   101.396   -66.777    -0.000  -157.474     0.000
  39     -34.619   101.396   -66.777    -0.000   157.474     0.000
  40     -34.619   101.396   -66.777     0.000  -157.474    -0.000
```

For an error bar it is repeated in LAK, on a 5×3×2 mesh of k-points. Its settings, its last cycles and its gradients are:

```
ENCUT = 600
LASPH = True
EDIFF = 8e-06
ISMEAR = 0
SIGMA = 0.03
METAGGA = LAK
LEFG = True

       N       E                     dE             d eps       ncg     rms          rms(c)
DAV:  12     0.449741401252E+02   -0.51516E-04   -0.11732E-05  3240   0.515E-02    0.493E-02
DAV:  13     0.449741189627E+02   -0.21162E-04   -0.51825E-06  3120   0.778E-02    0.208E-02
DAV:  14     0.449741139294E+02   -0.50333E-05   -0.61209E-05  5824   0.629E-02
   1 F= 0.44974114E+02 E0= 0.44974114E+02  d E =-.540725E-24

Electric field gradients (V/A^2)
---------------------------------------------------------------------
 ion       V_xx      V_yy      V_zz      V_xy      V_xz      V_yz
---------------------------------------------------------------------
   1       0.203    -0.780     0.577     0.000    -0.110     0.000
   2       0.203    -0.780     0.577    -0.000     0.110     0.000
   3       0.203    -0.780     0.577     0.000    -0.110    -0.000
   4       0.203    -0.780     0.577     0.000     0.110    -0.000
   5     -79.682   -51.941   131.623    -0.000   -27.211    -0.000
   6     -79.682   -51.941   131.623     0.000    27.211     0.000
   7     -79.682   -51.941   131.623    -0.000   -27.211     0.000
   8     -79.682   -51.941   131.623    -0.000    27.211    -0.000
   9      18.802    -3.835   -14.967    70.789   -42.503   -57.029
  10      18.802    -3.835   -14.967   -70.789    42.503   -57.029
  11      18.802    -3.835   -14.967    70.789   -42.503   -57.029
  12      18.802    -3.835   -14.967   -70.789    42.503   -57.029
  13       2.645   -58.750    56.105     0.000    66.699    -0.000
  14       2.645   -58.750    56.105    -0.000   -66.699    -0.000
  15       2.645   -58.750    56.105     0.000    66.699     0.000
  16       2.645   -58.750    56.105     0.000   -66.699     0.000
  17      18.802    -3.835   -14.967   -70.789   -42.503    57.029
  18      18.802    -3.835   -14.967    70.789    42.503    57.029
  19      18.802    -3.835   -14.967   -70.789   -42.503    57.029
  20      18.802    -3.835   -14.967    70.789    42.503    57.029
  21     -14.052    76.818   -62.765    88.500    29.264    43.015
  22     -14.052    76.818   -62.765   -88.500   -29.264    43.015
  23     -14.052    76.818   -62.765    88.500    29.264    43.015
  24     -14.052    76.818   -62.765   -88.500   -29.264    43.015
  25      86.700   -54.543   -32.157     0.000    93.760     0.000
  26      86.700   -54.543   -32.157     0.000   -93.760     0.000
  27      86.700   -54.543   -32.157    -0.000    93.760     0.000
  28      86.700   -54.543   -32.157     0.000   -93.760     0.000
  29     -14.052    76.818   -62.765   -88.500    29.264   -43.015
  30     -14.052    76.818   -62.765    88.500   -29.264   -43.015
  31     -14.052    76.818   -62.765   -88.500    29.264   -43.015
  32     -14.052    76.818   -62.765    88.500   -29.264   -43.015
  33    -186.635   119.031    67.604     0.000    61.075    -0.000
  34    -186.635   119.031    67.604    -0.000   -61.075     0.000
  35    -186.635   119.031    67.604     0.000    61.075    -0.000
  36    -186.635   119.031    67.604    -0.000   -61.075    -0.000
  37     -32.371    99.036   -66.664    -0.000   153.307     0.000
  38     -32.371    99.036   -66.664    -0.000  -153.307     0.000
  39     -32.371    99.036   -66.664    -0.000   153.307     0.000
  40     -32.371    99.036   -66.664     0.000  -153.307    -0.000
```

At B1, atom 1 of the table, the tensor's principal values are 0.18, 0.60 and -0.78 V/Å². As 1 V/Å² is 10²⁰ V/m², Vzz = -0.078×10²¹ V/m², and η = |0.018 − (0.060)|/0.078 = 0.53. Its coupling is C_Q = eQVzz/h = 0.02418 × (40.59) × (-0.078) = -0.077 MHz. At Sn1 the Mössbauer line splits by (e|QVzz|/2)√(1 + η²/3) c/Eγ = (132×10⁻³¹ × 20.592×10²¹/2) × 1.006 × c/(23.87×10³) = 1.72 mm/s.

| Site | Atoms | Vzz (10²¹ V/m²) | η |
| --- | --- | --- | --- |
| B1 | 4 | -0.078 ± <0.001 | 0.53 ± 0.02 |
| F1 | 4 | +13.561 ± 0.054 | 0.27 ± 0.04 |
| F2 | 8 | +12.724 ± 1.102 | 0.24 ± 0.02 |
| F3 | 4 | +11.036 ± 0.913 | 0.17 ± 0.01 |
| F4 | 8 | +14.575 ± 0.182 | 0.06 ± <0.01 |
| F5 | 4 | +13.900 ± 0.072 | 0.25 ± 0.03 |
| Sn1 | 4 | -20.592 ± 0.537 | 0.19 ± <0.01 |
| Sn2 | 4 | -20.899 ± 0.521 | 0.03 ± <0.01 |

| Site | Nucleus | C_Q (MHz) | Lines with no applied or hyperfine field (MHz) |
| --- | --- | --- | --- |
| B1 | ¹¹B | -0.077 ± <0.001 | 0.040 |

| Site | Nucleus | Quadrupole splitting (mm/s) |
| --- | --- | --- |
| Sn1 | ¹¹⁹Sn | 1.72 ± 0.05 |
| Sn2 | ¹¹⁹Sn | 1.73 ± 0.04 |

### SnB2F8, a competing phase

Within 0.02 Å its space group is C2, and its cell of 11 atoms has these vectors in Å, which fix x, y and z: a₁ = (0.0000, -5.0273, 0.0000); a₂ = (-4.7108, 2.5137, 0.0035); a₃ = (2.4753, 0.0000, -5.6321). Each atom's number in VASP's tables for this cell (a supercell has its own), its site and its fractional coordinates are:

```
  1 B1    0.18591 0.40648 0.18975
  2 B1    0.77944 0.59352 0.81025
  3 F1    0.61629 0.71316 0.74848
  4 F1    0.90313 0.28684 0.25152
  5 F2    0.16484 0.32788 0.94809
  6 F2    0.83696 0.67212 0.05191
  7 F3    0.05965 0.69539 0.72870
  8 F3    0.36426 0.30461 0.27130
  9 F4    0.34428 0.74009 0.31077
 10 F4    0.60419 0.25991 0.68923
 11 Sn1   0.09137 0.00000 0.50000
```

(This table is printed above, under “NMR shieldings of Sn2B2OF8, polymorph S4”.)

The main run is in r²SCAN, on a 5×6×4 mesh of k-points. Its settings, its last cycles and its gradients are:

```
ENCUT = 600
LASPH = True
EDIFF = 2.2e-06
ISMEAR = 0
SIGMA = 0.03
METAGGA = R2SCAN
LEFG = True

       N       E                     dE             d eps       ncg     rms          rms(c)
DAV:   8    -0.960627847383E+02   -0.18715E-04   -0.25368E-05  7496   0.410E-02    0.627E-03
DAV:   9    -0.960627891245E+02   -0.43862E-05   -0.24739E-06  5096   0.329E-02    0.275E-03
DAV:  10    -0.960627893159E+02   -0.19140E-06   -0.10546E-06  4288   0.172E-02
   1 F= -.96062789E+02 E0= -.96062789E+02  d E =-.957396E-21

Electric field gradients (V/A^2)
---------------------------------------------------------------------
 ion       V_xx      V_yy      V_zz      V_xy      V_xz      V_yz
---------------------------------------------------------------------
   1       2.932    -1.756    -1.176    -2.331     2.788     1.489
   2       2.932    -1.755    -1.176     2.332     2.788    -1.489
   3      -5.620    68.314   -62.694   -86.707   -34.148    49.006
   4      -5.629    68.318   -62.690    86.667   -34.166   -49.006
   5     -75.649   -84.126   159.775    -0.781   -30.254   -19.361
   6     -75.649   -84.127   159.776     0.719   -30.255    19.362
   7       3.337    49.749   -53.086    77.727   -58.846   -55.819
   8       3.327    49.754   -53.080   -77.784   -58.861    55.815
   9      73.783   -37.190   -36.593   -26.610   101.818   -32.335
  10      73.775   -37.193   -36.582    26.559   101.809    32.337
  11      29.149   -58.707    29.558    -0.002    22.693    -0.001
```

For an error bar it is repeated in LAK, on a 5×6×4 mesh of k-points. Its settings, its last cycles and its gradients are:

```
ENCUT = 600
LASPH = True
EDIFF = 2.2e-06
ISMEAR = 0
SIGMA = 0.03
METAGGA = LAK
LEFG = True

       N       E                     dE             d eps       ncg     rms          rms(c)
DAV:   9    -0.295100803260E+02    0.12250E-04   -0.28730E-06  5216   0.287E-02    0.116E-03
DAV:  10    -0.295100766318E+02    0.36942E-05   -0.88603E-07  4432   0.290E-02    0.645E-04
DAV:  11    -0.295100758566E+02    0.77520E-06   -0.52099E-07  4280   0.170E-02
   1 F= -.29510076E+02 E0= -.29510076E+02  d E =-.574043E-31

Electric field gradients (V/A^2)
---------------------------------------------------------------------
 ion       V_xx      V_yy      V_zz      V_xy      V_xz      V_yz
---------------------------------------------------------------------
   1       2.952    -1.755    -1.197    -2.332     2.798     1.477
   2       2.952    -1.755    -1.197     2.332     2.798    -1.476
   3      -6.439    68.016   -61.577   -86.951   -33.294    48.884
   4      -6.445    68.020   -61.575    86.918   -33.309   -48.884
   5     -73.735   -82.121   155.856    -0.696   -30.631   -18.643
   6     -73.736   -82.122   155.858     0.644   -30.631    18.644
   7       1.225    50.776   -52.001    78.170   -55.562   -55.978
   8       1.216    50.780   -51.996   -78.217   -55.575    55.975
   9      74.511   -39.468   -35.043   -24.837    99.528   -29.762
  10      74.503   -39.470   -35.033    24.795    99.519    29.763
  11      28.598   -58.049    29.452    -0.001    20.910    -0.001
```

At B1, atom 1 of the table, the tensor's principal values are -0.01, -4.68 and 4.69 V/Å². As 1 V/Å² is 10²⁰ V/m², Vzz = 0.469×10²¹ V/m², and η = |-0.001 − (-0.468)|/0.469 = 1.00. Its coupling is C_Q = eQVzz/h = 0.02418 × (40.59) × (0.469) = 0.460 MHz. At Sn1 the Mössbauer line splits by (e|QVzz|/2)√(1 + η²/3) c/Eγ = (132×10⁻³¹ × 5.871×10²¹/2) × 1.095 × c/(23.87×10³) = 0.53 mm/s.

| Site | Atoms | Vzz (10²¹ V/m²) | η |
| --- | --- | --- | --- |
| B1 | 2 | +0.469 ± 0.002 | 1.00 ± 0.01 |
| F1 | 2 | +14.293 ± 0.043 | 0.12 ± 0.02 |
| F2 | 2 | +16.507 ± 0.380 | 0.05 ± <0.01 |
| F3 | 2 | +14.080 ± 0.095 | 0.29 ± 0.04 |
| F4 | 2 | +14.305 ± 0.229 | 0.41 ± 0.03 |
| Sn1 | 1 | -5.871 ± 0.066 | 0.77 ± 0.05 |

| Site | Nucleus | C_Q (MHz) | Lines with no applied or hyperfine field (MHz) |
| --- | --- | --- | --- |
| B1 | ¹¹B | +0.460 ± 0.002 | 0.266 |

| Site | Nucleus | Quadrupole splitting (mm/s) |
| --- | --- | --- |
| Sn1 | ¹¹⁹Sn | 0.53 ± 0.01 |

### SnB2O3F2, a competing phase

Within 0.02 Å its space group is P31m, and its cell of 8 atoms has these vectors in Å, which fix x, y and z: a₁ = (4.4981, 0.0000, 0.0000); a₂ = (-2.2491, 3.8955, 0.0000); a₃ = (0.0000, 0.0000, 4.6642). Each atom's number in VASP's tables for this cell (a supercell has its own), its site and its fractional coordinates are:

```
  1 B1    0.33333 0.66667 0.32171
  2 B1    0.66667 0.33333 0.32171
  3 O1    0.39264 0.39264 0.42609
  4 O1    0.60736 0.00000 0.42609
  5 O1    0.00000 0.60736 0.42609
  6 F1    0.33333 0.66667 0.01619
  7 F1    0.66667 0.33333 0.01619
  8 Sn1   0.00000 0.00000 0.73432
```

(This table is printed above, under “NMR shieldings of Sn2B2OF8, polymorph S4”.)

The main run is in r²SCAN, on a 6×6×5 mesh of k-points. Its settings, its last cycles and its gradients are:

```
ENCUT = 600
LASPH = True
EDIFF = 1.6e-06
ISMEAR = 0
SIGMA = 0.03
METAGGA = R2SCAN
LEFG = True

       N       E                     dE             d eps       ncg     rms          rms(c)
DAV:   9    -0.838556393028E+02    0.40277E-05   -0.99861E-07  1912   0.204E-02    0.121E-03
DAV:  10    -0.838556374066E+02    0.18962E-05   -0.44187E-07  1928   0.135E-02    0.758E-04
DAV:  11    -0.838556374410E+02   -0.34367E-07   -0.19441E-07  1912   0.118E-02
   1 F= -.83855637E+02 E0= -.83855637E+02  d E =-.155091E-20

Electric field gradients (V/A^2)
---------------------------------------------------------------------
 ion       V_xx      V_yy      V_zz      V_xy      V_xz      V_yz
---------------------------------------------------------------------
   1      -2.389    -2.386     4.775     0.001     0.001     0.001
   2      -2.388    -2.387     4.775     0.002     0.000     0.001
   3      52.823    -4.455   -48.368   -49.604   -26.674   -46.200
   4     -33.076    81.446   -48.370    -0.008    53.345    -0.001
   5      52.823    -4.452   -48.370    49.585   -26.673    46.197
   6     -75.386   -75.406   150.792    -0.017    -0.002    -0.003
   7     -75.386   -75.406   150.792    -0.017    -0.002    -0.003
   8      80.551    80.554  -161.104     0.003    -0.000    -0.000
```

For an error bar it is repeated in LAK, on a 6×6×5 mesh of k-points. Its settings, its last cycles and its gradients are:

```
ENCUT = 600
LASPH = True
EDIFF = 1.6e-06
ISMEAR = 0
SIGMA = 0.03
METAGGA = LAK
LEFG = True

       N       E                     dE             d eps       ncg     rms          rms(c)
DAV:  10    -0.236294715171E+02   -0.61928E-05   -0.42654E-06  2308   0.475E-02    0.469E-03
DAV:  11    -0.236294745056E+02   -0.29885E-05   -0.10877E-06  1852   0.505E-02    0.114E-03
DAV:  12    -0.236294744916E+02    0.14017E-07   -0.16491E-06  2036   0.187E-02
   1 F= -.23629474E+02 E0= -.23629474E+02  d E =-.415851E-26

Electric field gradients (V/A^2)
---------------------------------------------------------------------
 ion       V_xx      V_yy      V_zz      V_xy      V_xz      V_yz
---------------------------------------------------------------------
   1      -2.546    -2.544     5.090     0.001     0.000     0.001
   2      -2.546    -2.545     5.090     0.001     0.000     0.001
   3      53.656    -5.115   -48.542   -50.897   -25.873   -44.813
   4     -34.486    83.030   -48.544    -0.006    51.743    -0.001
   5      53.656    -5.112   -48.544    50.883   -25.872    44.811
   6     -74.937   -74.953   149.890    -0.015    -0.001    -0.002
   7     -74.937   -74.953   149.890    -0.015    -0.001    -0.002
   8      78.458    78.462  -156.919     0.004    -0.000    -0.000
```

At O1, atom 3 of the table, the tensor's principal values are 13.16, 81.45 and -94.62 V/Å². As 1 V/Å² is 10²⁰ V/m², Vzz = -9.462×10²¹ V/m², and η = |1.316 − (8.145)|/9.462 = 0.72. Its coupling is C_Q = eQVzz/h = 0.02418 × (-25.6) × (-9.462) = 5.857 MHz. At Sn1 the Mössbauer line splits by (e|QVzz|/2)√(1 + η²/3) c/Eγ = (132×10⁻³¹ × 16.110×10²¹/2) × 1.000 × c/(23.87×10³) = 1.34 mm/s.

| Site | Atoms | Vzz (10²¹ V/m²) | η |
| --- | --- | --- | --- |
| B1 | 2 | +0.478 ± 0.031 | 0.00 ± <0.01 |
| O1 | 3 | -9.462 ± 0.088 | 0.72 ± 0.05 |
| F1 | 2 | +15.079 ± 0.090 | 0.00 ± <0.01 |
| Sn1 | 1 | -16.110 ± 0.419 | 0.00 ± <0.01 |

| Site | Nucleus | C_Q (MHz) | Lines with no applied or hyperfine field (MHz) |
| --- | --- | --- | --- |
| B1 | ¹¹B | +0.469 ± 0.031 | 0.234 |
| O1 | ¹⁷O | +5.86 ± 0.05 | 1.28, 1.62 |

| Site | Nucleus | Quadrupole splitting (mm/s) |
| --- | --- | --- |
| Sn1 | ¹¹⁹Sn | 1.34 ± 0.03 |

### Mössbauer parameters from our DFT code

A Mössbauer spectrum senses three things at a nucleus. The electrons' density there moves the centre of the lines, which is the isomer shift. An electric field gradient splits them through the nucleus's quadrupole moment, and a magnetic field splits them through its magnetic moment.

The VASP runs don't give the electrons' total density at a nucleus, so a second plane-wave program, our DFT code, was given the same cell and atomic positions for S8, Sn2BF7, SnB2F8 and SnB2O3F2. It was set to use r²SCAN and HSE06, a cutoff of 500 eV, Gaussian smearing and no spin–orbit coupling, with the atoms held still. Its PAW datasets are its own defaults, not VASP's. It was given no Hubbard U.

Our DFT code returns values at every nucleus. Those at Sn, which this study treats as a Mössbauer element, are listed below, rounded and with the atoms numbered as in VASP's tables. The column 'density' is the electrons' density at the nucleus in e/Å³. The last six columns are the Cartesian components of the electric field gradient in 10²¹ V/m².

```
S8, r²SCAN, 4×3×2 k-points, smearing of 0.03 eV
warnings on these values: gradients_without_spin_orbit
atom site       density       xx       yy       zz       xy       xz       yz
  23 Sn1    1235717.893   10.326  -15.083    4.756    9.523    4.354   -9.658
  24 Sn2    1235739.662    4.408   -0.084   -4.323    4.728    5.048  -13.126
  25 Sn3    1235716.612    8.942  -14.323    5.381   10.048    4.611   -9.710
  26 Sn4    1235736.473    5.954   -0.388   -5.566   -3.410   -4.584  -13.963

S8, HSE06, 4×3×2 k-points, smearing of 0.03 eV
warnings on these values: gradients_without_spin_orbit
atom site       density       xx       yy       zz       xy       xz       yz
  23 Sn1    1234613.010   10.589  -15.422    4.833    9.873    4.440  -10.193
  24 Sn2    1234634.259    4.446   -0.157   -4.289    4.754    5.039  -13.495
  25 Sn3    1234611.748    9.133  -14.618    5.485   10.448    4.753  -10.253
  26 Sn4    1234631.269    6.050   -0.452   -5.598   -3.626   -4.738  -14.372
```

```
Sn2BF7, r²SCAN, 4×2×2 k-points, smearing of 0.03 eV
warnings on these values: gradients_without_spin_orbit
atom site       density       xx       yy       zz       xy       xz       yz
  33 Sn1    1235699.281  -19.958   12.734    7.224    0.000    6.457    0.000
  34 Sn1    1235699.281  -19.958   12.734    7.224    0.000   -6.457    0.000
  35 Sn1    1235699.281  -19.958   12.734    7.224    0.000    6.457    0.000
  36 Sn1    1235699.281  -19.958   12.734    7.224    0.000   -6.457    0.000
  37 Sn2    1235708.867   -3.585   10.528   -6.943    0.000   16.556    0.000
  38 Sn2    1235708.867   -3.585   10.528   -6.943    0.000  -16.556    0.000
  39 Sn2    1235708.867   -3.585   10.528   -6.943    0.000   16.556    0.000
  40 Sn2    1235708.867   -3.585   10.528   -6.943    0.000  -16.556    0.000

Sn2BF7, HSE06, 4×2×2 k-points, smearing of 0.03 eV
warnings on these values: gradients_without_spin_orbit
atom site       density       xx       yy       zz       xy       xz       yz
  33 Sn1    1234594.968  -20.829   13.347    7.482    0.000    6.911    0.000
  34 Sn1    1234594.968  -20.829   13.347    7.482    0.000   -6.911    0.000
  35 Sn1    1234594.968  -20.829   13.347    7.482    0.000    6.911    0.000
  36 Sn1    1234594.968  -20.829   13.347    7.482    0.000   -6.911    0.000
  37 Sn2    1234604.406   -3.755   11.007   -7.252    0.000   17.226    0.000
  38 Sn2    1234604.406   -3.755   11.007   -7.252    0.000  -17.226    0.000
  39 Sn2    1234604.406   -3.755   11.007   -7.252    0.000   17.226    0.000
  40 Sn2    1234604.406   -3.755   11.007   -7.252    0.000  -17.226    0.000
```

```
SnB2F8, r²SCAN, 4×4×3 k-points, smearing of 0.03 eV
warnings on these values: gradients_without_spin_orbit
atom site       density       xx       yy       zz       xy       xz       yz
  11 Sn1    1235768.659    3.345   -6.301    2.956    0.000    2.511    0.000

SnB2F8, HSE06, 4×4×3 k-points, smearing of 0.03 eV
warnings on these values: gradients_without_spin_orbit
atom site       density       xx       yy       zz       xy       xz       yz
  11 Sn1    1234663.705    3.507   -6.165    2.658    0.000    2.417    0.000
```

```
SnB2O3F2, r²SCAN, 5×5×4 k-points, smearing of 0.03 eV
warnings on these values: gradients_without_spin_orbit
atom site       density       xx       yy       zz       xy       xz       yz
   8 Sn1    1235736.798    8.446    8.446  -16.891    0.000    0.000    0.000

SnB2O3F2, HSE06, 5×5×4 k-points, smearing of 0.03 eV
warnings on these values: gradients_without_spin_orbit
atom site       density       xx       yy       zz       xy       xz       yz
   8 Sn1    1234631.848    8.630    8.630  -17.259    0.000    0.000    0.000
```

The warning gradients_without_spin_orbit means that spin–orbit coupling, which was left out, can change the field gradients at and near heavy atoms.

Where a site has several atoms, its value is their mean. Where r²SCAN gives a and HSE06 gives b, the result is (a + b)/2 ± |a − b|/2. That ± shows how much the choice of functional matters. It leaves out any error that both runs share, such as from the structure or from the atoms' vibrations.

The isomer shift between two sites of one isotope is δ = α Δρ, where Δρ is the difference between the electrons' densities at their nuclei. The factor α depends on how the nucleus's size changes when it is excited, and can have either sign. These runs don't give α, so no shift is stated in mm/s, and whether a spectrometer would resolve two sites is left open. The ratios between one element's differences in density are still those between its differences in isomer shift. A measured line also moves with the atoms' vibrations (the second-order Doppler shift), which isn't included.

Nearly all of the density at a nucleus comes from the innermost shells, which bonding hardly changes, and its total depends on the functional. So a difference is only taken within one functional, from a calculated site that serves as the element's zero. The zero for Sn is Sn1 of Sn2BF7. There r²SCAN's total minus HSE06's is 1235699.281 − 1234594.968 = +1104.313 e/Å³.

| Phase | Site | Atoms | r²SCAN | HSE06 | Density difference Δρ (e/Å³) |
| --- | --- | --- | --- | --- | --- |
| S8 | Sn1 | 1 | 1235717.893 − 1235699.281 = +18.612 | 1234613.010 − 1234594.968 = +18.042 | +18.33 ± 0.28 |
| S8 | Sn2 | 1 | 1235739.662 − 1235699.281 = +40.381 | 1234634.259 − 1234594.968 = +39.291 | +39.84 ± 0.55 |
| S8 | Sn3 | 1 | 1235716.612 − 1235699.281 = +17.331 | 1234611.748 − 1234594.968 = +16.780 | +17.06 ± 0.28 |
| S8 | Sn4 | 1 | 1235736.473 − 1235699.281 = +37.192 | 1234631.269 − 1234594.968 = +36.301 | +36.75 ± 0.45 |
| Sn2BF7 | Sn1 | 4 | 1235699.281 − 1235699.281 = +0.000 | 1234594.968 − 1234594.968 = +0.000 | 0 (by definition) |
| Sn2BF7 | Sn2 | 4 | 1235708.867 − 1235699.281 = +9.586 | 1234604.406 − 1234594.968 = +9.438 | +9.51 ± 0.07 |
| SnB2F8 | Sn1 | 1 | 1235768.659 − 1235699.281 = +69.378 | 1234663.705 − 1234594.968 = +68.737 | +69.06 ± 0.32 |
| SnB2O3F2 | Sn1 | 1 | 1235736.798 − 1235699.281 = +37.517 | 1234631.848 − 1234594.968 = +36.880 | +37.20 ± 0.32 |

Among the sites of Sn in S8, Sn2 and Sn3 lie farthest apart in density, and so in isomer shift. Their difference is 1235739.662 − 1235716.612 = +23.050 e/Å³ in r²SCAN and 1234634.259 − 1234611.748 = +22.511 e/Å³ in HSE06, or +22.78 ± 0.27 e/Å³. Between S8 and a competing phase, the two sites of Sn in the table that an isomer shift would separate least are Sn4 of S8 and Sn1 of SnB2O3F2. Their difference is 1235736.473 − 1235736.798 = -0.325 e/Å³ in r²SCAN and 1234631.269 − 1234631.848 = -0.579 e/Å³ in HSE06, or -0.45 ± 0.13 e/Å³.

The field gradient sets the quadrupole splitting, and our DFT code's is a second program's value to set beside VASP's. Each atom's tensor above is diagonalised by itself, and the site's eigenvalues are named so that |Vzz| ≥ |Vyy| ≥ |Vxx|. The asymmetry is η = (Vxx − Vyy)/Vzz. The eigenvalues are in 10²¹ V/m².

| Phase | Site | Functional | Vxx | Vyy | Vzz | η |
| --- | --- | --- | --- | --- | --- | --- |
| S8 | Sn1 | r²SCAN | +8.645 | +13.711 | -22.357 | (8.645 − 13.711)/(-22.357) = 0.227 |
| S8 | Sn1 | HSE06 | +9.058 | +14.078 | -23.136 | (9.058 − 14.078)/(-23.136) = 0.217 |
| S8 | Sn2 | r²SCAN | +6.549 | +11.114 | -17.662 | (6.549 − 11.114)/(-17.662) = 0.258 |
| S8 | Sn2 | HSE06 | +6.559 | +11.449 | -18.008 | (6.559 − 11.449)/(-18.008) = 0.272 |
| S8 | Sn3 | r²SCAN | +9.311 | +12.909 | -22.220 | (9.311 − 12.909)/(-22.220) = 0.162 |
| S8 | Sn3 | HSE06 | +9.763 | +13.256 | -23.019 | (9.763 − 13.256)/(-23.019) = 0.152 |
| S8 | Sn4 | r²SCAN | +7.262 | +11.247 | -18.509 | (7.262 − 11.247)/(-18.509) = 0.215 |
| S8 | Sn4 | HSE06 | +7.450 | +11.591 | -19.042 | (7.450 − 11.591)/(-19.042) = 0.217 |
| Sn2BF7 | Sn1 | r²SCAN | +8.680 | +12.734 | -21.414 | (8.680 − 12.734)/(-21.414) = 0.189 |
| Sn2BF7 | Sn1 | HSE06 | +9.079 | +13.347 | -22.426 | (9.079 − 13.347)/(-22.426) = 0.190 |
| Sn2BF7 | Sn2 | r²SCAN | +10.528 | +11.377 | -21.905 | (10.528 − 11.377)/(-21.905) = 0.039 |
| Sn2BF7 | Sn2 | HSE06 | +11.007 | +11.811 | -22.818 | (11.007 − 11.811)/(-22.818) = 0.035 |
| SnB2F8 | Sn1 | r²SCAN | +0.632 | +5.669 | -6.301 | (0.632 − 5.669)/(-6.301) = 0.799 |
| SnB2F8 | Sn1 | HSE06 | +0.629 | +5.536 | -6.165 | (0.629 − 5.536)/(-6.165) = 0.796 |
| SnB2O3F2 | Sn1 | r²SCAN | +8.446 | +8.446 | -16.891 | (8.446 − 8.446)/(-16.891) = 0.000 |
| SnB2O3F2 | Sn1 | HSE06 | +8.630 | +8.630 | -17.259 | (8.630 − 8.630)/(-17.259) = 0.000 |

Taken together, the runs give these gradients.

| Phase | Site | Atoms | Vzz (10²¹ V/m²) | η |
| --- | --- | --- | --- | --- |
| S8 | Sn1 | 1 | -22.75 ± 0.39 | 0.22 ± 0.01 |
| S8 | Sn2 | 1 | -17.84 ± 0.17 | 0.27 ± 0.01 |
| S8 | Sn3 | 1 | -22.62 ± 0.40 | 0.16 ± 0.01 |
| S8 | Sn4 | 1 | -18.78 ± 0.27 | 0.22 ± <0.01 |
| Sn2BF7 | Sn1 | 4 | -21.92 ± 0.51 | 0.19 ± <0.01 |
| Sn2BF7 | Sn2 | 4 | -22.36 ± 0.46 | 0.04 ± <0.01 |
| SnB2F8 | Sn1 | 1 | -6.23 ± 0.07 | 0.80 ± <0.01 |
| SnB2O3F2 | Sn1 | 1 | -17.07 ± 0.18 | 0.00 ± <0.01 |

The DFT code runs printed above had no spin, so they give no magnetic field at a nucleus.

### Pictures

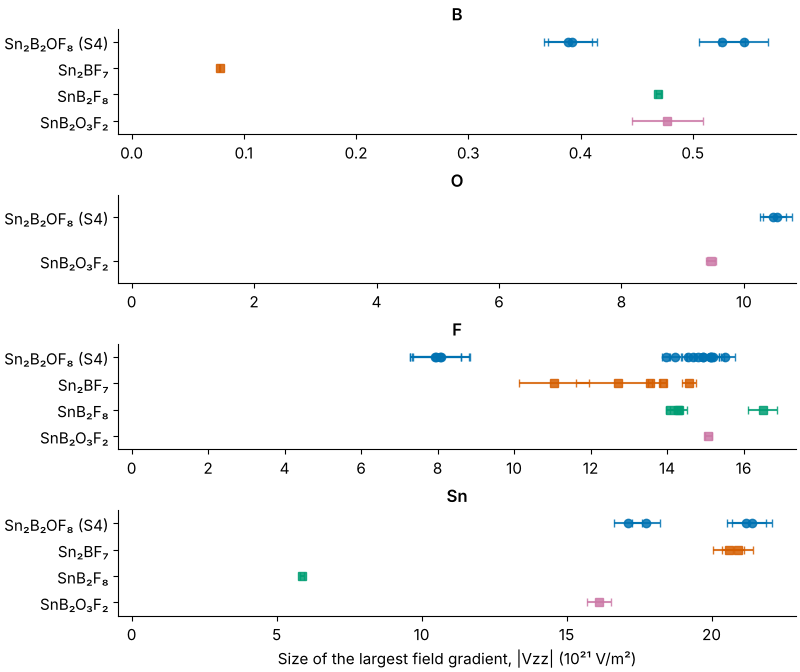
The size of the largest principal field gradient, |Vzz|, at each site of Sn2B2OF8 (S4), as circles, and of its competing phases, as squares, in VASP's r²SCAN. A bar is the change to LAK. Each element has its own scale.

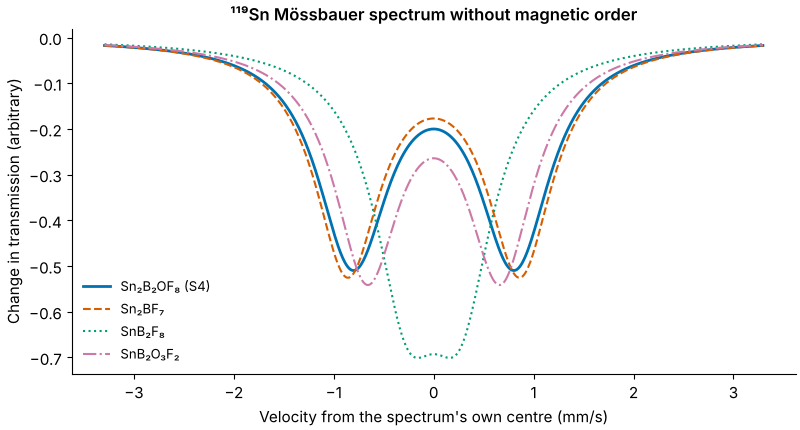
The ¹¹⁹Sn Mössbauer spectrum of a powder with no static magnetic field, from VASP's gradients in r²SCAN. Lines are drawn 0.8 mm/s wide. Isomer shifts aren't drawn, so every site is centred on zero.

Each is the whole time from the start to the converged result. Like runs can differ several times over from one machine to another.

```
Our DFT code, r²SCAN, densities at the nuclei, Sn2B2OF8 (S8), 26 atoms, 500 eV, 4×3×2 k-points: 0.13 min on 16 virtual CPU cores (Intel(R) Xeon(R) Processor)
Our DFT code, HSE06, densities at the nuclei, Sn2B2OF8 (S8), 26 atoms, 500 eV, 4×3×2 k-points: 1.5 min on 16 virtual CPU cores (Intel(R) Xeon(R) Processor)
Our DFT code, r²SCAN, densities at the nuclei, Sn2BF7, 40 atoms, 500 eV, 4×2×2 k-points: 0.17 min on 16 virtual CPU cores (Intel(R) Xeon(R) Processor)
Our DFT code, HSE06, densities at the nuclei, Sn2BF7, 40 atoms, 500 eV, 4×2×2 k-points: 3.2 min on 16 virtual CPU cores (Intel(R) Xeon(R) Processor)
Our DFT code, r²SCAN, densities at the nuclei, SnB2F8, 11 atoms, 500 eV, 4×4×3 k-points: 0.10 min on 16 virtual CPU cores (Intel(R) Xeon(R) Processor @ 2.30GHz)
Our DFT code, HSE06, densities at the nuclei, SnB2F8, 11 atoms, 500 eV, 4×4×3 k-points: 0.35 min on 16 virtual CPU cores (Intel(R) Xeon(R) Processor @ 2.30GHz)
Our DFT code, r²SCAN, densities at the nuclei, SnB2O3F2, 8 atoms, 500 eV, 5×5×4 k-points: 0.12 min on 16 virtual CPU cores (Intel(R) Xeon(R) Processor @ 2.30GHz)
Our DFT code, HSE06, densities at the nuclei, SnB2O3F2, 8 atoms, 500 eV, 5×5×4 k-points: 0.33 min on 16 virtual CPU cores (Intel(R) Xeon(R) Processor @ 2.30GHz)
```

Further known sources of error: the PAW files or their frozen cores.

## Core-level photoemission of Sn2B2OF8, polymorph S4

A core electron's binding energy is the cost of taking it out, and has two parts. The first is the depth of its level in the ground state, which follows the electrostatic potential at the atom. The second is the energy that the other electrons gain as they screen the hole. The second's change between crystals can outweigh the first's, so both are calculated. What the hole adds to the depth is E(hole) − E(ground) + the level in that supercell + the images' correction, or in a metal less the Fermi level in place of that correction. Softer PAW files move the zero of all levels, so a supercell's level differs from that in the crystal's own cell.

The depths come from the crystal's own cell, in r²SCAN at a cutoff of 500 eV, on the structure that r²SCAN+rVV10 relaxed. They are repeated in LAK, a meta-GGA of another design, for an error bar. A level includes exchange and correlation, and feels the potential over its own shell, so its shifts differ from shell to shell, and from those of the electrostatic potential at the core. The holes are made one at a time in supercells, in the same functional at 450 eV with the atoms held, and with softer PAW files for the atoms that only screen. They are made on sites that are picked to differ in depth and in neighbours, and each other site takes the screening of the one that is most like it in both.

Every energy with a hole holds a constant of that atom's PAW file, so the sums below aren't binding energies, and only their differences between crystals or sites have meaning. Each crystal's energies are counted from its own valence top, or from its Fermi level if it has no gap. A spectrometer counts from the Fermi level, whose place in a gap depends on the sample, so a measurement would shift all of one insulator's lines together, and their spacings are the safer test. Spin–orbit partners, multiplets and satellites aren't calculated.

Polymorph S4, in its structure S8, has the space group P1 and 26 atoms in its cell.

For reference, Sn2BF7, SnB2F8 and SnB2O3F2 are relaxed in the same way and put through the same calculation. They made up the lowest mixture of competing phases at 0 K in the learned potential of the structure search. DFT may favour another mixture, so a sample that split could hold other phases, with other spectra.

### Sn2B2OF8, polymorph S4, ordering S8

Within 0.02 Å its space group is P1, and its cell of 26 atoms has these vectors in Å, which fix x, y and z: a₁ = (4.5357, 0.0122, 0.0642); a₂ = (2.2192, 6.3084, -0.0169); a₃ = (0.9293, 0.2559, 11.4587). Each atom's number in VASP's tables for this cell (a supercell has its own), its site and its fractional coordinates are:

(This output is printed above, under “Field gradients at the nuclei of Sn2B2OF8, polymorph S4”.)

(This table is printed above, under “NMR shieldings of Sn2B2OF8, polymorph S4”.)

The ground state in r²SCAN, on a 6×4×2 mesh, where the highest filled level is at 1.0754 and the lowest empty one at 5.8207 eV. Its core levels, by atom, are:

```
       N       E                     dE             d eps       ncg     rms          rms(c)
DAV:  10    -0.260604230441E+03   -0.65071E-06   -0.39014E-06  4768   0.430E-02
   1 F= -.26060423E+03 E0= -.26060423E+03  d E =-.487741E-33

the core state eigenenergies are
   1-  1s   -180.0020
   2-  1s   -179.9572
   3-  1s   -179.9991
   4-  1s   -179.9866
   5-  1s   -516.3616
   6-  1s   -516.3397
   7-  1s   -667.5709
   8-  1s   -667.7738
   9-  1s   -667.6210
  10-  1s   -667.7098
  11-  1s   -667.6583
  12-  1s   -667.6012
  13-  1s   -667.8010
  14-  1s   -667.7607
  15-  1s   -667.5956
  16-  1s   -667.5649
  17-  1s   -667.6237
  18-  1s   -667.8424
  19-  1s   -667.6284
  20-  1s   -667.6541
  21-  1s   -667.9640
  22-  1s   -667.8196
  23-  1s -29118.3133  2s  -4414.9963  2p  -3968.8088  3s   -857.1924  3p   -710.1682
       3d   -483.8982  4s   -134.4483  4p    -89.5420
  24-  1s -29118.5317  2s  -4415.2111  2p  -3969.0243  3s   -857.4018  3p   -710.3776
       3d   -484.1078  4s   -134.6529  4p    -89.7473
  25-  1s -29118.3075  2s  -4414.9909  2p  -3968.8033  3s   -857.1878  3p   -710.1636
       3d   -483.8936  4s   -134.4452  4p    -89.5389
  26-  1s -29118.5542  2s  -4415.2335  2p  -3969.0466  3s   -857.4255  3p   -710.4012
       3d   -484.1313  4s   -134.6785  4p    -89.7730
```

The ground state in LAK, on a 6×4×2 mesh, where the highest filled level is at 1.2594 and the lowest empty one at 6.0458 eV. Its core levels, by atom, are:

```
       N       E                     dE             d eps       ncg     rms          rms(c)
DAV:   9    -0.204564370880E+02    0.12078E-05   -0.41558E-05  8296   0.849E-02
   1 F= -.20456437E+02 E0= -.20456437E+02  d E =-.260567E-17

the core state eigenenergies are
   1-  1s   -179.8818
   2-  1s   -179.8442
   3-  1s   -179.8811
   4-  1s   -179.8743
   5-  1s   -517.0187
   6-  1s   -516.9980
   7-  1s   -668.5129
   8-  1s   -668.6945
   9-  1s   -668.4236
  10-  1s   -668.5143
  11-  1s   -668.6092
  12-  1s   -668.5561
  13-  1s   -668.7286
  14-  1s   -668.6899
  15-  1s   -668.5345
  16-  1s   -668.5013
  17-  1s   -668.4249
  18-  1s   -668.6469
  19-  1s   -668.5782
  20-  1s   -668.6028
  21-  1s   -668.8822
  22-  1s   -668.7461
  23-  1s -29140.2703  2s  -4427.0946  2p  -3981.9402  3s   -861.7997  3p   -714.8612
       3d   -489.0781  4s   -136.3930  4p    -91.3811
  24-  1s -29140.5071  2s  -4427.3266  2p  -3982.1734  3s   -862.0190  3p   -715.0805
       3d   -489.2982  4s   -136.5885  4p    -91.5754
  25-  1s -29140.2625  2s  -4427.0871  2p  -3981.9326  3s   -861.7938  3p   -714.8553
       3d   -489.0720  4s   -136.3900  4p    -91.3783
  26-  1s -29140.5250  2s  -4427.3444  2p  -3982.1910  3s   -862.0388  3p   -715.1003
       3d   -489.3178  4s   -136.6122  4p    -91.5994
```

A level's depth is the highest filled level less its own energy:

| Site | Shell | Depth in r²SCAN (eV) | Depth in LAK (eV) |
| --- | --- | --- | --- |
| B1 | 1s | 181.077 | 181.141 |
| B2 | 1s | 181.033 | 181.104 |
| B3 | 1s | 181.075 | 181.141 |
| B4 | 1s | 181.062 | 181.134 |
| O1 | 1s | 517.437 | 518.278 |
| O2 | 1s | 517.415 | 518.257 |
| F1 | 1s | 668.646 | 669.772 |
| F2 | 1s | 668.849 | 669.954 |
| F3 | 1s | 668.696 | 669.683 |
| F4 | 1s | 668.785 | 669.774 |
| F5 | 1s | 668.734 | 669.869 |
| F6 | 1s | 668.677 | 669.816 |
| F7 | 1s | 668.876 | 669.988 |
| F8 | 1s | 668.836 | 669.949 |
| F9 | 1s | 668.671 | 669.794 |
| F10 | 1s | 668.640 | 669.761 |
| F11 | 1s | 668.699 | 669.684 |
| F12 | 1s | 668.918 | 669.906 |
| F13 | 1s | 668.704 | 669.838 |
| F14 | 1s | 668.729 | 669.862 |
| F15 | 1s | 669.039 | 670.142 |
| F16 | 1s | 668.895 | 670.005 |
| Sn1 | 3d | 484.974 | 490.338 |
| Sn2 | 3d | 485.183 | 490.558 |
| Sn3 | 3d | 484.969 | 490.331 |
| Sn4 | 3d | 485.207 | 490.577 |

Its holes are made in a supercell of 78 atoms, in which a hole's images lie at least 9.3 Å away. The electron leaves the cell, whose charge a uniform background cancels.

The charge's images are screened by the electrons' permittivity, which r²SCAN gives, for independent particles and at zero frequency, as:

```
  frequency dependent      REAL DIELECTRIC FUNCTION (independent particle, no local field effects) density-density
     E(ev)        X           Y           Z
  ------------------------------------------------
    0.000000    2.817900    2.804945    2.974964
```

Only the diagonal is shown and used.

With it, Ewald's sum for a point charge in this supercell gives 0.711 eV, which the images have taken off the hole's energy and is added back.

A hole in B4's 1s shell, on a 2×2×2 mesh. The settings with the hole are below, and then the last cycles without it and with it.

```
ENCUT = 450
LREAL = Auto
NBANDS = 240
ISMEAR = 0
SIGMA = 0.03
METAGGA = R2SCAN
ICORELEVEL = 2
CLNT = 1
CLN = 1
CLL = 0
CLZ = 1
NELECT = 456.0

       N       E                     dE             d eps       ncg     rms          rms(c)
DAV:   8    -0.781069016332E+03    0.12617E-03   -0.14966E-03  4200   0.104E-01    0.673E-02
DAV:   9    -0.781069009735E+03    0.65962E-05   -0.40342E-04  3615   0.685E-02
   1 F= -.78106901E+03 E0= -.78106901E+03  d E =-.117078E-17
the core state eigenenergies are
   1-  1s   -180.7341

       N       E                     dE             d eps       ncg     rms          rms(c)
DAV:  13    -0.799198006574E+03    0.33322E-04   -0.98704E-04  3945   0.105E-01    0.399E-02
DAV:  14    -0.799197986927E+03    0.19647E-04   -0.28223E-04  3255   0.457E-02
   1 F= -.79919799E+03 E0= -.79919799E+03  d E =-.106461E-21
```

VASP's list of core levels for the supercell without the hole has it at -180.7341 eV. So the hole adds (-799.198) − (-781.069) + (-180.734) + 0.711 = -198.152 eV to the level's depth.

A hole in O2's 1s shell, on a 2×2×2 mesh. The settings with the hole are below, and then the last cycles without it and with it.

```
ENCUT = 450
LREAL = Auto
NBANDS = 240
ISMEAR = 0
SIGMA = 0.03
METAGGA = R2SCAN
ICORELEVEL = 2
CLNT = 2
CLN = 1
CLL = 0
CLZ = 1
NELECT = 456.0

       N       E                     dE             d eps       ncg     rms          rms(c)
DAV:   8    -0.781107937999E+03    0.16818E-03   -0.16977E-03  4200   0.116E-01    0.651E-02
DAV:   9    -0.781107946327E+03   -0.83287E-05   -0.46237E-04  3855   0.786E-02
   1 F= -.78110795E+03 E0= -.78110795E+03  d E =-.512381E-18
the core state eigenenergies are
  13-  1s   -517.1566

       N       E                     dE             d eps       ncg     rms          rms(c)
DAV:  14    -0.908256460918E+03   -0.31618E-05   -0.10284E-03  4875   0.140E-01    0.460E-02
DAV:  15    -0.908256474305E+03   -0.13387E-04   -0.17518E-04  2535   0.530E-02
   1 F= -.90825647E+03 E0= -.90825647E+03  d E =-.214251E-16
```

VASP's list of core levels for the supercell without the hole has it at -517.1566 eV. So the hole adds (-908.256) − (-781.108) + (-517.157) + 0.711 = -643.594 eV to the level's depth.

A hole in F3's 1s shell, on a 2×2×2 mesh. The settings with the hole are below, and then the last cycles without it and with it.

```
ENCUT = 450
LREAL = Auto
NBANDS = 240
ISMEAR = 0
SIGMA = 0.03
METAGGA = R2SCAN
ICORELEVEL = 2
CLNT = 3
CLN = 1
CLL = 0
CLZ = 1
NELECT = 456.0

       N       E                     dE             d eps       ncg     rms          rms(c)
DAV:   8    -0.781087436675E+03    0.47667E-03   -0.24817E-03  5295   0.170E-01    0.718E-02
DAV:   9    -0.781087403788E+03    0.32887E-04   -0.24686E-04  2760   0.579E-02
   1 F= -.78108740E+03 E0= -.78108740E+03  d E =-.380453E-16
the core state eigenenergies are
  19-  1s   -668.5397

       N       E                     dE             d eps       ncg     rms          rms(c)
DAV:  12    -0.958806949478E+03    0.15305E-03   -0.13920E-03  4080   0.173E-01    0.572E-02
DAV:  13    -0.958806918342E+03    0.31135E-04   -0.56092E-04  4035   0.112E-01
   1 F= -.95880692E+03 E0= -.95880692E+03  d E =-.507832E-25
```

VASP's list of core levels for the supercell without the hole has it at -668.5397 eV. So the hole adds (-958.807) − (-781.087) + (-668.540) + 0.711 = -845.548 eV to the level's depth.

A hole in F10's 1s shell, on a 2×2×2 mesh. The settings with the hole are below, and then the last cycles without it and with it.

```
ENCUT = 450
LREAL = Auto
NBANDS = 240
ISMEAR = 0
SIGMA = 0.03
METAGGA = R2SCAN
ICORELEVEL = 2
CLNT = 3
CLN = 1
CLL = 0
CLZ = 1
NELECT = 456.0

       N       E                     dE             d eps       ncg     rms          rms(c)
DAV:   8    -0.781127652189E+03    0.21161E-03   -0.18794E-03  4320   0.125E-01    0.772E-02
DAV:   9    -0.781127621154E+03    0.31035E-04   -0.39990E-04  3630   0.689E-02
   1 F= -.78112762E+03 E0= -.78112762E+03  d E =-.475132E-17
the core state eigenenergies are
  19-  1s   -668.5012

       N       E                     dE             d eps       ncg     rms          rms(c)
DAV:  14    -0.957862292806E+03    0.55202E-04   -0.81333E-04  4125   0.105E-01    0.415E-02
DAV:  15    -0.957862308377E+03   -0.15570E-04   -0.34301E-04  3525   0.632E-02
   1 F= -.95786231E+03 E0= -.95786231E+03  d E =-.138154E-24
```

VASP's list of core levels for the supercell without the hole has it at -668.5012 eV. So the hole adds (-957.862) − (-781.128) + (-668.501) + 0.711 = -844.525 eV to the level's depth.

A hole in F15's 1s shell, on a 2×2×2 mesh. The settings with the hole are below, and then the last cycles without it and with it.

```
ENCUT = 450
LREAL = Auto
NBANDS = 240
ISMEAR = 0
SIGMA = 0.03
METAGGA = R2SCAN
ICORELEVEL = 2
CLNT = 3
CLN = 1
CLL = 0
CLZ = 1
NELECT = 456.0

       N       E                     dE             d eps       ncg     rms          rms(c)
DAV:   8    -0.781114449557E+03    0.21205E-03   -0.18528E-03  4305   0.122E-01    0.792E-02
DAV:   9    -0.781114416862E+03    0.32695E-04   -0.41503E-04  3675   0.697E-02
   1 F= -.78111442E+03 E0= -.78111442E+03  d E =-.438190E-18
the core state eigenenergies are
  19-  1s   -668.9064

       N       E                     dE             d eps       ncg     rms          rms(c)
DAV:  13    -0.957578921250E+03    0.32063E-06   -0.84689E-04  3990   0.115E-01    0.400E-02
DAV:  14    -0.957578909904E+03    0.11346E-04   -0.20152E-04  2985   0.685E-02
   1 F= -.95757891E+03 E0= -.95757891E+03  d E =-.475388E-33
```

VASP's list of core levels for the supercell without the hole has it at -668.9064 eV. So the hole adds (-957.579) − (-781.114) + (-668.906) + 0.711 = -844.660 eV to the level's depth.

A hole in Sn2's 3d shell, on a 2×2×2 mesh. The settings with the hole are below, and then the last cycles without it and with it.

```
ENCUT = 450
LREAL = Auto
NBANDS = 245
ISMEAR = 0
SIGMA = 0.03
NELECT = 466.0
METAGGA = R2SCAN
ICORELEVEL = 2
CLNT = 4
CLN = 3
CLL = 2
CLZ = 1

       N       E                     dE             d eps       ncg     rms          rms(c)
DAV:   8    -0.781080652152E+03    0.68107E-04   -0.22866E-03  5435   0.141E-01    0.479E-02
DAV:   9    -0.781080723460E+03   -0.71307E-04   -0.53003E-04  4037   0.861E-02
   1 F= -.78108072E+03 E0= -.78108072E+03  d E =-.141293E-12
the core state eigenenergies are
  67-  1s -29119.1688  2s  -4415.8475  2p  -3969.6608  3s   -858.0369  3p   -711.0127
       3d   -484.7430  4s   -135.2859  4p    -90.3802

       N       E                     dE             d eps       ncg     rms          rms(c)
DAV:  15    -0.102934922670E+04   -0.16678E-04   -0.12029E-03  5690   0.173E-01    0.329E-02
DAV:  16    -0.102934922869E+04   -0.19850E-05   -0.28097E-04  3089   0.605E-02
   1 F= -.10293492E+04 E0= -.10293492E+04  d E =-.652372E-11
```

VASP's list of core levels for the supercell without the hole has it at -484.7430 eV. So the hole adds (-1029.349) − (-781.081) + (-484.743) + 0.711 = -732.300 eV to the level's depth.

A hole in Sn3's 3d shell, on a 2×2×2 mesh. The settings with the hole are below, and then the last cycles without it and with it.

```
ENCUT = 450
LREAL = Auto
NBANDS = 245
ISMEAR = 0
SIGMA = 0.03
NELECT = 466.0
METAGGA = R2SCAN
ICORELEVEL = 2
CLNT = 4
CLN = 3
CLL = 2
CLZ = 1

       N       E                     dE             d eps       ncg     rms          rms(c)
DAV:   9    -0.781080361034E+03   -0.42987E-04   -0.83977E-04  5116   0.102E-01    0.187E-02
DAV:  10    -0.781080371683E+03   -0.10649E-04   -0.44105E-05  2243   0.449E-02
   1 F= -.78108037E+03 E0= -.78108037E+03  d E =-.305541E-27
the core state eigenenergies are
  67-  1s -29118.9566  2s  -4415.6397  2p  -3969.4521  3s   -857.8361  3p   -710.8119
       3d   -484.5419  4s   -135.0927  4p    -90.1865

       N       E                     dE             d eps       ncg     rms          rms(c)
DAV:  15    -0.102962721387E+04    0.13550E-03   -0.86905E-04  4902   0.121E-01    0.215E-02
DAV:  16    -0.102962721882E+04   -0.49466E-05   -0.10132E-04  2402   0.461E-02
   1 F= -.10296272E+04 E0= -.10296272E+04  d E =-.742234E-28
```

VASP's list of core levels for the supercell without the hole has it at -484.5419 eV. So the hole adds (-1029.627) − (-781.080) + (-484.542) + 0.711 = -732.377 eV to the level's depth.

A hole in Sn4's 3d shell, on a 2×2×2 mesh. The settings with the hole are below, and then the last cycles without it and with it.

```
ENCUT = 450
LREAL = Auto
NBANDS = 245
ISMEAR = 0
SIGMA = 0.03
NELECT = 466.0
METAGGA = R2SCAN
ICORELEVEL = 2
CLNT = 4
CLN = 3
CLL = 2
CLZ = 1

       N       E                     dE             d eps       ncg     rms          rms(c)
DAV:   8    -0.781081383685E+03    0.10347E-03   -0.25090E-03  5530   0.149E-01    0.508E-02
DAV:   9    -0.781081444829E+03   -0.61144E-04   -0.55183E-04  4209   0.860E-02
   1 F= -.78108144E+03 E0= -.78108144E+03  d E =-.100595E-17
the core state eigenenergies are
  67-  1s -29119.1933  2s  -4415.8719  2p  -3969.6851  3s   -858.0626  3p   -711.0384
       3d   -484.7686  4s   -135.3135  4p    -90.4079

       N       E                     dE             d eps       ncg     rms          rms(c)
DAV:  15    -0.102933100870E+04    0.38022E-03   -0.27620E-03  5703   0.179E-01    0.505E-02
DAV:  16    -0.102933096535E+04    0.43347E-04   -0.21212E-04  2870   0.783E-02
   1 F= -.10293310E+04 E0= -.10293310E+04  d E =-.197453E-13
```

VASP's list of core levels for the supercell without the hole has it at -484.7686 eV. So the hole adds (-1029.331) − (-781.081) + (-484.769) + 0.711 = -732.307 eV to the level's depth.

| Site | Depth (eV) | Hole taken from | What it adds (eV) | Sum (eV) |
| --- | --- | --- | --- | --- |
| B1 | 181.077 | B4 | -198.152 | -17.074 |
| B2 | 181.033 | B4 | -198.152 | -17.119 |
| B3 | 181.075 | B4 | -198.152 | -17.077 |
| B4 | 181.062 | B4 | -198.152 | -17.090 |
| O1 | 517.437 | O2 | -643.594 | -126.157 |
| O2 | 517.415 | O2 | -643.594 | -126.179 |
| F1 | 668.646 | F10 | -844.525 | -175.878 |
| F2 | 668.849 | F15 | -844.660 | -175.810 |
| F3 | 668.696 | F3 | -845.548 | -176.851 |
| F4 | 668.785 | F3 | -845.548 | -176.763 |
| F5 | 668.734 | F10 | -844.525 | -175.791 |
| F6 | 668.677 | F10 | -844.525 | -175.848 |
| F7 | 668.876 | F15 | -844.660 | -175.783 |
| F8 | 668.836 | F15 | -844.660 | -175.823 |
| F9 | 668.671 | F10 | -844.525 | -175.854 |
| F10 | 668.640 | F10 | -844.525 | -175.884 |
| F11 | 668.699 | F3 | -845.548 | -176.849 |
| F12 | 668.918 | F3 | -845.548 | -176.630 |
| F13 | 668.704 | F10 | -844.525 | -175.821 |
| F14 | 668.729 | F10 | -844.525 | -175.795 |
| F15 | 669.039 | F15 | -844.660 | -175.620 |
| F16 | 668.895 | F15 | -844.660 | -175.765 |
| Sn1 | 484.974 | Sn3 | -732.377 | -247.404 |
| Sn2 | 485.183 | Sn2 | -732.300 | -247.117 |
| Sn3 | 484.969 | Sn3 | -732.377 | -247.408 |
| Sn4 | 485.207 | Sn4 | -732.307 | -247.100 |

### Sn2BF7, a competing phase

Within 0.02 Å its space group is Pnma, and its cell of 40 atoms has these vectors in Å, which fix x, y and z: a₁ = (0.0000, -5.2896, 0.0000); a₂ = (-8.4509, 0.0000, 0.0000); a₃ = (0.0000, 0.0000, -13.6723). Each atom's number in VASP's tables for this cell (a supercell has its own), its site and its fractional coordinates are:

(This output is printed above, under “NMR shieldings of Sn2B2OF8, polymorph S4”.)

(This table is printed above, under “NMR shieldings of Sn2B2OF8, polymorph S4”.)

The ground state in r²SCAN, on a 5×3×2 mesh, where the highest filled level is at 0.1359 and the lowest empty one at 4.9695 eV. Its core levels, by atom, are:

```
       N       E                     dE             d eps       ncg     rms          rms(c)
DAV:  10    -0.422362832458E+03    0.79762E-05   -0.51071E-06  3168   0.484E-02
   1 F= -.42236283E+03 E0= -.42236283E+03  d E =-.437172E-13

the core state eigenenergies are
   1-  1s   -181.1316
   2-  1s   -181.1316
   3-  1s   -181.1316
   4-  1s   -181.1316
   5-  1s   -668.7333
   6-  1s   -668.7333
   7-  1s   -668.7333
   8-  1s   -668.7333
   9-  1s   -668.3943
  10-  1s   -668.3943
  11-  1s   -668.3943
  12-  1s   -668.3943
  13-  1s   -668.5481
  14-  1s   -668.5481
  15-  1s   -668.5481
  16-  1s   -668.5481
  17-  1s   -668.3943
  18-  1s   -668.3943
  19-  1s   -668.3943
  20-  1s   -668.3943
  21-  1s   -668.7070
  22-  1s   -668.7070
  23-  1s   -668.7070
  24-  1s   -668.7070
  25-  1s   -668.7817
  26-  1s   -668.7817
  27-  1s   -668.7817
  28-  1s   -668.7817
  29-  1s   -668.7070
  30-  1s   -668.7070
  31-  1s   -668.7070
  32-  1s   -668.7070
  33-  1s -29119.1254  2s  -4415.8049  2p  -3969.6170  3s   -858.0071  3p   -710.9828
       3d   -484.7122  4s   -135.2726  4p    -90.3664
  34-  1s -29119.1254  2s  -4415.8049  2p  -3969.6170  3s   -858.0071  3p   -710.9828
       3d   -484.7122  4s   -135.2726  4p    -90.3664
  35-  1s -29119.1254  2s  -4415.8049  2p  -3969.6170  3s   -858.0071  3p   -710.9828
       3d   -484.7122  4s   -135.2726  4p    -90.3664
  36-  1s -29119.1254  2s  -4415.8049  2p  -3969.6170  3s   -858.0071  3p   -710.9828
       3d   -484.7122  4s   -135.2726  4p    -90.3664
  37-  1s -29119.1071  2s  -4415.7873  2p  -3969.5995  3s   -857.9880  3p   -710.9637
       3d   -484.6932  4s   -135.2524  4p    -90.3467
  38-  1s -29119.1071  2s  -4415.7873  2p  -3969.5995  3s   -857.9880  3p   -710.9637
       3d   -484.6932  4s   -135.2524  4p    -90.3467
  39-  1s -29119.1071  2s  -4415.7873  2p  -3969.5995  3s   -857.9880  3p   -710.9637
       3d   -484.6932  4s   -135.2524  4p    -90.3467
  40-  1s -29119.1071  2s  -4415.7873  2p  -3969.5995  3s   -857.9880  3p   -710.9637
       3d   -484.6932  4s   -135.2524  4p    -90.3467
```

The ground state in LAK, on a 5×3×2 mesh, where the highest filled level is at 0.3352 and the lowest empty one at 5.0659 eV. Its core levels, by atom, are:

```
       N       E                     dE             d eps       ncg     rms          rms(c)
DAV:  11     0.448987522616E+02    0.44215E-05   -0.72049E-06  3072   0.560E-02
   1 F= 0.44898752E+02 E0= 0.44898752E+02  d E =-.680700E-29

the core state eigenenergies are
   1-  1s   -181.0625
   2-  1s   -181.0625
   3-  1s   -181.0625
   4-  1s   -181.0625
   5-  1s   -669.7057
   6-  1s   -669.7057
   7-  1s   -669.7057
   8-  1s   -669.7057
   9-  1s   -669.2571
  10-  1s   -669.2571
  11-  1s   -669.2571
  12-  1s   -669.2571
  13-  1s   -669.4025
  14-  1s   -669.4025
  15-  1s   -669.4025
  16-  1s   -669.4025
  17-  1s   -669.2571
  18-  1s   -669.2571
  19-  1s   -669.2571
  20-  1s   -669.2571
  21-  1s   -669.6972
  22-  1s   -669.6972
  23-  1s   -669.6972
  24-  1s   -669.6972
  25-  1s   -669.7560
  26-  1s   -669.7560
  27-  1s   -669.7560
  28-  1s   -669.7560
  29-  1s   -669.6972
  30-  1s   -669.6972
  31-  1s   -669.6972
  32-  1s   -669.6972
  33-  1s -29141.0928  2s  -4427.9124  2p  -3982.7575  3s   -862.6245  3p   -715.6860
       3d   -489.9022  4s   -137.2331  4p    -92.2208
  34-  1s -29141.0928  2s  -4427.9124  2p  -3982.7575  3s   -862.6245  3p   -715.6860
       3d   -489.9022  4s   -137.2331  4p    -92.2208
  35-  1s -29141.0928  2s  -4427.9124  2p  -3982.7575  3s   -862.6245  3p   -715.6860
       3d   -489.9022  4s   -137.2331  4p    -92.2208
  36-  1s -29141.0928  2s  -4427.9124  2p  -3982.7575  3s   -862.6245  3p   -715.6860
       3d   -489.9022  4s   -137.2331  4p    -92.2208
  37-  1s -29141.0664  2s  -4427.8863  2p  -3982.7317  3s   -862.5959  3p   -715.6574
       3d   -489.8738  4s   -137.1994  4p    -92.1874
  38-  1s -29141.0664  2s  -4427.8863  2p  -3982.7317  3s   -862.5959  3p   -715.6574
       3d   -489.8738  4s   -137.1994  4p    -92.1874
  39-  1s -29141.0664  2s  -4427.8863  2p  -3982.7317  3s   -862.5959  3p   -715.6574
       3d   -489.8738  4s   -137.1994  4p    -92.1874
  40-  1s -29141.0664  2s  -4427.8863  2p  -3982.7317  3s   -862.5959  3p   -715.6574
       3d   -489.8738  4s   -137.1994  4p    -92.1874
```

A level's depth is the highest filled level less its own energy:

| Site | Shell | Depth in r²SCAN (eV) | Depth in LAK (eV) |
| --- | --- | --- | --- |
| B1 | 1s | 181.267 | 181.398 |
| F1 | 1s | 668.869 | 670.041 |
| F2 | 1s | 668.530 | 669.592 |
| F3 | 1s | 668.684 | 669.738 |
| F4 | 1s | 668.843 | 670.032 |
| F5 | 1s | 668.918 | 670.091 |
| Sn1 | 3d | 484.848 | 490.237 |
| Sn2 | 3d | 484.829 | 490.209 |

Its holes are made in a supercell of 80 atoms, in which a hole's images lie at least 10.0 Å away. The electron leaves the cell, whose charge a uniform background cancels.

The charge's images are screened by the electrons' permittivity, which r²SCAN gives, for independent particles and at zero frequency, as:

```
  frequency dependent      REAL DIELECTRIC FUNCTION (independent particle, no local field effects) density-density
     E(ev)        X           Y           Z          XY          YZ          ZX
  --------------------------------------------------------------------------------------------------------------
    0.000000    2.717292    2.773616    2.743609    0.000000    0.000000    0.000000
```

With it, Ewald's sum for a point charge in this supercell gives 0.667 eV, which the images have taken off the hole's energy and is added back.

A hole in B1's 1s shell, on a 2×2×2 mesh. The settings with the hole are below, and then the last cycles without it and with it.

```
ENCUT = 450
LREAL = Auto
NBANDS = 252
ISMEAR = 0
SIGMA = 0.03
METAGGA = R2SCAN
ICORELEVEL = 2
CLNT = 1
CLN = 1
CLL = 0
CLZ = 1
NELECT = 480.0

       N       E                     dE             d eps       ncg     rms          rms(c)
DAV:   8    -0.843987583685E+03   -0.65965E-05   -0.14030E-03  3195   0.104E-01    0.281E-02
DAV:   9    -0.843987624279E+03   -0.40594E-04   -0.25864E-04  2445   0.594E-02
   1 F= -.84398762E+03 E0= -.84398762E+03  d E =-.364988E-22
the core state eigenenergies are
   1-  1s   -181.8004

       N       E                     dE             d eps       ncg     rms          rms(c)
DAV:  13    -0.860725306186E+03    0.17264E-03   -0.18578E-03  3690   0.177E-01    0.463E-02
DAV:  14    -0.860725285288E+03    0.20898E-04   -0.39627E-04  3105   0.588E-02
   1 F= -.86072529E+03 E0= -.86072529E+03  d E =-.128629E-23
```

VASP's list of core levels for the supercell without the hole has it at -181.8004 eV. So the hole adds (-860.725) − (-843.988) + (-181.800) + 0.667 = -197.871 eV to the level's depth.

A hole in F2's 1s shell, on a 2×2×2 mesh. The settings with the hole are below, and then the last cycles without it and with it.

```
ENCUT = 450
LREAL = Auto
NBANDS = 252
ISMEAR = 0
SIGMA = 0.03
METAGGA = R2SCAN
ICORELEVEL = 2
CLNT = 2
CLN = 1
CLL = 0
CLZ = 1
NELECT = 480.0

       N       E                     dE             d eps       ncg     rms          rms(c)
DAV:   8    -0.844001359635E+03    0.17566E-03   -0.20384E-03  4935   0.149E-01    0.289E-02
DAV:   9    -0.844001401422E+03   -0.41787E-04   -0.19251E-04  2730   0.536E-02
   1 F= -.84400140E+03 E0= -.84400140E+03  d E =-.107345E-18
the core state eigenenergies are
   9-  1s   -669.2294

       N       E                     dE             d eps       ncg     rms          rms(c)
DAV:  13    -0.102072372984E+04    0.65468E-03   -0.36681E-03  5055   0.236E-01    0.502E-02
DAV:  14    -0.102072369544E+04    0.34399E-04   -0.60112E-04  4515   0.116E-01
   1 F= -.10207237E+04 E0= -.10207237E+04  d E =-.913560E-14
```

VASP's list of core levels for the supercell without the hole has it at -669.2294 eV. So the hole adds (-1020.724) − (-844.001) + (-669.229) + 0.667 = -845.284 eV to the level's depth.

A hole in F5's 1s shell, on a 2×2×2 mesh. The settings with the hole are below, and then the last cycles without it and with it.

```
ENCUT = 450
LREAL = Auto
NBANDS = 252
ISMEAR = 0
SIGMA = 0.03
METAGGA = R2SCAN
ICORELEVEL = 2
CLNT = 2
CLN = 1
CLL = 0
CLZ = 1
NELECT = 480.0

       N       E                     dE             d eps       ncg     rms          rms(c)
DAV:   8    -0.844045373708E+03    0.12391E-03   -0.21227E-03  3315   0.142E-01    0.285E-02
DAV:   9    -0.844045409092E+03   -0.35384E-04   -0.22509E-04  2235   0.583E-02
   1 F= -.84404541E+03 E0= -.84404541E+03  d E =-.281419E-20
the core state eigenenergies are
   9-  1s   -669.6343

       N       E                     dE             d eps       ncg     rms          rms(c)
DAV:  15    -0.101953017565E+04    0.19676E-03   -0.11989E-03  3345   0.136E-01    0.409E-02
DAV:  16    -0.101953015018E+04    0.25474E-04   -0.20094E-04  2490   0.439E-02
   1 F= -.10195302E+04 E0= -.10195302E+04  d E =-.615989E-24
```

VASP's list of core levels for the supercell without the hole has it at -669.6343 eV. So the hole adds (-1019.530) − (-844.045) + (-669.634) + 0.667 = -844.452 eV to the level's depth.

A hole in Sn2's 3d shell, on a 2×2×2 mesh. The settings with the hole are below, and then the last cycles without it and with it.

```
ENCUT = 450
LREAL = Auto
NBANDS = 257
ISMEAR = 0
SIGMA = 0.03
NELECT = 490.0
METAGGA = R2SCAN
ICORELEVEL = 2
CLNT = 3
CLN = 3
CLL = 2
CLZ = 1

       N       E                     dE             d eps       ncg     rms          rms(c)
DAV:   7    -0.844003968611E+03    0.12146E-02   -0.59412E-03  4860   0.304E-01    0.501E-02
DAV:   8    -0.844003994445E+03   -0.25834E-04   -0.78699E-04  4410   0.754E-02
   1 F= -.84400399E+03 E0= -.84400399E+03  d E =-.129687E-22
the core state eigenenergies are
  65-  1s -29119.6598  2s  -4416.3382  2p  -3970.1507  3s   -858.5360  3p   -711.5117
       3d   -485.2415  4s   -135.7953  4p    -90.8892

       N       E                     dE             d eps       ncg     rms          rms(c)
DAV:  15    -0.109169414264E+04    0.13458E-03   -0.37649E-04  3075   0.182E-01    0.332E-02
DAV:  16    -0.109169419143E+04   -0.48792E-04   -0.53535E-04  3795   0.761E-02
   1 F= -.10916942E+04 E0= -.10916942E+04  d E =-.222709E-14
```

VASP's list of core levels for the supercell without the hole has it at -485.2415 eV. So the hole adds (-1091.694) − (-844.004) + (-485.241) + 0.667 = -732.264 eV to the level's depth.

| Site | Depth (eV) | Hole taken from | What it adds (eV) | Sum (eV) |
| --- | --- | --- | --- | --- |
| B1 | 181.267 | B1 | -197.871 | -16.603 |
| F1 | 668.869 | F5 | -844.452 | -175.582 |
| F2 | 668.530 | F2 | -845.284 | -176.754 |
| F3 | 668.684 | F2 | -845.284 | -176.600 |
| F4 | 668.843 | F5 | -844.452 | -175.609 |
| F5 | 668.918 | F5 | -844.452 | -175.534 |
| Sn1 | 484.848 | Sn2 | -732.264 | -247.416 |
| Sn2 | 484.829 | Sn2 | -732.264 | -247.435 |

### SnB2F8, a competing phase

Within 0.02 Å its space group is C2, and its cell of 11 atoms has these vectors in Å, which fix x, y and z: a₁ = (0.0000, -5.0273, 0.0000); a₂ = (-4.7108, 2.5137, 0.0035); a₃ = (2.4753, 0.0000, -5.6321). Each atom's number in VASP's tables for this cell (a supercell has its own), its site and its fractional coordinates are:

(This output is printed above, under “Field gradients at the nuclei of Sn2B2OF8, polymorph S4”.)

(This table is printed above, under “NMR shieldings of Sn2B2OF8, polymorph S4”.)

The ground state in r²SCAN, on a 5×6×4 mesh, where the highest filled level is at -0.6895 and the lowest empty one at 4.9466 eV. Its core levels, by atom, are:

```
       N       E                     dE             d eps       ncg     rms          rms(c)
DAV:  10    -0.959652487836E+02   -0.13487E-05   -0.12108E-06  4312   0.230E-02
   1 F= -.95965249E+02 E0= -.95965249E+02  d E =-.270690E-21

the core state eigenenergies are
   1-  1s   -181.2263
   2-  1s   -181.2257
   3-  1s   -668.4051
   4-  1s   -668.4051
   5-  1s   -668.6745
   6-  1s   -668.6745
   7-  1s   -668.9117
   8-  1s   -668.9118
   9-  1s   -669.1871
  10-  1s   -669.1871
  11-  1s -29119.8294  2s  -4416.5110  2p  -3970.3246  3s   -858.6986  3p   -711.6744
       3d   -485.4047  4s   -135.9489  4p    -91.0451
```

The ground state in LAK, on a 5×6×4 mesh, where the highest filled level is at -0.5992 and the lowest empty one at 5.0743 eV. Its core levels, by atom, are:

```
       N       E                     dE             d eps       ncg     rms          rms(c)
DAV:   9    -0.294827811483E+02   -0.38272E-06   -0.16731E-06  5304   0.183E-02
   1 F= -.29482781E+02 E0= -.29482781E+02  d E =-.167300E-15

the core state eigenenergies are
   1-  1s   -181.1403
   2-  1s   -181.1398
   3-  1s   -669.3872
   4-  1s   -669.3872
   5-  1s   -669.6560
   6-  1s   -669.6560
   7-  1s   -669.8628
   8-  1s   -669.8628
   9-  1s   -670.1330
  10-  1s   -670.1330
  11-  1s -29141.8583  2s  -4428.6773  2p  -3983.5249  3s   -863.3602  3p   -716.4216
       3d   -490.6399  4s   -137.9104  4p    -92.8974
```

A level's depth is the highest filled level less its own energy:

| Site | Shell | Depth in r²SCAN (eV) | Depth in LAK (eV) |
| --- | --- | --- | --- |
| B1 | 1s | 180.536 | 180.541 |
| F1 | 1s | 667.716 | 668.788 |
| F2 | 1s | 667.985 | 669.057 |
| F3 | 1s | 668.222 | 669.264 |
| F4 | 1s | 668.498 | 669.534 |
| Sn1 | 3d | 484.715 | 490.041 |

Its holes are made in a supercell of 55 atoms, in which a hole's images lie at least 8.9 Å away. The electron leaves the cell, whose charge a uniform background cancels.

The charge's images are screened by the electrons' permittivity, which r²SCAN gives, for independent particles and at zero frequency, as:

```
  frequency dependent      REAL DIELECTRIC FUNCTION (independent particle, no local field effects) density-density
     E(ev)        X           Y           Z
  ------------------------------------------------
    0.000000    2.394896    2.322250    2.349697
```

Only the diagonal is shown and used.

With it, Ewald's sum for a point charge in this supercell gives 0.999 eV, which the images have taken off the hole's energy and is added back.

A hole in B1's 1s shell, on a 2×2×2 mesh. The settings with the hole are below, and then the last cycles without it and with it.

```
ENCUT = 450
LREAL = Auto
NBANDS = 174
ISMEAR = 0
SIGMA = 0.03
METAGGA = R2SCAN
ICORELEVEL = 2
CLNT = 1
CLN = 1
CLL = 0
CLZ = 1
NELECT = 330.0

       N       E                     dE             d eps       ncg     rms          rms(c)
DAV:   5    -0.478516740483E+03    0.12801E-03   -0.46143E-03  2932   0.224E-01    0.429E-02
DAV:   6    -0.478516758153E+03   -0.17670E-04   -0.24598E-04  2216   0.508E-02
   1 F= -.47851676E+03 E0= -.47851676E+03  d E =-.224063E-19
the core state eigenenergies are
   1-  1s   -181.9811

       N       E                     dE             d eps       ncg     rms          rms(c)
DAV:  11    -0.495247669520E+03   -0.75909E-04   -0.11806E-03  2944   0.108E-01    0.466E-02
DAV:  12    -0.495247722872E+03   -0.53352E-04   -0.27650E-04  2248   0.574E-02
   1 F= -.49524772E+03 E0= -.49524772E+03  d E =-.212459E-20
```

VASP's list of core levels for the supercell without the hole has it at -181.9811 eV. So the hole adds (-495.248) − (-478.517) + (-181.981) + 0.999 = -197.713 eV to the level's depth.

A hole in F1's 1s shell, on a 2×2×2 mesh. The settings with the hole are below, and then the last cycles without it and with it.

```
ENCUT = 450
LREAL = Auto
NBANDS = 174
ISMEAR = 0
SIGMA = 0.03
METAGGA = R2SCAN
ICORELEVEL = 2
CLNT = 2
CLN = 1
CLL = 0
CLZ = 1
NELECT = 330.0

       N       E                     dE             d eps       ncg     rms          rms(c)
DAV:   5    -0.478586912013E+03   -0.89367E-04   -0.43744E-03  3150   0.248E-01    0.459E-02
DAV:   6    -0.478586903042E+03    0.89710E-05   -0.29740E-04  2640   0.599E-02
   1 F= -.47858690E+03 E0= -.47858690E+03  d E =-.105135E-19
the core state eigenenergies are
  11-  1s   -669.3345

       N       E                     dE             d eps       ncg     rms          rms(c)
DAV:  11    -0.654316095649E+03    0.19571E-03   -0.20464E-03  3280   0.190E-01    0.782E-02
DAV:  12    -0.654316049584E+03    0.46066E-04   -0.47884E-04  2824   0.950E-02
   1 F= -.65431605E+03 E0= -.65431605E+03  d E =-.510715E-29
```

VASP's list of core levels for the supercell without the hole has it at -669.3345 eV. So the hole adds (-654.316) − (-478.587) + (-669.335) + 0.999 = -844.064 eV to the level's depth.

A hole in F2's 1s shell, on a 2×2×2 mesh. The settings with the hole are below, and then the last cycles without it and with it.

```
ENCUT = 450
LREAL = Auto
NBANDS = 174
ISMEAR = 0
SIGMA = 0.03
METAGGA = R2SCAN
ICORELEVEL = 2
CLNT = 2
CLN = 1
CLL = 0
CLZ = 1
NELECT = 330.0

       N       E                     dE             d eps       ncg     rms          rms(c)
DAV:   5    -0.478570766155E+03   -0.88674E-04   -0.45728E-03  3430   0.275E-01    0.496E-02
DAV:   6    -0.478570743779E+03    0.22376E-04   -0.31381E-04  2552   0.700E-02
   1 F= -.47857074E+03 E0= -.47857074E+03  d E =-.115321E-19
the core state eigenenergies are
  11-  1s   -669.6026

       N       E                     dE             d eps       ncg     rms          rms(c)
DAV:  12    -0.654072231248E+03   -0.37366E-05   -0.95519E-04  2928   0.113E-01    0.740E-02
DAV:  13    -0.654072234492E+03   -0.32446E-05   -0.48140E-04  2880   0.115E-01
   1 F= -.65407223E+03 E0= -.65407223E+03  d E =-.965902E-24
```

VASP's list of core levels for the supercell without the hole has it at -669.6026 eV. So the hole adds (-654.072) − (-478.571) + (-669.603) + 0.999 = -844.105 eV to the level's depth.

A hole in F3's 1s shell, on a 2×2×2 mesh. The settings with the hole are below, and then the last cycles without it and with it.

```
ENCUT = 450
LREAL = Auto
NBANDS = 174
ISMEAR = 0
SIGMA = 0.03
METAGGA = R2SCAN
ICORELEVEL = 2
CLNT = 2
CLN = 1
CLL = 0
CLZ = 1
NELECT = 330.0

       N       E                     dE             d eps       ncg     rms          rms(c)
DAV:   5    -0.478570411897E+03   -0.65258E-04   -0.45220E-03  3066   0.256E-01    0.484E-02
DAV:   6    -0.478570397140E+03    0.14757E-04   -0.34805E-04  2760   0.625E-02
   1 F= -.47857040E+03 E0= -.47857040E+03  d E =-.322331E-21
the core state eigenenergies are
  11-  1s   -669.8338

       N       E                     dE             d eps       ncg     rms          rms(c)
DAV:  11    -0.654084561176E+03    0.25686E-03   -0.26617E-03  3456   0.188E-01    0.759E-02
DAV:  12    -0.654084542565E+03    0.18611E-04   -0.31390E-04  2664   0.810E-02
   1 F= -.65408454E+03 E0= -.65408454E+03  d E =-.167852E-34
```

VASP's list of core levels for the supercell without the hole has it at -669.8338 eV. So the hole adds (-654.085) − (-478.570) + (-669.834) + 0.999 = -844.349 eV to the level's depth.

A hole in F4's 1s shell, on a 2×2×2 mesh. The settings with the hole are below, and then the last cycles without it and with it.

```
ENCUT = 450
LREAL = Auto
NBANDS = 174
ISMEAR = 0
SIGMA = 0.03
METAGGA = R2SCAN
ICORELEVEL = 2
CLNT = 2
CLN = 1
CLL = 0
CLZ = 1
NELECT = 330.0

       N       E                     dE             d eps       ncg     rms          rms(c)
DAV:   5    -0.478563739552E+03   -0.64896E-04   -0.46647E-03  3148   0.261E-01    0.522E-02
DAV:   6    -0.478563717241E+03    0.22311E-04   -0.37932E-04  2808   0.657E-02
   1 F= -.47856372E+03 E0= -.47856372E+03  d E =-.897763E-20
the core state eigenenergies are
  11-  1s   -670.1042

       N       E                     dE             d eps       ncg     rms          rms(c)
DAV:  13    -0.653899125440E+03   -0.23164E-04   -0.69635E-04  2920   0.123E-01    0.262E-02
DAV:  14    -0.653899125700E+03   -0.26064E-06   -0.87564E-05  1760   0.366E-02
   1 F= -.65389913E+03 E0= -.65389913E+03  d E =-.375745E-14
```

VASP's list of core levels for the supercell without the hole has it at -670.1042 eV. So the hole adds (-653.899) − (-478.564) + (-670.104) + 0.999 = -844.440 eV to the level's depth.

A hole in Sn1's 3d shell, on a 2×2×2 mesh. The settings with the hole are below, and then the last cycles without it and with it.

```
ENCUT = 450
LREAL = Auto
NBANDS = 179
ISMEAR = 0
SIGMA = 0.03
NELECT = 340.0
METAGGA = R2SCAN
ICORELEVEL = 2
CLNT = 3
CLN = 3
CLL = 2
CLZ = 1

       N       E                     dE             d eps       ncg     rms          rms(c)
DAV:   7    -0.478542496226E+03   -0.16165E-03   -0.42372E-04  3192   0.106E-01    0.236E-02
DAV:   8    -0.478542507892E+03   -0.11667E-04   -0.28835E-05  1696   0.421E-02
   1 F= -.47854251E+03 E0= -.47854251E+03  d E =-.324393E-14
the core state eigenenergies are
  51-  1s -29120.4564  2s  -4417.1371  2p  -3970.9508  3s   -859.3227  3p   -712.2985
       3d   -486.0290  4s   -136.5697  4p    -91.6658

       N       E                     dE             d eps       ncg     rms          rms(c)
DAV:  12    -0.725405375462E+03   -0.18740E-03   -0.91564E-04  4085   0.155E-01    0.454E-02
DAV:  13    -0.725405389902E+03   -0.14440E-04   -0.48066E-05  1720   0.369E-02
   1 F= -.72540539E+03 E0= -.72540539E+03  d E =-.856525E-18
```

VASP's list of core levels for the supercell without the hole has it at -486.0290 eV. So the hole adds (-725.405) − (-478.543) + (-486.029) + 0.999 = -731.893 eV to the level's depth.

| Site | Depth (eV) | Hole taken from | What it adds (eV) | Sum (eV) |
| --- | --- | --- | --- | --- |
| B1 | 180.536 | B1 | -197.713 | -17.176 |
| F1 | 667.716 | F1 | -844.064 | -176.349 |
| F2 | 667.985 | F2 | -844.105 | -176.120 |
| F3 | 668.222 | F3 | -844.349 | -176.126 |
| F4 | 668.498 | F4 | -844.440 | -175.943 |
| Sn1 | 484.715 | Sn1 | -731.893 | -247.177 |

### SnB2O3F2, a competing phase

Within 0.02 Å its space group is P31m, and its cell of 8 atoms has these vectors in Å, which fix x, y and z: a₁ = (4.4981, 0.0000, 0.0000); a₂ = (-2.2491, 3.8955, 0.0000); a₃ = (0.0000, 0.0000, 4.6642). Each atom's number in VASP's tables for this cell (a supercell has its own), its site and its fractional coordinates are:

```
  1 B1    0.33333 0.66667 0.32171
  2 B1    0.66667 0.33333 0.32171
  3 O1    0.39264 0.39264 0.42609
  4 O1    0.60736 0.00000 0.42609
  5 O1    0.00000 0.60736 0.42609
  6 F1    0.33333 0.66667 0.01619
  7 F1    0.66667 0.33333 0.01619
  8 Sn1   0.00000 0.00000 0.73432
```

(This table is printed above, under “NMR shieldings of Sn2B2OF8, polymorph S4”.)

The ground state in r²SCAN, on a 6×6×5 mesh, where the highest filled level is at 3.4194 and the lowest empty one at 8.4872 eV. Its core levels, by atom, are:

```
       N       E                     dE             d eps       ncg     rms          rms(c)
DAV:  11    -0.837517370618E+02    0.64145E-06   -0.22949E-07  1712   0.156E-02
   1 F= -.83751737E+02 E0= -.83751737E+02  d E =-.306506E-30

the core state eigenenergies are
   1-  1s   -177.7930
   2-  1s   -177.7930
   3-  1s   -514.5698
   4-  1s   -514.5698
   5-  1s   -514.5698
   6-  1s   -665.7595
   7-  1s   -665.7595
   8-  1s -29116.1447  2s  -4412.8396  2p  -3966.6518  3s   -855.0336  3p   -708.0094
       3d   -481.7401  4s   -132.2854  4p    -87.3795
```

The ground state in LAK, on a 6×6×5 mesh, where the highest filled level is at 3.6046 and the lowest empty one at 8.7604 eV. Its core levels, by atom, are:

```
       N       E                     dE             d eps       ncg     rms          rms(c)
DAV:  11    -0.235250626772E+02    0.84639E-06   -0.79878E-07  1696   0.179E-02
   1 F= -.23525063E+02 E0= -.23525063E+02  d E =-.160213E-26

the core state eigenenergies are
   1-  1s   -177.6054
   2-  1s   -177.6054
   3-  1s   -515.1491
   4-  1s   -515.1491
   5-  1s   -515.1491
   6-  1s   -666.6216
   7-  1s   -666.6216
   8-  1s -29138.0577  2s  -4424.8966  2p  -3979.7418  3s   -859.6025  3p   -712.6640
       3d   -486.8810  4s   -134.1924  4p    -89.1809
```

A level's depth is the highest filled level less its own energy:

| Site | Shell | Depth in r²SCAN (eV) | Depth in LAK (eV) |
| --- | --- | --- | --- |
| B1 | 1s | 181.212 | 181.210 |
| O1 | 1s | 517.989 | 518.754 |
| F1 | 1s | 669.179 | 670.226 |
| Sn1 | 3d | 485.159 | 490.486 |

Its holes are made in a supercell of 64 atoms, in which a hole's images lie at least 9.1 Å away. The electron leaves the cell, whose charge a uniform background cancels.

The charge's images are screened by the electrons' permittivity, which r²SCAN gives, for independent particles and at zero frequency, as:

```
  frequency dependent      REAL DIELECTRIC FUNCTION (independent particle, no local field effects) density-density
     E(ev)        X           Y           Z
  ------------------------------------------------
    0.000000    3.380653    3.380653    3.348902
```

Only the diagonal is shown and used.

With it, Ewald's sum for a point charge in this supercell gives 0.707 eV, which the images have taken off the hole's energy and is added back.

A hole in B1's 1s shell, on a 3×3×2 mesh. The settings with the hole are below, and then the last cycles without it and with it.

```
ENCUT = 450
LREAL = Auto
NBANDS = 178
ISMEAR = 0
SIGMA = 0.03
METAGGA = R2SCAN
ICORELEVEL = 2
CLNT = 1
CLN = 1
CLL = 0
CLZ = 1
NELECT = 336.0

       N       E                     dE             d eps       ncg     rms          rms(c)
DAV:   8    -0.669852985514E+03    0.18730E-03   -0.26929E-03  3848   0.165E-01    0.557E-02
DAV:   9    -0.669852982001E+03    0.35135E-05   -0.20151E-04  2408   0.533E-02
   1 F= -.66985298E+03 E0= -.66985298E+03  d E =-.145195E-19
the core state eigenenergies are
   1-  1s   -178.6357

       N       E                     dE             d eps       ncg     rms          rms(c)
DAV:  13    -0.690709640729E+03    0.58648E-04   -0.79907E-04  3584   0.962E-02    0.192E-02
DAV:  14    -0.690709644519E+03   -0.37901E-05   -0.88768E-05  2240   0.276E-02
   1 F= -.69070964E+03 E0= -.69070964E+03  d E =-.987754E-11
```

VASP's list of core levels for the supercell without the hole has it at -178.6357 eV. So the hole adds (-690.710) − (-669.853) + (-178.636) + 0.707 = -198.786 eV to the level's depth.

A hole in O1's 1s shell, on a 3×3×2 mesh. The settings with the hole are below, and then the last cycles without it and with it.

```
ENCUT = 450
LREAL = Auto
NBANDS = 178
ISMEAR = 0
SIGMA = 0.03
METAGGA = R2SCAN
ICORELEVEL = 2
CLNT = 2
CLN = 1
CLL = 0
CLZ = 1
NELECT = 336.0

       N       E                     dE             d eps       ncg     rms          rms(c)
DAV:   8    -0.669889253141E+03    0.72100E-03   -0.43581E-03  4080   0.240E-01    0.759E-02
DAV:   9    -0.669889238756E+03    0.14384E-04   -0.47197E-04  3646   0.873E-02
   1 F= -.66988924E+03 E0= -.66988924E+03  d E =-.385872E-18
the core state eigenenergies are
  17-  1s   -515.4664

       N       E                     dE             d eps       ncg     rms          rms(c)
DAV:  13    -0.799105242365E+03    0.51212E-05   -0.65348E-04  3912   0.108E-01    0.546E-02
DAV:  14    -0.799105221442E+03    0.20923E-04   -0.11662E-04  2256   0.413E-02
   1 F= -.79910522E+03 E0= -.79910522E+03  d E =-.497231E-19
```

VASP's list of core levels for the supercell without the hole has it at -515.4664 eV. So the hole adds (-799.105) − (-669.889) + (-515.466) + 0.707 = -643.976 eV to the level's depth.

A hole in F1's 1s shell, on a 3×3×2 mesh. The settings with the hole are below, and then the last cycles without it and with it.

```
ENCUT = 450
LREAL = Auto
NBANDS = 178
ISMEAR = 0
SIGMA = 0.03
METAGGA = R2SCAN
ICORELEVEL = 2
CLNT = 3
CLN = 1
CLL = 0
CLZ = 1
NELECT = 336.0

       N       E                     dE             d eps       ncg     rms          rms(c)
DAV:   8    -0.669896436768E+03    0.13513E-03   -0.24488E-03  3944   0.160E-01    0.751E-02
DAV:   9    -0.669896391638E+03    0.45131E-04   -0.38200E-04  3276   0.778E-02
   1 F= -.66989639E+03 E0= -.66989639E+03  d E =-.174770E-13
the core state eigenenergies are
  41-  1s   -666.8320

       N       E                     dE             d eps       ncg     rms          rms(c)
DAV:  12    -0.848733213919E+03   -0.24764E-04   -0.84159E-04  3672   0.871E-02    0.392E-02
DAV:  13    -0.848733208785E+03    0.51342E-05   -0.69461E-05  2080   0.323E-02
   1 F= -.84873321E+03 E0= -.84873321E+03  d E =-.366914E-12
```

VASP's list of core levels for the supercell without the hole has it at -666.8320 eV. So the hole adds (-848.733) − (-669.896) + (-666.832) + 0.707 = -844.962 eV to the level's depth.

A hole in Sn1's 3d shell, on a 3×3×2 mesh. The settings with the hole are below, and then the last cycles without it and with it.

```
ENCUT = 450
LREAL = Auto
NBANDS = 183
ISMEAR = 0
SIGMA = 0.03
NELECT = 346.0
METAGGA = R2SCAN
ICORELEVEL = 2
CLNT = 4
CLN = 3
CLL = 2
CLZ = 1

       N       E                     dE             d eps       ncg     rms          rms(c)
DAV:   8    -0.669866969296E+03    0.34042E-03   -0.25822E-03  4312   0.251E-01    0.493E-02
DAV:   9    -0.669866963276E+03    0.60203E-05   -0.57551E-04  3677   0.116E-01
   1 F= -.66986696E+03 E0= -.66986696E+03  d E =-.723627E-19
the core state eigenenergies are
  57-  1s -29116.9210  2s  -4413.6149  2p  -3967.4272  3s   -855.8069  3p   -708.7827
       3d   -482.5136  4s   -133.0555  4p    -88.1495

       N       E                     dE             d eps       ncg     rms          rms(c)
DAV:  10    -0.920636940658E+03   -0.16783E-03   -0.17002E-03  4775   0.250E-01    0.108E-01
DAV:  11    -0.920636949330E+03   -0.86721E-05   -0.43130E-04  3012   0.840E-02
   1 F= -.92063695E+03 E0= -.92063695E+03  d E =-.194758E-25
```

VASP's list of core levels for the supercell without the hole has it at -482.5136 eV. So the hole adds (-920.637) − (-669.867) + (-482.514) + 0.707 = -732.577 eV to the level's depth.

| Site | Depth (eV) | Hole taken from | What it adds (eV) | Sum (eV) |
| --- | --- | --- | --- | --- |
| B1 | 181.212 | B1 | -198.786 | -17.573 |
| O1 | 517.989 | O1 | -643.976 | -125.986 |
| F1 | 669.179 | F1 | -844.962 | -175.783 |
| Sn1 | 485.159 | Sn1 | -732.577 | -247.417 |

### Shifts

The mean of B's sums in Sn2BF7, weighted by atoms, is -16.603 eV. So B1's line lies at -17.074 − (-16.603) = -0.47 eV from it. The column without the hole is the same difference of the depths alone, and the error bar is how much that changes in LAK.

| Element | Reference | Mean of its sums (eV) |
| --- | --- | --- |
| B | Sn2BF7 | -16.603 |
| O | SnB2O3F2 | -125.986 |
| F | Sn2BF7 | -176.063 |
| Sn | Sn2BF7 | -247.426 |

| Line | Phase | Site | Atoms | Reference | Shift (eV) | That shell's level, without the hole (eV) | Own hole |
| --- | --- | --- | --- | --- | --- | --- | --- |
| B 1s | S8 | B1 | 1 | Sn2BF7 | -0.47 ± 0.07 | -0.19 | no |
| B 1s | S8 | B2 | 1 | Sn2BF7 | -0.52 ± 0.06 | -0.23 | no |
| B 1s | S8 | B3 | 1 | Sn2BF7 | -0.47 ± 0.06 | -0.19 | no |
| B 1s | S8 | B4 | 1 | Sn2BF7 | -0.49 ± 0.06 | -0.21 | yes |
| B 1s | SnB2F8 | B1 | 2 | Sn2BF7 | -0.57 ± 0.13 | -0.73 | yes |
| B 1s | SnB2O3F2 | B1 | 2 | Sn2BF7 | -0.97 ± 0.13 | -0.06 | yes |
| O 1s | S8 | O1 | 1 | SnB2O3F2 | -0.17 ± 0.08 | -0.55 | no |
| O 1s | S8 | O2 | 1 | SnB2O3F2 | -0.19 ± 0.08 | -0.57 | yes |
| F 1s | S8 | F1 | 1 | Sn2BF7 | +0.18 ± <0.01 | -0.10 | no |
| F 1s | S8 | F2 | 1 | Sn2BF7 | +0.25 ± 0.02 | +0.10 | no |
| F 1s | S8 | F3 | 1 | Sn2BF7 | -0.79 ± 0.14 | -0.05 | yes |
| F 1s | S8 | F4 | 1 | Sn2BF7 | -0.70 ± 0.14 | +0.04 | no |
| F 1s | S8 | F5 | 1 | Sn2BF7 | +0.27 ± 0.01 | -0.01 | no |
| F 1s | S8 | F6 | 1 | Sn2BF7 | +0.22 ± 0.01 | -0.07 | no |
| F 1s | S8 | F7 | 1 | Sn2BF7 | +0.28 ± 0.02 | +0.13 | no |
| F 1s | S8 | F8 | 1 | Sn2BF7 | +0.24 ± 0.02 | +0.09 | no |
| F 1s | S8 | F9 | 1 | Sn2BF7 | +0.21 ± 0.01 | -0.07 | no |
| F 1s | S8 | F10 | 1 | Sn2BF7 | +0.18 ± 0.01 | -0.10 | yes |
| F 1s | S8 | F11 | 1 | Sn2BF7 | -0.79 ± 0.14 | -0.05 | no |
| F 1s | S8 | F12 | 1 | Sn2BF7 | -0.57 ± 0.14 | +0.17 | no |
| F 1s | S8 | F13 | 1 | Sn2BF7 | +0.24 ± <0.01 | -0.04 | no |
| F 1s | S8 | F14 | 1 | Sn2BF7 | +0.27 ± <0.01 | -0.02 | no |
| F 1s | S8 | F15 | 1 | Sn2BF7 | +0.44 ± 0.03 | +0.29 | yes |
| F 1s | S8 | F16 | 1 | Sn2BF7 | +0.30 ± 0.02 | +0.15 | no |
| F 1s | Sn2BF7 | F1 | 4 | Sn2BF7 | +0.48 ± 0.04 | +0.12 | no |
| F 1s | Sn2BF7 | F2 | 8 | Sn2BF7 | -0.69 ± 0.07 | -0.22 | yes |
| F 1s | Sn2BF7 | F3 | 4 | Sn2BF7 | -0.54 ± 0.08 | -0.06 | no |
| F 1s | Sn2BF7 | F4 | 8 | Sn2BF7 | +0.45 ± 0.06 | +0.10 | no |
| F 1s | Sn2BF7 | F5 | 4 | Sn2BF7 | +0.53 ± 0.04 | +0.17 | yes |
| F 1s | SnB2F8 | F1 | 2 | Sn2BF7 | -0.29 ± 0.06 | -1.03 | yes |
| F 1s | SnB2F8 | F2 | 2 | Sn2BF7 | -0.06 ± 0.06 | -0.76 | yes |
| F 1s | SnB2F8 | F3 | 2 | Sn2BF7 | -0.06 ± 0.09 | -0.52 | yes |
| F 1s | SnB2F8 | F4 | 2 | Sn2BF7 | +0.12 ± 0.09 | -0.25 | yes |
| F 1s | SnB2O3F2 | F1 | 2 | Sn2BF7 | +0.28 ± 0.08 | +0.43 | yes |
| Sn 3d | S8 | Sn1 | 1 | Sn2BF7 | +0.02 ± 0.02 | +0.13 | no |
| Sn 3d | S8 | Sn2 | 1 | Sn2BF7 | +0.31 ± 0.01 | +0.34 | yes |
| Sn 3d | S8 | Sn3 | 1 | Sn2BF7 | +0.02 ± 0.02 | +0.13 | yes |
| Sn 3d | S8 | Sn4 | 1 | Sn2BF7 | +0.33 ± 0.01 | +0.37 | yes |
| Sn 3d | Sn2BF7 | Sn1 | 4 | Sn2BF7 | +0.01 ± <0.01 | +0.01 | no |
| Sn 3d | Sn2BF7 | Sn2 | 4 | Sn2BF7 | -0.01 ± <0.01 | -0.01 | yes |
| Sn 3d | SnB2F8 | Sn1 | 1 | Sn2BF7 | +0.25 ± 0.06 | -0.12 | yes |
| Sn 3d | SnB2O3F2 | Sn1 | 1 | Sn2BF7 | +0.01 ± 0.06 | +0.32 | yes |

The spacing of two elements' lines needs no valence top, and no correction for images while both holes stay compact, so its change from a competing phase is the surer mark. Its error bar is how much the same change, taken from the depths alone, differs in LAK.

| Lines | Phase | Competing phase | Difference of the mean sums (eV) | The same in the competing phase (eV) | Change (eV) |
| --- | --- | --- | --- | --- | --- |
| O 1s − B 1s | S8 | SnB2O3F2 | -109.078 | -108.413 | -0.66 ± 0.01 |
| F 1s − B 1s | S8 | Sn2BF7 | -158.958 | -159.460 | +0.50 ± 0.02 |
| F 1s − B 1s | S8 | SnB2F8 | -158.958 | -158.958 | +0.00 ± 0.03 |
| F 1s − B 1s | S8 | SnB2O3F2 | -158.958 | -158.210 | -0.75 ± 0.03 |
| Sn 3d − B 1s | S8 | Sn2BF7 | -230.167 | -230.823 | +0.66 ± 0.05 |
| Sn 3d − B 1s | S8 | SnB2F8 | -230.167 | -230.001 | -0.17 ± 0.02 |
| Sn 3d − B 1s | S8 | SnB2O3F2 | -230.167 | -229.844 | -0.32 ± 0.03 |
| F 1s − O 1s | S8 | SnB2O3F2 | -49.880 | -49.797 | -0.08 ± 0.04 |
| Sn 3d − O 1s | S8 | SnB2O3F2 | -121.090 | -121.431 | +0.34 ± 0.04 |
| Sn 3d − F 1s | S8 | Sn2BF7 | -71.209 | -71.362 | +0.15 ± 0.02 |
| Sn 3d − F 1s | S8 | SnB2F8 | -71.209 | -71.043 | -0.17 ± 0.01 |
| Sn 3d − F 1s | S8 | SnB2O3F2 | -71.209 | -71.634 | +0.42 ± <0.01 |

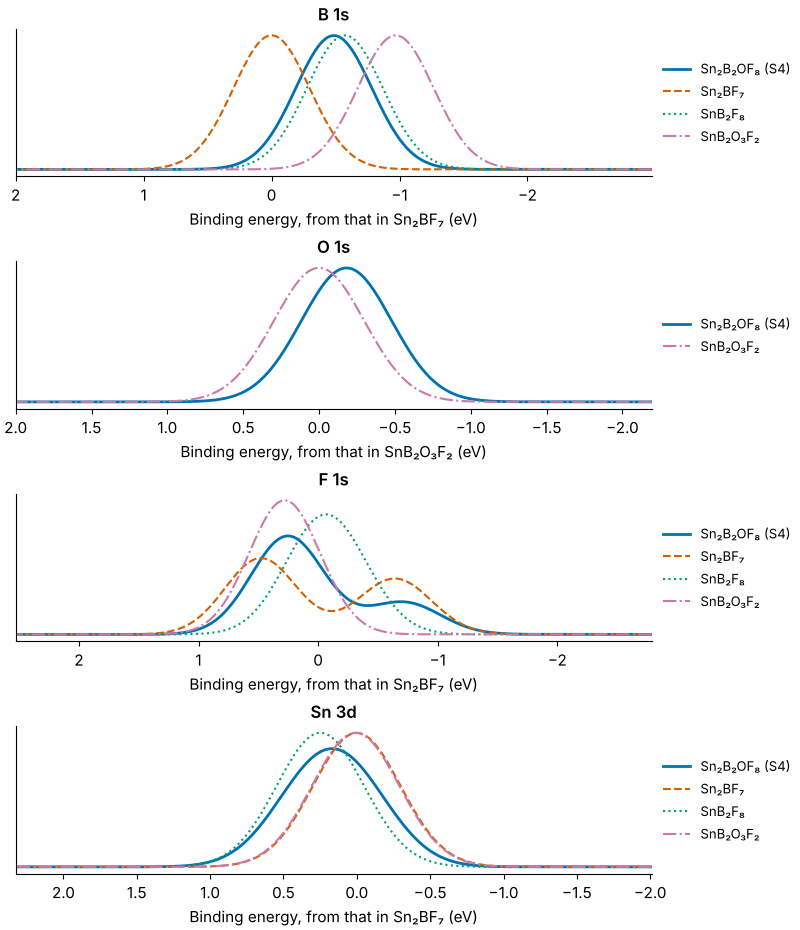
The core-level photoemission lines of Sn2B2OF8 (S4) and of its competing phases, with a core hole, in r²SCAN. Each crystal's energies are counted from its own valence top, or Fermi level if it has no gap, so unless both are metals, an offset between two crystals' lines includes the difference between those zeros. Each panel's zero is the mean line of the phase that its axis names. Lines are drawn 0.7 eV wide, without spin–orbit partners or satellites.

Each is the whole time from the start to the converged result. Like runs can differ several times over from one machine to another.

```
```

## Valence photoemission of Sn2B2OF8, polymorph S4

An X-ray ejects a valence electron from close to a nucleus, where its orbital is much as in the free atom. So the spectrum is the density of filled states, with each element's s, p, d and f parts weighted by that atomic shell's cross-section: I(E) = Σ (σ/s) × D(E), with s the share that is explained below. The weights fall at different rates as the photons harden, so two photon energies tell the orbitals apart.

The states are from r²SCAN, at a cutoff of 500 eV, on the structure that r²SCAN+rVV10 relaxed, and are repeated in LAK, a meta-GGA of another design, for an error bar. Their energies are Kohn–Sham levels, which put localised bands at too small a binding energy. Spin–orbit splitting, satellites, lifetimes and the angle of emission are left out. Spectra are broadened to 0.6 eV at half height.

A cross-section is for a whole electron, while D(E) counts only the part of each state that lies inside the atoms' spheres. So each cross-section is divided by the share of the free atom's orbital that lies inside the same sphere. That is rough where the share is small, as for a cation's empty outer shells.

Nothing bound by more than 34 eV is shown.

Polymorph S4, in its structure S8, has the space group P1 and 26 atoms in its cell.

For reference, Sn2BF7, SnB2F8 and SnB2O3F2 are relaxed in the same way and put through the same calculation. They made up the lowest mixture of competing phases at 0 K in the learned potential of the structure search. DFT may favour another mixture, so a sample that split could hold other phases, with other spectra.

The cross-sections are calculated for free atoms in their ground configurations, in the Hartree–Fock–Slater model, without relativity. For each electron of a shell l they are σ = (4π²αω/3)[l R(l − 1)² + (l + 1) R(l + 1)²]/(2l + 1), with R the radial dipole integral to the continuum. Each orbital is given the cross-section of the element's outermost shell of that kind. Where the filled s or p shell beneath is in the valence too, states within 6 eV of that deep band's peak are given the deep shell's cross-section instead. A d or f part with no such shell in the valence is mostly the neighbours' tails, and gets no weight.

| Shell | Level in the free atom (eV) | Barns per electron at 1.5 keV | Barns per electron at 6 keV | Radius set for the sphere (Å) | Share inside it |
| --- | --- | --- | --- | --- | --- |
| B 2s | -12.6 | 146 | 2.13 | 0.85 | 0.422 |
| B 2p | -6.7 | 2.68 | 0.00998 | 0.85 | 0.358 |
| O 2s | -29.2 | 934 | 18.3 | 0.85 | 0.85 |
| O 2p | -14.2 | 63.5 | 0.31 | 0.85 | 0.778 |
| F 2s | -35.9 | 1400 | 29.8 | 0.85 | 0.908 |
| F 2p | -17.0 | 126 | 0.679 | 0.85 | 0.846 |
| Sn 5s | -12.5 | 621 | 42.6 | 1.39 | 0.665 |
| Sn 5p | -6.0 | 393 | 17.3 | 1.39 | 0.398 |
| Sn 4d | -34.4 | 3640 | 48 | 1.39 | 0.995 |

### Sn2B2OF8, polymorph S4, ordering S8

In r²SCAN, on a 7×5×3 mesh, the highest filled level is at 1.0734 eV. The settings and the last cycles are below, and then, as a sample of VASP's projections, those of the highest filled band at the first k-point. The atoms are 4 B, 2 O, 16 F, 4 Sn, in that order.

```
ENCUT = 500
ISMEAR = 0
SIGMA = 0.03
METAGGA = R2SCAN
LORBIT = 1
RWIGS = 0.85 0.85 0.85 1.39

       N       E                     dE             d eps       ncg     rms          rms(c)
DAV:   7    -0.260602903900E+03   -0.10413E-03   -0.57566E-04 16896   0.218E-01    0.225E-02
DAV:   8    -0.260602893064E+03    0.10836E-04   -0.15210E-04 12312   0.144E-01
   1 F= -.26060289E+03 E0= -.26060289E+03  d E =-.185061E-23

band    96 # energy    1.07338806 # occ.  2.00000000
ion      s     py     pz     px    dxy    dyz    dz2    dxz  x2-y2  fy3x2   fxyz   fyz2    fz3   fxz2   fzx2    fx3    tot
    1  0.000  0.001  0.000  0.000  0.000  0.000  0.000  0.000  0.000  0.000  0.000  0.000  0.000  0.000  0.000  0.000  0.002
    2  0.000  0.000  0.000  0.001  0.000  0.000  0.000  0.000  0.000  0.000  0.000  0.000  0.000  0.000  0.000  0.000  0.001
    3  0.000  0.001  0.000  0.000  0.000  0.000  0.000  0.000  0.000  0.000  0.000  0.000  0.000  0.000  0.000  0.000  0.002
    4  0.000  0.000  0.000  0.001  0.000  0.000  0.000  0.000  0.000  0.000  0.000  0.000  0.000  0.000  0.000  0.000  0.001
    5  0.001  0.011  0.002  0.005  0.000  0.000  0.000  0.000  0.000  0.000  0.000  0.000  0.000  0.000  0.000  0.000  0.019
    6  0.001  0.010  0.002  0.006  0.000  0.000  0.000  0.000  0.000  0.000  0.000  0.000  0.000  0.000  0.000  0.000  0.019
    7  0.000  0.009  0.003  0.000  0.000  0.000  0.000  0.000  0.000  0.000  0.000  0.000  0.000  0.000  0.000  0.000  0.012
    8  0.000  0.005  0.005  0.000  0.000  0.000  0.000  0.000  0.000  0.000  0.000  0.000  0.000  0.000  0.000  0.000  0.011
    9  0.000  0.024  0.026  0.001  0.000  0.000  0.000  0.000  0.000  0.000  0.000  0.000  0.000  0.000  0.000  0.000  0.051
   10  0.000  0.029  0.021  0.000  0.000  0.000  0.000  0.000  0.000  0.000  0.000  0.000  0.000  0.000  0.000  0.000  0.051
   11  0.000  0.000  0.004  0.004  0.000  0.000  0.000  0.000  0.000  0.000  0.000  0.000  0.000  0.000  0.000  0.000  0.008
   12  0.000  0.000  0.000  0.000  0.000  0.000  0.000  0.000  0.000  0.000  0.000  0.000  0.000  0.000  0.000  0.000  0.001
   13  0.000  0.003  0.004  0.000  0.000  0.000  0.000  0.000  0.000  0.000  0.000  0.000  0.000  0.000  0.000  0.000  0.008
   14  0.000  0.004  0.003  0.000  0.000  0.000  0.000  0.000  0.000  0.000  0.000  0.000  0.000  0.000  0.000  0.000  0.007
   15  0.000  0.007  0.002  0.000  0.000  0.000  0.000  0.000  0.000  0.000  0.000  0.000  0.000  0.000  0.000  0.000  0.010
   16  0.000  0.005  0.004  0.000  0.000  0.000  0.000  0.000  0.000  0.000  0.000  0.000  0.000  0.000  0.000  0.000  0.009
   17  0.000  0.023  0.026  0.000  0.000  0.000  0.000  0.000  0.000  0.000  0.000  0.000  0.000  0.000  0.000  0.000  0.049
   18  0.000  0.025  0.019  0.000  0.000  0.000  0.000  0.000  0.000  0.000  0.000  0.000  0.000  0.000  0.000  0.000  0.045
   19  0.000  0.000  0.004  0.002  0.000  0.000  0.000  0.000  0.000  0.000  0.000  0.000  0.000  0.000  0.000  0.000  0.006
   20  0.000  0.000  0.000  0.000  0.000  0.000  0.000  0.000  0.000  0.000  0.000  0.000  0.000  0.000  0.000  0.000  0.001
   21  0.000  0.003  0.003  0.000  0.000  0.000  0.000  0.000  0.000  0.000  0.000  0.000  0.000  0.000  0.000  0.000  0.007
   22  0.000  0.004  0.002  0.000  0.000  0.000  0.000  0.000  0.000  0.000  0.000  0.000  0.000  0.000  0.000  0.000  0.006
   23  0.105  0.015  0.002  0.001  0.000  0.000  0.000  0.000  0.000  0.000  0.000  0.000  0.000  0.000  0.000  0.000  0.123
   24  0.095  0.004  0.006  0.001  0.000  0.000  0.000  0.000  0.000  0.000  0.000  0.000  0.000  0.000  0.000  0.000  0.107
   25  0.104  0.014  0.002  0.002  0.000  0.000  0.000  0.000  0.000  0.000  0.000  0.000  0.000  0.000  0.000  0.000  0.123
   26  0.082  0.005  0.005  0.001  0.000  0.000  0.000  0.000  0.000  0.000  0.000  0.000  0.000  0.000  0.000  0.000  0.093
tot    0.390  0.203  0.147  0.027  0.000  0.001  0.001  0.001  0.001  0.000  0.000  0.001  0.000  0.000  0.000  0.000  0.773
```

In LAK, on a 7×5×3 mesh, the highest filled level is at 1.2597 eV. The settings and the last cycles are below, and then, as a sample of VASP's projections, those of the highest filled band at the first k-point. The atoms are 4 B, 2 O, 16 F, 4 Sn, in that order.

```
ENCUT = 500
ISMEAR = 0
SIGMA = 0.03
METAGGA = LAK
LORBIT = 1
RWIGS = 0.85 0.85 0.85 1.39

       N       E                     dE             d eps       ncg     rms          rms(c)
DAV:   8    -0.204553069929E+02   -0.18509E-03   -0.30276E-04 18592   0.262E-01    0.178E-02
DAV:   9    -0.204553131477E+02   -0.61548E-05   -0.43034E-05 10008   0.113E-01
   1 F= -.20455313E+02 E0= -.20455313E+02  d E =-.112123E-21

band    96 # energy    1.25965545 # occ.  2.00000000
ion      s     py     pz     px    dxy    dyz    dz2    dxz  x2-y2  fy3x2   fxyz   fyz2    fz3   fxz2   fzx2    fx3    tot
    1  0.000  0.001  0.000  0.000  0.000  0.000  0.000  0.000  0.000  0.000  0.000  0.000  0.000  0.000  0.000  0.000  0.002
    2  0.000  0.000  0.000  0.001  0.000  0.000  0.000  0.000  0.000  0.000  0.000  0.000  0.000  0.000  0.000  0.000  0.001
    3  0.000  0.001  0.000  0.000  0.000  0.000  0.000  0.000  0.000  0.000  0.000  0.000  0.000  0.000  0.000  0.000  0.002
    4  0.000  0.000  0.000  0.001  0.000  0.000  0.000  0.000  0.000  0.000  0.000  0.000  0.000  0.000  0.000  0.000  0.001
    5  0.001  0.010  0.002  0.005  0.000  0.000  0.000  0.000  0.000  0.000  0.000  0.000  0.000  0.000  0.000  0.000  0.018
    6  0.001  0.010  0.002  0.005  0.000  0.000  0.000  0.000  0.000  0.000  0.000  0.000  0.000  0.000  0.000  0.000  0.018
    7  0.000  0.008  0.003  0.000  0.000  0.000  0.000  0.000  0.000  0.000  0.000  0.000  0.000  0.000  0.000  0.000  0.011
    8  0.000  0.005  0.005  0.000  0.000  0.000  0.000  0.000  0.000  0.000  0.000  0.000  0.000  0.000  0.000  0.000  0.010
    9  0.000  0.024  0.025  0.001  0.000  0.000  0.000  0.000  0.000  0.000  0.000  0.000  0.000  0.000  0.000  0.000  0.050
   10  0.000  0.028  0.021  0.000  0.000  0.000  0.000  0.000  0.000  0.000  0.000  0.000  0.000  0.000  0.000  0.000  0.050
   11  0.000  0.000  0.004  0.003  0.000  0.000  0.000  0.000  0.000  0.000  0.000  0.000  0.000  0.000  0.000  0.000  0.008
   12  0.000  0.000  0.000  0.000  0.000  0.000  0.000  0.000  0.000  0.000  0.000  0.000  0.000  0.000  0.000  0.000  0.001
   13  0.000  0.003  0.004  0.000  0.000  0.000  0.000  0.000  0.000  0.000  0.000  0.000  0.000  0.000  0.000  0.000  0.007
   14  0.000  0.004  0.002  0.000  0.000  0.000  0.000  0.000  0.000  0.000  0.000  0.000  0.000  0.000  0.000  0.000  0.007
   15  0.000  0.007  0.002  0.000  0.000  0.000  0.000  0.000  0.000  0.000  0.000  0.000  0.000  0.000  0.000  0.000  0.010
   16  0.000  0.005  0.004  0.000  0.000  0.000  0.000  0.000  0.000  0.000  0.000  0.000  0.000  0.000  0.000  0.000  0.009
   17  0.000  0.023  0.025  0.000  0.000  0.000  0.000  0.000  0.000  0.000  0.000  0.000  0.000  0.000  0.000  0.000  0.048
   18  0.000  0.025  0.019  0.000  0.000  0.000  0.000  0.000  0.000  0.000  0.000  0.000  0.000  0.000  0.000  0.000  0.045
   19  0.000  0.000  0.004  0.002  0.000  0.000  0.000  0.000  0.000  0.000  0.000  0.000  0.000  0.000  0.000  0.000  0.006
   20  0.000  0.000  0.000  0.000  0.000  0.000  0.000  0.000  0.000  0.000  0.000  0.000  0.000  0.000  0.000  0.000  0.001
   21  0.000  0.002  0.003  0.000  0.000  0.000  0.000  0.000  0.000  0.000  0.000  0.000  0.000  0.000  0.000  0.000  0.006
   22  0.000  0.004  0.002  0.000  0.000  0.000  0.000  0.000  0.000  0.000  0.000  0.000  0.000  0.000  0.000  0.000  0.006
   23  0.107  0.014  0.002  0.001  0.000  0.000  0.000  0.000  0.000  0.000  0.000  0.000  0.000  0.000  0.000  0.000  0.125
   24  0.096  0.004  0.006  0.001  0.000  0.000  0.000  0.000  0.000  0.000  0.000  0.000  0.000  0.000  0.000  0.000  0.108
   25  0.107  0.014  0.002  0.002  0.000  0.000  0.000  0.000  0.000  0.000  0.000  0.000  0.000  0.000  0.000  0.000  0.125
   26  0.083  0.005  0.005  0.001  0.000  0.000  0.000  0.000  0.000  0.000  0.000  0.000  0.000  0.000  0.000  0.000  0.095
tot    0.399  0.198  0.143  0.025  0.000  0.001  0.001  0.001  0.001  0.000  0.000  0.001  0.000  0.000  0.000  0.000  0.770
```

The filled states of r²SCAN, per eV and atom, summed from VASP's projections with a Gaussian of standard deviation 0.15 eV, and the two spectra in barns per eV and atom, are below. Rows with next to no filled states are left out.

| Binding energy (eV) | B s | B p | B d | O s | O p | F s | F p | Sn s | Sn p | Sn d | At 1.5 keV | At 6 keV |
| --- | --- | --- | --- | --- | --- | --- | --- | --- | --- | --- | --- | --- |
| -0.4 | 0.000 | 0.000 | 0.000 | 0.000 | 0.000 | 0.000 | 0.000 | 0.000 | 0.000 | 0.000 | 7.4 | 0.433 |
| -0.2 | 0.000 | 0.000 | 0.000 | 0.000 | 0.001 | 0.000 | 0.006 | 0.009 | 0.001 | 0.000 | 28.5 | 1.67 |
| 0.0 | 0.000 | 0.001 | 0.000 | 0.000 | 0.008 | 0.001 | 0.037 | 0.055 | 0.009 | 0.000 | 65.2 | 3.81 |
| 0.2 | 0.000 | 0.001 | 0.000 | 0.001 | 0.016 | 0.001 | 0.067 | 0.102 | 0.016 | 0.000 | 92.6 | 5.39 |
| 0.4 | 0.000 | 0.001 | 0.000 | 0.001 | 0.014 | 0.001 | 0.050 | 0.074 | 0.012 | 0.000 | 91.3 | 5.28 |
| 0.6 | 0.000 | 0.001 | 0.000 | 0.000 | 0.010 | 0.001 | 0.039 | 0.048 | 0.009 | 0.000 | 81.8 | 4.64 |
| 0.8 | 0.000 | 0.001 | 0.001 | 0.000 | 0.013 | 0.001 | 0.066 | 0.068 | 0.011 | 0.000 | 83.5 | 4.6 |
| 1.0 | 0.000 | 0.001 | 0.001 | 0.000 | 0.027 | 0.002 | 0.078 | 0.072 | 0.010 | 0.000 | 85.2 | 4.42 |
| 1.2 | 0.000 | 0.001 | 0.002 | 0.000 | 0.106 | 0.002 | 0.092 | 0.046 | 0.006 | 0.000 | 76.1 | 3.5 |
| 1.4 | 0.000 | 0.001 | 0.002 | 0.000 | 0.180 | 0.001 | 0.111 | 0.027 | 0.004 | 0.001 | 58.7 | 2.33 |
| 1.6 | 0.000 | 0.000 | 0.001 | 0.000 | 0.075 | 0.001 | 0.049 | 0.015 | 0.003 | 0.000 | 37.2 | 1.39 |
| 1.8 | 0.000 | 0.000 | 0.000 | 0.000 | 0.012 | 0.001 | 0.012 | 0.008 | 0.001 | 0.000 | 20.2 | 0.742 |
| 2.0 | 0.000 | 0.000 | 0.000 | 0.000 | 0.002 | 0.000 | 0.009 | 0.002 | 0.000 | 0.000 | 18.8 | 0.422 |
| 2.2 | 0.000 | 0.000 | 0.000 | 0.000 | 0.007 | 0.000 | 0.117 | 0.001 | 0.001 | 0.000 | 43.6 | 0.501 |
| 2.4 | 0.000 | 0.002 | 0.002 | 0.000 | 0.039 | 0.000 | 0.538 | 0.005 | 0.002 | 0.001 | 92.7 | 0.923 |
| 2.6 | 0.001 | 0.005 | 0.005 | 0.000 | 0.077 | 0.000 | 0.890 | 0.008 | 0.005 | 0.002 | 142 | 1.37 |
| 2.8 | 0.001 | 0.007 | 0.008 | 0.000 | 0.078 | 0.001 | 1.044 | 0.007 | 0.005 | 0.003 | 167 | 1.56 |
| 3.0 | 0.001 | 0.006 | 0.008 | 0.000 | 0.055 | 0.001 | 0.989 | 0.005 | 0.005 | 0.002 | 164 | 1.5 |
| 3.2 | 0.001 | 0.004 | 0.006 | 0.000 | 0.034 | 0.001 | 0.793 | 0.004 | 0.005 | 0.003 | 147 | 1.38 |
| 3.4 | 0.000 | 0.003 | 0.005 | 0.000 | 0.023 | 0.001 | 0.665 | 0.004 | 0.006 | 0.004 | 131 | 1.33 |
| 3.6 | 0.000 | 0.004 | 0.005 | 0.000 | 0.020 | 0.001 | 0.585 | 0.005 | 0.007 | 0.004 | 124 | 1.35 |
| 3.8 | 0.000 | 0.004 | 0.007 | 0.001 | 0.023 | 0.001 | 0.625 | 0.005 | 0.007 | 0.004 | 126 | 1.46 |
| 4.0 | 0.001 | 0.005 | 0.008 | 0.001 | 0.028 | 0.002 | 0.685 | 0.006 | 0.011 | 0.004 | 129 | 1.61 |
| 4.2 | 0.001 | 0.005 | 0.006 | 0.001 | 0.022 | 0.002 | 0.586 | 0.007 | 0.013 | 0.004 | 123 | 1.67 |
| 4.4 | 0.001 | 0.005 | 0.004 | 0.002 | 0.013 | 0.002 | 0.445 | 0.006 | 0.012 | 0.004 | 109 | 1.61 |
| 4.6 | 0.001 | 0.005 | 0.004 | 0.002 | 0.011 | 0.002 | 0.383 | 0.006 | 0.013 | 0.004 | 97 | 1.55 |
| 4.8 | 0.001 | 0.007 | 0.003 | 0.004 | 0.013 | 0.002 | 0.335 | 0.007 | 0.011 | 0.003 | 88.6 | 1.53 |
| 5.0 | 0.002 | 0.008 | 0.003 | 0.005 | 0.018 | 0.002 | 0.301 | 0.009 | 0.010 | 0.003 | 78.1 | 1.51 |
| 5.2 | 0.001 | 0.006 | 0.001 | 0.002 | 0.011 | 0.002 | 0.180 | 0.011 | 0.007 | 0.002 | 65 | 1.5 |
| 5.4 | 0.000 | 0.006 | 0.001 | 0.000 | 0.005 | 0.003 | 0.117 | 0.015 | 0.005 | 0.001 | 60.3 | 1.62 |
| 5.6 | 0.001 | 0.017 | 0.001 | 0.000 | 0.006 | 0.005 | 0.191 | 0.020 | 0.005 | 0.002 | 72.1 | 1.93 |
| 5.8 | 0.001 | 0.040 | 0.002 | 0.000 | 0.012 | 0.009 | 0.333 | 0.024 | 0.005 | 0.002 | 90.7 | 2.26 |
| 6.0 | 0.001 | 0.049 | 0.002 | 0.000 | 0.015 | 0.010 | 0.387 | 0.025 | 0.005 | 0.002 | 99.5 | 2.36 |
| 6.2 | 0.001 | 0.043 | 0.002 | 0.000 | 0.014 | 0.009 | 0.318 | 0.021 | 0.004 | 0.002 | 94.9 | 2.17 |
| 6.4 | 0.001 | 0.044 | 0.001 | 0.000 | 0.019 | 0.009 | 0.285 | 0.014 | 0.004 | 0.001 | 89.7 | 1.96 |
| 6.6 | 0.002 | 0.057 | 0.001 | 0.000 | 0.035 | 0.011 | 0.326 | 0.016 | 0.005 | 0.001 | 91.4 | 2.01 |
| 6.8 | 0.003 | 0.063 | 0.001 | 0.000 | 0.049 | 0.012 | 0.335 | 0.022 | 0.005 | 0.001 | 90.4 | 2.17 |
| 7.0 | 0.003 | 0.040 | 0.001 | 0.000 | 0.037 | 0.008 | 0.218 | 0.023 | 0.004 | 0.001 | 80.6 | 2.31 |
| 7.2 | 0.004 | 0.020 | 0.001 | 0.000 | 0.024 | 0.004 | 0.128 | 0.031 | 0.003 | 0.000 | 72.3 | 2.53 |
| 7.4 | 0.005 | 0.021 | 0.001 | 0.000 | 0.028 | 0.005 | 0.149 | 0.045 | 0.003 | 0.000 | 69.9 | 2.67 |
| 7.6 | 0.008 | 0.013 | 0.000 | 0.001 | 0.017 | 0.004 | 0.114 | 0.029 | 0.002 | 0.000 | 67.9 | 2.41 |
| 7.8 | 0.025 | 0.010 | 0.000 | 0.002 | 0.011 | 0.010 | 0.159 | 0.018 | 0.002 | 0.000 | 66 | 1.97 |
| 8.0 | 0.028 | 0.009 | 0.000 | 0.002 | 0.010 | 0.011 | 0.167 | 0.017 | 0.002 | 0.000 | 55.5 | 1.47 |
| 8.2 | 0.009 | 0.003 | 0.000 | 0.001 | 0.003 | 0.003 | 0.050 | 0.005 | 0.000 | 0.000 | 34.9 | 0.851 |
| 8.4 | 0.004 | 0.001 | 0.000 | 0.000 | 0.005 | 0.001 | 0.011 | 0.001 | 0.000 | 0.000 | 26.4 | 0.52 |
| 8.6 | 0.031 | 0.005 | 0.000 | 0.000 | 0.042 | 0.008 | 0.062 | 0.002 | 0.000 | 0.000 | 38.4 | 0.641 |
| 8.8 | 0.059 | 0.009 | 0.000 | 0.000 | 0.077 | 0.016 | 0.122 | 0.003 | 0.001 | 0.000 | 47 | 0.766 |
| 9.0 | 0.025 | 0.003 | 0.000 | 0.000 | 0.032 | 0.007 | 0.053 | 0.002 | 0.000 | 0.000 | 33.7 | 0.551 |
| 9.2 | 0.003 | 0.000 | 0.000 | 0.000 | 0.003 | 0.001 | 0.005 | 0.000 | 0.000 | 0.000 | 13.6 | 0.224 |
| 19.2 | 0.000 | 0.001 | 0.000 | 0.012 | 0.000 | 0.001 | 0.000 | 0.000 | 0.000 | 0.008 | 158 | 2.42 |
| 19.4 | 0.004 | 0.009 | 0.001 | 0.112 | 0.002 | 0.006 | 0.001 | 0.000 | 0.000 | 0.074 | 388 | 5.85 |
| 19.6 | 0.007 | 0.014 | 0.002 | 0.181 | 0.002 | 0.010 | 0.001 | 0.000 | 0.001 | 0.126 | 730 | 10.5 |
| 19.8 | 0.002 | 0.004 | 0.001 | 0.050 | 0.001 | 0.010 | 0.000 | 0.000 | 0.000 | 0.168 | 1590 | 21.6 |
| 20.0 | 0.000 | 0.000 | 0.000 | 0.005 | 0.000 | 0.024 | 0.001 | 0.000 | 0.000 | 0.737 | 3610 | 48 |
| 20.2 | 0.000 | 0.001 | 0.000 | 0.016 | 0.000 | 0.022 | 0.001 | 0.000 | 0.000 | 1.913 | 6250 | 82.7 |
| 20.4 | 0.002 | 0.004 | 0.001 | 0.063 | 0.000 | 0.016 | 0.003 | 0.000 | 0.000 | 2.782 | 7210 | 95.5 |
| 20.6 | 0.002 | 0.005 | 0.001 | 0.067 | 0.000 | 0.008 | 0.001 | 0.000 | 0.000 | 1.466 | 5200 | 69 |
| 20.8 | 0.000 | 0.001 | 0.000 | 0.014 | 0.000 | 0.001 | 0.000 | 0.000 | 0.000 | 0.194 | 2250 | 29.8 |
| 21.0 | 0.000 | 0.000 | 0.000 | 0.001 | 0.000 | 0.000 | 0.000 | 0.000 | 0.000 | 0.005 | 562 | 7.47 |
| 23.2 | 0.000 | 0.000 | 0.000 | 0.000 | 0.000 | 0.003 | 0.000 | 0.000 | 0.000 | 0.000 | 76.4 | 1.54 |
| 23.4 | 0.000 | 0.000 | 0.000 | 0.000 | 0.000 | 0.070 | 0.000 | 0.000 | 0.000 | 0.006 | 278 | 5.65 |
| 23.6 | 0.000 | 0.002 | 0.000 | 0.000 | 0.000 | 0.333 | 0.001 | 0.001 | 0.002 | 0.024 | 674 | 13.9 |
| 23.8 | 0.000 | 0.013 | 0.003 | 0.000 | 0.000 | 0.706 | 0.005 | 0.002 | 0.002 | 0.025 | 1180 | 24.5 |
| 24.0 | 0.000 | 0.034 | 0.008 | 0.000 | 0.000 | 1.202 | 0.011 | 0.002 | 0.003 | 0.018 | 1490 | 31.2 |
| 24.2 | 0.001 | 0.031 | 0.007 | 0.000 | 0.000 | 1.008 | 0.010 | 0.002 | 0.002 | 0.009 | 1290 | 27.2 |
| 24.4 | 0.000 | 0.011 | 0.002 | 0.000 | 0.000 | 0.342 | 0.003 | 0.001 | 0.001 | 0.002 | 729 | 15.4 |
| 24.6 | 0.000 | 0.001 | 0.000 | 0.000 | 0.000 | 0.034 | 0.000 | 0.000 | 0.000 | 0.000 | 279 | 5.9 |
| 24.8 | 0.001 | 0.000 | 0.000 | 0.000 | 0.000 | 0.013 | 0.000 | 0.000 | 0.000 | 0.000 | 169 | 3.58 |
| 25.0 | 0.011 | 0.001 | 0.000 | 0.001 | 0.000 | 0.162 | 0.004 | 0.000 | 0.000 | 0.000 | 324 | 6.84 |
| 25.2 | 0.032 | 0.004 | 0.001 | 0.003 | 0.000 | 0.458 | 0.011 | 0.000 | 0.000 | 0.001 | 508 | 10.7 |
| 25.4 | 0.029 | 0.003 | 0.000 | 0.005 | 0.000 | 0.396 | 0.009 | 0.000 | 0.000 | 0.000 | 480 | 10.1 |
| 25.6 | 0.008 | 0.001 | 0.000 | 0.002 | 0.000 | 0.114 | 0.003 | 0.000 | 0.000 | 0.000 | 270 | 5.7 |
| 25.8 | 0.001 | 0.000 | 0.000 | 0.000 | 0.000 | 0.008 | 0.000 | 0.000 | 0.000 | 0.000 | 90.3 | 1.9 |

The peaks at 1.5 keV are below. A peak's place in LAK is the energy that has the same share of the electrons above it.

| Phase | Binding energy (eV) | In LAK (eV) | Height (b/eV per atom) | Made of |
| --- | --- | --- | --- | --- |
| S8 | 0.3 ± <0.1 | 0.3 | 95 | Sn s 75%, Sn p 13% |
| S8 | 2.9 ± 0.2 | 3.1 | 168 | F p 84% |
| S8 | 6.0 ± 0.2 | 6.2 | 99.5 | F p 50%, Sn s 22%, F s 14% |
| S8 | 8.8 ± 0.2 | 9.0 | 47 | F s 32%, B s 27%, F p 24% |
| S8 | 20.4 ± 0.3 | 20.7 | 7210 | Sn d 99% |
| S8 | 24.0 ± 0.8 | 24.8 | 1490 | F s 96% |
| S8 | 25.3 ± 0.7 | 26.0 | 526 | F s 97% |

### Sn2BF7, a competing phase

In r²SCAN, on a 5×3×2 mesh, the highest filled level is at 0.1360 eV. The settings and the last cycles are below, and then, as a sample of VASP's projections, those of the highest filled band at the first k-point. The atoms are 4 B, 28 F, 8 Sn, in that order.

```
ENCUT = 500
ISMEAR = 0
SIGMA = 0.03
METAGGA = R2SCAN
LORBIT = 1
RWIGS = 0.85 0.85 1.39

       N       E                     dE             d eps       ncg     rms          rms(c)
DAV:   8    -0.422362853032E+03    0.82843E-04   -0.25274E-04  3864   0.129E-01    0.149E-02
DAV:   9    -0.422362836409E+03    0.16623E-04   -0.44225E-05  3328   0.119E-01
   1 F= -.42236284E+03 E0= -.42236284E+03  d E =-.161842E-14

band   160 # energy    0.13337242 # occ.  2.00000000
ion      s     py     pz     px    dxy    dyz    dz2    dxz  x2-y2  fy3x2   fxyz   fyz2    fz3   fxz2   fzx2    fx3    tot
    1  0.000  0.000  0.000  0.000  0.000  0.000  0.000  0.000  0.000  0.000  0.000  0.000  0.000  0.000  0.000  0.000  0.000
    2  0.000  0.000  0.000  0.000  0.000  0.000  0.000  0.000  0.000  0.000  0.000  0.000  0.000  0.000  0.000  0.000  0.000
    3  0.000  0.000  0.000  0.000  0.000  0.000  0.000  0.000  0.000  0.000  0.000  0.000  0.000  0.000  0.000  0.000  0.000
    4  0.000  0.000  0.000  0.000  0.000  0.000  0.000  0.000  0.000  0.000  0.000  0.000  0.000  0.000  0.000  0.000  0.000
    5  0.000  0.000  0.002  0.001  0.000  0.000  0.000  0.000  0.000  0.000  0.000  0.000  0.000  0.000  0.000  0.000  0.004
    6  0.000  0.000  0.002  0.001  0.000  0.000  0.000  0.000  0.000  0.000  0.000  0.000  0.000  0.000  0.000  0.000  0.004
    7  0.000  0.000  0.002  0.001  0.000  0.000  0.000  0.000  0.000  0.000  0.000  0.000  0.000  0.000  0.000  0.000  0.004
    8  0.000  0.000  0.002  0.001  0.000  0.000  0.000  0.000  0.000  0.000  0.000  0.000  0.000  0.000  0.000  0.000  0.004
    9  0.000  0.003  0.005  0.007  0.000  0.000  0.000  0.000  0.000  0.000  0.000  0.000  0.000  0.000  0.000  0.000  0.015
   10  0.000  0.003  0.005  0.007  0.000  0.000  0.000  0.000  0.000  0.000  0.000  0.000  0.000  0.000  0.000  0.000  0.015
   11  0.000  0.003  0.005  0.007  0.000  0.000  0.000  0.000  0.000  0.000  0.000  0.000  0.000  0.000  0.000  0.000  0.015
   12  0.000  0.003  0.005  0.007  0.000  0.000  0.000  0.000  0.000  0.000  0.000  0.000  0.000  0.000  0.000  0.000  0.015
   13  0.000  0.000  0.010  0.005  0.000  0.000  0.000  0.000  0.000  0.000  0.000  0.000  0.000  0.000  0.000  0.000  0.015
   14  0.000  0.000  0.010  0.005  0.000  0.000  0.000  0.000  0.000  0.000  0.000  0.000  0.000  0.000  0.000  0.000  0.015
   15  0.000  0.000  0.010  0.005  0.000  0.000  0.000  0.000  0.000  0.000  0.000  0.000  0.000  0.000  0.000  0.000  0.015
   16  0.000  0.000  0.010  0.005  0.000  0.000  0.000  0.000  0.000  0.000  0.000  0.000  0.000  0.000  0.000  0.000  0.015
   17  0.000  0.003  0.005  0.007  0.000  0.000  0.000  0.000  0.000  0.000  0.000  0.000  0.000  0.000  0.000  0.000  0.015
   18  0.000  0.003  0.005  0.007  0.000  0.000  0.000  0.000  0.000  0.000  0.000  0.000  0.000  0.000  0.000  0.000  0.015
   19  0.000  0.003  0.005  0.007  0.000  0.000  0.000  0.000  0.000  0.000  0.000  0.000  0.000  0.000  0.000  0.000  0.015
   20  0.000  0.003  0.005  0.007  0.000  0.000  0.000  0.000  0.000  0.000  0.000  0.000  0.000  0.000  0.000  0.000  0.015
   21  0.000  0.000  0.006  0.001  0.000  0.000  0.000  0.000  0.000  0.000  0.000  0.000  0.000  0.000  0.000  0.000  0.007
   22  0.000  0.000  0.006  0.001  0.000  0.000  0.000  0.000  0.000  0.000  0.000  0.000  0.000  0.000  0.000  0.000  0.007
   23  0.000  0.000  0.006  0.001  0.000  0.000  0.000  0.000  0.000  0.000  0.000  0.000  0.000  0.000  0.000  0.000  0.007
   24  0.000  0.000  0.006  0.001  0.000  0.000  0.000  0.000  0.000  0.000  0.000  0.000  0.000  0.000  0.000  0.000  0.007
   25  0.000  0.000  0.001  0.001  0.000  0.000  0.000  0.000  0.000  0.000  0.000  0.000  0.000  0.000  0.000  0.000  0.002
   26  0.000  0.000  0.001  0.001  0.000  0.000  0.000  0.000  0.000  0.000  0.000  0.000  0.000  0.000  0.000  0.000  0.002
   27  0.000  0.000  0.001  0.001  0.000  0.000  0.000  0.000  0.000  0.000  0.000  0.000  0.000  0.000  0.000  0.000  0.002
   28  0.000  0.000  0.001  0.001  0.000  0.000  0.000  0.000  0.000  0.000  0.000  0.000  0.000  0.000  0.000  0.000  0.002
   29  0.000  0.000  0.006  0.001  0.000  0.000  0.000  0.000  0.000  0.000  0.000  0.000  0.000  0.000  0.000  0.000  0.007
   30  0.000  0.000  0.006  0.001  0.000  0.000  0.000  0.000  0.000  0.000  0.000  0.000  0.000  0.000  0.000  0.000  0.007
   31  0.000  0.000  0.006  0.001  0.000  0.000  0.000  0.000  0.000  0.000  0.000  0.000  0.000  0.000  0.000  0.000  0.007
   32  0.000  0.000  0.006  0.001  0.000  0.000  0.000  0.000  0.000  0.000  0.000  0.000  0.000  0.000  0.000  0.000  0.007
   33  0.037  0.000  0.002  0.014  0.000  0.000  0.000  0.000  0.000  0.000  0.000  0.000  0.000  0.000  0.000  0.000  0.054
   34  0.037  0.000  0.002  0.014  0.000  0.000  0.000  0.000  0.000  0.000  0.000  0.000  0.000  0.000  0.000  0.000  0.054
   35  0.037  0.000  0.002  0.014  0.000  0.000  0.000  0.000  0.000  0.000  0.000  0.000  0.000  0.000  0.000  0.000  0.054
   36  0.037  0.000  0.002  0.014  0.000  0.000  0.000  0.000  0.000  0.000  0.000  0.000  0.000  0.000  0.000  0.000  0.054
   37  0.040  0.000  0.007  0.007  0.000  0.000  0.000  0.000  0.000  0.000  0.000  0.000  0.000  0.000  0.000  0.000  0.054
   38  0.040  0.000  0.007  0.007  0.000  0.000  0.000  0.000  0.000  0.000  0.000  0.000  0.000  0.000  0.000  0.000  0.054
   39  0.040  0.000  0.007  0.007  0.000  0.000  0.000  0.000  0.000  0.000  0.000  0.000  0.000  0.000  0.000  0.000  0.054
   40  0.040  0.000  0.007  0.007  0.000  0.000  0.000  0.000  0.000  0.000  0.000  0.000  0.000  0.000  0.000  0.000  0.054
tot    0.309  0.022  0.179  0.174  0.000  0.000  0.001  0.001  0.000  0.000  0.000  0.000  0.000  0.001  0.001  0.001  0.688
```

In LAK, on a 5×3×2 mesh, the highest filled level is at 0.3352 eV. The settings and the last cycles are below, and then, as a sample of VASP's projections, those of the highest filled band at the first k-point. The atoms are 4 B, 28 F, 8 Sn, in that order.

```
ENCUT = 500
ISMEAR = 0
SIGMA = 0.03
METAGGA = LAK
LORBIT = 1
RWIGS = 0.85 0.85 1.39

       N       E                     dE             d eps       ncg     rms          rms(c)
DAV:  10     0.448987833561E+02   -0.41223E-04   -0.10815E-04  3480   0.138E-01    0.122E-02
DAV:  11     0.448987667369E+02   -0.16619E-04   -0.34623E-05  3072   0.122E-01
   1 F= 0.44898767E+02 E0= 0.44898767E+02  d E =-.312129E-29

band   160 # energy    0.32326385 # occ.  2.00000000
ion      s     py     pz     px    dxy    dyz    dz2    dxz  x2-y2  fy3x2   fxyz   fyz2    fz3   fxz2   fzx2    fx3    tot
    1  0.000  0.000  0.000  0.000  0.000  0.000  0.000  0.000  0.000  0.000  0.000  0.000  0.000  0.000  0.000  0.000  0.000
    2  0.000  0.000  0.000  0.000  0.000  0.000  0.000  0.000  0.000  0.000  0.000  0.000  0.000  0.000  0.000  0.000  0.000
    3  0.000  0.000  0.000  0.000  0.000  0.000  0.000  0.000  0.000  0.000  0.000  0.000  0.000  0.000  0.000  0.000  0.000
    4  0.000  0.000  0.000  0.000  0.000  0.000  0.000  0.000  0.000  0.000  0.000  0.000  0.000  0.000  0.000  0.000  0.000
    5  0.000  0.000  0.002  0.001  0.000  0.000  0.000  0.000  0.000  0.000  0.000  0.000  0.000  0.000  0.000  0.000  0.003
    6  0.000  0.000  0.002  0.001  0.000  0.000  0.000  0.000  0.000  0.000  0.000  0.000  0.000  0.000  0.000  0.000  0.003
    7  0.000  0.000  0.002  0.001  0.000  0.000  0.000  0.000  0.000  0.000  0.000  0.000  0.000  0.000  0.000  0.000  0.003
    8  0.000  0.000  0.002  0.001  0.000  0.000  0.000  0.000  0.000  0.000  0.000  0.000  0.000  0.000  0.000  0.000  0.003
    9  0.000  0.003  0.005  0.007  0.000  0.000  0.000  0.000  0.000  0.000  0.000  0.000  0.000  0.000  0.000  0.000  0.014
   10  0.000  0.003  0.005  0.007  0.000  0.000  0.000  0.000  0.000  0.000  0.000  0.000  0.000  0.000  0.000  0.000  0.014
   11  0.000  0.003  0.005  0.007  0.000  0.000  0.000  0.000  0.000  0.000  0.000  0.000  0.000  0.000  0.000  0.000  0.014
   12  0.000  0.003  0.005  0.007  0.000  0.000  0.000  0.000  0.000  0.000  0.000  0.000  0.000  0.000  0.000  0.000  0.014
   13  0.000  0.000  0.010  0.005  0.000  0.000  0.000  0.000  0.000  0.000  0.000  0.000  0.000  0.000  0.000  0.000  0.015
   14  0.000  0.000  0.010  0.005  0.000  0.000  0.000  0.000  0.000  0.000  0.000  0.000  0.000  0.000  0.000  0.000  0.015
   15  0.000  0.000  0.010  0.005  0.000  0.000  0.000  0.000  0.000  0.000  0.000  0.000  0.000  0.000  0.000  0.000  0.015
   16  0.000  0.000  0.010  0.005  0.000  0.000  0.000  0.000  0.000  0.000  0.000  0.000  0.000  0.000  0.000  0.000  0.015
   17  0.000  0.003  0.005  0.007  0.000  0.000  0.000  0.000  0.000  0.000  0.000  0.000  0.000  0.000  0.000  0.000  0.014
   18  0.000  0.003  0.005  0.007  0.000  0.000  0.000  0.000  0.000  0.000  0.000  0.000  0.000  0.000  0.000  0.000  0.014
   19  0.000  0.003  0.005  0.007  0.000  0.000  0.000  0.000  0.000  0.000  0.000  0.000  0.000  0.000  0.000  0.000  0.014
   20  0.000  0.003  0.005  0.007  0.000  0.000  0.000  0.000  0.000  0.000  0.000  0.000  0.000  0.000  0.000  0.000  0.014
   21  0.000  0.000  0.006  0.001  0.000  0.000  0.000  0.000  0.000  0.000  0.000  0.000  0.000  0.000  0.000  0.000  0.007
   22  0.000  0.000  0.006  0.001  0.000  0.000  0.000  0.000  0.000  0.000  0.000  0.000  0.000  0.000  0.000  0.000  0.007
   23  0.000  0.000  0.006  0.001  0.000  0.000  0.000  0.000  0.000  0.000  0.000  0.000  0.000  0.000  0.000  0.000  0.007
   24  0.000  0.000  0.006  0.001  0.000  0.000  0.000  0.000  0.000  0.000  0.000  0.000  0.000  0.000  0.000  0.000  0.007
   25  0.000  0.000  0.001  0.001  0.000  0.000  0.000  0.000  0.000  0.000  0.000  0.000  0.000  0.000  0.000  0.000  0.002
   26  0.000  0.000  0.001  0.001  0.000  0.000  0.000  0.000  0.000  0.000  0.000  0.000  0.000  0.000  0.000  0.000  0.002
   27  0.000  0.000  0.001  0.001  0.000  0.000  0.000  0.000  0.000  0.000  0.000  0.000  0.000  0.000  0.000  0.000  0.002
   28  0.000  0.000  0.001  0.001  0.000  0.000  0.000  0.000  0.000  0.000  0.000  0.000  0.000  0.000  0.000  0.000  0.002
   29  0.000  0.000  0.006  0.001  0.000  0.000  0.000  0.000  0.000  0.000  0.000  0.000  0.000  0.000  0.000  0.000  0.007
   30  0.000  0.000  0.006  0.001  0.000  0.000  0.000  0.000  0.000  0.000  0.000  0.000  0.000  0.000  0.000  0.000  0.007
   31  0.000  0.000  0.006  0.001  0.000  0.000  0.000  0.000  0.000  0.000  0.000  0.000  0.000  0.000  0.000  0.000  0.007
   32  0.000  0.000  0.006  0.001  0.000  0.000  0.000  0.000  0.000  0.000  0.000  0.000  0.000  0.000  0.000  0.000  0.007
   33  0.038  0.000  0.002  0.014  0.000  0.000  0.000  0.000  0.000  0.000  0.000  0.000  0.000  0.000  0.000  0.000  0.054
   34  0.038  0.000  0.002  0.014  0.000  0.000  0.000  0.000  0.000  0.000  0.000  0.000  0.000  0.000  0.000  0.000  0.054
   35  0.038  0.000  0.002  0.014  0.000  0.000  0.000  0.000  0.000  0.000  0.000  0.000  0.000  0.000  0.000  0.000  0.054
   36  0.038  0.000  0.002  0.014  0.000  0.000  0.000  0.000  0.000  0.000  0.000  0.000  0.000  0.000  0.000  0.000  0.054
   37  0.040  0.000  0.007  0.006  0.000  0.000  0.000  0.000  0.000  0.000  0.000  0.000  0.000  0.000  0.000  0.000  0.054
   38  0.040  0.000  0.007  0.006  0.000  0.000  0.000  0.000  0.000  0.000  0.000  0.000  0.000  0.000  0.000  0.000  0.054
   39  0.040  0.000  0.007  0.006  0.000  0.000  0.000  0.000  0.000  0.000  0.000  0.000  0.000  0.000  0.000  0.000  0.054
   40  0.040  0.000  0.007  0.006  0.000  0.000  0.000  0.000  0.000  0.000  0.000  0.000  0.000  0.000  0.000  0.000  0.054
tot    0.313  0.022  0.174  0.169  0.000  0.000  0.001  0.001  0.000  0.000  0.000  0.000  0.000  0.001  0.001  0.001  0.683
```

The filled states of r²SCAN, per eV and atom, summed from VASP's projections with a Gaussian of standard deviation 0.15 eV, and the two spectra in barns per eV and atom, are below. Rows with next to no filled states are left out.

| Binding energy (eV) | B s | B p | B d | F s | F p | F d | Sn s | Sn p | Sn d | Sn f | At 1.5 keV | At 6 keV |
| --- | --- | --- | --- | --- | --- | --- | --- | --- | --- | --- | --- | --- |
| -0.4 | 0.000 | 0.000 | 0.000 | 0.000 | 0.001 | 0.000 | 0.001 | 0.000 | 0.000 | 0.000 | 13.3 | 0.75 |
| -0.2 | 0.000 | 0.000 | 0.000 | 0.000 | 0.013 | 0.000 | 0.016 | 0.006 | 0.000 | 0.000 | 46.3 | 2.61 |
| 0.0 | 0.000 | 0.000 | 0.000 | 0.001 | 0.064 | 0.000 | 0.078 | 0.026 | 0.000 | 0.001 | 98.2 | 5.53 |
| 0.2 | 0.000 | 0.000 | 0.000 | 0.002 | 0.102 | 0.000 | 0.121 | 0.035 | 0.001 | 0.001 | 136 | 7.64 |
| 0.4 | 0.000 | 0.000 | 0.000 | 0.002 | 0.094 | 0.000 | 0.111 | 0.028 | 0.001 | 0.001 | 135 | 7.61 |
| 0.6 | 0.000 | 0.000 | 0.000 | 0.002 | 0.057 | 0.000 | 0.071 | 0.016 | 0.001 | 0.001 | 113 | 6.39 |
| 0.8 | 0.000 | 0.000 | 0.000 | 0.002 | 0.055 | 0.000 | 0.073 | 0.012 | 0.001 | 0.001 | 97.1 | 5.51 |
| 1.0 | 0.000 | 0.000 | 0.000 | 0.003 | 0.056 | 0.000 | 0.077 | 0.012 | 0.001 | 0.000 | 84.9 | 4.83 |
| 1.2 | 0.000 | 0.000 | 0.000 | 0.002 | 0.034 | 0.000 | 0.047 | 0.006 | 0.000 | 0.000 | 66.6 | 3.8 |
| 1.4 | 0.000 | 0.000 | 0.000 | 0.002 | 0.031 | 0.000 | 0.038 | 0.003 | 0.000 | 0.000 | 49.4 | 2.82 |
| 1.6 | 0.000 | 0.000 | 0.000 | 0.002 | 0.025 | 0.000 | 0.030 | 0.002 | 0.000 | 0.000 | 35.9 | 2.03 |
| 1.8 | 0.000 | 0.000 | 0.000 | 0.001 | 0.015 | 0.000 | 0.017 | 0.001 | 0.000 | 0.000 | 24.2 | 1.3 |
| 2.0 | 0.000 | 0.000 | 0.000 | 0.000 | 0.014 | 0.000 | 0.007 | 0.000 | 0.000 | 0.000 | 20.3 | 0.714 |
| 2.2 | 0.000 | 0.000 | 0.000 | 0.000 | 0.095 | 0.000 | 0.002 | 0.000 | 0.000 | 0.000 | 37.1 | 0.488 |
| 2.4 | 0.000 | 0.000 | 0.000 | 0.000 | 0.414 | 0.000 | 0.002 | 0.001 | 0.000 | 0.001 | 83.3 | 0.652 |
| 2.6 | 0.000 | 0.000 | 0.000 | 0.000 | 1.069 | 0.000 | 0.003 | 0.001 | 0.001 | 0.001 | 143 | 1.01 |
| 2.8 | 0.000 | 0.000 | 0.001 | 0.000 | 1.288 | 0.000 | 0.002 | 0.002 | 0.002 | 0.002 | 183 | 1.32 |
| 3.0 | 0.000 | 0.001 | 0.002 | 0.001 | 1.151 | 0.000 | 0.002 | 0.004 | 0.004 | 0.004 | 195 | 1.54 |
| 3.2 | 0.000 | 0.002 | 0.005 | 0.002 | 1.125 | 0.000 | 0.006 | 0.006 | 0.006 | 0.004 | 193 | 1.71 |
| 3.4 | 0.000 | 0.003 | 0.006 | 0.002 | 1.012 | 0.000 | 0.007 | 0.006 | 0.006 | 0.004 | 178 | 1.74 |
| 3.6 | 0.000 | 0.003 | 0.006 | 0.001 | 0.771 | 0.000 | 0.006 | 0.004 | 0.006 | 0.003 | 155 | 1.66 |
| 3.8 | 0.000 | 0.003 | 0.007 | 0.002 | 0.615 | 0.000 | 0.008 | 0.005 | 0.005 | 0.002 | 144 | 1.73 |
| 4.0 | 0.000 | 0.003 | 0.008 | 0.003 | 0.716 | 0.000 | 0.012 | 0.009 | 0.005 | 0.001 | 156 | 2.06 |
| 4.2 | 0.000 | 0.003 | 0.009 | 0.003 | 0.878 | 0.000 | 0.010 | 0.016 | 0.008 | 0.002 | 174 | 2.44 |
| 4.4 | 0.000 | 0.003 | 0.008 | 0.002 | 0.852 | 0.000 | 0.011 | 0.023 | 0.009 | 0.002 | 175 | 2.65 |
| 4.6 | 0.000 | 0.002 | 0.004 | 0.001 | 0.513 | 0.000 | 0.009 | 0.025 | 0.008 | 0.002 | 156 | 2.65 |
| 4.8 | 0.000 | 0.001 | 0.001 | 0.001 | 0.409 | 0.000 | 0.004 | 0.038 | 0.012 | 0.003 | 130 | 2.45 |
| 5.0 | 0.000 | 0.001 | 0.001 | 0.001 | 0.247 | 0.000 | 0.005 | 0.024 | 0.008 | 0.002 | 92.9 | 1.94 |
| 5.2 | 0.000 | 0.001 | 0.000 | 0.001 | 0.087 | 0.000 | 0.010 | 0.008 | 0.003 | 0.001 | 53.1 | 1.29 |
| 5.4 | 0.000 | 0.001 | 0.000 | 0.000 | 0.030 | 0.000 | 0.006 | 0.002 | 0.001 | 0.000 | 28.3 | 0.85 |
| 5.6 | 0.000 | 0.001 | 0.000 | 0.001 | 0.027 | 0.000 | 0.007 | 0.002 | 0.001 | 0.000 | 23.1 | 0.819 |
| 5.8 | 0.000 | 0.002 | 0.000 | 0.001 | 0.053 | 0.000 | 0.015 | 0.003 | 0.002 | 0.001 | 30.9 | 1.1 |
| 6.0 | 0.000 | 0.004 | 0.000 | 0.002 | 0.061 | 0.000 | 0.014 | 0.003 | 0.001 | 0.000 | 51.5 | 1.56 |
| 6.2 | 0.000 | 0.027 | 0.000 | 0.007 | 0.222 | 0.001 | 0.022 | 0.006 | 0.002 | 0.000 | 94.3 | 2.34 |
| 6.4 | 0.000 | 0.094 | 0.001 | 0.020 | 0.646 | 0.003 | 0.030 | 0.008 | 0.003 | 0.000 | 144 | 3.2 |
| 6.6 | 0.000 | 0.115 | 0.002 | 0.024 | 0.769 | 0.004 | 0.033 | 0.009 | 0.002 | 0.000 | 159 | 3.62 |
| 6.8 | 0.000 | 0.050 | 0.001 | 0.012 | 0.370 | 0.002 | 0.037 | 0.007 | 0.002 | 0.000 | 132 | 3.59 |
| 7.0 | 0.001 | 0.014 | 0.000 | 0.005 | 0.166 | 0.000 | 0.045 | 0.005 | 0.002 | 0.001 | 99.8 | 3.52 |
| 7.2 | 0.001 | 0.006 | 0.000 | 0.003 | 0.127 | 0.000 | 0.049 | 0.006 | 0.002 | 0.001 | 80.5 | 3.42 |
| 7.4 | 0.001 | 0.002 | 0.000 | 0.002 | 0.090 | 0.000 | 0.043 | 0.005 | 0.001 | 0.001 | 67.5 | 3.08 |
| 7.6 | 0.002 | 0.001 | 0.000 | 0.001 | 0.061 | 0.000 | 0.031 | 0.003 | 0.001 | 0.000 | 63.3 | 2.74 |
| 7.8 | 0.013 | 0.000 | 0.000 | 0.006 | 0.113 | 0.000 | 0.036 | 0.004 | 0.000 | 0.000 | 75.9 | 2.65 |
| 8.0 | 0.050 | 0.000 | 0.000 | 0.022 | 0.236 | 0.001 | 0.023 | 0.003 | 0.000 | 0.000 | 91.1 | 2.47 |
| 8.2 | 0.057 | 0.000 | 0.000 | 0.025 | 0.244 | 0.002 | 0.012 | 0.001 | 0.000 | 0.000 | 81.7 | 1.87 |
| 8.4 | 0.019 | 0.000 | 0.000 | 0.008 | 0.080 | 0.000 | 0.005 | 0.000 | 0.000 | 0.000 | 47.5 | 1.01 |
| 8.6 | 0.002 | 0.000 | 0.000 | 0.001 | 0.007 | 0.000 | 0.001 | 0.000 | 0.000 | 0.000 | 16.8 | 0.354 |
| 19.2 | 0.000 | 0.000 | 0.000 | 0.000 | 0.000 | 0.000 | 0.000 | 0.000 | 0.001 | 0.000 | 197 | 2.65 |
| 19.4 | 0.000 | 0.000 | 0.000 | 0.005 | 0.000 | 0.000 | 0.000 | 0.000 | 0.061 | 0.000 | 881 | 11.8 |
| 19.6 | 0.000 | 0.000 | 0.000 | 0.041 | 0.000 | 0.000 | 0.000 | 0.000 | 0.503 | 0.000 | 2600 | 34.7 |
| 19.8 | 0.000 | 0.000 | 0.000 | 0.066 | 0.001 | 0.000 | 0.000 | 0.001 | 1.223 | 0.000 | 5630 | 74.8 |
| 20.0 | 0.000 | 0.000 | 0.000 | 0.035 | 0.005 | 0.000 | 0.001 | 0.000 | 2.886 | 0.000 | 8870 | 117 |
| 20.2 | 0.000 | 0.000 | 0.000 | 0.010 | 0.007 | 0.000 | 0.000 | 0.000 | 3.696 | 0.000 | 9150 | 121 |
| 20.4 | 0.000 | 0.000 | 0.000 | 0.001 | 0.003 | 0.000 | 0.000 | 0.000 | 1.177 | 0.000 | 5660 | 74.7 |
| 20.6 | 0.000 | 0.000 | 0.000 | 0.000 | 0.000 | 0.000 | 0.000 | 0.000 | 0.078 | 0.000 | 2010 | 26.5 |
| 20.8 | 0.000 | 0.000 | 0.000 | 0.000 | 0.000 | 0.000 | 0.000 | 0.000 | 0.001 | 0.000 | 401 | 5.28 |
| 23.2 | 0.000 | 0.000 | 0.000 | 0.006 | 0.000 | 0.000 | 0.000 | 0.000 | 0.001 | 0.000 | 165 | 3.28 |
| 23.4 | 0.000 | 0.000 | 0.000 | 0.136 | 0.000 | 0.000 | 0.000 | 0.001 | 0.015 | 0.001 | 579 | 11.6 |
| 23.6 | 0.000 | 0.000 | 0.000 | 0.751 | 0.000 | 0.000 | 0.004 | 0.007 | 0.072 | 0.003 | 1200 | 24.3 |
| 23.8 | 0.000 | 0.003 | 0.001 | 1.089 | 0.001 | 0.000 | 0.009 | 0.010 | 0.082 | 0.003 | 1620 | 33.1 |
| 24.0 | 0.000 | 0.022 | 0.005 | 0.904 | 0.007 | 0.000 | 0.004 | 0.004 | 0.022 | 0.001 | 1670 | 34.8 |
| 24.2 | 0.000 | 0.050 | 0.011 | 1.282 | 0.016 | 0.000 | 0.001 | 0.000 | 0.002 | 0.000 | 1460 | 30.7 |
| 24.4 | 0.000 | 0.021 | 0.005 | 0.533 | 0.007 | 0.000 | 0.000 | 0.000 | 0.000 | 0.000 | 916 | 19.4 |
| 24.6 | 0.000 | 0.002 | 0.000 | 0.042 | 0.001 | 0.000 | 0.000 | 0.000 | 0.000 | 0.000 | 351 | 7.43 |
| 24.8 | 0.000 | 0.000 | 0.000 | 0.001 | 0.000 | 0.000 | 0.000 | 0.000 | 0.000 | 0.000 | 77.3 | 1.64 |
| 25.2 | 0.000 | 0.000 | 0.000 | 0.005 | 0.000 | 0.000 | 0.000 | 0.000 | 0.000 | 0.000 | 81.3 | 1.71 |
| 25.4 | 0.009 | 0.000 | 0.000 | 0.106 | 0.003 | 0.000 | 0.000 | 0.000 | 0.000 | 0.000 | 233 | 4.9 |
| 25.6 | 0.034 | 0.000 | 0.000 | 0.379 | 0.011 | 0.000 | 0.000 | 0.000 | 0.000 | 0.000 | 363 | 7.64 |
| 25.8 | 0.021 | 0.000 | 0.000 | 0.230 | 0.007 | 0.000 | 0.000 | 0.000 | 0.000 | 0.000 | 305 | 6.43 |
| 26.0 | 0.002 | 0.000 | 0.000 | 0.024 | 0.001 | 0.000 | 0.000 | 0.000 | 0.000 | 0.000 | 139 | 2.92 |

The peaks at 1.5 keV are below. A peak's place in LAK is the energy that has the same share of the electrons above it.

| Phase | Binding energy (eV) | In LAK (eV) | Height (b/eV per atom) | Made of |
| --- | --- | --- | --- | --- |
| Sn2BF7 | 0.3 ± <0.1 | 0.3 | 140 | Sn s 68%, Sn p 19% |
| Sn2BF7 | 3.1 ± 0.2 | 3.3 | 195 | F p 86% |
| Sn2BF7 | 4.3 ± 0.2 | 4.5 | 178 | F p 65%, Sn d 17%, Sn p 11% |
| Sn2BF7 | 6.6 ± 0.2 | 6.8 | 159 | F p 53%, Sn s 19%, F s 17% |
| Sn2BF7 | 8.0 ± 0.2 | 8.2 | 91.1 | F p 30%, F s 28%, Sn s 23%, B s 14% |
| Sn2BF7 | 20.1 ± 0.3 | 20.4 | 9560 | Sn d 100% |
| Sn2BF7 | 23.9 ± 0.8 | 24.7 | 1680 | F s 89% |
| Sn2BF7 | 25.6 ± 0.8 | 26.4 | 363 | F s 98% |

### SnB2F8, a competing phase

In r²SCAN, on a 6×6×5 mesh, the highest filled level is at -0.7139 eV. The settings and the last cycles are below, and then, as a sample of VASP's projections, those of the highest filled band at the first k-point. The atoms are 2 B, 8 F, 1 Sn, in that order.

```
ENCUT = 500
ISMEAR = 0
SIGMA = 0.03
METAGGA = R2SCAN
LORBIT = 1
RWIGS = 0.85 0.85 1.39

       N       E                     dE             d eps       ncg     rms          rms(c)
DAV:   8    -0.959645755854E+02   -0.15389E-04   -0.26718E-05  5176   0.645E-02    0.615E-03
DAV:   9    -0.959645790548E+02   -0.34694E-05   -0.33428E-06  3912   0.308E-02
   1 F= -.95964579E+02 E0= -.95964579E+02  d E =-.615039E-23

band    38 # energy   -1.80426107 # occ.  2.00000000
ion      s     py     pz     px    dxy    dyz    dz2    dxz  x2-y2  fy3x2   fxyz   fyz2    fz3   fxz2   fzx2    fx3    tot
    1  0.004  0.000  0.002  0.001  0.000  0.000  0.000  0.000  0.000  0.000  0.000  0.000  0.000  0.000  0.000  0.000  0.007
    2  0.004  0.000  0.002  0.001  0.000  0.000  0.000  0.000  0.000  0.000  0.000  0.000  0.000  0.000  0.000  0.000  0.007
    3  0.001  0.000  0.004  0.012  0.000  0.000  0.000  0.000  0.000  0.000  0.000  0.000  0.000  0.000  0.000  0.000  0.018
    4  0.001  0.000  0.004  0.012  0.000  0.000  0.000  0.000  0.000  0.000  0.000  0.000  0.000  0.000  0.000  0.000  0.018
    5  0.006  0.003  0.005  0.001  0.000  0.000  0.000  0.000  0.000  0.000  0.000  0.000  0.000  0.000  0.000  0.000  0.015
    6  0.006  0.003  0.005  0.001  0.000  0.000  0.000  0.000  0.000  0.000  0.000  0.000  0.000  0.000  0.000  0.000  0.015
    7  0.003  0.013  0.036  0.013  0.000  0.000  0.000  0.000  0.000  0.000  0.000  0.000  0.000  0.000  0.000  0.000  0.065
    8  0.003  0.013  0.036  0.013  0.000  0.000  0.000  0.000  0.000  0.000  0.000  0.000  0.000  0.000  0.000  0.000  0.065
    9  0.004  0.034  0.001  0.000  0.000  0.000  0.000  0.000  0.000  0.000  0.000  0.000  0.000  0.000  0.000  0.000  0.040
   10  0.004  0.034  0.001  0.000  0.000  0.000  0.000  0.000  0.000  0.000  0.000  0.000  0.000  0.000  0.000  0.000  0.040
   11  0.419  0.017  0.000  0.000  0.000  0.000  0.000  0.000  0.000  0.000  0.000  0.000  0.000  0.000  0.000  0.000  0.436
tot    0.454  0.117  0.096  0.054  0.001  0.000  0.001  0.001  0.001  0.000  0.000  0.000  0.000  0.000  0.000  0.000  0.727
```

In LAK, on a 6×6×5 mesh, the highest filled level is at -0.6233 eV. The settings and the last cycles are below, and then, as a sample of VASP's projections, those of the highest filled band at the first k-point. The atoms are 2 B, 8 F, 1 Sn, in that order.

```
ENCUT = 500
ISMEAR = 0
SIGMA = 0.03
METAGGA = LAK
LORBIT = 1
RWIGS = 0.85 0.85 1.39

       N       E                     dE             d eps       ncg     rms          rms(c)
DAV:   7    -0.294822144994E+02    0.13007E-03   -0.14272E-04  7312   0.156E-01    0.178E-02
DAV:   8    -0.294822187760E+02   -0.42766E-05   -0.21158E-05  4592   0.829E-02
   1 F= -.29482219E+02 E0= -.29482219E+02  d E =-.365776E-23

band    38 # energy   -1.72131364 # occ.  2.00000000
ion      s     py     pz     px    dxy    dyz    dz2    dxz  x2-y2  fy3x2   fxyz   fyz2    fz3   fxz2   fzx2    fx3    tot
    1  0.004  0.000  0.001  0.001  0.000  0.000  0.000  0.000  0.000  0.000  0.000  0.000  0.000  0.000  0.000  0.000  0.007
    2  0.004  0.000  0.001  0.001  0.000  0.000  0.000  0.000  0.000  0.000  0.000  0.000  0.000  0.000  0.000  0.000  0.007
    3  0.001  0.000  0.005  0.011  0.000  0.000  0.000  0.000  0.000  0.000  0.000  0.000  0.000  0.000  0.000  0.000  0.017
    4  0.001  0.000  0.005  0.011  0.000  0.000  0.000  0.000  0.000  0.000  0.000  0.000  0.000  0.000  0.000  0.000  0.017
    5  0.006  0.002  0.005  0.001  0.000  0.000  0.000  0.000  0.000  0.000  0.000  0.000  0.000  0.000  0.000  0.000  0.014
    6  0.006  0.002  0.005  0.001  0.000  0.000  0.000  0.000  0.000  0.000  0.000  0.000  0.000  0.000  0.000  0.000  0.014
    7  0.003  0.012  0.033  0.013  0.000  0.000  0.000  0.000  0.000  0.000  0.000  0.000  0.000  0.000  0.000  0.000  0.060
    8  0.003  0.012  0.033  0.013  0.000  0.000  0.000  0.000  0.000  0.000  0.000  0.000  0.000  0.000  0.000  0.000  0.060
    9  0.004  0.032  0.001  0.001  0.000  0.000  0.000  0.000  0.000  0.000  0.000  0.000  0.000  0.000  0.000  0.000  0.038
   10  0.004  0.032  0.001  0.001  0.000  0.000  0.000  0.000  0.000  0.000  0.000  0.000  0.000  0.000  0.000  0.000  0.038
   11  0.431  0.016  0.000  0.000  0.000  0.000  0.000  0.000  0.000  0.000  0.000  0.000  0.000  0.000  0.000  0.000  0.448
tot    0.466  0.108  0.091  0.051  0.001  0.000  0.001  0.001  0.001  0.000  0.000  0.000  0.000  0.000  0.000  0.000  0.721
```

The filled states of r²SCAN, per eV and atom, summed from VASP's projections with a Gaussian of standard deviation 0.15 eV, and the two spectra in barns per eV and atom, are below. Rows with next to no filled states are left out.

| Binding energy (eV) | B s | B p | B d | B f | F s | F p | F d | Sn s | Sn p | Sn d | At 1.5 keV | At 6 keV |
| --- | --- | --- | --- | --- | --- | --- | --- | --- | --- | --- | --- | --- |
| -0.4 | 0.000 | 0.000 | 0.000 | 0.000 | 0.000 | 0.001 | 0.000 | 0.001 | 0.000 | 0.000 | 11.6 | 0.68 |
| -0.2 | 0.000 | 0.000 | 0.000 | 0.000 | 0.000 | 0.015 | 0.000 | 0.017 | 0.001 | 0.000 | 40.6 | 2.38 |
| 0.0 | 0.000 | 0.001 | 0.001 | 0.000 | 0.002 | 0.079 | 0.000 | 0.086 | 0.004 | 0.000 | 83.7 | 4.91 |
| 0.2 | 0.000 | 0.002 | 0.001 | 0.000 | 0.003 | 0.115 | 0.001 | 0.127 | 0.006 | 0.000 | 105 | 6.17 |
| 0.4 | 0.000 | 0.001 | 0.001 | 0.000 | 0.002 | 0.068 | 0.000 | 0.076 | 0.004 | 0.000 | 85.6 | 5 |
| 0.6 | 0.000 | 0.000 | 0.000 | 0.000 | 0.001 | 0.027 | 0.000 | 0.032 | 0.002 | 0.000 | 49.9 | 2.9 |
| 0.8 | 0.000 | 0.000 | 0.000 | 0.000 | 0.001 | 0.013 | 0.000 | 0.016 | 0.001 | 0.000 | 24.2 | 1.39 |
| 1.0 | 0.000 | 0.000 | 0.000 | 0.000 | 0.000 | 0.004 | 0.000 | 0.005 | 0.000 | 0.000 | 13.5 | 0.597 |
| 1.2 | 0.000 | 0.000 | 0.000 | 0.000 | 0.000 | 0.015 | 0.000 | 0.001 | 0.000 | 0.000 | 23.4 | 0.321 |
| 1.4 | 0.000 | 0.000 | 0.001 | 0.001 | 0.000 | 0.247 | 0.000 | 0.001 | 0.000 | 0.000 | 65.9 | 0.461 |
| 1.6 | 0.000 | 0.000 | 0.002 | 0.003 | 0.000 | 0.981 | 0.000 | 0.001 | 0.001 | 0.001 | 130 | 0.832 |
| 1.8 | 0.000 | 0.001 | 0.004 | 0.005 | 0.001 | 1.379 | 0.000 | 0.002 | 0.001 | 0.001 | 172 | 1.09 |
| 2.0 | 0.000 | 0.001 | 0.004 | 0.004 | 0.001 | 1.176 | 0.000 | 0.002 | 0.001 | 0.001 | 167 | 1.07 |
| 2.2 | 0.000 | 0.001 | 0.005 | 0.002 | 0.001 | 0.785 | 0.000 | 0.001 | 0.001 | 0.001 | 136 | 0.898 |
| 2.4 | 0.000 | 0.002 | 0.008 | 0.001 | 0.001 | 0.650 | 0.000 | 0.001 | 0.001 | 0.001 | 114 | 0.803 |
| 2.6 | 0.000 | 0.003 | 0.009 | 0.001 | 0.001 | 0.652 | 0.000 | 0.002 | 0.002 | 0.001 | 109 | 0.818 |
| 2.8 | 0.000 | 0.006 | 0.011 | 0.001 | 0.001 | 0.684 | 0.000 | 0.002 | 0.002 | 0.001 | 114 | 0.879 |
| 3.0 | 0.000 | 0.008 | 0.013 | 0.001 | 0.002 | 0.764 | 0.001 | 0.002 | 0.002 | 0.001 | 121 | 0.964 |
| 3.2 | 0.000 | 0.008 | 0.012 | 0.001 | 0.002 | 0.732 | 0.001 | 0.002 | 0.004 | 0.002 | 125 | 1.08 |
| 3.4 | 0.000 | 0.007 | 0.011 | 0.001 | 0.002 | 0.716 | 0.001 | 0.003 | 0.006 | 0.002 | 127 | 1.22 |
| 3.6 | 0.000 | 0.006 | 0.010 | 0.001 | 0.003 | 0.731 | 0.001 | 0.003 | 0.009 | 0.002 | 123 | 1.3 |
| 3.8 | 0.000 | 0.005 | 0.008 | 0.000 | 0.003 | 0.611 | 0.001 | 0.003 | 0.011 | 0.002 | 103 | 1.21 |
| 4.0 | 0.000 | 0.003 | 0.004 | 0.000 | 0.002 | 0.311 | 0.000 | 0.003 | 0.007 | 0.001 | 70.7 | 1.01 |
| 4.2 | 0.000 | 0.002 | 0.001 | 0.000 | 0.001 | 0.112 | 0.000 | 0.006 | 0.003 | 0.000 | 46.5 | 0.992 |
| 4.4 | 0.000 | 0.005 | 0.001 | 0.000 | 0.003 | 0.109 | 0.000 | 0.016 | 0.002 | 0.000 | 42.5 | 1.32 |
| 4.6 | 0.000 | 0.008 | 0.001 | 0.000 | 0.004 | 0.142 | 0.000 | 0.026 | 0.001 | 0.000 | 47.5 | 1.68 |
| 4.8 | 0.001 | 0.009 | 0.001 | 0.000 | 0.005 | 0.136 | 0.000 | 0.027 | 0.001 | 0.000 | 45.7 | 1.63 |
| 5.0 | 0.000 | 0.005 | 0.001 | 0.000 | 0.003 | 0.071 | 0.000 | 0.014 | 0.000 | 0.000 | 39.7 | 1.18 |
| 5.2 | 0.000 | 0.015 | 0.000 | 0.000 | 0.004 | 0.098 | 0.001 | 0.002 | 0.000 | 0.000 | 51.9 | 0.889 |
| 5.4 | 0.002 | 0.067 | 0.001 | 0.000 | 0.015 | 0.415 | 0.003 | 0.001 | 0.001 | 0.001 | 91.4 | 1.12 |
| 5.6 | 0.004 | 0.108 | 0.002 | 0.000 | 0.025 | 0.677 | 0.004 | 0.003 | 0.003 | 0.001 | 134 | 1.59 |
| 5.8 | 0.005 | 0.121 | 0.002 | 0.000 | 0.028 | 0.759 | 0.005 | 0.005 | 0.004 | 0.002 | 151 | 1.88 |
| 6.0 | 0.004 | 0.102 | 0.002 | 0.000 | 0.022 | 0.639 | 0.004 | 0.006 | 0.004 | 0.001 | 137 | 1.93 |
| 6.2 | 0.006 | 0.060 | 0.001 | 0.000 | 0.013 | 0.395 | 0.002 | 0.012 | 0.003 | 0.001 | 109 | 1.93 |
| 6.4 | 0.009 | 0.036 | 0.001 | 0.000 | 0.010 | 0.274 | 0.002 | 0.025 | 0.002 | 0.001 | 79.7 | 1.84 |
| 6.6 | 0.005 | 0.017 | 0.001 | 0.000 | 0.005 | 0.137 | 0.001 | 0.018 | 0.001 | 0.000 | 49.8 | 1.36 |
| 6.8 | 0.001 | 0.003 | 0.000 | 0.000 | 0.001 | 0.024 | 0.000 | 0.004 | 0.000 | 0.000 | 27.8 | 0.74 |
| 7.0 | 0.005 | 0.000 | 0.000 | 0.000 | 0.002 | 0.024 | 0.000 | 0.000 | 0.000 | 0.000 | 32.3 | 0.586 |
| 7.2 | 0.037 | 0.001 | 0.000 | 0.000 | 0.016 | 0.157 | 0.001 | 0.001 | 0.001 | 0.001 | 61.7 | 0.981 |
| 7.4 | 0.064 | 0.002 | 0.000 | 0.001 | 0.028 | 0.274 | 0.002 | 0.003 | 0.002 | 0.001 | 87.4 | 1.47 |
| 7.6 | 0.047 | 0.003 | 0.000 | 0.001 | 0.019 | 0.216 | 0.001 | 0.009 | 0.002 | 0.001 | 89.5 | 1.7 |
| 7.8 | 0.039 | 0.004 | 0.000 | 0.001 | 0.014 | 0.195 | 0.001 | 0.016 | 0.002 | 0.001 | 74.3 | 1.62 |
| 8.0 | 0.024 | 0.003 | 0.000 | 0.000 | 0.007 | 0.118 | 0.001 | 0.012 | 0.001 | 0.000 | 50 | 1.21 |
| 8.2 | 0.008 | 0.001 | 0.000 | 0.000 | 0.002 | 0.039 | 0.000 | 0.005 | 0.000 | 0.000 | 25 | 0.641 |
| 8.4 | 0.001 | 0.000 | 0.000 | 0.000 | 0.000 | 0.006 | 0.000 | 0.001 | 0.000 | 0.000 | 8.65 | 0.231 |
| 19.4 | 0.000 | 0.000 | 0.000 | 0.000 | 0.000 | 0.000 | 0.000 | 0.000 | 0.000 | 0.007 | 647 | 8.53 |
| 19.6 | 0.000 | 0.000 | 0.000 | 0.000 | 0.001 | 0.000 | 0.000 | 0.000 | 0.000 | 0.256 | 2330 | 30.7 |
| 19.8 | 0.000 | 0.000 | 0.000 | 0.000 | 0.008 | 0.002 | 0.000 | 0.000 | 0.000 | 1.707 | 4550 | 59.9 |
| 20.0 | 0.000 | 0.000 | 0.000 | 0.000 | 0.009 | 0.002 | 0.000 | 0.000 | 0.000 | 2.026 | 4830 | 63.7 |
| 20.2 | 0.000 | 0.000 | 0.000 | 0.000 | 0.002 | 0.000 | 0.000 | 0.000 | 0.000 | 0.431 | 2790 | 36.8 |
| 20.4 | 0.000 | 0.000 | 0.000 | 0.000 | 0.000 | 0.000 | 0.000 | 0.000 | 0.000 | 0.016 | 878 | 11.6 |
| 22.8 | 0.000 | 0.001 | 0.000 | 0.000 | 0.019 | 0.000 | 0.000 | 0.000 | 0.000 | 0.000 | 219 | 4.65 |
| 23.0 | 0.000 | 0.013 | 0.003 | 0.000 | 0.291 | 0.005 | 0.000 | 0.000 | 0.000 | 0.000 | 670 | 14.2 |
| 23.2 | 0.001 | 0.043 | 0.009 | 0.001 | 0.953 | 0.015 | 0.000 | 0.000 | 0.000 | 0.002 | 1290 | 27.3 |
| 23.4 | 0.001 | 0.053 | 0.012 | 0.001 | 1.285 | 0.017 | 0.001 | 0.000 | 0.000 | 0.005 | 1690 | 35.7 |
| 23.6 | 0.002 | 0.045 | 0.010 | 0.001 | 1.247 | 0.015 | 0.000 | 0.001 | 0.001 | 0.008 | 1550 | 32.8 |
| 23.8 | 0.001 | 0.018 | 0.004 | 0.000 | 0.555 | 0.006 | 0.000 | 0.001 | 0.001 | 0.004 | 966 | 20.4 |
| 24.0 | 0.000 | 0.002 | 0.001 | 0.000 | 0.072 | 0.001 | 0.000 | 0.000 | 0.000 | 0.000 | 384 | 8.11 |
| 24.2 | 0.000 | 0.000 | 0.000 | 0.000 | 0.002 | 0.000 | 0.000 | 0.000 | 0.000 | 0.000 | 110 | 2.32 |
| 24.4 | 0.000 | 0.000 | 0.000 | 0.000 | 0.006 | 0.000 | 0.000 | 0.000 | 0.000 | 0.000 | 119 | 2.5 |
| 24.6 | 0.010 | 0.000 | 0.000 | 0.001 | 0.122 | 0.003 | 0.000 | 0.000 | 0.000 | 0.000 | 340 | 7.15 |
| 24.8 | 0.046 | 0.000 | 0.000 | 0.002 | 0.545 | 0.015 | 0.001 | 0.000 | 0.000 | 0.002 | 606 | 12.7 |
| 25.0 | 0.046 | 0.000 | 0.000 | 0.002 | 0.546 | 0.015 | 0.001 | 0.000 | 0.000 | 0.001 | 608 | 12.8 |
| 25.2 | 0.011 | 0.000 | 0.000 | 0.001 | 0.130 | 0.004 | 0.000 | 0.000 | 0.000 | 0.000 | 344 | 7.25 |
| 25.4 | 0.001 | 0.000 | 0.000 | 0.000 | 0.007 | 0.000 | 0.000 | 0.000 | 0.000 | 0.000 | 110 | 2.32 |

The peaks at 1.5 keV are below. A peak's place in LAK is the energy that has the same share of the electrons above it.

| Phase | Binding energy (eV) | In LAK (eV) | Height (b/eV per atom) | Made of |
| --- | --- | --- | --- | --- |
| SnB2F8 | 0.2 ± <0.1 | 0.2 | 105 | Sn s 81%, F p 12% |
| SnB2F8 | 1.9 ± 0.1 | 2.0 | 175 | F p 96% |
| SnB2F8 | 3.4 ± 0.1 | 3.5 | 127 | F p 84% |
| SnB2F8 | 5.8 ± 0.1 | 5.9 | 151 | F p 65%, F s 24% |
| SnB2F8 | 7.5 ± 0.1 | 7.6 | 91.3 | F p 36%, F s 34%, B s 19% |
| SnB2F8 | 19.9 ± 0.2 | 20.1 | 5060 | Sn d 100% |
| SnB2F8 | 23.5 ± 0.7 | 24.2 | 1690 | F s 99% |
| SnB2F8 | 24.9 ± 0.7 | 25.6 | 652 | F s 97% |

### SnB2O3F2, a competing phase

In r²SCAN, on a 7×7×6 mesh, the highest filled level is at 3.4071 eV. The settings and the last cycles are below, and then, as a sample of VASP's projections, those of the highest filled band at the first k-point. The atoms are 2 B, 3 O, 2 F, 1 Sn, in that order.

```
ENCUT = 500
ISMEAR = 0
SIGMA = 0.03
METAGGA = R2SCAN
LORBIT = 1
RWIGS = 0.85 0.85 0.85 1.39

       N       E                     dE             d eps       ncg     rms          rms(c)
DAV:   8    -0.837525468440E+02    0.96262E-05   -0.84127E-06  2916   0.650E-02    0.232E-03
DAV:   9    -0.837525451504E+02    0.16936E-05   -0.21015E-06  2688   0.373E-02
   1 F= -.83752545E+02 E0= -.83752545E+02  d E =-.183028E-13

band    26 # energy    2.25668176 # occ.  2.00000000
ion      s     py     pz     px    dxy    dyz    dz2    dxz  x2-y2  fy3x2   fxyz   fyz2    fz3   fxz2   fzx2    fx3    tot
    1  0.010  0.000  0.000  0.000  0.000  0.000  0.000  0.000  0.000  0.000  0.000  0.000  0.000  0.000  0.000  0.000  0.011
    2  0.010  0.000  0.000  0.000  0.000  0.000  0.000  0.000  0.000  0.000  0.000  0.000  0.000  0.000  0.000  0.000  0.011
    3  0.013  0.052  0.012  0.017  0.000  0.000  0.000  0.000  0.000  0.000  0.000  0.000  0.000  0.000  0.000  0.000  0.095
    4  0.013  0.000  0.012  0.070  0.000  0.000  0.000  0.000  0.000  0.000  0.000  0.000  0.000  0.000  0.000  0.000  0.095
    5  0.013  0.052  0.012  0.017  0.000  0.000  0.000  0.000  0.000  0.000  0.000  0.000  0.000  0.000  0.000  0.000  0.095
    6  0.011  0.000  0.000  0.000  0.000  0.000  0.000  0.000  0.000  0.000  0.000  0.000  0.000  0.000  0.000  0.000  0.011
    7  0.011  0.000  0.000  0.000  0.000  0.000  0.000  0.000  0.000  0.000  0.000  0.000  0.000  0.000  0.000  0.000  0.011
    8  0.270  0.000  0.076  0.000  0.000  0.000  0.001  0.000  0.000  0.000  0.000  0.000  0.000  0.000  0.000  0.001  0.348
tot    0.352  0.104  0.113  0.104  0.000  0.000  0.001  0.000  0.000  0.001  0.000  0.000  0.001  0.000  0.000  0.001  0.678
```

In LAK, on a 7×7×6 mesh, the highest filled level is at 3.5919 eV. The settings and the last cycles are below, and then, as a sample of VASP's projections, those of the highest filled band at the first k-point. The atoms are 2 B, 3 O, 2 F, 1 Sn, in that order.

```
ENCUT = 500
ISMEAR = 0
SIGMA = 0.03
METAGGA = LAK
LORBIT = 1
RWIGS = 0.85 0.85 0.85 1.39

       N       E                     dE             d eps       ncg     rms          rms(c)
DAV:   8    -0.235257224567E+02   -0.10399E-04   -0.37900E-05  3804   0.221E-01    0.138E-02
DAV:   9    -0.235257249147E+02   -0.24580E-05   -0.80836E-06  2908   0.396E-02
   1 F= -.23525725E+02 E0= -.23525725E+02  d E =-.390879E-18

band    26 # energy    2.43052510 # occ.  2.00000000
ion      s     py     pz     px    dxy    dyz    dz2    dxz  x2-y2  fy3x2   fxyz   fyz2    fz3   fxz2   fzx2    fx3    tot
    1  0.010  0.000  0.000  0.000  0.000  0.000  0.000  0.000  0.000  0.000  0.000  0.000  0.000  0.000  0.000  0.000  0.011
    2  0.010  0.000  0.000  0.000  0.000  0.000  0.000  0.000  0.000  0.000  0.000  0.000  0.000  0.000  0.000  0.000  0.011
    3  0.013  0.050  0.013  0.017  0.000  0.000  0.000  0.000  0.000  0.000  0.000  0.000  0.000  0.000  0.000  0.000  0.093
    4  0.013  0.000  0.013  0.067  0.000  0.000  0.000  0.000  0.000  0.000  0.000  0.000  0.000  0.000  0.000  0.000  0.093
    5  0.013  0.050  0.013  0.017  0.000  0.000  0.000  0.000  0.000  0.000  0.000  0.000  0.000  0.000  0.000  0.000  0.093
    6  0.010  0.000  0.000  0.000  0.000  0.000  0.000  0.000  0.000  0.000  0.000  0.000  0.000  0.000  0.000  0.000  0.011
    7  0.010  0.000  0.000  0.000  0.000  0.000  0.000  0.000  0.000  0.000  0.000  0.000  0.000  0.000  0.000  0.000  0.011
    8  0.279  0.000  0.073  0.000  0.000  0.000  0.001  0.000  0.000  0.000  0.000  0.000  0.000  0.000  0.000  0.001  0.354
tot    0.360  0.100  0.111  0.100  0.000  0.000  0.002  0.000  0.000  0.001  0.000  0.000  0.001  0.000  0.000  0.001  0.676
```

The filled states of r²SCAN, per eV and atom, summed from VASP's projections with a Gaussian of standard deviation 0.15 eV, and the two spectra in barns per eV and atom, are below. Rows with next to no filled states are left out.

| Binding energy (eV) | B s | B p | B d | O s | O p | F s | F p | Sn s | Sn p | Sn d | At 1.5 keV | At 6 keV |
| --- | --- | --- | --- | --- | --- | --- | --- | --- | --- | --- | --- | --- |
| -0.2 | 0.000 | 0.000 | 0.000 | 0.000 | 0.003 | 0.000 | 0.002 | 0.004 | 0.001 | 0.000 | 21.9 | 1.26 |
| 0.0 | 0.000 | 0.001 | 0.000 | 0.001 | 0.027 | 0.000 | 0.016 | 0.036 | 0.005 | 0.000 | 61.6 | 3.54 |
| 0.2 | 0.001 | 0.003 | 0.002 | 0.004 | 0.080 | 0.001 | 0.043 | 0.106 | 0.017 | 0.000 | 110 | 6.3 |
| 0.4 | 0.001 | 0.004 | 0.002 | 0.005 | 0.098 | 0.001 | 0.047 | 0.131 | 0.021 | 0.000 | 127 | 7.3 |
| 0.6 | 0.001 | 0.003 | 0.001 | 0.004 | 0.060 | 0.001 | 0.025 | 0.083 | 0.013 | 0.000 | 98.5 | 5.67 |
| 0.8 | 0.000 | 0.001 | 0.000 | 0.002 | 0.022 | 0.000 | 0.007 | 0.030 | 0.005 | 0.000 | 52.8 | 3.04 |
| 1.0 | 0.000 | 0.000 | 0.000 | 0.000 | 0.005 | 0.000 | 0.001 | 0.006 | 0.001 | 0.000 | 20.5 | 1.15 |
| 1.2 | 0.000 | 0.000 | 0.000 | 0.000 | 0.002 | 0.000 | 0.000 | 0.001 | 0.000 | 0.000 | 8.56 | 0.337 |
| 1.4 | 0.000 | 0.001 | 0.001 | 0.000 | 0.036 | 0.000 | 0.003 | 0.000 | 0.000 | 0.000 | 13.5 | 0.167 |
| 1.6 | 0.001 | 0.005 | 0.004 | 0.001 | 0.246 | 0.000 | 0.024 | 0.001 | 0.000 | 0.001 | 30.9 | 0.278 |
| 1.8 | 0.002 | 0.010 | 0.008 | 0.003 | 0.504 | 0.000 | 0.057 | 0.002 | 0.001 | 0.001 | 50.1 | 0.478 |
| 2.0 | 0.002 | 0.009 | 0.007 | 0.003 | 0.476 | 0.000 | 0.076 | 0.003 | 0.002 | 0.002 | 59.7 | 0.659 |
| 2.2 | 0.001 | 0.007 | 0.005 | 0.003 | 0.379 | 0.000 | 0.082 | 0.005 | 0.002 | 0.002 | 60 | 0.794 |
| 2.4 | 0.001 | 0.006 | 0.004 | 0.002 | 0.283 | 0.000 | 0.073 | 0.007 | 0.003 | 0.002 | 60 | 0.893 |
| 2.6 | 0.001 | 0.008 | 0.005 | 0.002 | 0.245 | 0.000 | 0.110 | 0.005 | 0.005 | 0.002 | 69.6 | 1.01 |
| 2.8 | 0.001 | 0.012 | 0.009 | 0.002 | 0.270 | 0.000 | 0.298 | 0.004 | 0.009 | 0.004 | 88.3 | 1.19 |
| 3.0 | 0.002 | 0.012 | 0.009 | 0.002 | 0.262 | 0.001 | 0.391 | 0.003 | 0.012 | 0.004 | 101 | 1.34 |
| 3.2 | 0.002 | 0.011 | 0.007 | 0.002 | 0.217 | 0.001 | 0.324 | 0.004 | 0.012 | 0.004 | 101 | 1.4 |
| 3.4 | 0.002 | 0.012 | 0.005 | 0.003 | 0.194 | 0.000 | 0.267 | 0.004 | 0.012 | 0.004 | 94.6 | 1.4 |
| 3.6 | 0.002 | 0.014 | 0.005 | 0.004 | 0.204 | 0.001 | 0.268 | 0.004 | 0.015 | 0.004 | 84.5 | 1.31 |
| 3.8 | 0.002 | 0.009 | 0.004 | 0.003 | 0.131 | 0.001 | 0.194 | 0.004 | 0.010 | 0.002 | 65.6 | 1.04 |
| 4.0 | 0.002 | 0.004 | 0.002 | 0.003 | 0.059 | 0.000 | 0.113 | 0.001 | 0.004 | 0.001 | 44.9 | 0.695 |
| 4.2 | 0.002 | 0.004 | 0.002 | 0.003 | 0.057 | 0.001 | 0.085 | 0.000 | 0.004 | 0.001 | 32.4 | 0.497 |
| 4.4 | 0.002 | 0.004 | 0.002 | 0.002 | 0.050 | 0.000 | 0.064 | 0.000 | 0.004 | 0.001 | 29.2 | 0.503 |
| 4.6 | 0.001 | 0.004 | 0.002 | 0.002 | 0.037 | 0.000 | 0.066 | 0.003 | 0.003 | 0.001 | 37.8 | 0.799 |
| 4.8 | 0.001 | 0.010 | 0.004 | 0.005 | 0.076 | 0.001 | 0.167 | 0.014 | 0.006 | 0.001 | 59.4 | 1.38 |
| 5.0 | 0.001 | 0.018 | 0.006 | 0.007 | 0.120 | 0.001 | 0.286 | 0.021 | 0.009 | 0.002 | 79 | 1.84 |
| 5.2 | 0.001 | 0.018 | 0.005 | 0.007 | 0.108 | 0.001 | 0.277 | 0.017 | 0.008 | 0.001 | 81.3 | 1.87 |
| 5.4 | 0.001 | 0.014 | 0.004 | 0.006 | 0.079 | 0.000 | 0.217 | 0.015 | 0.005 | 0.001 | 70 | 1.66 |
| 5.6 | 0.001 | 0.015 | 0.003 | 0.004 | 0.067 | 0.000 | 0.145 | 0.014 | 0.004 | 0.001 | 57.4 | 1.47 |
| 5.8 | 0.001 | 0.029 | 0.003 | 0.003 | 0.098 | 0.001 | 0.098 | 0.016 | 0.002 | 0.000 | 51.2 | 1.41 |
| 6.0 | 0.002 | 0.042 | 0.003 | 0.003 | 0.118 | 0.002 | 0.095 | 0.016 | 0.002 | 0.000 | 54.4 | 1.51 |
| 6.2 | 0.003 | 0.059 | 0.004 | 0.003 | 0.147 | 0.004 | 0.148 | 0.020 | 0.002 | 0.001 | 63.9 | 1.71 |
| 6.4 | 0.005 | 0.060 | 0.004 | 0.004 | 0.143 | 0.005 | 0.175 | 0.022 | 0.002 | 0.001 | 72.3 | 1.9 |
| 6.6 | 0.005 | 0.049 | 0.003 | 0.004 | 0.110 | 0.006 | 0.178 | 0.021 | 0.002 | 0.001 | 76.8 | 2.01 |
| 6.8 | 0.005 | 0.055 | 0.002 | 0.004 | 0.127 | 0.007 | 0.170 | 0.021 | 0.003 | 0.001 | 79.7 | 2.1 |
| 7.0 | 0.005 | 0.064 | 0.002 | 0.004 | 0.161 | 0.006 | 0.164 | 0.024 | 0.003 | 0.002 | 79.9 | 2.15 |
| 7.2 | 0.004 | 0.055 | 0.002 | 0.004 | 0.142 | 0.005 | 0.134 | 0.024 | 0.003 | 0.001 | 73.7 | 2 |
| 7.4 | 0.003 | 0.056 | 0.002 | 0.004 | 0.151 | 0.004 | 0.104 | 0.017 | 0.004 | 0.001 | 61.8 | 1.59 |
| 7.6 | 0.003 | 0.047 | 0.001 | 0.003 | 0.131 | 0.003 | 0.068 | 0.006 | 0.004 | 0.001 | 49.8 | 1.15 |
| 7.8 | 0.011 | 0.028 | 0.001 | 0.004 | 0.093 | 0.002 | 0.049 | 0.004 | 0.002 | 0.001 | 46.2 | 1.02 |
| 8.0 | 0.026 | 0.022 | 0.001 | 0.007 | 0.101 | 0.004 | 0.067 | 0.010 | 0.002 | 0.001 | 51.4 | 1.24 |
| 8.2 | 0.029 | 0.021 | 0.001 | 0.007 | 0.107 | 0.004 | 0.067 | 0.017 | 0.002 | 0.000 | 53.9 | 1.45 |
| 8.4 | 0.022 | 0.014 | 0.001 | 0.005 | 0.076 | 0.003 | 0.055 | 0.016 | 0.001 | 0.000 | 45.8 | 1.32 |
| 8.6 | 0.012 | 0.007 | 0.000 | 0.002 | 0.036 | 0.002 | 0.034 | 0.010 | 0.001 | 0.000 | 32.1 | 0.936 |
| 8.8 | 0.012 | 0.006 | 0.000 | 0.002 | 0.037 | 0.001 | 0.016 | 0.003 | 0.000 | 0.000 | 21.7 | 0.554 |
| 9.0 | 0.011 | 0.005 | 0.000 | 0.002 | 0.034 | 0.001 | 0.007 | 0.001 | 0.000 | 0.000 | 19.7 | 0.388 |
| 9.2 | 0.024 | 0.009 | 0.000 | 0.003 | 0.068 | 0.001 | 0.010 | 0.002 | 0.001 | 0.000 | 26.1 | 0.45 |
| 9.4 | 0.044 | 0.016 | 0.001 | 0.005 | 0.123 | 0.002 | 0.017 | 0.003 | 0.001 | 0.001 | 33.4 | 0.552 |
| 9.6 | 0.040 | 0.012 | 0.001 | 0.004 | 0.104 | 0.002 | 0.013 | 0.002 | 0.001 | 0.000 | 33.1 | 0.521 |
| 9.8 | 0.034 | 0.007 | 0.000 | 0.002 | 0.080 | 0.002 | 0.009 | 0.000 | 0.000 | 0.000 | 26.3 | 0.386 |
| 10.0 | 0.025 | 0.004 | 0.000 | 0.001 | 0.053 | 0.001 | 0.006 | 0.000 | 0.000 | 0.000 | 17.7 | 0.242 |
| 10.2 | 0.013 | 0.002 | 0.000 | 0.000 | 0.026 | 0.001 | 0.003 | 0.000 | 0.000 | 0.000 | 9.59 | 0.126 |
| 10.4 | 0.002 | 0.000 | 0.000 | 0.000 | 0.005 | 0.000 | 0.001 | 0.000 | 0.000 | 0.000 | 3.78 | 0.0485 |
| 19.0 | 0.000 | 0.001 | 0.000 | 0.015 | 0.000 | 0.000 | 0.000 | 0.000 | 0.000 | 0.004 | 147 | 2.42 |
| 19.2 | 0.001 | 0.013 | 0.002 | 0.150 | 0.002 | 0.000 | 0.000 | 0.000 | 0.000 | 0.043 | 401 | 6.58 |
| 19.4 | 0.002 | 0.033 | 0.005 | 0.392 | 0.005 | 0.001 | 0.001 | 0.001 | 0.001 | 0.119 | 689 | 11.2 |
| 19.6 | 0.004 | 0.030 | 0.005 | 0.366 | 0.005 | 0.002 | 0.001 | 0.001 | 0.001 | 0.134 | 860 | 13.6 |
| 19.8 | 0.006 | 0.016 | 0.002 | 0.215 | 0.004 | 0.003 | 0.000 | 0.001 | 0.001 | 0.153 | 1090 | 16.1 |
| 20.0 | 0.008 | 0.010 | 0.002 | 0.148 | 0.004 | 0.004 | 0.000 | 0.001 | 0.000 | 0.262 | 1960 | 27.1 |
| 20.2 | 0.007 | 0.008 | 0.001 | 0.121 | 0.003 | 0.004 | 0.000 | 0.001 | 0.000 | 0.845 | 3790 | 50.9 |
| 20.4 | 0.004 | 0.006 | 0.001 | 0.099 | 0.002 | 0.003 | 0.000 | 0.001 | 0.000 | 2.081 | 5340 | 71.3 |
| 20.6 | 0.003 | 0.007 | 0.001 | 0.113 | 0.001 | 0.002 | 0.000 | 0.000 | 0.000 | 1.502 | 4860 | 64.9 |
| 20.8 | 0.005 | 0.009 | 0.002 | 0.154 | 0.001 | 0.004 | 0.000 | 0.000 | 0.001 | 0.572 | 2980 | 40.2 |
| 21.0 | 0.007 | 0.007 | 0.001 | 0.129 | 0.001 | 0.005 | 0.000 | 0.000 | 0.000 | 0.214 | 1460 | 20.4 |
| 21.2 | 0.014 | 0.008 | 0.001 | 0.176 | 0.002 | 0.011 | 0.000 | 0.000 | 0.001 | 0.101 | 777 | 11.6 |
| 21.4 | 0.021 | 0.009 | 0.002 | 0.236 | 0.002 | 0.017 | 0.000 | 0.001 | 0.001 | 0.076 | 510 | 8.24 |
| 21.6 | 0.016 | 0.006 | 0.001 | 0.164 | 0.001 | 0.013 | 0.000 | 0.001 | 0.001 | 0.025 | 316 | 5.37 |
| 21.8 | 0.005 | 0.002 | 0.000 | 0.054 | 0.000 | 0.005 | 0.000 | 0.000 | 0.000 | 0.004 | 144 | 2.55 |
| 22.0 | 0.001 | 0.000 | 0.000 | 0.006 | 0.000 | 0.000 | 0.000 | 0.000 | 0.000 | 0.000 | 44.2 | 0.808 |
| 24.2 | 0.000 | 0.000 | 0.000 | 0.000 | 0.000 | 0.003 | 0.000 | 0.000 | 0.000 | 0.000 | 55.4 | 1.17 |
| 24.4 | 0.001 | 0.001 | 0.000 | 0.000 | 0.000 | 0.058 | 0.001 | 0.000 | 0.000 | 0.000 | 199 | 4.21 |
| 24.6 | 0.008 | 0.007 | 0.002 | 0.002 | 0.000 | 0.300 | 0.004 | 0.000 | 0.000 | 0.000 | 440 | 9.3 |
| 24.8 | 0.014 | 0.011 | 0.003 | 0.005 | 0.001 | 0.495 | 0.007 | 0.000 | 0.000 | 0.000 | 645 | 13.6 |
| 25.0 | 0.016 | 0.011 | 0.002 | 0.010 | 0.001 | 0.482 | 0.007 | 0.000 | 0.000 | 0.000 | 688 | 14.5 |
| 25.2 | 0.016 | 0.009 | 0.002 | 0.012 | 0.001 | 0.420 | 0.006 | 0.000 | 0.000 | 0.000 | 554 | 11.7 |
| 25.4 | 0.006 | 0.003 | 0.001 | 0.005 | 0.000 | 0.155 | 0.002 | 0.000 | 0.000 | 0.000 | 314 | 6.63 |
| 25.6 | 0.001 | 0.000 | 0.000 | 0.001 | 0.000 | 0.016 | 0.000 | 0.000 | 0.000 | 0.000 | 114 | 2.41 |

The peaks at 1.5 keV are below. A peak's place in LAK is the energy that has the same share of the electrons above it.

| Phase | Binding energy (eV) | In LAK (eV) | Height (b/eV per atom) | Made of |
| --- | --- | --- | --- | --- |
| SnB2O3F2 | 0.4 ± <0.1 | 0.4 | 127 | Sn s 74%, Sn p 12% |
| SnB2O3F2 | 3.1 ± 0.1 | 3.2 | 102 | F p 48%, O p 19%, Sn d 15%, Sn p 11% |
| SnB2O3F2 | 5.1 ± 0.1 | 5.2 | 82.5 | F p 45%, Sn s 20%, O p 10% |
| SnB2O3F2 | 6.9 ± 0.1 | 7.0 | 80.4 | F p 30%, Sn s 26%, O p 14%, F s 12% |
| SnB2O3F2 | 8.2 ± 0.1 | 8.3 | 53.9 | Sn s 24%, F p 17%, B s 15%, O p 14%, O s 13%, F s 11% |
| SnB2O3F2 | 9.5 ± 0.1 | 9.6 | 34.3 | B s 38%, O p 24%, O s 13% |
| SnB2O3F2 | 20.5 ± 0.2 | 20.7 | 5380 | Sn d 97% |
| SnB2O3F2 | 24.9 ± 0.7 | 25.6 | 690 | F s 98% |

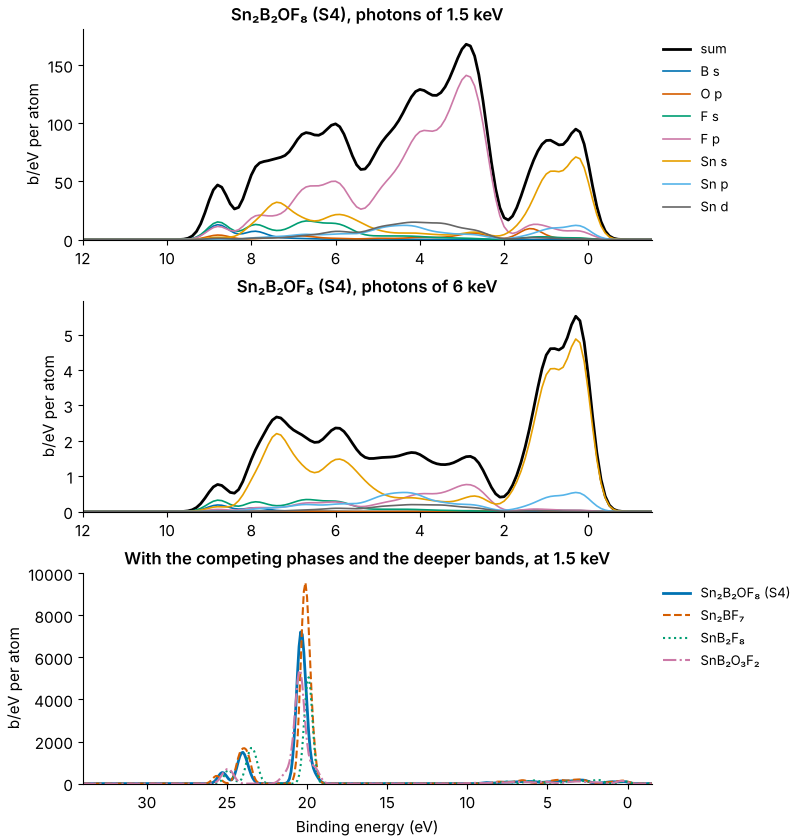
The valence photoemission of Sn2B2OF8 (S4) in r²SCAN without spin–orbit coupling, by orbital at two photon energies, and beside its competing phases. Each crystal's energies are counted from its own valence top, or Fermi level if it has no gap, and lines are drawn 0.6 eV wide. The first two panels are scaled to the upper band, so a deeper peak may run off them.

Each is the whole time from the start to the converged result. Like runs can differ several times over from one machine to another.

```
```

## X-ray absorption at the K edges of Sn2B2OF8, polymorph S4

At a K edge an X-ray lifts a 1s electron into the empty states that have p character at the same atom. The edge's place follows the atom's charge, and its shape the neighbours' arrangement, so it is a fingerprint of the site that needs no long-range order. An electron-loss spectrum at small angles has the same shape.

The hole pulls those states down, so it is put in. For each absorbing site a supercell is converged in r²SCAN at a cutoff of 450 eV, with the atoms held and one electron taken from that atom's 1s shell. With that density held, many more bands are found on a mesh at least as fine, and VASP sums the dipole transitions into the imaginary permittivity ε₂. It prints that multiplied by the factor CH_AMPLIFICATION, and the cross-section is σ = ωε₂V/c, with V the supercell's volume.

A transition's energy is the cost of making the hole, plus the empty level's own energy, which in a metal is counted from the Fermi level. That holds a constant of the absorber's PAW file, so only differences between crystals have meaning. The absorbing atom can have a fuller PAW file than the others, with its hole or without, so one supercell's energy and count of electrons can differ from one absorbing element to the next. The holes are made on sites that are picked to differ in the ground state's core levels and in neighbours, and each stands for the sites that are most like it in both. Quadrupole transitions, spin–orbit coupling, vibrations, multiplets and the hole's lifetime are left out.

Polymorph S4, in its structure S8, has the space group P1 and 26 atoms in its cell.

For reference, Sn2BF7, SnB2F8 and SnB2O3F2 are relaxed in the same way and put through the same calculation. They made up the lowest mixture of competing phases at 0 K in the learned potential of the structure search. DFT may favour another mixture, so a sample that split could hold other phases, with other spectra.

### Sn2B2OF8, polymorph S4, ordering S8

Within 0.02 Å its space group is P1, and its cell of 26 atoms has these vectors in Å, which fix x, y and z: a₁ = (4.5357, 0.0122, 0.0642); a₂ = (2.2192, 6.3084, -0.0169); a₃ = (0.9293, 0.2559, 11.4587). Each atom's number in VASP's tables for this cell (a supercell has its own), its site and its fractional coordinates are:

(This output is printed above, under “Field gradients at the nuclei of Sn2B2OF8, polymorph S4”.)

(This table is printed above, under “NMR shieldings of Sn2B2OF8, polymorph S4”.)

Its holes are made in a supercell of 78 atoms, in which a hole's images lie at least 9.3 Å away. The electron leaves the cell, whose charge a uniform background cancels.

With this electronic permittivity, from r²SCAN for independent particles, the images' energy is 0.711 eV.

```
  frequency dependent      REAL DIELECTRIC FUNCTION (independent particle, no local field effects) density-density
     E(ev)        X           Y           Z
  ------------------------------------------------
    0.000000    2.817900    2.804945    2.974964
```

Only the diagonal is shown and used.

A hole in B4's 1s shell, on a 2×2×2 mesh. The settings with the hole are below, and then the last cycles without it and with it.

(This output is printed above, under “Core-level photoemission of Sn2B2OF8, polymorph S4”.)

The transitions use 780 bands on a 3×3×2 mesh, and are amplified 1000 times. These are VASP's rows round the strongest, with the energy in eV on its own scale and ε₂ along xx, yy and zz, cut of the off-diagonal columns, which aren't used:

```
    190.834951830341      3.137325172853      2.322752315119      3.197194480504
    190.856100850703      2.177406247065      1.706596188674      3.482860859710
    190.877249871066      1.905336947329      1.297178537455      5.231126805904
    190.898398891429      2.337688960739      1.226811575749      8.716533983746
    190.919547911792      3.048133463743      1.451796301821     13.095008061098
    190.940696932155      3.490080599840      1.801235367578     16.347064842190
    190.961845952518      3.457575324601      2.053963059188     16.731678307561
    190.982994972880      3.129664896320      2.062925938184     14.526890075429
    191.004143993243      2.750748366428      1.829018054512     11.459140511684
    191.025293013606      2.390443224897      1.452218871128      8.707631323361
    191.046442033969      1.953856259245      1.052361841790      6.391262022518
    191.067591054332      1.401474365962      0.727944835272      4.451675859127
    191.088740074694      0.890637997763      0.522808589955      3.025585325727
```

In the strongest row the mean of xx, yy and zz is 7.41, so before any further broadening σ = 191.0 eV × (7.41/1000) × 982 Å³/(ħc = 1973.3 eV Å) = 70.4 Mb, as 1 Å² is 100 Mb. The table's scale differs from the bands' by a constant, and on theirs that row is at 8.20 eV.

With the PAW file's arbitrary constant, the hole changes the energy by (-799.198) − (-781.069) = -18.129 eV, and the lowest empty level is at 5.080 eV. So on the scale with that constant, which isn't the photon's energy, the transitions begin at -13.049 eV. This site stands for B1, B2, B3, B4.

A hole in O2's 1s shell, on a 2×2×2 mesh. The settings with the hole are below, and then the last cycles without it and with it.

(This output is printed above, under “Core-level photoemission of Sn2B2OF8, polymorph S4”.)

The transitions use 780 bands on a 3×3×2 mesh, and are amplified 10000 times. These are VASP's rows round the strongest, with the energy in eV on its own scale and ε₂ along xx, yy and zz, cut of the off-diagonal columns, which aren't used:

```
    525.284768969278      0.067909802117      0.006404744467      0.019243840832
    525.306648801169      0.348271710070      0.032589672590      0.092340303075
    525.328528633059      1.246064847158      0.119264181513      0.314390748737
    525.350408464949      3.118871738186      0.317630465978      0.762457824904
    525.372288296839      5.503458582507      0.639297971455      1.334308416534
    525.394168128730      6.984778122772      1.052280901504      1.746722890430
    525.416047960620      6.695689626514      1.557425411202      1.852878100563
    525.437927792510      5.340273696899      2.110901940957      1.779601726336
    525.459807624401      3.949813939223      2.415178333921      1.609032189568
    525.481687456291      2.722324621240      2.128711187802      1.258188728095
    525.503567288181      1.577069656249      1.369247397613      0.765546557262
    525.525447120071      0.697757561736      0.628063482295      0.342692793738
    525.547326951962      0.232629451233      0.214605210972      0.121784019981
```

In the strongest row the mean of xx, yy and zz is 3.37, so before any further broadening σ = 525.4 eV × (3.37/10000) × 982 Å³/(ħc = 1973.3 eV Å) = 8.81 Mb, as 1 Å² is 100 Mb. The table's scale differs from the bands' by a constant, and on theirs that row is at 10.71 eV.

With the PAW file's arbitrary constant, the hole changes the energy by (-908.256) − (-781.108) = -127.149 eV, and the lowest empty level is at 4.786 eV. So on the scale with that constant, which isn't the photon's energy, the transitions begin at -122.362 eV. This site stands for O1, O2.

A hole in F3's 1s shell, on a 2×2×2 mesh. The settings with the hole are below, and then the last cycles without it and with it.

(This output is printed above, under “Core-level photoemission of Sn2B2OF8, polymorph S4”.)

The transitions use 780 bands on a 3×3×2 mesh, and are amplified 20000 times. These are VASP's rows round the strongest, with the energy in eV on its own scale and ε₂ along xx, yy and zz, cut of the off-diagonal columns, which aren't used:

```
    668.165795661025      0.054449801918      0.027665267462      0.012906587925
    668.188842040052      0.214311446572      0.118011946903      0.054312535434
    668.211888419079      0.609696042484      0.371312420600      0.167774914824
    668.234934798106      1.322352388310      0.892109183732      0.393843301882
    668.257981177133      2.276858382076      1.669363324556      0.716026000091
    668.281027556160      3.137798329664      2.447565768475      1.012552350113
    668.304073935187      3.435306360138      2.836503621073      1.122397125532
    668.327120314214      3.035157903655      2.703901030888      1.012817304805
    668.350166693241      2.304638377538      2.342776058245      0.815597208985
    668.373213072268      1.649368885963      2.081659984495      0.659597051368
    668.396259451295      1.170629087233      1.910119222204      0.553836351817
    668.419305830322      0.786432606195      1.645523484069      0.453444962606
    668.442352209349      0.449958950781      1.262031105133      0.350692065728
```

In the strongest row the mean of xx, yy and zz is 2.46, so before any further broadening σ = 668.3 eV × (2.46/20000) × 982 Å³/(ħc = 1973.3 eV Å) = 4.1 Mb, as 1 Å² is 100 Mb. The table's scale differs from the bands' by a constant, and on theirs that row is at 4.92 eV.

With the PAW file's arbitrary constant, the hole changes the energy by (-958.807) − (-781.087) = -177.720 eV, and the lowest empty level is at 4.301 eV. So on the scale with that constant, which isn't the photon's energy, the transitions begin at -173.418 eV. This site stands for F3, F4, F11, F12.

A hole in F10's 1s shell, on a 2×2×2 mesh. The settings with the hole are below, and then the last cycles without it and with it.

(This output is printed above, under “Core-level photoemission of Sn2B2OF8, polymorph S4”.)

The transitions use 780 bands on a 3×3×2 mesh, and are amplified 20000 times. These are VASP's rows round the strongest, with the energy in eV on its own scale and ε₂ along xx, yy and zz, cut of the off-diagonal columns, which aren't used:

```
    672.556238381028      0.048588958967      0.018409302763      0.060669677085
    672.579674621995      0.198915042007      0.036873299434      0.239815539582
    672.603110862963      0.633075149106      0.109078021082      0.761019347708
    672.626547103930      1.777586050782      0.306847677067      2.134976767480
    672.649983344898      4.403061679714      0.762737428050      5.284231756306
    672.673419585865      8.492972031948      1.471902775950     10.188084047180
    672.696855826833     11.542476477454      1.998522296917     13.846121763543
    672.720292067800     10.604940203593      1.833989943834     12.727722725624
    672.743728308768      6.513094195658      1.125274183441      7.825149714898
    672.767164549735      2.671536370267      0.461339554484      3.215153227851
    672.790600790703      0.733015878791      0.126596077034      0.884209554975
    672.814037031671      0.134672454311      0.023275685602      0.162907680142
    672.837473272638      0.016556346255      0.002865130956      0.020090345033
```

In the strongest row the mean of xx, yy and zz is 9.13, so before any further broadening σ = 672.7 eV × (9.13/20000) × 982 Å³/(ħc = 1973.3 eV Å) = 15.3 Mb, as 1 Å² is 100 Mb. The table's scale differs from the bands' by a constant, and on theirs that row is at 9.31 eV.

With the PAW file's arbitrary constant, the hole changes the energy by (-957.862) − (-781.128) = -176.735 eV, and the lowest empty level is at 4.812 eV. So on the scale with that constant, which isn't the photon's energy, the transitions begin at -171.923 eV. This site stands for F1, F5, F6, F9, F10, F13, F14.

A hole in F15's 1s shell, on a 2×2×2 mesh. The settings with the hole are below, and then the last cycles without it and with it.

(This output is printed above, under “Core-level photoemission of Sn2B2OF8, polymorph S4”.)

The transitions use 780 bands on a 3×3×2 mesh, and are amplified 20000 times. These are VASP's rows round the strongest, with the energy in eV on its own scale and ε₂ along xx, yy and zz, cut of the off-diagonal columns, which aren't used:

```
    672.552765829619      0.250795863248      0.005372697030      0.088431284788
    672.576215548826      0.823712140051      0.002671897450      0.288817662277
    672.599665268032      2.412248670583      0.004009570851      0.815395885338
    672.623114987239      6.310218889173      0.010497141344      2.058502480793
    672.646564706446     13.462876413466      0.023436106377      4.306964091664
    672.670014425653     20.955338728824      0.037732364352      6.654757122610
    672.693464144859     22.411651165308      0.041536593451      7.104820265824
    672.716913864066     16.088390663689      0.030661752151      5.103527309998
    672.740363583273      7.681973043068      0.015053703074      2.441230808530
    672.763813302480      2.428242814970      0.004890829353      0.773541390012
    672.787263021687      0.506259560765      0.001047109555      0.161724785015
    672.810712740894      0.069381179576      0.000147168208      0.022229605970
    672.834162460100      0.006230467133      0.000013532033      0.002002229073
```

In the strongest row the mean of xx, yy and zz is 9.85, so before any further broadening σ = 672.7 eV × (9.85/20000) × 982 Å³/(ħc = 1973.3 eV Å) = 16.5 Mb, as 1 Å² is 100 Mb. The table's scale differs from the bands' by a constant, and on theirs that row is at 9.31 eV.

With the PAW file's arbitrary constant, the hole changes the energy by (-957.579) − (-781.114) = -176.464 eV, and the lowest empty level is at 4.681 eV. So on the scale with that constant, which isn't the photon's energy, the transitions begin at -171.783 eV. This site stands for F2, F7, F8, F15, F16.

A hole in Sn2's 1s shell, on a 2×2×2 mesh. The settings with the hole are below, and then the last cycles without it and with it.

```
ENCUT = 450
LREAL = Auto
NBANDS = 245
ISMEAR = 0
SIGMA = 0.03
NELECT = 466.0
METAGGA = R2SCAN
ICORELEVEL = 2
CLNT = 4
CLN = 1
CLL = 0
CLZ = 1

       N       E                     dE             d eps       ncg     rms          rms(c)
DAV:   7    -0.781080646783E+03    0.10663E-02   -0.46670E-03  5670   0.275E-01    0.435E-02
DAV:   8    -0.781080662836E+03   -0.16053E-04   -0.66353E-04  5175   0.746E-02
   1 F= -.78108066E+03 E0= -.78108066E+03  d E =-.273811E-24
the core state eigenenergies are
  67-  1s -29119.1773  2s  -4415.8545  2p  -3969.6680  3s   -858.0414  3p   -711.0172
       3d   -484.7478  4s   -135.2860  4p    -90.3799

       N       E                     dE             d eps       ncg     rms          rms(c)
DAV:  14    -0.523373928863E+03    0.25271E-03   -0.22452E-04  2895   0.122E-01    0.220E-02
DAV:  15    -0.523373933412E+03   -0.45487E-05   -0.17709E-04  3540   0.488E-02
   1 F= -.52337393E+03 E0= -.52337393E+03  d E =-.128218E-30
```

The transitions use 840 bands on a 3×3×2 mesh, and are amplified 3e+07 times. These are VASP's rows round the strongest, with the energy in eV on its own scale and ε₂ along xx, yy and zz, cut of the off-diagonal columns, which aren't used:

```
  29010.265249774060      0.199311580902      3.892657156491      9.731649891517
  29010.290081528703      0.231504091854      0.995703191241      2.486913503169
  29010.314913283346      1.479269204141      0.185461256064      0.465330895654
  29010.339745037989      7.225098937129      0.165485147883      0.427360570295
  29010.364576792632     21.784392836701      0.453897248412      1.181000701210
  29010.389408547275     40.341464799880      0.836356431600      2.185109357005
  29010.414240301918     45.862785765588      0.947920687156      2.486302087996
  29010.439072056561     31.996940464428      0.659415098371      1.736169008124
  29010.463903811204     13.694189995013      0.281433818197      0.743738577438
  29010.488735565847      3.594104586355      0.073666828825      0.195385114376
  29010.513567320490      0.578265659520      0.011853161904      0.031473308588
  29010.538399075129      0.057070679966      0.002119590130      0.003278729456
  29010.563230829772      0.004450537944      0.018113013791      0.003457481723
```

In the strongest row the mean of xx, yy and zz is 16.4, so before any further broadening σ = 29010.4 eV × (16.4/3e+07) × 982 Å³/(ħc = 1973.3 eV Å) = 0.791 Mb, as 1 Å² is 100 Mb. The table's scale differs from the bands' by a constant, and on theirs that row is at 3.01 eV.

With the PAW file's arbitrary constant, the hole changes the energy by (-523.374) − (-781.081) = 257.707 eV, and the lowest empty level is at 2.801 eV. So on the scale with that constant, which isn't the photon's energy, the transitions begin at 260.507 eV. This site stands for Sn2.

A hole in Sn3's 1s shell, on a 2×2×2 mesh. The settings with the hole are below, and then the last cycles without it and with it.

```
ENCUT = 450
LREAL = Auto
NBANDS = 245
ISMEAR = 0
SIGMA = 0.03
NELECT = 466.0
METAGGA = R2SCAN
ICORELEVEL = 2
CLNT = 4
CLN = 1
CLL = 0
CLZ = 1

       N       E                     dE             d eps       ncg     rms          rms(c)
DAV:   7    -0.781080308200E+03    0.10364E-02   -0.40903E-03  5835   0.274E-01    0.435E-02
DAV:   8    -0.781080319547E+03   -0.11347E-04   -0.60729E-04  5220   0.708E-02
   1 F= -.78108032E+03 E0= -.78108032E+03  d E =-.767725E-27
the core state eigenenergies are
  67-  1s -29118.9661  2s  -4415.6475  2p  -3969.4602  3s   -857.8412  3p   -710.8169
       3d   -484.5472  4s   -135.0927  4p    -90.1861

       N       E                     dE             d eps       ncg     rms          rms(c)
DAV:  11    -0.523683181133E+03    0.28313E-03   -0.77507E-04  5325   0.873E-02    0.481E-02
DAV:  12    -0.523683170245E+03    0.10887E-04   -0.56295E-04  5160   0.858E-02
   1 F= -.52368317E+03 E0= -.52368317E+03  d E =-.543585E-15
```

The transitions use 840 bands on a 3×3×2 mesh, and are amplified 3e+07 times. These are VASP's rows round the strongest, with the energy in eV on its own scale and ε₂ along xx, yy and zz, cut of the off-diagonal columns, which aren't used:

```
  29010.225710796956     18.422444197087      7.799990293815     17.456483298439
  29010.250539028475     15.995599739095      6.750125048163     15.167638625364
  29010.275367259994      8.971168922373      3.601929074864      8.559769656976
  29010.300195491513      5.410855248324      1.233193334699      5.421728993596
  29010.325023723031      9.289842090075      0.427526818477      9.792229850636
  29010.349851954546     17.837397860560      0.416727232983     18.963562885398
  29010.374680186065     22.206067576560      0.485178309091     23.680184489055
  29010.399508417584     17.030017036556      0.369742381323     18.209661170057
  29010.424336649103      8.019350702399      0.173691174630      8.597871588804
  29010.449164880622      2.318073565543      0.050101151664      2.491954275373
  29010.473993112140      0.411277887751      0.008870944354      0.443304104920
  29010.498821343659      0.044783542708      0.000964036626      0.048397952790
  29010.523649575178      0.002992444654      0.000064293608      0.003242365915
```

In the strongest row the mean of xx, yy and zz is 15.5, so before any further broadening σ = 29010.4 eV × (15.5/3e+07) × 982 Å³/(ħc = 1973.3 eV Å) = 0.744 Mb, as 1 Å² is 100 Mb. The table's scale differs from the bands' by a constant, and on theirs that row is at 2.97 eV.

With the PAW file's arbitrary constant, the hole changes the energy by (-523.683) − (-781.080) = 257.397 eV, and the lowest empty level is at 2.821 eV. So on the scale with that constant, which isn't the photon's energy, the transitions begin at 260.218 eV. This site stands for Sn1, Sn3.

A hole in Sn4's 1s shell, on a 2×2×2 mesh. The settings with the hole are below, and then the last cycles without it and with it.

```
ENCUT = 450
LREAL = Auto
NBANDS = 245
ISMEAR = 0
SIGMA = 0.03
NELECT = 466.0
METAGGA = R2SCAN
ICORELEVEL = 2
CLNT = 4
CLN = 1
CLL = 0
CLZ = 1

       N       E                     dE             d eps       ncg     rms          rms(c)
DAV:   7    -0.781081376473E+03    0.10755E-02   -0.42760E-03  5745   0.263E-01    0.448E-02
DAV:   8    -0.781081390968E+03   -0.14495E-04   -0.65141E-04  5265   0.712E-02
   1 F= -.78108139E+03 E0= -.78108139E+03  d E =-.333378E-26
the core state eigenenergies are
  67-  1s -29119.2012  2s  -4415.8785  2p  -3969.6919  3s   -858.0668  3p   -711.0426
       3d   -484.7731  4s   -135.3135  4p    -90.4076

       N       E                     dE             d eps       ncg     rms          rms(c)
DAV:  14    -0.523357601579E+03    0.19197E-03   -0.16394E-04  2880   0.959E-02    0.264E-02
DAV:  15    -0.523357586332E+03    0.15247E-04   -0.79192E-05  2640   0.395E-02
   1 F= -.52335759E+03 E0= -.52335759E+03  d E =-.637130E-15
```

The transitions use 840 bands on a 3×3×2 mesh, and are amplified 3e+07 times. These are VASP's rows round the strongest, with the energy in eV on its own scale and ε₂ along xx, yy and zz, cut of the off-diagonal columns, which aren't used:

```
  29010.127416829200      7.170705827787      0.063051710863      6.186596672431
  29010.152248254530      1.878187956793      0.063575282090      1.620914406289
  29010.177079679856      0.487640607415      0.463753147817      0.436615830814
  29010.201911105181      1.161584342668      2.706209122179      1.095556552185
  29010.226742530507      4.069837063307      9.712255749710      3.838896228264
  29010.251573955837      8.938358740671     21.331236114917      8.413691582976
  29010.276405381162     12.018272890411     28.670886647819     11.288433281791
  29010.301236806488      9.889733709888     23.584234850447      9.268696302995
  29010.326068231814      4.980903025979     11.873638046040      4.657638921377
  29010.350899657144      1.535453061337      3.658908091113      1.432520193879
  29010.375731082469      0.289729209692      0.690156305844      0.269679265138
  29010.400562507795      0.033465365171      0.079687873518      0.031076242492
  29010.425393933125      0.002366270337      0.005632537253      0.002192117120
```

In the strongest row the mean of xx, yy and zz is 17.3, so before any further broadening σ = 29010.3 eV × (17.3/3e+07) × 982 Å³/(ħc = 1973.3 eV Å) = 0.834 Mb, as 1 Å² is 100 Mb. The table's scale differs from the bands' by a constant, and on theirs that row is at 2.87 eV.

With the PAW file's arbitrary constant, the hole changes the energy by (-523.358) − (-781.081) = 257.724 eV, and the lowest empty level is at 2.663 eV. So on the scale with that constant, which isn't the photon's energy, the transitions begin at 260.387 eV. This site stands for Sn4.

### Sn2BF7, a competing phase

Within 0.02 Å its space group is Pnma, and its cell of 40 atoms has these vectors in Å, which fix x, y and z: a₁ = (0.0000, -5.2896, 0.0000); a₂ = (-8.4509, 0.0000, 0.0000); a₃ = (0.0000, 0.0000, -13.6723). Each atom's number in VASP's tables for this cell (a supercell has its own), its site and its fractional coordinates are:

(This output is printed above, under “NMR shieldings of Sn2B2OF8, polymorph S4”.)

(This table is printed above, under “NMR shieldings of Sn2B2OF8, polymorph S4”.)

Its holes are made in a supercell of 80 atoms, in which a hole's images lie at least 10.0 Å away. The electron leaves the cell, whose charge a uniform background cancels.

With this electronic permittivity, from r²SCAN for independent particles, the images' energy is 0.667 eV.

(This output is printed above, under “Core-level photoemission of Sn2B2OF8, polymorph S4”.)

A hole in B1's 1s shell, on a 2×2×2 mesh. The settings with the hole are below, and then the last cycles without it and with it.

(This output is printed above, under “Core-level photoemission of Sn2B2OF8, polymorph S4”.)

The transitions use 960 bands on a 3×3×2 mesh, and are amplified 1000 times. These are VASP's rows round the strongest, with the energy in eV on its own scale and ε₂ along xx, yy and zz, cut of the off-diagonal columns, which aren't used:

```
    188.909465396199      2.494916874057      0.427442628121      5.163235333721
    188.931235621634      2.904209834524      0.645906863081      7.261495031238
    188.953005847069      3.183581935077      0.875074662151      9.183224595650
    188.974776072504      3.185476791813      1.013884941788     10.598936964687
    188.996546297939      3.226084138254      1.017926929308     11.588599385709
    189.018316523373      3.625203077138      0.928817997580     12.441276840493
    189.040086748808      4.073568661926      0.865914071801     12.907845000924
    189.061856974243      3.915799048048      0.911043104304     12.185980700066
    189.083627199678      3.181000759927      1.029036009791     10.145428315052
    189.105397425113      2.651170143483      1.141004095420      7.583496268024
    189.127167650548      2.797259037458      1.216436358244      5.341586936055
    189.148937875983      3.243144592682      1.316388975660      3.865309106911
    189.170708101418      3.385604961041      1.559762119972      3.169359606555
```

In the strongest row the mean of xx, yy and zz is 5.95, so before any further broadening σ = 189.0 eV × (5.95/1000) × 1222 Å³/(ħc = 1973.3 eV Å) = 69.7 Mb, as 1 Å² is 100 Mb. The table's scale differs from the bands' by a constant, and on theirs that row is at 6.28 eV.

With the PAW file's arbitrary constant, the hole changes the energy by (-860.725) − (-843.988) = -16.738 eV, and the lowest empty level is at 4.095 eV. So on the scale with that constant, which isn't the photon's energy, the transitions begin at -12.642 eV. This site stands for B1.

A hole in F2's 1s shell, on a 2×2×2 mesh. The settings with the hole are below, and then the last cycles without it and with it.

(This output is printed above, under “Core-level photoemission of Sn2B2OF8, polymorph S4”.)

The transitions use 960 bands on a 3×3×2 mesh, and are amplified 20000 times. These are VASP's rows round the strongest, with the energy in eV on its own scale and ε₂ along xx, yy and zz, cut of the off-diagonal columns, which aren't used:

```
    667.453552143990      1.659927645031      0.527143341182      1.519040061741
    667.476959352155      1.614501546937      0.588974768522      1.738919586319
    667.500366560320      1.487929334613      0.577747128121      1.858513523516
    667.523773768485      1.521440510501      0.548164084717      1.738745840183
    667.547180976650      1.876619157820      0.586895661650      1.452076641466
    667.570588184815      2.457808835249      0.719045910957      1.289449086353
    667.593995392980      2.814435390887      0.802330487540      1.221682015415
    667.617402601145      2.802723216105      0.730814504156      1.050937691486
    667.640809809310      2.862087212371      0.628436232335      0.884277541726
    667.664217017475      3.054496897288      0.598738066509      0.852994576341
    667.687624225640      2.764449937781      0.534562698634      0.784394390460
    667.711031433805      1.809531426505      0.356245253237      0.537702155048
    667.734438641970      0.804928266242      0.161065401885      0.249367757724
```

In the strongest row the mean of xx, yy and zz is 1.61, so before any further broadening σ = 667.6 eV × (1.61/20000) × 1222 Å³/(ħc = 1973.3 eV Å) = 3.33 Mb, as 1 Å² is 100 Mb. The table's scale differs from the bands' by a constant, and on theirs that row is at 4.21 eV.

With the PAW file's arbitrary constant, the hole changes the energy by (-1020.724) − (-844.001) = -176.722 eV, and the lowest empty level is at 3.385 eV. So on the scale with that constant, which isn't the photon's energy, the transitions begin at -173.338 eV. This site stands for F2, F3.

A hole in F5's 1s shell, on a 2×2×2 mesh. The settings with the hole are below, and then the last cycles without it and with it.

(This output is printed above, under “Core-level photoemission of Sn2B2OF8, polymorph S4”.)

The transitions use 960 bands on a 3×3×2 mesh, and are amplified 20000 times. These are VASP's rows round the strongest, with the energy in eV on its own scale and ε₂ along xx, yy and zz, cut of the off-diagonal columns, which aren't used:

```
    672.550067350558      0.004940592869      0.000002449182      0.011467354584
    672.573863567818      0.035731327956      0.000026363368      0.092565936827
    672.597659785078      0.179814375998      0.000181139192      0.521550533096
    672.621456002339      0.633489755534      0.000794562947      2.029685060524
    672.645252219599      1.550161370366      0.002225574287      5.364554975999
    672.669048436859      2.591919293927      0.003981758175      9.476694335161
    672.692844654119      2.911177053687      0.004551799610     11.058389985079
    672.716640871380      2.167694221581      0.003326347268      8.460895381933
    672.740437088640      1.060879953722      0.001554829601      4.226057640577
    672.764233305900      0.339467268146      0.000465207459      1.374350558790
    672.788029523161      0.070792245467      0.000089176120      0.290453908762
    672.811825740421      0.009657713357      0.000010963630      0.039859832002
    672.835621957681      0.001637255970      0.000000865643      0.004034599774
```

In the strongest row the mean of xx, yy and zz is 4.66, so before any further broadening σ = 672.7 eV × (4.66/20000) × 1222 Å³/(ħc = 1973.3 eV Å) = 9.71 Mb, as 1 Å² is 100 Mb. The table's scale differs from the bands' by a constant, and on theirs that row is at 9.31 eV.

With the PAW file's arbitrary constant, the hole changes the energy by (-1019.530) − (-844.045) = -175.485 eV, and the lowest empty level is at 3.909 eV. So on the scale with that constant, which isn't the photon's energy, the transitions begin at -171.575 eV. This site stands for F1, F4, F5.

A hole in Sn2's 1s shell, on a 2×2×2 mesh. The settings with the hole are below, and then the last cycles without it and with it.

```
ENCUT = 450
LREAL = Auto
NBANDS = 257
ISMEAR = 0
SIGMA = 0.03
NELECT = 490.0
METAGGA = R2SCAN
ICORELEVEL = 2
CLNT = 3
CLN = 1
CLL = 0
CLZ = 1

       N       E                     dE             d eps       ncg     rms          rms(c)
DAV:   7    -0.844003969489E+03    0.11824E-02   -0.59076E-03  4890   0.303E-01    0.491E-02
DAV:   8    -0.844003994813E+03   -0.25325E-04   -0.76640E-04  4395   0.748E-02
   1 F= -.84400399E+03 E0= -.84400399E+03  d E =-.184016E-22
the core state eigenenergies are
  65-  1s -29119.6597  2s  -4416.3382  2p  -3970.1507  3s   -858.5360  3p   -711.5117
       3d   -485.2415  4s   -135.7953  4p    -90.8892

       N       E                     dE             d eps       ncg     rms          rms(c)
DAV:  13    -0.585748158299E+03    0.81883E-03   -0.12505E-03  4350   0.237E-01    0.463E-02
DAV:  14    -0.585748102278E+03    0.56021E-04   -0.24845E-04  2790   0.102E-01
   1 F= -.58574810E+03 E0= -.58574810E+03  d E =-.293124E-18
```

The transitions use 960 bands on a 3×3×2 mesh, and are amplified 3e+07 times. These are VASP's rows round the strongest, with the energy in eV on its own scale and ε₂ along xx, yy and zz, cut of the off-diagonal columns, which aren't used:

```
  29009.335478088760     21.458353783322      0.088014062714     14.151406975421
  29009.360297222345     19.071546724075      0.147406783903     12.616158877687
  29009.385116355934     10.512149761444      0.681753127651      6.972993663551
  29009.409935489522      3.590981536314      3.609272802309      2.390052193906
  29009.434754623107      0.769036670580     12.574269920499      0.521740612598
  29009.459573756696      0.126409414690     27.285138077882      0.104195915375
  29009.484392890285      0.048357718683     36.726778972893      0.057702897401
  29009.509212023870      0.036715243097     30.637200070334      0.044405810979
  29009.534031157458      0.020081864803     15.825001670806      0.022925466240
  29009.558850291047      0.006814514187      5.056409514636      0.007333576653
  29009.583669424632      0.001420758366      0.998365560773      0.001446394462
  29009.608488558220      0.000181792060      0.121679627698      0.000175809279
  29009.633307691809      0.000014267134      0.009144530913      0.000013165832
```

In the strongest row the mean of xx, yy and zz is 12.3, so before any further broadening σ = 29009.5 eV × (12.3/3e+07) × 1222 Å³/(ħc = 1973.3 eV Å) = 0.735 Mb, as 1 Å² is 100 Mb. The table's scale differs from the bands' by a constant, and on theirs that row is at 2.08 eV.

With the PAW file's arbitrary constant, the hole changes the energy by (-585.748) − (-844.004) = 258.256 eV, and the lowest empty level is at 1.924 eV. So on the scale with that constant, which isn't the photon's energy, the transitions begin at 260.179 eV. This site stands for Sn1, Sn2.

### SnB2F8, a competing phase

Within 0.02 Å its space group is C2, and its cell of 11 atoms has these vectors in Å, which fix x, y and z: a₁ = (0.0000, -5.0273, 0.0000); a₂ = (-4.7108, 2.5137, 0.0035); a₃ = (2.4753, 0.0000, -5.6321). Each atom's number in VASP's tables for this cell (a supercell has its own), its site and its fractional coordinates are:

(This output is printed above, under “Field gradients at the nuclei of Sn2B2OF8, polymorph S4”.)

(This table is printed above, under “NMR shieldings of Sn2B2OF8, polymorph S4”.)

Its holes are made in a supercell of 55 atoms, in which a hole's images lie at least 8.9 Å away. The electron leaves the cell, whose charge a uniform background cancels.

With this electronic permittivity, from r²SCAN for independent particles, the images' energy is 0.999 eV.

```
  frequency dependent      REAL DIELECTRIC FUNCTION (independent particle, no local field effects) density-density
     E(ev)        X           Y           Z
  ------------------------------------------------
    0.000000    2.394896    2.322250    2.349697
```

Only the diagonal is shown and used.

A hole in B1's 1s shell, on a 2×2×2 mesh. The settings with the hole are below, and then the last cycles without it and with it.

(This output is printed above, under “Core-level photoemission of Sn2B2OF8, polymorph S4”.)

The transitions use 544 bands on a 3×3×3 mesh, and are amplified 1000 times. These are VASP's rows round the strongest, with the energy in eV on its own scale and ε₂ along xx, yy and zz, cut of the off-diagonal columns, which aren't used:

```
    189.463814124727      0.000444118434      0.107144914400      0.075793970358
    189.485404912684      0.002791553765      0.672971002421      0.479547340387
    189.506995700641      0.012243751563      2.948753840896      2.119123546614
    189.528586488598      0.037541489159      9.030196774786      6.552955036652
    189.550177276556      0.080624539480     19.364654229705     14.207111740301
    189.571768064513      0.121500094944     29.133818835171     21.633685704515
    189.593358852470      0.128684178604     30.803033655578     23.170623907373
    189.614949640427      0.095898274322     22.917255197081     17.471667244732
    189.636540428384      0.050312670083     12.006796932001      9.277898519283
    189.658131216341      0.018581330099      4.430154511846      3.468261061075
    189.679722004299      0.004826926559      1.150452757693      0.911730788018
    189.701312792256      0.000880787444      0.210009622639      0.168280090518
    189.722903580213      0.000112696276      0.026902232651      0.021766010298
```

In the strongest row the mean of xx, yy and zz is 18, so before any further broadening σ = 189.6 eV × (18/1000) × 667 Å³/(ħc = 1973.3 eV Å) = 116 Mb, as 1 Å² is 100 Mb. The table's scale differs from the bands' by a constant, and on theirs that row is at 6.83 eV.

With the PAW file's arbitrary constant, the hole changes the energy by (-495.248) − (-478.517) = -16.731 eV, and the lowest empty level is at 4.168 eV. So on the scale with that constant, which isn't the photon's energy, the transitions begin at -12.563 eV. This site stands for B1.

A hole in F1's 1s shell, on a 2×2×2 mesh. The settings with the hole are below, and then the last cycles without it and with it.

(This output is printed above, under “Core-level photoemission of Sn2B2OF8, polymorph S4”.)

The transitions use 544 bands on a 3×3×3 mesh, and are amplified 20000 times. These are VASP's rows round the strongest, with the energy in eV on its own scale and ε₂ along xx, yy and zz, cut of the off-diagonal columns, which aren't used:

```
    672.622770279096      0.298851855941      0.250930569456      0.131529183616
    672.646469902895      0.801554845026      0.543105863513      0.347182997197
    672.670169526694      1.656884564318      0.862323902415      0.702306489953
    672.693869150493      2.996091698540      1.176464284377      1.239415386123
    672.717568774292      5.118252180012      1.612665963379      2.088489234522
    672.741268398091      7.806259916677      2.138518697354      3.193442200375
    672.764968021890      9.537416399296      2.363652103004      3.930931234002
    672.788667645690      8.769837640479      2.000771169401      3.609186059472
    672.812367269489      6.245867579123      1.310762331213      2.537229412855
    672.836066893288      4.202558385232      0.809580844578      1.748478306803
    672.859766517087      3.739607223002      0.797854151347      1.757474607318
    672.883466140886      4.219627772788      1.171724333219      2.198652124756
    672.907165764685      4.256430924063      1.515362643855      2.293079635034
```

In the strongest row the mean of xx, yy and zz is 5.28, so before any further broadening σ = 672.8 eV × (5.28/20000) × 667 Å³/(ħc = 1973.3 eV Å) = 6 Mb, as 1 Å² is 100 Mb. The table's scale differs from the bands' by a constant, and on theirs that row is at 9.38 eV.

With the PAW file's arbitrary constant, the hole changes the energy by (-654.316) − (-478.587) = -175.729 eV, and the lowest empty level is at 4.093 eV. So on the scale with that constant, which isn't the photon's energy, the transitions begin at -171.636 eV. This site stands for F1.

A hole in F2's 1s shell, on a 2×2×2 mesh. The settings with the hole are below, and then the last cycles without it and with it.

(This output is printed above, under “Core-level photoemission of Sn2B2OF8, polymorph S4”.)

The transitions use 544 bands on a 3×3×3 mesh, and are amplified 20000 times. These are VASP's rows round the strongest, with the energy in eV on its own scale and ε₂ along xx, yy and zz, cut of the off-diagonal columns, which aren't used:

```
    671.460971702709      0.127770734203      0.027042833229      2.338813737682
    671.484693826304      0.291862297910      0.061355803035      5.353144237630
    671.508415949900      0.448618728623      0.094130226070      8.241593589116
    671.532138073495      0.521266915005      0.111004586759      9.509982472352
    671.555860197091      0.607397375302      0.134573977336     10.763742140940
    671.579582320686      0.834179840832      0.190988873985     14.289505787966
    671.603304444282      1.073200233446      0.248882220703     18.063234452169
    671.627026567877      1.069040929607      0.248917259436     17.857281817323
    671.650748691473      0.785644983436      0.182552168254     13.071841989961
    671.674470815068      0.421135361279      0.097036663277      6.986996746308
    671.698192938664      0.161688455132      0.036789131446      2.675348716802
    671.721915062259      0.043276604777      0.009715779022      0.714213865453
    671.745637185855      0.007860139736      0.001743994113      0.129423053149
```

In the strongest row the mean of xx, yy and zz is 6.46, so before any further broadening σ = 671.6 eV × (6.46/20000) × 667 Å³/(ħc = 1973.3 eV Å) = 7.33 Mb, as 1 Å² is 100 Mb. The table's scale differs from the bands' by a constant, and on theirs that row is at 8.22 eV.

With the PAW file's arbitrary constant, the hole changes the energy by (-654.072) − (-478.571) = -175.501 eV, and the lowest empty level is at 4.031 eV. So on the scale with that constant, which isn't the photon's energy, the transitions begin at -171.470 eV. This site stands for F2.

A hole in F3's 1s shell, on a 2×2×2 mesh. The settings with the hole are below, and then the last cycles without it and with it.

(This output is printed above, under “Core-level photoemission of Sn2B2OF8, polymorph S4”.)

The transitions use 544 bands on a 3×3×3 mesh, and are amplified 20000 times. These are VASP's rows round the strongest, with the energy in eV on its own scale and ε₂ along xx, yy and zz, cut of the off-diagonal columns, which aren't used:

```
    671.382707183351      0.469805080011      0.727441435657      0.450903257364
    671.406374180231      1.080528334125      1.717546265594      1.054201186886
    671.430041177110      1.896947955329      3.106177050227      1.886734743106
    671.453708173990      2.787861809435      4.669261696416      2.813573357843
    671.477375170870      3.841673725248      6.474243413838      3.886643562447
    671.501042167750      5.180614735476      8.697071861671      5.213934174035
    671.524709164630      6.213394366346     10.419233488675      6.235303075839
    671.548376161510      5.904876539993      9.941563483799      5.933665290374
    671.572043158390      4.226060569494      7.158992707779      4.260669913655
    671.595710155269      2.247390412815      3.828629013838      2.273306735819
    671.619377152149      0.873448740180      1.493699916903      0.885660257347
    671.643044149029      0.240509769498      0.412137959186      0.244228598504
    671.666711145909      0.045323870624      0.077735956232      0.046062394252
```

In the strongest row the mean of xx, yy and zz is 7.62, so before any further broadening σ = 671.5 eV × (7.62/20000) × 667 Å³/(ħc = 1973.3 eV Å) = 8.65 Mb, as 1 Å² is 100 Mb. The table's scale differs from the bands' by a constant, and on theirs that row is at 8.14 eV.

With the PAW file's arbitrary constant, the hole changes the energy by (-654.085) − (-478.570) = -175.514 eV, and the lowest empty level is at 3.753 eV. So on the scale with that constant, which isn't the photon's energy, the transitions begin at -171.761 eV. This site stands for F3.

A hole in F4's 1s shell, on a 2×2×2 mesh. The settings with the hole are below, and then the last cycles without it and with it.

(This output is printed above, under “Core-level photoemission of Sn2B2OF8, polymorph S4”.)

The transitions use 544 bands on a 3×3×3 mesh, and are amplified 20000 times. These are VASP's rows round the strongest, with the energy in eV on its own scale and ε₂ along xx, yy and zz, cut of the off-diagonal columns, which aren't used:

```
    671.461359131642      0.308752071968      0.010329273375      0.113252312476
    671.485021035981      1.103849043935      0.034496294335      0.400452500976
    671.508682940321      3.505852029536      0.109690954684      1.276439528665
    671.532344844660      7.970512510454      0.249152435875      2.913248421469
    671.556006749000     13.736394727608      0.423477345049      5.027968670835
    671.579668653340     19.427358700646      0.581717041147      7.093907675545
    671.603330557679     23.200558977151      0.671562740591      8.433459248420
    671.626992462019     22.221240655809      0.626499852922      8.048183960426
    671.650654366358     15.803559244711      0.438043062615      5.713067703837
    671.674316270698      7.895629870752      0.216427472379      2.852226520384
    671.697978175037      2.687064482949      0.073070630432      0.970442479564
    671.721640079377      0.612658309601      0.016559980029      0.221239111064
    671.745301983717      0.092671995125      0.002493439710      0.033461164849
```

In the strongest row the mean of xx, yy and zz is 10.8, so before any further broadening σ = 671.6 eV × (10.8/20000) × 667 Å³/(ħc = 1973.3 eV Å) = 12.2 Mb, as 1 Å² is 100 Mb. The table's scale differs from the bands' by a constant, and on theirs that row is at 8.22 eV.

With the PAW file's arbitrary constant, the hole changes the energy by (-653.899) − (-478.564) = -175.335 eV, and the lowest empty level is at 3.523 eV. So on the scale with that constant, which isn't the photon's energy, the transitions begin at -171.812 eV. This site stands for F4.

A hole in Sn1's 1s shell, on a 2×2×2 mesh. The settings with the hole are below, and then the last cycles without it and with it.

```
ENCUT = 450
LREAL = Auto
NBANDS = 179
ISMEAR = 0
SIGMA = 0.03
NELECT = 340.0
METAGGA = R2SCAN
ICORELEVEL = 2
CLNT = 3
CLN = 1
CLL = 0
CLZ = 1

       N       E                     dE             d eps       ncg     rms          rms(c)
DAV:   7    -0.478542496226E+03   -0.16165E-03   -0.42372E-04  3192   0.106E-01    0.236E-02
DAV:   8    -0.478542507892E+03   -0.11667E-04   -0.28835E-05  1696   0.421E-02
   1 F= -.47854251E+03 E0= -.47854251E+03  d E =-.324393E-14
the core state eigenenergies are
  51-  1s -29120.4564  2s  -4417.1371  2p  -3970.9508  3s   -859.3227  3p   -712.2985
       3d   -486.0290  4s   -136.5697  4p    -91.6658

       N       E                     dE             d eps       ncg     rms          rms(c)
DAV:  12    -0.219400097065E+03    0.45220E-03   -0.66366E-04  3344   0.165E-01    0.285E-02
DAV:  13    -0.219400044093E+03    0.52973E-04   -0.12841E-04  1992   0.687E-02
   1 F= -.21940004E+03 E0= -.21940004E+03  d E =-.597437E-32
```

The transitions use 560 bands on a 3×3×3 mesh, and are amplified 3e+07 times. These are VASP's rows round the strongest, with the energy in eV on its own scale and ε₂ along xx, yy and zz, cut of the off-diagonal columns, which aren't used:

```
  29009.250193765885      0.005531216593      0.046103436617      0.024597099964
  29009.275022148056      0.069278433853      0.002613276313      0.308092573109
  29009.299850530228      0.534187181808      0.001156630416      2.374825585553
  29009.324678912399      2.535288695117      0.004940877304     11.266145025064
  29009.349507294570      7.410916549461      0.013991575445     32.914192328632
  29009.374335676741     13.350402340952      0.024466113219     59.254720336581
  29009.399164058912     14.830152058045      0.026431407003     65.773004487098
  29009.423992441083     10.163621237133      0.017653764527     45.038561345655
  29009.448820823254      4.299181522610      0.007293614738     19.033677011961
  29009.473649205425      1.122766291736      0.001864527503      4.965950390933
  29009.498477587596      0.181063607086      0.000294946773      0.800028079314
  29009.523305969771      0.018030909625      0.000028866329      0.079588114429
  29009.548134351942      0.001108633908      0.000001747191      0.004888563685
```

In the strongest row the mean of xx, yy and zz is 26.9, so before any further broadening σ = 29009.4 eV × (26.9/3e+07) × 667 Å³/(ħc = 1973.3 eV Å) = 0.878 Mb, as 1 Å² is 100 Mb. The table's scale differs from the bands' by a constant, and on theirs that row is at 2.00 eV.

With the PAW file's arbitrary constant, the hole changes the energy by (-219.400) − (-478.543) = 259.142 eV, and the lowest empty level is at 1.151 eV. So on the scale with that constant, which isn't the photon's energy, the transitions begin at 260.293 eV. This site stands for Sn1.

### SnB2O3F2, a competing phase

Within 0.02 Å its space group is P31m, and its cell of 8 atoms has these vectors in Å, which fix x, y and z: a₁ = (4.4981, 0.0000, 0.0000); a₂ = (-2.2491, 3.8955, 0.0000); a₃ = (0.0000, 0.0000, 4.6642). Each atom's number in VASP's tables for this cell (a supercell has its own), its site and its fractional coordinates are:

```
  1 B1    0.33333 0.66667 0.32171
  2 B1    0.66667 0.33333 0.32171
  3 O1    0.39264 0.39264 0.42609
  4 O1    0.60736 0.00000 0.42609
  5 O1    0.00000 0.60736 0.42609
  6 F1    0.33333 0.66667 0.01619
  7 F1    0.66667 0.33333 0.01619
  8 Sn1   0.00000 0.00000 0.73432
```

(This table is printed above, under “NMR shieldings of Sn2B2OF8, polymorph S4”.)

Its holes are made in a supercell of 64 atoms, in which a hole's images lie at least 9.1 Å away. The electron leaves the cell, whose charge a uniform background cancels.

With this electronic permittivity, from r²SCAN for independent particles, the images' energy is 0.707 eV.

```
  frequency dependent      REAL DIELECTRIC FUNCTION (independent particle, no local field effects) density-density
     E(ev)        X           Y           Z
  ------------------------------------------------
    0.000000    3.380653    3.380653    3.348902
```

Only the diagonal is shown and used.

A hole in B1's 1s shell, on a 3×3×2 mesh. The settings with the hole are below, and then the last cycles without it and with it.

(This output is printed above, under “Core-level photoemission of Sn2B2OF8, polymorph S4”.)

The transitions use 544 bands on a 4×4×3 mesh, and are amplified 1000 times. These are VASP's rows round the strongest, with the energy in eV on its own scale and ε₂ along xx, yy and zz, cut of the off-diagonal columns, which aren't used:

```
    193.208751119585      0.837969169220      0.875777698973      0.001242644763
    193.229152737952      3.207556129320      3.220810327797      0.004513635912
    193.249554356320      9.187813629468      8.979797674903      0.012283760014
    193.269955974687     19.879653303372     19.210571299056      0.025263549834
    193.290357593055     32.857658439850     31.919734155803      0.039652626267
    193.310759211422     42.026350930871     41.614848343709      0.048026548640
    193.331160829789     42.170413723802     42.819239022647      0.045425116085
    193.351562448157     33.601266858381     34.766254465450      0.033917697577
    193.371964066524     21.419612043108     22.142873628624      0.020118037563
    193.392365684892     10.932983314907     10.957890265859      0.009462110633
    193.412767303259      4.445245257299      4.170458422910      0.003492595232
    193.433168921626      1.427565117298      1.210287349040      0.000996196772
    193.453570539994      0.358737898261      0.266360091868      0.000216121720
```

In the strongest row the mean of xx, yy and zz is 28.3, so before any further broadening σ = 193.3 eV × (28.3/1000) × 654 Å³/(ħc = 1973.3 eV Å) = 182 Mb, as 1 Å² is 100 Mb. The table's scale differs from the bands' by a constant, and on theirs that row is at 10.57 eV.

With the PAW file's arbitrary constant, the hole changes the energy by (-690.710) − (-669.853) = -20.857 eV, and the lowest empty level is at 7.533 eV. So on the scale with that constant, which isn't the photon's energy, the transitions begin at -13.324 eV. This site stands for B1.

A hole in O1's 1s shell, on a 3×3×2 mesh. The settings with the hole are below, and then the last cycles without it and with it.

(This output is printed above, under “Core-level photoemission of Sn2B2OF8, polymorph S4”.)

The transitions use 544 bands on a 4×4×3 mesh, and are amplified 10000 times. These are VASP's rows round the strongest, with the energy in eV on its own scale and ε₂ along xx, yy and zz, cut of the off-diagonal columns, which aren't used:

```
    526.224273519385      0.019672128650      0.059035689593      0.031858663840
    526.245728120132      0.077521298831      0.234728456613      0.126117468288
    526.267182720878      0.241358786284      0.738975171235      0.396060092090
    526.288637321624      0.609496486128      1.887287964561      1.011895707782
    526.310091922370      1.249778131424      3.906746380523      2.101402170140
    526.331546523117      2.044889284891      6.436030294192      3.479974667348
    526.353001123863      2.612154374212      8.255592381493      4.491641126428
    526.374455724609      2.553220234001      8.082336617736      4.425362160211
    526.395910325355      1.873806543638      5.927604439820      3.264478016451
    526.417364926102      1.014032867159      3.199677987441      1.770763472615
    526.438819526848      0.398220709953      1.251708054949      0.695373979849
    526.460274127594      0.112057478071      0.350575369807      0.195307692238
    526.481728728340      0.022389678485      0.069685451697      0.038897054885
```

In the strongest row the mean of xx, yy and zz is 5.12, so before any further broadening σ = 526.4 eV × (5.12/10000) × 654 Å³/(ħc = 1973.3 eV Å) = 8.93 Mb, as 1 Å² is 100 Mb. The table's scale differs from the bands' by a constant, and on theirs that row is at 11.65 eV.

With the PAW file's arbitrary constant, the hole changes the energy by (-799.105) − (-669.889) = -129.216 eV, and the lowest empty level is at 7.203 eV. So on the scale with that constant, which isn't the photon's energy, the transitions begin at -122.013 eV. This site stands for O1.

A hole in F1's 1s shell, on a 3×3×2 mesh. The settings with the hole are below, and then the last cycles without it and with it.

(This output is printed above, under “Core-level photoemission of Sn2B2OF8, polymorph S4”.)

The transitions use 544 bands on a 4×4×3 mesh, and are amplified 20000 times. These are VASP's rows round the strongest, with the energy in eV on its own scale and ε₂ along xx, yy and zz, cut of the off-diagonal columns, which aren't used:

```
    674.718297480302      0.000013025955      0.000052668311      0.160438058305
    674.741407753285      0.000071697406      0.000275376449      0.879732350104
    674.764518026268      0.000272459545      0.001019066013      3.373730438893
    674.787628299251      0.000729489165      0.002756716342      9.235263464170
    674.810738572235      0.001418465836      0.005625204032     18.488201232167
    674.833848845218      0.002081422457      0.008835769802     27.759213781309
    674.856959118201      0.002389566119      0.010730664479     31.930015715805
    674.880069391184      0.002191865965      0.010026973560     28.523577994743
    674.903179664167      0.001615097692      0.007183203945     19.935841427594
    674.926289937151      0.000956673626      0.003948809187     10.941005704615
    674.949400210134      0.000453997230      0.001662942094      4.699258423997
    674.972510483117      0.000168988798      0.000529221813      1.553086294035
    674.995620756100      0.000047271442      0.000124001091      0.383097011501
```

In the strongest row the mean of xx, yy and zz is 10.6, so before any further broadening σ = 674.9 eV × (10.6/20000) × 654 Å³/(ħc = 1973.3 eV Å) = 11.9 Mb, as 1 Å² is 100 Mb. The table's scale differs from the bands' by a constant, and on theirs that row is at 11.47 eV.

With the PAW file's arbitrary constant, the hole changes the energy by (-848.733) − (-669.896) = -178.837 eV, and the lowest empty level is at 7.348 eV. So on the scale with that constant, which isn't the photon's energy, the transitions begin at -171.489 eV. This site stands for F1.

A hole in Sn1's 1s shell, on a 3×3×2 mesh. The settings with the hole are below, and then the last cycles without it and with it.

```
ENCUT = 450
LREAL = Auto
NBANDS = 183
ISMEAR = 0
SIGMA = 0.03
NELECT = 346.0
METAGGA = R2SCAN
ICORELEVEL = 2
CLNT = 4
CLN = 1
CLL = 0
CLZ = 1

       N       E                     dE             d eps       ncg     rms          rms(c)
DAV:   8    -0.669866965943E+03    0.54698E-04   -0.18402E-03  3864   0.135E-01    0.443E-02
DAV:   9    -0.669866955443E+03    0.10500E-04   -0.46396E-04  3370   0.853E-02
   1 F= -.66986696E+03 E0= -.66986696E+03  d E =-.231345E-20
the core state eigenenergies are
  57-  1s -29116.9179  2s  -4413.6122  2p  -3967.4244  3s   -855.8050  3p   -708.7808
       3d   -482.5116  4s   -133.0549  4p    -88.1490

       N       E                     dE             d eps       ncg     rms          rms(c)
DAV:  14    -0.414707684395E+03    0.88371E-04   -0.60400E-04  3626   0.119E-01    0.380E-02
DAV:  15    -0.414707685730E+03   -0.13351E-05   -0.56334E-05  1625   0.382E-02
   1 F= -.41470769E+03 E0= -.41470769E+03  d E =-.644408E-24
```

The transitions use 544 bands on a 4×4×3 mesh, and are amplified 3e+07 times. These are VASP's rows round the strongest, with the energy in eV on its own scale and ε₂ along xx, yy and zz, cut of the off-diagonal columns, which aren't used:

```
  29012.648562241433      0.009985908071      0.014775081644      0.000000847262
  29012.673343804527      0.141942319210      0.203161025043      0.000012039079
  29012.698125367620      1.259645858867      1.723860308733      0.000106148857
  29012.722906930714      6.983591971179      9.028314500975      0.000581066957
  29012.747688493808     24.195234702225     29.189921499905      0.001975860504
  29012.772470056902     52.379412645679     58.270758774178      0.004175584503
  29012.797251619995     70.821210604027     71.833307871570      0.005486440160
  29012.822033183089     59.755394588769     54.692229618779      0.004483451346
  29012.846814746183     31.427777563873     25.723073936667      0.002279062620
  29012.871596309276     10.289414019632      7.474802662538      0.000720637567
  29012.896377872370      2.093956948137      1.342299250633      0.000141709395
  29012.921159435464      0.264472988734      0.148996232612      0.000017322485
  29012.945940998554      0.020700170353      0.010225593037      0.000001315431
```

In the strongest row the mean of xx, yy and zz is 47.6, so before any further broadening σ = 29012.8 eV × (47.6/3e+07) × 654 Å³/(ħc = 1973.3 eV Å) = 1.52 Mb, as 1 Å² is 100 Mb. The table's scale differs from the bands' by a constant, and on theirs that row is at 5.39 eV.

With the PAW file's arbitrary constant, the hole changes the energy by (-414.708) − (-669.867) = 255.159 eV, and the lowest empty level is at 5.381 eV. So on the scale with that constant, which isn't the photon's energy, the transitions begin at 260.540 eV. This site stands for Sn1.

### The spectra

Each is the mean over directions and sites, broadened by a Gaussian of 0.7 eV and a Lorentzian of 0.4 eV. Energies are counted from where the reference's curve first reaches half its greatest height. Two crystals' maxima need not be the same features. So the reference's whole curve is moved, in steps of 0.01 eV up to 4 either way, and scaled, until it fits the other best by least squares, leaving out the last 4 eV. The misfit is the root mean square of what is left, as a share of the curve's own, and the shift is given only where that is under 15%. Transitions are kept up to 20 eV above the lowest empty level, or until bands run out, so an edge with weak low states ends soon after its main peak. A charged cell's images would raise a tightly bound final state by their energy and lower a free one by as much, so they aren't corrected for. The error bar is the largest of the difference between two crystals' image energies, the fit's own uncertainty, taken as half the range of shifts whose misfit is within a tenth of the best, and the spectra's step of 0.05 eV. In S8 these sites' edges stand in for their element's other sites: B4 (of 4 sites); O2 (of 2 sites); F3, F10 and F15 (of 16 sites); Sn2, Sn3 and Sn4 (of 4 sites).

#### B

The curves' zero, the half height of Sn2BF7's, lies at -10.93 eV on the scale with the file's constant. The cross-sections are in Mb per atom.

| Energy (eV) | Sn2B2OF8 (S4) | Sn2BF7 | SnB2F8 | SnB2O3F2 |
| --- | --- | --- | --- | --- |
| -5.40 | 0.0549 | 0.0466 | 0.0464 | 0.07 |
| -5.15 | 0.0744 | 0.0672 | 0.0561 | 0.103 |
| -4.90 | 0.102 | 0.0912 | 0.0773 | 0.123 |
| -4.65 | 0.124 | 0.113 | 0.0919 | 0.142 |
| -4.40 | 0.145 | 0.132 | 0.118 | 0.163 |
| -4.15 | 0.167 | 0.15 | 0.139 | 0.191 |
| -3.90 | 0.193 | 0.171 | 0.168 | 0.227 |
| -3.65 | 0.226 | 0.195 | 0.195 | 0.279 |
| -3.40 | 0.271 | 0.226 | 0.228 | 0.357 |
| -3.15 | 0.337 | 0.265 | 0.27 | 0.494 |
| -2.90 | 0.445 | 0.316 | 0.327 | 0.772 |
| -2.65 | 0.652 | 0.388 | 0.413 | 1.35 |
| -2.40 | 1.05 | 0.499 | 0.558 | 2.37 |
| -2.15 | 1.73 | 0.697 | 0.839 | 3.66 |
| -1.90 | 2.66 | 1.09 | 1.41 | 4.74 |
| -1.65 | 3.65 | 1.81 | 2.45 | 5.26 |
| -1.40 | 4.38 | 2.86 | 3.91 | 5.39 |
| -1.15 | 4.74 | 3.98 | 5.31 | 5.5 |
| -0.90 | 5.14 | 4.96 | 6.05 | 5.89 |
| -0.65 | 6.19 | 5.91 | 6.22 | 7.01 |
| -0.40 | 8.23 | 7.42 | 6.64 | 9.29 |
| -0.15 | 11.2 | 10.6 | 8.21 | 12.1 |
| +0.10 | 14.8 | 16.1 | 11.2 | 14.6 |
| +0.35 | 18.5 | 22.3 | 14.5 | 17.4 |
| +0.60 | 21.4 | 25.6 | 16.7 | 18.9 |
| +0.85 | 21.8 | 24.5 | 17.9 | 15.6 |
| +1.10 | 18.5 | 19.9 | 18.6 | 9.4 |
| +1.35 | 12.9 | 14.1 | 18.1 | 4.63 |
| +1.60 | 7.69 | 8.93 | 15.9 | 2.35 |
| +1.85 | 4.3 | 5.42 | 12.4 | 1.43 |
| +2.10 | 2.42 | 3.41 | 8.22 | 1.06 |
| +2.35 | 1.46 | 2.26 | 4.62 | 0.974 |
| +2.60 | 0.983 | 1.56 | 2.45 | 1.09 |
| +2.85 | 0.744 | 1.1 | 1.44 | 1.34 |
| +3.10 | 0.628 | 0.803 | 1.01 | 1.61 |
| +3.35 | 0.596 | 0.617 | 0.823 | 1.82 |
| +3.60 | 0.634 | 0.521 | 0.748 | 1.96 |
| +3.85 | 0.713 | 0.501 | 0.745 | 2.04 |
| +4.10 | 0.797 | 0.559 | 0.803 | 2.08 |
| +4.35 | 0.88 | 0.693 | 0.882 | 2.08 |
| +4.60 | 0.994 | 0.873 | 0.911 | 2.02 |
| +4.85 | 1.15 | 1.05 | 0.879 | 1.96 |
| +5.10 | 1.3 | 1.2 | 0.858 | 1.96 |
| +5.35 | 1.37 | 1.3 | 0.911 | 1.97 |
| +5.60 | 1.35 | 1.34 | 1.01 | 1.92 |
| +5.85 | 1.3 | 1.31 | 1.08 | 1.83 |
| +6.10 | 1.25 | 1.22 | 1.1 | 1.75 |
| +6.35 | 1.22 | 1.13 | 1.1 | 1.69 |
| +6.60 | 1.21 | 1.07 | 1.09 | 1.62 |
| +6.85 | 1.22 | 1.08 | 1.05 | 1.5 |
| +7.10 | 1.25 | 1.12 | 0.991 | 1.39 |
| +7.35 | 1.34 | 1.14 | 0.959 | 1.28 |
| +7.60 | 1.45 | 1.14 | 0.933 | 1.17 |
| +7.85 | 1.5 | 1.15 | 0.921 | 1.1 |
| +8.10 | 1.46 | 1.15 | 0.917 | 1.05 |
| +8.35 | 1.36 | 1.13 | 0.922 | 1.03 |
| +8.60 | 1.25 | 1.1 | 0.924 | 0.995 |
| +8.85 | 1.21 | 1.04 | 0.939 | 0.959 |
| +9.10 | 1.21 | 1 | 0.985 | 0.947 |
| +9.35 | 1.21 | 0.982 | 1.06 | 0.956 |
| +9.60 | 1.18 | 0.984 | 1.15 | 0.96 |
| +9.85 | 1.11 | 0.994 | 1.26 | 0.96 |
| +10.10 | 1.04 | 0.979 | 1.34 | 0.966 |
| +10.35 | 0.977 | 0.932 | 1.35 | 0.974 |
| +10.60 | 0.934 | 0.877 | 1.29 | 0.998 |
| +10.85 | 0.903 | 0.833 | 1.22 | 1.07 |
| +11.10 | 0.881 | 0.812 | 1.16 | 1.2 |
| +11.35 | 0.864 | 0.824 | 1.1 | 1.34 |
| +11.60 | 0.854 | 0.861 | 1.06 | 1.38 |
| +11.85 | 0.845 | 0.893 | 1.03 | 1.28 |
| +12.10 | 0.829 | 0.887 | 1.02 | 1.11 |
| +12.35 | 0.815 | 0.842 | 1.01 | 0.969 |
| +12.60 | 0.814 | 0.786 | 0.996 | 0.907 |
| +12.85 | 0.831 | 0.745 | 0.974 | 0.913 |
| +13.10 | 0.869 | 0.73 | 0.947 | 0.967 |
| +13.35 | 0.926 | 0.739 | 0.919 | 1.04 |
| +13.60 | 0.989 | 0.757 | 0.899 | 1.12 |
| +13.85 | 1.05 | 0.765 | 0.885 | 1.19 |
| +14.10 | 1.08 | 0.764 | 0.871 | 1.25 |
| +14.35 | 1.08 | 0.76 | 0.852 | 1.31 |
| +14.60 | 1.06 | 0.759 | 0.828 | 1.35 |
| +14.85 | 1.04 | 0.768 | 0.796 | 1.34 |
| +15.10 | 1.03 | 0.793 | 0.756 | 1.27 |
| +15.35 | 1.01 | 0.832 | 0.712 | 1.14 |
| +15.60 | 0.982 | 0.865 | 0.666 | 1.01 |
| +15.85 | 0.971 | 0.869 | 0.623 | 0.921 |
| +16.10 | 0.971 | 0.848 | 0.6 | 0.877 |
| +16.35 | 0.972 | 0.826 | 0.613 | 0.851 |
| +16.60 | 0.96 | 0.812 | 0.662 |  |
| +16.85 |  | 0.801 | 0.722 |  |
| +17.10 |  | 0.792 | 0.759 |  |

#### O

The curves' zero, the half height of SnB2O3F2's, lies at -117.47 eV on the scale with the file's constant. The cross-sections are in Mb per atom.

| Energy (eV) | Sn2B2OF8 (S4) | SnB2O3F2 |
| --- | --- | --- |
| -7.90 | 0.00415 | 0.00462 |
| -7.65 | 0.00487 | 0.0053 |
| -7.40 | 0.00578 | 0.00615 |
| -7.15 | 0.00699 | 0.00722 |
| -6.90 | 0.00864 | 0.00862 |
| -6.65 | 0.011 | 0.0105 |
| -6.40 | 0.0145 | 0.0131 |
| -6.15 | 0.0206 | 0.0171 |
| -5.90 | 0.0337 | 0.0248 |
| -5.65 | 0.062 | 0.0368 |
| -5.40 | 0.124 | 0.063 |
| -5.15 | 0.224 | 0.124 |
| -4.90 | 0.315 | 0.241 |
| -4.65 | 0.347 | 0.375 |
| -4.40 | 0.333 | 0.436 |
| -4.15 | 0.304 | 0.426 |
| -3.90 | 0.27 | 0.435 |
| -3.65 | 0.242 | 0.463 |
| -3.40 | 0.226 | 0.451 |
| -3.15 | 0.216 | 0.399 |
| -2.90 | 0.204 | 0.339 |
| -2.65 | 0.185 | 0.277 |
| -2.40 | 0.162 | 0.21 |
| -2.15 | 0.143 | 0.15 |
| -1.90 | 0.134 | 0.114 |
| -1.65 | 0.137 | 0.103 |
| -1.40 | 0.152 | 0.113 |
| -1.15 | 0.181 | 0.148 |
| -0.90 | 0.234 | 0.234 |
| -0.65 | 0.358 | 0.427 |
| -0.40 | 0.615 | 0.747 |
| -0.15 | 0.938 | 1.05 |
| +0.10 | 1.1 | 1.16 |
| +0.35 | 1.07 | 1.22 |
| +0.60 | 1.17 | 1.4 |
| +0.85 | 1.58 | 1.69 |
| +1.10 | 2 | 1.98 |
| +1.35 | 2.13 | 2.14 |
| +1.60 | 2.11 | 2.2 |
| +1.85 | 2.16 | 2.24 |
| +2.10 | 2.22 | 2.26 |
| +2.35 | 2.25 | 2.25 |
| +2.60 | 2.27 | 2.19 |
| +2.85 | 2.28 | 1.98 |
| +3.10 | 2.24 | 1.64 |
| +3.35 | 2.13 | 1.34 |
| +3.60 | 1.94 | 1.14 |
| +3.85 | 1.69 | 1.02 |
| +4.10 | 1.45 | 0.935 |
| +4.35 | 1.25 | 0.865 |
| +4.60 | 1.1 | 0.792 |
| +4.85 | 0.99 | 0.721 |
| +5.10 | 0.902 | 0.662 |
| +5.35 | 0.806 | 0.615 |
| +5.60 | 0.698 | 0.582 |
| +5.85 | 0.596 | 0.568 |
| +6.10 | 0.513 | 0.574 |
| +6.35 | 0.453 | 0.6 |
| +6.60 | 0.411 | 0.627 |
| +6.85 | 0.375 | 0.634 |
| +7.10 | 0.346 | 0.623 |
| +7.35 | 0.331 | 0.601 |
| +7.60 | 0.33 | 0.565 |
| +7.85 | 0.336 | 0.518 |
| +8.10 | 0.342 | 0.471 |
| +8.35 | 0.346 | 0.43 |
| +8.60 | 0.342 | 0.389 |
| +8.85 | 0.33 | 0.353 |
| +9.10 | 0.316 | 0.339 |
| +9.35 | 0.306 | 0.354 |
| +9.60 | 0.296 | 0.386 |
| +9.85 | 0.285 | 0.406 |
| +10.10 | 0.273 | 0.397 |
| +10.35 | 0.261 | 0.362 |
| +10.60 | 0.252 | 0.321 |
| +10.85 | 0.248 | 0.292 |
| +11.10 | 0.252 | 0.281 |
| +11.35 | 0.262 | 0.292 |
| +11.60 | 0.274 | 0.321 |
| +11.85 | 0.285 | 0.35 |
| +12.10 | 0.296 | 0.37 |
| +12.35 | 0.309 | 0.383 |
| +12.60 | 0.325 | 0.392 |
| +12.85 | 0.338 | 0.396 |
| +13.10 | 0.351 | 0.389 |
| +13.35 | 0.361 | 0.377 |
| +13.60 | 0.368 | 0.363 |
| +13.85 | 0.369 | 0.356 |
| +14.10 |  | 0.363 |
| +14.35 |  | 0.38 |

#### F

The curves' zero, the half height of Sn2BF7's, lies at -167.74 eV on the scale with the file's constant. The cross-sections are in Mb per atom.

| Energy (eV) | Sn2B2OF8 (S4) | Sn2BF7 | SnB2F8 | SnB2O3F2 |
| --- | --- | --- | --- | --- |
| -8.65 | 0.00254 | 0.00338 | 0 | 0 |
| -8.40 | 0.00298 | 0.00392 | 0 | 0 |
| -8.15 | 0.00349 | 0.00456 | 0 | 0.00151 |
| -7.90 | 0.00412 | 0.00532 | 0 | 0.00181 |
| -7.65 | 0.0049 | 0.00625 | 0.0016 | 0.0021 |
| -7.40 | 0.00593 | 0.00743 | 0.00186 | 0.00237 |
| -7.15 | 0.00736 | 0.00898 | 0.00213 | 0.00267 |
| -6.90 | 0.00948 | 0.0111 | 0.00247 | 0.00301 |
| -6.65 | 0.013 | 0.014 | 0.00289 | 0.00343 |
| -6.40 | 0.02 | 0.0186 | 0.00344 | 0.00394 |
| -6.15 | 0.034 | 0.0263 | 0.00419 | 0.00458 |
| -5.90 | 0.0585 | 0.0412 | 0.00544 | 0.00539 |
| -5.65 | 0.0945 | 0.0733 | 0.00727 | 0.00676 |
| -5.40 | 0.142 | 0.145 | 0.0107 | 0.01 |
| -5.15 | 0.193 | 0.269 | 0.016 | 0.0126 |
| -4.90 | 0.222 | 0.404 | 0.0264 | 0.0159 |
| -4.65 | 0.235 | 0.466 | 0.0499 | 0.021 |
| -4.40 | 0.256 | 0.429 | 0.094 | 0.0302 |
| -4.15 | 0.276 | 0.347 | 0.145 | 0.0481 |
| -3.90 | 0.269 | 0.289 | 0.17 | 0.0865 |
| -3.65 | 0.243 | 0.289 | 0.167 | 0.164 |
| -3.40 | 0.223 | 0.316 | 0.166 | 0.285 |
| -3.15 | 0.214 | 0.316 | 0.179 | 0.408 |
| -2.90 | 0.205 | 0.28 | 0.19 | 0.463 |
| -2.65 | 0.189 | 0.236 | 0.184 | 0.433 |
| -2.40 | 0.167 | 0.204 | 0.165 | 0.363 |
| -2.15 | 0.147 | 0.181 | 0.145 | 0.288 |
| -1.90 | 0.134 | 0.163 | 0.126 | 0.217 |
| -1.65 | 0.129 | 0.152 | 0.109 | 0.154 |
| -1.40 | 0.131 | 0.146 | 0.0934 | 0.11 |
| -1.15 | 0.139 | 0.146 | 0.0883 | 0.0924 |
| -0.90 | 0.155 | 0.156 | 0.104 | 0.101 |
| -0.65 | 0.194 | 0.182 | 0.156 | 0.143 |
| -0.40 | 0.285 | 0.242 | 0.277 | 0.259 |
| -0.15 | 0.481 | 0.368 | 0.493 | 0.526 |
| +0.10 | 0.784 | 0.582 | 0.771 | 0.94 |
| +0.35 | 1.03 | 0.807 | 0.975 | 1.22 |
| +0.60 | 1.03 | 0.898 | 0.975 | 1.1 |
| +0.85 | 0.851 | 0.858 | 0.85 | 0.787 |
| +1.10 | 0.768 | 0.834 | 0.852 | 0.628 |
| +1.35 | 0.861 | 0.891 | 1.08 | 0.652 |
| +1.60 | 0.976 | 0.957 | 1.37 | 0.693 |
| +1.85 | 0.966 | 0.974 | 1.5 | 0.667 |
| +2.10 | 0.861 | 0.963 | 1.43 | 0.605 |
| +2.35 | 0.766 | 0.901 | 1.23 | 0.55 |
| +2.60 | 0.708 | 0.782 | 1.04 | 0.523 |
| +2.85 | 0.673 | 0.655 | 0.894 | 0.527 |
| +3.10 | 0.655 | 0.551 | 0.803 | 0.557 |
| +3.35 | 0.631 | 0.475 | 0.731 | 0.604 |
| +3.60 | 0.585 | 0.426 | 0.664 | 0.657 |
| +3.85 | 0.53 | 0.393 | 0.61 | 0.699 |
| +4.10 | 0.483 | 0.369 | 0.569 | 0.711 |
| +4.35 | 0.449 | 0.353 | 0.536 | 0.688 |
| +4.60 | 0.425 | 0.344 | 0.507 | 0.648 |
| +4.85 | 0.408 | 0.343 | 0.478 | 0.619 |
| +5.10 | 0.396 | 0.346 | 0.446 | 0.609 |
| +5.35 | 0.387 | 0.346 | 0.415 | 0.604 |
| +5.60 | 0.38 | 0.339 | 0.39 | 0.592 |
| +5.85 | 0.372 | 0.33 | 0.373 | 0.565 |
| +6.10 | 0.36 | 0.319 | 0.362 | 0.516 |
| +6.35 | 0.345 | 0.313 | 0.352 | 0.446 |
| +6.60 | 0.332 | 0.309 | 0.339 | 0.38 |
| +6.85 | 0.327 | 0.303 | 0.323 | 0.34 |
| +7.10 | 0.328 | 0.291 | 0.307 | 0.333 |
| +7.35 | 0.336 | 0.275 | 0.297 | 0.347 |
| +7.60 | 0.343 | 0.26 | 0.296 | 0.368 |
| +7.85 | 0.341 | 0.249 | 0.302 | 0.39 |
| +8.10 | 0.331 | 0.246 | 0.306 | 0.414 |
| +8.35 | 0.314 | 0.247 | 0.302 | 0.432 |
| +8.60 | 0.298 | 0.247 | 0.292 | 0.437 |
| +8.85 | 0.285 | 0.242 | 0.282 | 0.429 |
| +9.10 | 0.276 | 0.235 | 0.273 | 0.413 |
| +9.35 | 0.27 | 0.226 | 0.265 | 0.4 |
| +9.60 | 0.268 | 0.221 | 0.257 | 0.405 |
| +9.85 | 0.27 | 0.224 | 0.25 | 0.432 |
| +10.10 | 0.271 | 0.237 | 0.245 | 0.456 |
| +10.35 | 0.271 | 0.257 | 0.241 | 0.448 |
| +10.60 | 0.272 | 0.275 | 0.238 | 0.402 |
| +10.85 | 0.277 | 0.289 | 0.233 | 0.34 |
| +11.10 | 0.286 | 0.298 | 0.229 | 0.287 |
| +11.35 | 0.298 | 0.303 | 0.228 | 0.259 |
| +11.60 | 0.309 | 0.304 | 0.232 | 0.259 |
| +11.85 | 0.318 | 0.302 | 0.238 | 0.277 |
| +12.10 | 0.321 | 0.303 | 0.243 | 0.296 |
| +12.35 | 0.317 | 0.307 | 0.243 | 0.299 |
| +12.60 | 0.307 | 0.309 | 0.24 | 0.286 |
| +12.85 | 0.296 | 0.311 | 0.235 | 0.27 |
| +13.10 | 0.29 | 0.319 | 0.231 | 0.262 |
| +13.35 |  |  | 0.226 | 0.263 |
| +13.60 |  |  | 0.219 | 0.263 |
| +13.85 |  |  | 0.213 | 0.251 |
| +14.10 |  |  | 0.214 | 0.227 |
| +14.35 |  |  | 0.228 | 0.199 |
| +14.60 |  |  | 0.249 | 0.176 |
| +14.85 |  |  |  | 0.159 |
| +15.10 |  |  |  | 0.148 |

#### Sn

The curves' zero, the half height of Sn2BF7's, lies at 259.83 eV on the scale with the file's constant. The cross-sections are in Mb per atom.

| Energy (eV) | Sn2B2OF8 (S4) | Sn2BF7 | SnB2F8 | SnB2O3F2 |
| --- | --- | --- | --- | --- |
| -2.65 | 0.00109 | 0.00113 | 0.00122 | 0.00105 |
| -2.40 | 0.00128 | 0.00134 | 0.00142 | 0.00123 |
| -2.15 | 0.00153 | 0.00161 | 0.00167 | 0.00145 |
| -1.90 | 0.00185 | 0.00198 | 0.002 | 0.00174 |
| -1.65 | 0.0023 | 0.00248 | 0.00246 | 0.00212 |
| -1.40 | 0.00293 | 0.00322 | 0.00309 | 0.00265 |
| -1.15 | 0.00388 | 0.00437 | 0.00402 | 0.00342 |
| -0.90 | 0.00544 | 0.00636 | 0.00551 | 0.00461 |
| -0.65 | 0.00841 | 0.0104 | 0.00821 | 0.00661 |
| -0.40 | 0.015 | 0.02 | 0.014 | 0.0105 |
| -0.15 | 0.0306 | 0.0423 | 0.0274 | 0.0197 |
| +0.10 | 0.0602 | 0.0799 | 0.0533 | 0.0416 |
| +0.35 | 0.0963 | 0.113 | 0.0871 | 0.0821 |
| +0.60 | 0.116 | 0.113 | 0.116 | 0.124 |
| +0.85 | 0.109 | 0.0893 | 0.137 | 0.136 |
| +1.10 | 0.0898 | 0.0709 | 0.143 | 0.116 |
| +1.35 | 0.0728 | 0.0589 | 0.121 | 0.0879 |
| +1.60 | 0.0558 | 0.0415 | 0.078 | 0.0579 |
| +1.85 | 0.0362 | 0.0233 | 0.0403 | 0.0318 |
| +2.10 | 0.0199 | 0.0121 | 0.0197 | 0.0161 |
| +2.35 | 0.0109 | 0.00725 | 0.0108 | 0.00898 |
| +2.60 | 0.00714 | 0.00549 | 0.00688 | 0.00588 |
| +2.85 | 0.00599 | 0.00532 | 0.00487 | 0.00446 |
| +3.10 | 0.006 | 0.00612 | 0.00368 | 0.00392 |
| +3.35 | 0.00654 | 0.00727 | 0.00293 | 0.00399 |
| +3.60 | 0.0075 | 0.00823 | 0.00247 | 0.00433 |
| +3.85 | 0.00896 | 0.00869 | 0.00225 | 0.0045 |
| +4.10 | 0.0105 | 0.00859 | 0.0022 | 0.00416 |
| +4.35 | 0.011 | 0.00811 | 0.00223 | 0.00336 |
| +4.60 | 0.0102 | 0.00733 | 0.0022 | 0.00245 |
| +4.85 | 0.00865 | 0.00621 | 0.00206 | 0.00174 |
| +5.10 | 0.00693 | 0.00495 | 0.00182 | 0.00129 |
| +5.35 | 0.00539 | 0.00385 | 0.00154 | 0.00102 |
| +5.60 | 0.00427 | 0.00302 | 0.00125 | 0.000879 |
| +5.85 | 0.00353 | 0.00245 | 0.000983 | 0.0008 |
| +6.10 | 0.00295 | 0.00204 | 0.000792 | 0.000761 |
| +6.35 | 0.00233 | 0.0017 | 0.000659 | 0.000743 |
| +6.60 | 0.00168 | 0.00135 | 0.0005 | 0.000743 |
| +6.85 | 0.00121 | 0.00126 | 0.000447 | 0.000732 |
| +7.10 | 0.000927 | 0.00128 | 0.000325 | 0.00115 |
| +7.35 | 0.000809 | 0.00139 | 0.000244 | 0.00201 |
| +7.60 | 0.000845 | 0.0019 | 0.000312 | 0.00329 |
| +7.85 | 0.00118 | 0.0032 | 0.00044 | 0.00432 |
| +8.10 | 0.00189 | 0.00562 | 0.000657 | 0.00454 |
| +8.35 | 0.00305 | 0.00873 | 0.00099 | 0.00439 |
| +8.60 | 0.00453 | 0.0114 | 0.0015 | 0.00454 |
| +8.85 | 0.00612 | 0.0131 | 0.00231 | 0.00509 |
| +9.10 | 0.00743 | 0.0143 | 0.00351 | 0.00574 |
| +9.35 | 0.00808 | 0.0143 | 0.00479 | 0.0062 |
| +9.60 | 0.00816 | 0.0129 | 0.00577 | 0.00642 |
| +9.85 | 0.00809 | 0.011 | 0.00637 | 0.0066 |
| +10.10 | 0.0081 | 0.00958 | 0.00679 | 0.00689 |
| +10.35 | 0.0082 | 0.00899 | 0.00726 | 0.00725 |
| +10.60 | 0.00827 | 0.00899 | 0.00789 | 0.00761 |
| +10.85 | 0.00808 | 0.00924 | 0.00835 | 0.00769 |
| +11.10 | 0.00762 | 0.00948 | 0.00829 | 0.00725 |
| +11.35 | 0.00711 | 0.00965 | 0.00778 | 0.00651 |
| +11.60 | 0.0068 | 0.00963 | 0.00707 | 0.00599 |
| +11.85 | 0.00677 | 0.00931 | 0.00637 | 0.00588 |
| +12.10 | 0.00692 | 0.00875 | 0.00587 | 0.00587 |
| +12.35 | 0.00709 | 0.00821 | 0.00564 | 0.00568 |
| +12.60 | 0.00724 | 0.00788 | 0.00564 | 0.00543 |
| +12.85 | 0.00741 | 0.00775 | 0.00586 | 0.00528 |
| +13.10 | 0.00755 | 0.00764 | 0.00615 | 0.00525 |
| +13.35 | 0.00765 | 0.00744 | 0.00629 | 0.00532 |
| +13.60 | 0.00777 | 0.00715 | 0.00606 | 0.00558 |
| +13.85 | 0.008 | 0.0069 | 0.00555 | 0.00613 |
| +14.10 | 0.0083 | 0.00682 | 0.005 | 0.00702 |
| +14.35 | 0.00848 | 0.0071 | 0.00461 | 0.00829 |
| +14.60 | 0.00847 | 0.00773 | 0.00446 | 0.00984 |
| +14.85 | 0.00836 | 0.00844 | 0.00484 | 0.0113 |
| +15.10 | 0.00825 | 0.00883 | 0.00604 | 0.0121 |
| +15.35 | 0.00814 | 0.00883 | 0.00794 | 0.0117 |
| +15.60 | 0.00803 | 0.0087 | 0.00978 | 0.0107 |
| +15.85 | 0.00794 | 0.00868 | 0.0108 | 0.00998 |
| +16.10 | 0.00791 | 0.00879 | 0.0108 | 0.0102 |
| +16.35 | 0.00797 | 0.00878 | 0.0103 | 0.0109 |
| +16.60 | 0.00807 | 0.0085 | 0.00963 | 0.0115 |
| +16.85 | 0.00814 | 0.00806 | 0.00912 | 0.0113 |
| +17.10 | 0.00812 | 0.00772 | 0.00878 | 0.0107 |
| +17.35 | 0.00803 | 0.00763 | 0.0086 | 0.0102 |
| +17.60 | 0.00795 | 0.00773 | 0.00836 | 0.0102 |
| +17.85 | 0.00798 | 0.00792 | 0.00787 | 0.0111 |
| +18.10 | 0.00811 | 0.00812 | 0.00719 | 0.0128 |
| +18.35 | 0.00829 | 0.00828 | 0.00667 | 0.0144 |
| +18.60 | 0.00851 | 0.0083 | 0.00647 | 0.0151 |
| +18.85 | 0.00879 | 0.00826 | 0.00641 | 0.0145 |
| +19.10 | 0.0089 | 0.00835 | 0.00633 | 0.0128 |
| +19.35 |  |  | 0.00622 | 0.0108 |
| +19.60 |  |  |  | 0.00957 |

| Element | Phase | Fitted shift (eV) | The fit's uncertainty (eV) | Difference of image energies (eV) |
| --- | --- | --- | --- | --- |
| B | Sn2B2OF8 (S4) | -0.02 | 0.04 | 0.04 |
| Sn | Sn2B2OF8 (S4) | +0.16 | 0.03 | 0.04 |

| Element | Phase | Reference | Up to five most prominent maxima, in eV (height in Mb) | Misfit to the reference (%) | Shift that aligns them (eV) |
| --- | --- | --- | --- | --- | --- |
| B | Sn2B2OF8 (S4) | Sn2BF7 | +0.7 (22.1), +7.8 (1.5) | 10.6 | -0.02 ± 0.05 |
| B | Sn2BF7 | Sn2BF7 | +0.6 (25.8) | the reference |  |
| B | SnB2F8 | Sn2BF7 | +1.1 (18.6), +10.2 (1.35) | 21.5 | shapes differ |
| B | SnB2O3F2 | Sn2BF7 | +0.5 (18.9), +4.2 (2.09) | 22.6 | shapes differ |
| O | Sn2B2OF8 (S4) | SnB2O3F2 | -4.6 (0.347), +2.8 (2.28) | 17.8 | shapes differ |
| O | SnB2O3F2 | SnB2O3F2 | -3.6 (0.465), +2.1 (2.26), +9.9 (0.407) | the reference |  |
| F | Sn2B2OF8 (S4) | Sn2BF7 | -4.1 (0.277), +0.4 (1.06), +1.7 (0.99), +12.1 (0.321) | 17.6 | shapes differ |
| F | Sn2BF7 | Sn2BF7 | -4.6 (0.466), -3.2 (0.322), +0.6 (0.898), +1.8 (0.974) | the reference |  |
| F | SnB2F8 | Sn2BF7 | -2.8 (0.19), +0.4 (1), +1.8 (1.5) | 27.4 | shapes differ |
| F | SnB2O3F2 | Sn2BF7 | -2.9 (0.463), +0.4 (1.23), +1.6 (0.693), +4.0 (0.712), +10.2 (0.458) | 42.9 | shapes differ |
| Sn | Sn2B2OF8 (S4) | Sn2BF7 | +0.7 (0.117), +4.3 (0.011) | 8.4 | +0.16 ± 0.05 |
| Sn | Sn2BF7 | Sn2BF7 | +0.4 (0.117), +9.2 (0.0145) | the reference |  |
| Sn | SnB2F8 | Sn2BF7 | +1.1 (0.144), +15.9 (0.0109) | 21.5 | shapes differ |
| Sn | SnB2O3F2 | Sn2BF7 | +0.8 (0.136), +18.6 (0.0151) | 16.0 | shapes differ |

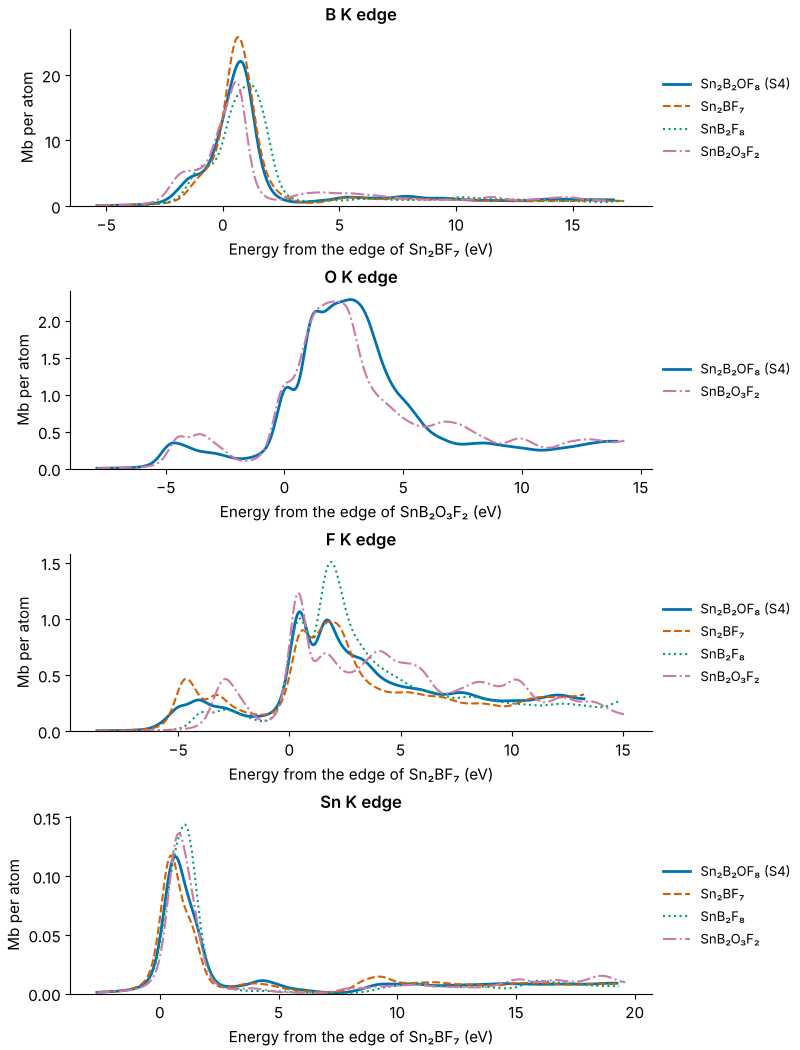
The K edges of a powder of Sn2B2OF8 (S4) and of its competing phases, with a whole core hole, in r²SCAN. Lines are broadened by a Gaussian of 0.7 eV and a Lorentzian of 0.4 eV. The hole's lifetime isn't included, and would blur a heavy element's edge much more.

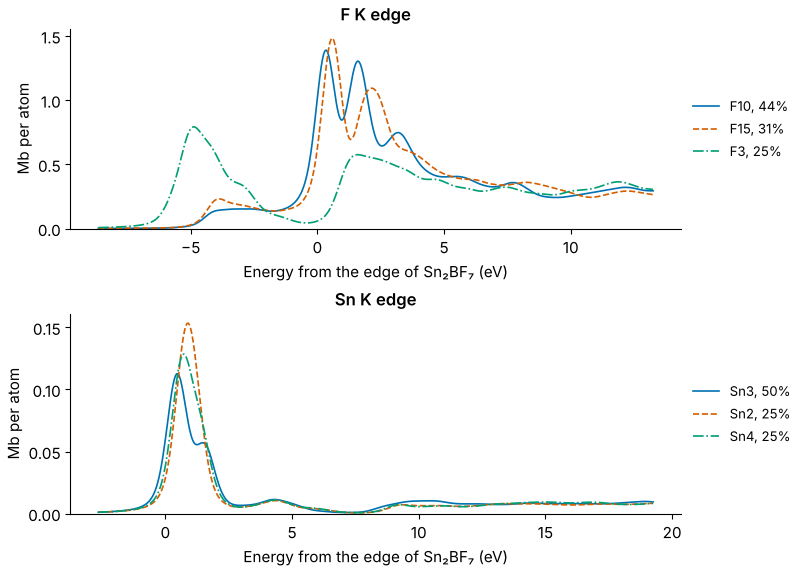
The K edges of single sites of Sn2B2OF8 (S8), each with the share of the element's atoms that it stands for.

Each is the whole time from the start to the converged result. Like runs can differ several times over from one machine to another.

```
```

## Surface energies, cleavage and equilibrium shape of Sn₂B₂OF₈, polymorph S4

### Set-up

The slabs are cut from polymorph S4, in its state S8, as DFT relaxed it. Miller indices refer to the conventional P1 cell with a = 4.536, b = 6.687 and c = 11.499 Å, α = 87.4°, β = 84.6° and γ = 70.5°.

A face's energy γ is what it costs to make a unit of its area, found from a slab with two faces: γ = (E_slab − N e_crystal)/2A, where the slab has N atoms and A is the area of one side. It sets which faces a crystal shows, where it cleaves, and how much small particles or thin films pay for their surface.

The many faces and cuts are ranked first in PET-MAD, an open machine-learned potential trained on r²SCAN, with the D3 dispersion correction added. The faces tried are the lattice's densest planes and those whose planes of atoms lie furthest apart. Each is cut between every two planes of atoms, through a plane whose atoms can be shared between the two sides, and along the path that breaks the weakest bonds, which needn't be flat. Every slab has the crystal's own composition. The lowest cuts are relaxed with their middle held, first in their own symmetry and then after a random shake of 0.1 Å.

### The ranking in PET-MAD

| Face | Spacing of lattice planes (Å) | Widest empty space between planes of atoms (Å) | Faces of its kind, with their opposites |
| --- | --- | --- | --- |
| (001) | 11.45 | 1.01 | 2 |
| (010) | 6.30 | 0.92 | 2 |
| (011) | 5.55 | 1.54 | 2 |
| (0 1 −1) | 5.49 | 1.07 | 2 |
| (012) | 4.27 | 0.79 | 2 |
| (100) | 4.26 | 0.88 | 2 |
| (110) | 4.24 | 0.33 | 2 |
| (0 1 −2) | 4.21 | 0.77 | 2 |
| (101) | 4.11 | 0.79 | 2 |
| (111) | 4.11 | 0.97 | 2 |
| (1 1 −1) | 3.86 | 1.41 | 2 |

For the cuts that were relaxed the program returned the following, with energies in J/m². Each relaxation has at most 90 steps, and a shake is kept only if it gains over 0.02 J/m² and 4%. A result is rejected if an atom moves over 3 Å, atoms come too close, the slab swells by 2.4 Å or its surface energy falls below −0.03 J/m², which may also drop a real reconstruction. Broken bonds are counted for one surface cell, whose area is given. A bond's cutoff is put in the widest gap among that pair's distances in the crystal, between 1.15 and 1.4 times the shortest, which gives 1.77 Å for B–F, 1.84 Å for B–O, 2.89 Å for Sn–O and 2.87 Å for Sn–F.

| Face | Atoms | Area (Å²) | Like sides | Broken bonds | Largest move (Å) | As cut | Relaxed | Shaken |
| --- | --- | --- | --- | --- | --- | --- | --- | --- |
| (011) | 78 | 58.9 | no | none | 0.36 | 0.170 | 0.152 | 0.150 |
| (1 1 −1) | 78 | 84.8 | no | 8 Sn–F | 0.49 | 0.484 | 0.289 | 0.289 |
| (100) | 78 | 76.8 | no | 6 Sn–F | 0.55 | 0.549 | 0.290 | 0.290 |
| (101) | 78 | 79.7 | no | 8 Sn–F | 0.50 | 0.541 | 0.314 | 0.314 |
| (101) | 78 | 79.7 | no | 8 Sn–F | 0.47 | 0.469 | 0.314 | 0.314 |
| (110) | 78 | 77.1 | no | 7 Sn–F | 0.40 | 0.476 | 0.321 | 0.321 |
| (100) | 156 | 153.6 | no | 14 Sn–F | 1.18 | 0.603 | 0.324 | 0.311 |
| (111) | 78 | 79.7 | no | 6 Sn–F | 0.50 | 0.547 | 0.340 | 0.340 |
| (100) | 156 | 153.6 | no | 2 B–F, 10 Sn–F | 0.69 | 0.724 | 0.347 | 0.347 |
| (100) | 78 | 76.8 | no | 1 B–F, 5 Sn–F | 0.69 | 0.725 | 0.347 | 0.347 |
| (012) | 78 | 76.7 | no | 2 Sn–F | 0.53 | 0.539 | 0.376 | 0.376 |
| (101) | 156 | 159.3 | no | 1 B–F, 15 Sn–F, 2 B–O | 2.05 | 1.044 | 0.450 | 0.436 |
| (101) | 156 | 159.3 | no | 1 B–F, 15 Sn–F, 2 B–O | 2.02 | 1.074 | 0.451 | 0.439 |
| (010) | 156 | 103.9 | no | 7 Sn–F, 1 B–F, 2 B–O | 2.05 | 1.283 | 0.453 | 0.447 |
| (010) | 78 | 51.9 | no | 2 Sn–F | 0.38 | 0.683 | 0.476 | 0.476 |
| (0 1 −2) | 156 | 155.6 | no | 14 Sn–F, 1 B–F, 2 Sn–O | 2.93 | 0.992 | 0.503 | 0.503 |
| (0 1 −2) | 156 | 155.6 | no | 14 Sn–F, 1 B–F, 2 Sn–O | 2.90 | 0.992 | 0.523 | 0.522 |
| (1 1 −1) | 78 | 84.8 | no | 9 Sn–F | 0.47 | 0.822 | 0.548 | 0.549 |
| (001) | 104 | 57.2 | no | 8 Sn–F | 0.78 | 0.972 | 0.549 | 0.549 |
| (001) | 104 | 57.2 | no | 8 Sn–F | 0.87 | 0.969 | 0.551 | 0.551 |
| (111) | 78 | 79.7 | no | 4 Sn–F, 2 B–F | 2.58 | 1.273 | 0.564 | 0.563 |
| (010) | 78 | 51.9 | no | 4 Sn–F, 1 B–O | 2.15 | 1.326 | 0.622 | 0.622 |
| (110) | 78 | 77.1 | no | 8 Sn–F | 0.54 | 1.050 | 0.714 | 0.714 |
| (0 1 −1) | 78 | 59.6 | no | 4 Sn–F | 0.83 | 1.246 | 0.770 | 0.769 |
| (001) | 52 | 28.6 | no | 2 Sn–F | 0.73 | 1.335 | 1.013 | 1.013 |
| (0 1 −2) | 78 | 77.8 | no | 6 Sn–F | 1.66 | 1.410 | 1.043 | 1.029 |
| (1 1 −1) | 156 | 169.5 | no | 2 B–F, 18 Sn–F |  | 1.082 | rejected | rejected |
| (1 1 −1) | 78 | 84.8 | no | 1 B–F, 9 Sn–F |  | 1.082 | rejected | rejected |
| (0 1 −1) | 156 | 119.3 | no | 2 B–F, 8 Sn–F |  | 1.091 | rejected | rejected |
| (0 1 −1) | 156 | 119.3 | no | 2 B–F, 8 Sn–F |  | 1.095 | rejected | rejected |
| (010) | 156 | 103.9 | no | 7 Sn–F, 1 B–F, 2 B–O |  | 1.279 | rejected | rejected |

A face's best cut is its lowest, though a tie within 5% goes to one with like sides, and then to the one with fewest atoms.

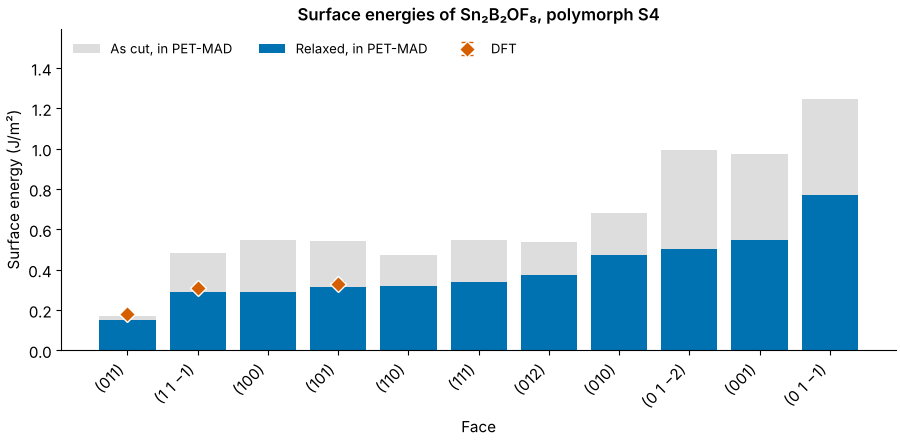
The energy of each face's best cut, before and after relaxing in PET-MAD, and in DFT for the faces that were run there, with their numerical errors where those are larger than the markers.

### The equilibrium shape

By Wulff's construction, the shape of least surface energy for its volume has each face at a distance from the centre in proportion to its γ. A face whose plane lies outside the others' doesn't appear. Where a slab's sides differ, both get their mean energy.

| Face | γ (J/m²) | Share of the area |
| --- | --- | --- |
| (011) | 0.152 | 51% |
| (1 1 −1) | 0.289 | 20% |
| (100) | 0.290 | 6% |
| (101) | 0.314 | 16% |
| (110) | 0.321 | 1% |
| (111) | 0.340 | 1% |
| (012) | 0.376 | none |
| (010) | 0.476 | none |
| (0 1 −2) | 0.503 | 5% |
| (001) | 0.549 | under 1% |
| (0 1 −1) | 0.770 | none |

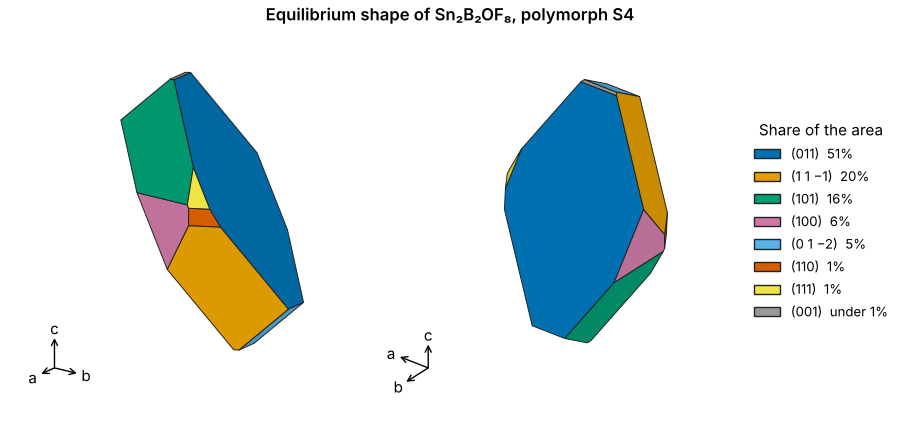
The equilibrium shape by Wulff's construction from PET-MAD's surface energies, seen from two directions. Faces that symmetry makes equal share a colour with their opposites, and the arrows are the cell's edges.

The mean over the area is Σ share × γ = 0.237 J/m², and the faces' spread about it is 41% of that. With the distances in units of γ, the shape has an area of 1.619 and a volume of 0.1279, so its shape factor A/V^(2/3) is 6.38, against (36π)^(1/3) = 4.84 for a sphere. The crystal has 12.59 Å³ an atom, so a particle whose volume is that of a cube of side L has a surface energy per atom of 14.79 meV/Å² × 6.38 × 12.59 Å³/L, which is 24 meV for 5 nm, 6 meV for 20 nm and 1 meV for 100 nm.

### Slabs in DFT

The faces (011), (1 1 −1) and (101) are calculated in r²SCAN+rVV10, in VASP with a 600 eV cutoff. Each run starts from PET-MAD's slab. After each DFT point, the next geometry is the least of PET-MAD's energy with its slope corrected to DFT's forces, within 0.2 Å.

#### The (011) face

The slab has 78 atoms in 3 repeats of the crystal, and as cut is 15.1 Å thick between its outermost atoms, with 14.3 Å of vacuum. Its surface cell is 4.536 by 13.038 Å at 85.0°, with an area of 58.91 Å², and its k-mesh is 3×1×1. The cut breaks no bond of the crystal's first shells. For speed the projectors are applied in real space, here and in the crystal's run. Its two sides differ, so a dipole correction is applied, and the energy is the mean of the two. The 26 atoms nearest the middle are held.

The crystal itself is calculated first, in a cell with the same surface vectors and a 3×1×3 mesh, so that errors of the mesh cancel. VASP printed:

```
  FREE ENERGIE OF THE ION-ELECTRON SYSTEM (eV)
  ---------------------------------------------------
  free  energy   TOTEN  =      -254.34788609 eV

  energy  without entropy=     -254.34788609  energy(sigma->0) =     -254.34788609

 POSITION                                       TOTAL-FORCE (eV/Angst)
 -----------------------------------------------------------------------------------
      6.73354     10.41454      3.93804        -0.011366     -0.020454      0.008617
      5.02478      4.91588      1.83779         0.011522     -0.001790     -0.019248
      6.12722      3.90696      3.94040        -0.005928      0.000445      0.001292
      5.60976     11.40193      1.83284        -0.000017     -0.000168      0.006048
      6.31116     10.35666      2.56157        -0.000709      0.007287      0.005470
      5.71559      3.86127      2.56031         0.015068     -0.018787      0.016142
      1.39519      5.82511      1.24763         0.008651      0.022891     -0.003222
      5.89411      9.61518      4.78183        -0.004122     -0.001790     -0.008204
      2.08888      7.62879      3.21864        -0.018884      0.000723      0.008826
      4.42984      8.28178      2.08367         0.009871     -0.000089     -0.009715
      4.31359      4.28061      0.79329        -0.003004     -0.002348     -0.000707
      6.74557     11.70276      4.45762         0.001540      0.004499     -0.000270
      3.49798      9.86611      4.05525         0.006073     -0.001479     -0.002383
      4.14032      5.62921      2.66173        -0.014899      0.003369      0.004257
      1.96960     12.33679      1.26444        -0.006406      0.007256      0.004991
      5.31768      3.11491      4.78057        -0.001854      0.005434     -0.014209
      2.76692     14.13016      3.18854         0.011402     -0.002058      0.006029
      3.88504      1.76023      2.06654         0.002700      0.003866     -0.003080
      4.93316     10.76414      0.77263         0.001561      0.002479      0.005390
      6.16927      5.20071      4.45889         0.002960     -0.002198      0.000931
      2.91474      3.35901      4.03675         0.004284     -0.005959      0.005283
      4.69010     12.09170      2.64655         0.005848     -0.012786     -0.006153
      1.95713      8.49770      1.27246        -0.014061      0.002764      0.000167
      4.54778      7.63794      4.15479         0.020566      0.003157      0.004320
      1.35376      2.01729      1.24916        -0.000665      0.004431     -0.002000
      4.82471     14.10669      4.11583        -0.020132      0.001306     -0.008572
 -----------------------------------------------------------------------------------
    total drift:                                0.018339     -0.008571      0.014680
```

Its 26 atoms have −254.3479 eV, or −9.78261 eV each, and its largest force is 0.029 eV/Å. Those leftover forces are taken off the slab's, and the work that they do is added back to its energy, so that only the face moves the atoms.

The slab's point 1:

```
       N       E                     dE             d eps       ncg     rms          rms(c)
DAV:   1    -0.761580688686E+03   -0.76158E+03   -0.16336E+01  2650   0.265E+01    0.280E+00
DAV:   2    -0.761682791001E+03   -0.10210E+00   -0.20340E+00  2870   0.836E+00    0.237E+00
DAV:   3    -0.761655951094E+03    0.26840E-01   -0.42887E-01  2990   0.420E+00    0.123E+00
DAV:   4    -0.761705348448E+03   -0.49397E-01   -0.23216E-01  3000   0.247E+00    0.117E+00
DAV:   5    -0.761700991829E+03    0.43566E-02   -0.75118E-02  2960   0.211E+00    0.507E-01
DAV:   6    -0.761709839618E+03   -0.88478E-02   -0.33346E-02  2690   0.945E-01    0.127E-01
DAV:   7    -0.761709964682E+03   -0.12506E-03   -0.44642E-03  2810   0.461E-01    0.107E-01
DAV:   8    -0.761710110712E+03   -0.14603E-03   -0.98563E-04  2390   0.226E-01    0.656E-02
DAV:   9    -0.761710077147E+03    0.33565E-04   -0.16429E-03  2470   0.241E-01    0.273E-02
DAV:  10    -0.761710055187E+03    0.21960E-04   -0.23814E-04  1690   0.119E-01    0.228E-02
DAV:  11    -0.761710000732E+03    0.54455E-04   -0.59682E-05  1350   0.997E-02    0.144E-02
DAV:  12    -0.761709961048E+03    0.39684E-04   -0.11457E-04  1650   0.101E-01    0.110E-02
DAV:  13    -0.761709964176E+03   -0.31282E-05   -0.11382E-04  1660   0.860E-02
   1 F= -.76170996E+03 E0= -.76170996E+03  d E =-.104029E-22

  FREE ENERGIE OF THE ION-ELECTRON SYSTEM (eV)
  ---------------------------------------------------
  free  energy   TOTEN  =      -761.70996418 eV

  energy  without entropy=     -761.70996418  energy(sigma->0) =     -761.70996418

 dipolmoment           0.000000      0.000000      0.104998 electrons x Angstroem

 POSITION                                       TOTAL-FORCE (eV/Angst)
 -----------------------------------------------------------------------------------
      5.54058     11.42127      8.18229        -0.014834      0.045244      0.047338
      4.96179      4.93617      8.18946        -0.035775      0.028951      0.019308
      2.15745     10.43030     10.29748         0.017656     -0.033959      0.074805
      1.56196      3.92985     10.30478        -0.006166     -0.035419      0.086389
      2.16556      1.39258     13.75467         0.007746      0.020667      0.030345
      2.72426      7.89417     13.75962        -0.027172     -0.018351     -0.018523
      3.28934      0.40519     15.85987         0.000192     -0.030047      0.001401
      3.82670      6.88525     15.86223         0.001584     -0.005720     -0.002208
      4.44628      4.34695     19.33533         0.032126     -0.011726     -0.046624
      5.00281     10.84943     19.33849         0.029422     -0.018426     -0.045037
      1.06475      3.37162     21.45490        -0.085542     -0.045608     -0.030148
      1.62168      9.85795     21.44643        -0.071859     -0.029970     -0.057586
      1.15338      3.88681      8.91858         0.016352     -0.023647     -0.050976
      1.73511     10.37562      8.91616        -0.002443     -0.002734     -0.060323
      3.41507      6.83957     14.48214         0.020677     -0.018101      0.023943
      2.86696      0.34730     14.48340         0.001350      0.004419      0.009003
      1.14781      9.79755     20.05672         0.042835     -0.019386      0.066567
      0.59976      3.30529     20.06365         0.032749      0.004566      0.047711
      4.84229     10.75390      7.16582         0.023440     -0.026223     -0.010467
      4.23984      4.26340      7.18836         0.005757     -0.026688     -0.016023
      1.28626      5.85757      7.59424         0.038441      0.041656     -0.028295
      1.86018     12.36548      7.61890         0.016806      0.020706     -0.017097
      3.83515      1.78561      8.42107         0.010876      0.028047     -0.094496
      4.36912      8.30309      8.42865         0.014965      0.021314     -0.087356
      4.62291     12.09025      9.03804         0.025342     -0.030633     -0.036352
      4.07985      5.62745      9.05257         0.006213     -0.011810     -0.022094
      1.58247      1.18515      9.51079        -0.018496      0.011112     -0.067913
      2.03942      7.67052      9.54209        -0.030322      0.015273     -0.058439
      2.87948      3.37201     10.40505         0.002452     -0.009352     -0.024533
      3.45227      9.87072     10.41793         0.005592     -0.003033     -0.031378
      2.18232     11.72189     10.81057        -0.006989     -0.004600     -0.040775
      1.61209      5.22701     10.81579        -0.007081     -0.008284     -0.041173
      0.74683      3.14648     11.14226         0.008023      0.007370     -0.044949
      1.31180      9.64163     11.13951         0.004909     -0.003064     -0.037546
      1.48896      0.75478     12.69447        -0.014706      0.009654     -0.023007
      2.01307      7.25890     12.71512        -0.005845      0.018500     -0.010828
      3.63088      8.80340     13.16946         0.007041      0.029626     -0.011798
      3.06161      2.32743     13.18627        -0.019229      0.000487      0.004076
      1.58451      4.73852     13.98837        -0.003759      0.002886     -0.002329
      2.12932     11.26007     14.00550         0.000418     -0.000913     -0.001329
      1.24591      2.08234     14.56838         0.003847     -0.019309     -0.004140
      1.83980      8.60750     14.58356        -0.019929      0.017819      0.018890
      3.85893      4.12081     15.11038         0.015411     -0.002683      0.009739
      4.32457     10.60708     15.14047        -0.011536      0.001832      0.008604
      0.61422      6.33730     15.95858         0.005398     -0.012614      0.004708
      1.19746     12.84441     15.97708         0.007748     -0.008047     -0.000901
      3.30137      1.69341     16.37945         0.007906      0.019236      0.010009
      3.86875      8.17900     16.38072         0.004418      0.013164      0.007497
      3.01716      6.09320     16.70240         0.004774     -0.010009     -0.012028
      3.59359     12.59347     16.70366         0.004252     -0.008532     -0.009962
      3.74029      3.69874     18.29007        -0.001817      0.013816      0.021916
      4.28050     10.21329     18.29399        -0.004488      0.006977      0.018135
      1.35697     11.76402     18.74136        -0.006441      0.015664      0.027930
      0.79476      5.26702     18.73322        -0.021652     -0.000876      0.036319
      3.84575      7.65906     19.55023        -0.002233      0.009676      0.005323
      3.28971      1.17517     19.57173         0.016684      0.006433     -0.002290
      3.53138      5.06005     20.14359        -0.016273      0.002271      0.043333
      4.09850     11.56594     20.15521        -0.039029      0.015590      0.055329
      1.58197      7.06400     20.64291        -0.004267     -0.014914      0.063049
      1.03126      0.56920     20.65895        -0.043599     -0.006863      0.071902
      2.94183      9.28034     21.46622         0.013075     -0.022003      0.021514
      2.38445      2.79555     21.48768         0.015819     -0.027857      0.007507
      1.13069      4.67217     21.91264         0.002762      0.013582     -0.005086
      1.69387     11.15735     21.90746         0.000883      0.001674     -0.003985
      0.84294      9.06339     22.29385        -0.012999     -0.002598     -0.015945
      0.28162      2.57729     22.30014        -0.006347      0.002572     -0.020370
      1.27399      2.11836      7.60459        -0.016741     -0.008551      0.166654
      1.87266      8.58626      7.62364        -0.020302      0.004980      0.136356
      3.59589      1.10639     10.45656         0.007245     -0.017445      0.055131
      4.48898      7.63175     10.48919         0.010259     -0.012308      0.079844
      3.58944      4.99558     13.17099        -0.000409      0.006739     -0.014940
      4.19282     11.47599     13.19430        -0.009814     -0.007710     -0.003211
      1.38051      4.09733     16.03766        -0.011090      0.023378     -0.015728
      2.24726     10.61623     16.07662         0.018185      0.010735     -0.000566
      1.29225      8.00076     18.72558         0.003485      0.008628     -0.032995
      0.74218      1.50365     18.74421        -0.010880      0.009024     -0.053162
      3.55783      7.00726     21.56645         0.032974      0.045269     -0.043565
      2.99774      0.52055     21.58464         0.061979      0.040475     -0.022099
 -----------------------------------------------------------------------------------
    total drift:                                0.033742     -0.106323      0.029892
```

The slab's point 2, which is its lowest:

```
       N       E                     dE             d eps       ncg     rms          rms(c)
DAV:   1    -0.752061595492E+03   -0.75206E+03   -0.46573E+02  2000   0.872E+01    0.498E+00
DAV:   2    -0.761261773304E+03   -0.92002E+01   -0.93894E+01  2880   0.506E+01    0.206E+00
DAV:   3    -0.761726724979E+03   -0.46495E+00   -0.50423E+00  2850   0.132E+01    0.186E+00
DAV:   4    -0.761757406144E+03   -0.30681E-01   -0.50561E-01  2990   0.369E+00    0.178E+00
DAV:   5    -0.761741365342E+03    0.16041E-01   -0.58218E-02  2900   0.155E+00    0.147E+00
DAV:   6    -0.761722839957E+03    0.18525E-01   -0.22968E-01  2890   0.459E+00    0.658E-01
DAV:   7    -0.761724667031E+03   -0.18271E-02   -0.72092E-02  2850   0.136E+00    0.637E-01
DAV:   8    -0.761719601931E+03    0.50651E-02   -0.75892E-03  2280   0.868E-01    0.408E-01
DAV:   9    -0.761720549153E+03   -0.94722E-03   -0.18987E-02  2840   0.376E-01    0.307E-01
DAV:  10    -0.761720694933E+03   -0.14578E-03   -0.15533E-03  2350   0.354E-01    0.314E-01
DAV:  11    -0.761720080942E+03    0.61399E-03   -0.13447E-03  2630   0.201E-01    0.244E-01
DAV:  12    -0.761719360398E+03    0.72054E-03   -0.12631E-03  2690   0.283E-01    0.977E-02
DAV:  13    -0.761719441182E+03   -0.80784E-04   -0.82113E-04  2630   0.144E-01    0.667E-02
DAV:  14    -0.761719424369E+03    0.16812E-04   -0.22236E-05  1160   0.568E-02
   1 F= -.76171942E+03 E0= -.76171942E+03  d E =-.160084E-22

  FREE ENERGIE OF THE ION-ELECTRON SYSTEM (eV)
  ---------------------------------------------------
  free  energy   TOTEN  =      -761.71942437 eV

  energy  without entropy=     -761.71942437  energy(sigma->0) =     -761.71942437

 dipolmoment           0.000000      0.000000      0.081886 electrons x Angstroem

 POSITION                                       TOTAL-FORCE (eV/Angst)
 -----------------------------------------------------------------------------------
      1.03969     11.42025      8.15273        -0.024679     -0.005785     -0.009242
      4.96811      4.93471      8.17012         0.009139     -0.010692     -0.017503
      2.18128     10.42698     10.27569        -0.008096     -0.013368      0.006981
      1.56342      3.91878     10.28936         0.002512      0.007947      0.008255
      2.16556      1.39258     13.75467         0.014936      0.028499      0.008469
      2.72426      7.89417     13.75962        -0.019285     -0.017357     -0.025021
      3.28934      0.40519     15.85987         0.006116     -0.014826      0.009414
      3.82670      6.88525     15.86223         0.008515      0.004535      0.010787
      4.44563      4.34756     19.34602         0.001777      0.004347     -0.012041
      4.98743     10.84842     19.36412        -0.002097      0.005192     -0.048477
      1.04317      3.36702     21.46499         0.005954     -0.019344      0.000867
      1.58930      9.84484     21.46613        -0.006253      0.028261     -0.017733
      1.15610      3.88217      8.90183         0.015140     -0.024805      0.003924
      1.76474     10.37347      8.89180         0.006834      0.003648     -0.000255
      3.41507      6.83957     14.48214         0.021614     -0.026209      0.017565
      2.86696      0.34730     14.48340         0.005043     -0.010278      0.005890
      1.13734      9.79106     20.07393         0.009615     -0.019192      0.029805
      0.60391      3.30251     20.06944        -0.006990      0.011255      0.013858
      4.88739     10.74789      7.13195         0.025784     -0.001400     -0.013224
      4.24612      4.26254      7.16995         0.003609     -0.002268      0.003366
      1.29924      5.85116      7.57502         0.015640      0.018802     -0.005765
      1.89875     12.36362      7.59255         0.013087      0.007430     -0.005460
      3.83536      1.78151      8.39691         0.005469      0.001211     -0.014929
      4.38166      8.30503      8.41090         0.018899      0.000555     -0.019218
      4.65282     12.08837      9.00154         0.018563     -0.007938     -0.017243
      4.09027      5.63005      9.03282        -0.008481      0.004169     -0.009294
      1.57985      1.17420      9.49629         0.011599     -0.004310     -0.006976
      2.04785      7.66166      9.52841        -0.013691     -0.002155     -0.004104
      2.88058      3.36016     10.38576         0.006429     -0.010683     -0.004482
      3.47614      9.86776     10.39815         0.016535     -0.002033     -0.015551
      2.20335     11.71968     10.78505         0.010036      0.006826     -0.006267
      1.61197      5.21497     10.80162         0.003973     -0.008069     -0.004654
      0.74684      3.13203     11.12167        -0.000667      0.001558     -0.021213
      1.33394      9.63837     11.11390         0.006002     -0.002121     -0.018004
      1.48896      0.75478     12.69447        -0.011870     -0.001152     -0.023335
      2.01307      7.25890     12.71512        -0.005242      0.012144     -0.015028
      3.63088      8.80340     13.16946         0.008107      0.028592     -0.014732
      3.06161      2.32743     13.18627        -0.018817     -0.005322      0.001643
      1.58451      4.73852     13.98837        -0.000925      0.001062     -0.000612
      2.12932     11.26007     14.00550         0.006640     -0.003820      0.000971
      1.24591      2.08234     14.56838         0.003638     -0.015941      0.001734
      1.83980      8.60750     14.58356        -0.018864      0.022226      0.023179
      3.85893      4.12081     15.11038         0.015645     -0.001150      0.006845
      4.32457     10.60708     15.14047        -0.015775      0.001272      0.010553
      0.61422      6.33730     15.95858         0.007695     -0.016324      0.008274
      1.19746     12.84441     15.97708         0.011134     -0.012992      0.005242
      3.30137      1.69341     16.37945         0.010464      0.014311      0.012559
      3.86875      8.17900     16.38072         0.004939      0.013400      0.009928
      3.01716      6.09320     16.70240         0.004921     -0.011070     -0.011995
      3.59359     12.59347     16.70366         0.004127     -0.013807     -0.009376
      3.73905      3.70612     18.29993         0.005213      0.002674      0.015305
      4.26184     10.22223     18.31897        -0.005061     -0.000383      0.016102
      1.34230     11.76645     18.77378         0.003407      0.020364      0.010232
      0.79344      5.27230     18.75151        -0.007033      0.008271      0.012777
      3.84130      7.66835     19.56350         0.003228      0.004172      0.008748
      3.29108      1.18400     19.58792         0.012416      0.001287      0.001625
      3.53387      5.05519     20.16463         0.007370     -0.013398      0.012296
      4.08911     11.56062     20.19289        -0.019483     -0.001402      0.019289
      1.57836      7.06323     20.66805         0.016290     -0.004099      0.020430
      1.03014      0.57249     20.69072        -0.013012     -0.001958      0.023336
      2.91190      9.27217     21.50585        -0.004763     -0.014889      0.018888
      2.36297      2.79035     21.52151        -0.003122     -0.008258      0.009330
      1.10407      4.66530     21.92773        -0.008457     -0.003177      0.014925
      1.65112     11.13998     21.93797        -0.013339     -0.012926      0.030390
      0.80002      9.04153     22.30068        -0.016869     -0.009436     -0.011970
      0.24588      2.57203     22.29923        -0.015258     -0.003457     -0.008887
      1.28542      2.11186      7.59979        -0.009487      0.007991      0.030831
      1.89072      8.57742      7.61467        -0.026991      0.006215      0.032435
      3.61737      1.09712     10.43766        -0.030011      0.007479     -0.007592
      4.49761      7.62837     10.47747         0.023278      0.010789     -0.000624
      3.58944      4.99558     13.17099        -0.007628      0.002635     -0.006995
      4.19282     11.47599     13.19430        -0.012662     -0.002479      0.005852
      1.38051      4.09733     16.03766        -0.017838      0.026715     -0.017861
      2.24726     10.61623     16.07662         0.020780      0.016515     -0.002699
      1.30111      7.99405     18.74540        -0.003423      0.003699     -0.006097
      0.75418      1.49229     18.76227        -0.020001      0.002247      0.000689
      3.59021      7.02120     21.58301        -0.032192      0.007964     -0.029560
      3.03077      0.53919     21.60605        -0.003756      0.004019     -0.019571
 -----------------------------------------------------------------------------------
    total drift:                               -0.082858     -0.046340      0.002936
```

For each point the relaxation's driver returned the following. Its force is the largest on a free atom, after the crystal's are taken off.

| Point | Energy (eV) | Work added back (eV) | Largest force (eV/Å) | Surface energy (J/m²) | Expected further fall (J/m²) | Electronic cycles |
| --- | --- | --- | --- | --- | --- | --- |
| 1 | −761.7100 | −0.0050 | 0.170 | 0.1807 | 0.0017 | 13 |
| 2 | −761.7194 | −0.0057 | 0.035 | 0.1793 | 0.0011 | 14 |

At the lowest point, γ = (E_slab + W − N e_crystal)/2A = (−761.7194 + (−0.0057) − 78 × (−9.78261))/(2 × 58.91) = 0.01119 eV/Å², or 0.179 J/m². PET-MAD gave 0.152. The largest force on a held atom is 0.04 eV/Å. The relaxation ends here, since the forces on free atoms are under 0.04 eV/Å.

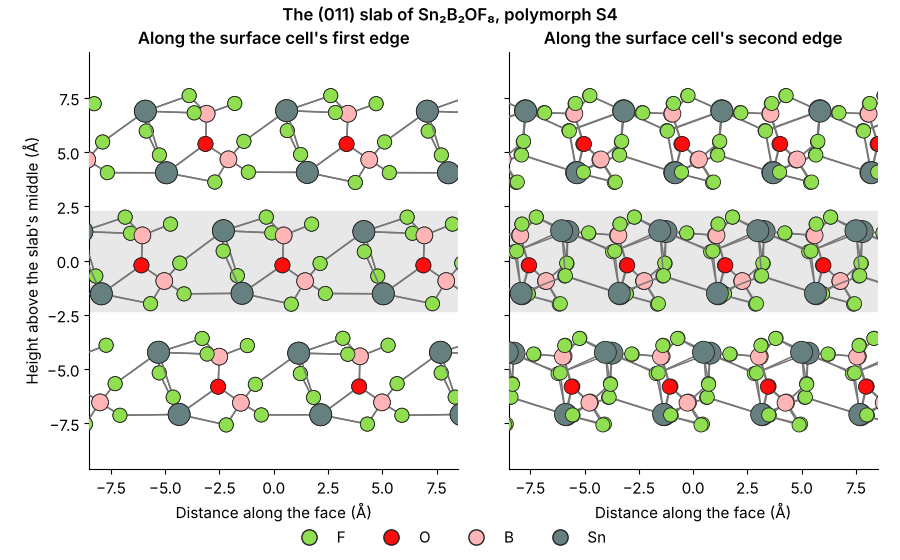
The (011) slab at its lowest point in DFT, seen edge on from two directions, with vacuum above and below. The grey band spans the atoms that were held where the crystal has them.

To test the thickness, the same cut is relaxed in PET-MAD with more repeats and a deeper skin of free atoms, in the cut's own symmetry. It returned:

| Atoms | Thickness (Å) | Energy (eV) | Crystal's energy per atom (eV) | γ (J/m²) |
| --- | --- | --- | --- | --- |
| 78 | 15.12 | −488.7338 | −6.280146 | 0.1520 |
| 104 | 20.67 | −652.0178 | −6.280146 | 0.1519 |

To test the mesh, the first point is run again on 4×2×1, with the crystal on 4×2×4. The crystal's energy and then the slab's:

```
  FREE ENERGIE OF THE ION-ELECTRON SYSTEM (eV)
  ---------------------------------------------------
  free  energy   TOTEN  =      -254.35084022 eV

  energy  without entropy=     -254.35084022  energy(sigma->0) =     -254.35084022

  FREE ENERGIE OF THE ION-ELECTRON SYSTEM (eV)
  ---------------------------------------------------
  free  energy   TOTEN  =      -761.71670527 eV

  energy  without entropy=     -761.71670527  energy(sigma->0) =     -761.71670527
```

With −0.0041 eV of work added back, they give 0.1811 J/m² against 0.1807, a change of +0.0004.

Once relaxed it has F outermost on top and F and Sn below. The atom that moved most is Sn 78, by 0.32 Å. The atoms are numbered in the order of VASP's output. In the table x and y lie in the face and z is the height above the slab's middle, all in Å. The move is from the atom's place in the crystal, and a positive outward move is away from the middle. Neighbours are counted out to the bonds' cutoffs.

| Atom | x | y | z | Move | Outward | Neighbours in the crystal, as cut and relaxed |
| --- | --- | --- | --- | --- | --- | --- |
| B 1 | 1.040 | 11.420 | −6.546 | 0.061 | +0.047 | 4, 4, 4 |
| B 2 | 0.432 | 4.935 | −6.529 | 0.069 | +0.035 | 4, 4, 4 |
| B 3 | 2.181 | 10.427 | −4.423 | 0.036 | +0.030 | 4, 4, 4 |
| B 4 | 1.563 | 3.919 | −4.410 | 0.035 | +0.018 | 4, 4, 4 |
| B 5 | 2.166 | 1.393 | −0.944 | held |  | 4, 4, 4 |
| B 6 | 2.724 | 7.894 | −0.939 | held |  | 4, 4, 4 |
| B 7 | 3.289 | 0.405 | 1.161 | held |  | 4, 4, 4 |
| B 8 | 3.827 | 6.885 | 1.163 | held |  | 4, 4, 4 |
| B 9 | 4.446 | 4.348 | 4.647 | 0.062 | +0.037 | 4, 4, 4 |
| B 10 | 4.987 | 10.848 | 4.665 | 0.062 | +0.050 | 4, 4, 4 |
| B 11 | 1.043 | 3.367 | 6.766 | 0.076 | +0.051 | 4, 4, 4 |
| B 12 | 1.589 | 9.845 | 6.767 | 0.082 | +0.049 | 4, 4, 4 |
| O 13 | 1.156 | 3.882 | −5.797 | 0.041 | +0.026 | 3, 3, 3 |
| O 14 | 1.765 | 10.373 | −5.807 | 0.042 | +0.037 | 3, 3, 3 |
| O 15 | 3.415 | 6.840 | −0.217 | held |  | 3, 3, 3 |
| O 16 | 2.867 | 0.347 | −0.216 | held |  | 3, 3, 3 |
| O 17 | 1.137 | 9.791 | 5.375 | 0.051 | +0.037 | 3, 3, 3 |
| O 18 | 0.604 | 3.303 | 5.370 | 0.054 | +0.032 | 3, 3, 3 |
| F 19 | 4.887 | 10.748 | −7.567 | 0.049 | +0.008 | 2, 2, 2 |
| F 20 | 4.246 | 4.263 | −7.529 | 0.070 | −0.009 | 2, 2, 2 |
| F 21 | 1.299 | 5.851 | −7.124 | 0.107 | +0.040 | 2, 2, 2 |
| F 22 | 1.899 | 12.364 | −7.107 | 0.085 | +0.039 | 2, 2, 2 |
| F 23 | 3.835 | 1.782 | −6.302 | 0.065 | +0.037 | 3, 3, 3 |
| F 24 | 4.382 | 8.305 | −6.288 | 0.067 | +0.040 | 3, 3, 3 |
| F 25 | 4.653 | 12.088 | −5.698 | 0.039 | +0.012 | 2, 2, 2 |
| F 26 | 4.090 | 5.630 | −5.666 | 0.050 | −0.004 | 2, 2, 2 |
| F 27 | 1.580 | 1.174 | −5.203 | 0.080 | +0.060 | 3, 3, 3 |
| F 28 | 2.048 | 7.662 | −5.171 | 0.078 | +0.058 | 3, 3, 3 |
| F 29 | 2.881 | 3.360 | −4.313 | 0.039 | +0.018 | 2, 2, 2 |
| F 30 | 3.476 | 9.868 | −4.301 | 0.033 | +0.024 | 2, 2, 2 |
| F 31 | 2.203 | 11.720 | −3.914 | 0.044 | +0.040 | 1, 1, 1 |
| F 32 | 1.612 | 5.215 | −3.897 | 0.035 | +0.025 | 1, 1, 1 |
| F 33 | 0.747 | 3.132 | −3.577 | 0.047 | +0.026 | 2, 2, 2 |
| F 34 | 1.334 | 9.638 | −3.585 | 0.049 | +0.035 | 2, 2, 2 |
| F 35 | 1.489 | 0.755 | −2.005 | held |  | 2, 2, 2 |
| F 36 | 2.013 | 7.259 | −1.984 | held |  | 2, 2, 2 |
| F 37 | 3.631 | 8.803 | −1.530 | held |  | 2, 2, 2 |
| F 38 | 3.062 | 2.327 | −1.513 | held |  | 2, 2, 2 |
| F 39 | 1.585 | 4.739 | −0.711 | held |  | 3, 3, 3 |
| F 40 | 2.129 | 11.260 | −0.694 | held |  | 3, 3, 3 |
| F 41 | 1.246 | 2.082 | −0.131 | held |  | 2, 2, 2 |
| F 42 | 1.840 | 8.607 | −0.116 | held |  | 2, 2, 2 |
| F 43 | 3.859 | 4.121 | 0.411 | held |  | 3, 3, 3 |
| F 44 | 4.325 | 10.607 | 0.441 | held |  | 3, 3, 3 |
| F 45 | 0.614 | 6.337 | 1.260 | held |  | 2, 2, 2 |
| F 46 | 1.197 | 12.844 | 1.278 | held |  | 2, 2, 2 |
| F 47 | 3.301 | 1.693 | 1.680 | held |  | 1, 1, 1 |
| F 48 | 3.869 | 8.179 | 1.682 | held |  | 1, 1, 1 |
| F 49 | 3.017 | 6.093 | 2.003 | held |  | 2, 2, 2 |
| F 50 | 3.594 | 12.593 | 2.005 | held |  | 2, 2, 2 |
| F 51 | 3.739 | 3.706 | 3.601 | 0.059 | +0.051 | 2, 2, 2 |
| F 52 | 4.262 | 10.222 | 3.620 | 0.053 | +0.049 | 2, 2, 2 |
| F 53 | 1.342 | 11.766 | 4.075 | 0.053 | +0.050 | 2, 2, 2 |
| F 54 | 0.793 | 5.272 | 4.052 | 0.048 | +0.011 | 2, 2, 2 |
| F 55 | 3.841 | 7.668 | 4.864 | 0.057 | +0.021 | 3, 3, 3 |
| F 56 | 3.291 | 1.184 | 4.889 | 0.100 | +0.028 | 3, 3, 3 |
| F 57 | 3.534 | 5.055 | 5.466 | 0.067 | +0.042 | 2, 2, 2 |
| F 58 | 4.089 | 11.561 | 5.494 | 0.062 | +0.055 | 2, 2, 2 |
| F 59 | 1.578 | 7.063 | 5.969 | 0.041 | +0.003 | 3, 3, 3 |
| F 60 | 1.030 | 0.572 | 5.992 | 0.152 | −0.004 | 3, 3, 3 |
| F 61 | 2.912 | 9.272 | 6.807 | 0.076 | −0.007 | 2, 2, 2 |
| F 62 | 2.363 | 2.790 | 6.822 | 0.087 | −0.010 | 2, 2, 2 |
| F 63 | 1.104 | 4.665 | 7.229 | 0.104 | −0.006 | 1, 1, 1 |
| F 64 | 1.651 | 11.140 | 7.239 | 0.085 | +0.003 | 1, 1, 1 |
| F 65 | 5.336 | 9.042 | 7.602 | 0.099 | +0.044 | 2, 2, 2 |
| F 66 | 4.782 | 2.572 | 7.600 | 0.106 | +0.041 | 2, 2, 2 |
| Sn 67 | 1.285 | 2.112 | −7.099 | 0.118 | +0.017 | 6, 6, 6 |
| Sn 68 | 1.891 | 8.577 | −7.084 | 0.107 | +0.025 | 6, 6, 6 |
| Sn 69 | 3.617 | 1.097 | −4.261 | 0.081 | +0.046 | 6, 6, 6 |
| Sn 70 | 4.498 | 7.628 | −4.222 | 0.068 | +0.045 | 6, 6, 6 |
| Sn 71 | 3.589 | 4.996 | −1.528 | held |  | 6, 6, 6 |
| Sn 72 | 4.193 | 11.476 | −1.505 | held |  | 6, 6, 6 |
| Sn 73 | 1.381 | 4.097 | 1.339 | held |  | 6, 6, 6 |
| Sn 74 | 2.247 | 10.616 | 1.378 | held |  | 6, 6, 6 |
| Sn 75 | 1.301 | 7.994 | 4.046 | 0.031 | +0.020 | 6, 6, 6 |
| Sn 76 | 0.754 | 1.492 | 4.063 | 0.030 | +0.014 | 6, 6, 6 |
| Sn 77 | 3.590 | 7.021 | 6.884 | 0.061 | −0.009 | 6, 6, 6 |
| Sn 78 | 3.031 | 0.539 | 6.907 | 0.317 | −0.025 | 6, 6, 6 |

These are the cut slab's bonds that have an atom within 2 Å of the outermost ones, with the same pairs of atoms after relaxing.

| Bond | Count | Mean and range as cut (Å) | Relaxed (Å) |
| --- | --- | --- | --- |
| B–F | 12 | 1.412 (1.39 to 1.44) | 1.406 (1.38 to 1.44) |
| B–O | 6 | 1.445 (1.44 to 1.45) | 1.461 (1.45 to 1.47) |
| Sn–O | 2 | 2.269 (2.27) | 2.204 (2.20 to 2.21) |
| Sn–F | 28 | 2.422 (2.14 to 2.80) | 2.418 (2.13 to 2.79) |

The surface stress f is the face's pull on the crystal along it. VASP printed these stresses for the slab's lowest point and then for the crystal, where a negative one is tension. x and y are those of the coordinates above, in which the surface cell's edges are (4.536, 0.000) and (1.144, 12.988) Å.

```
  Direction    XX          YY          ZZ          XY          YZ          ZX
  in kB      -2.02443    -5.80400    -3.05439    -0.29398    -0.22747    -0.24860

  Direction    XX          YY          ZZ          XY          YZ          ZX
  in kB      -3.61480    -3.17565    -3.69519    -0.20485    -0.09727     0.07571
```

With the slab's cell of 1732.0 Å³, and the 981.7 Å³ that its atoms fill in the crystal, f = −0.01 (σ_slab V_slab − σ_crystal V_crystal)/2A in N/m. So f_xx = −0.01 × (−2.024 × 1732.0 − (−3.615) × 981.7)/(2 × 58.91) = 0.00 N/m, and likewise f_yy = 0.59 and f_xy = 0.03. Its principal values are 0.00 and 0.59 N/m. A positive value means that the face would shrink, and each is the mean of the slab's two sides.

At point 1, one step from the lowest, the slab's stress was:

```
  Direction    XX          YY          ZZ          XY          YZ          ZX
  in kB      -1.60665    -5.48941    -3.02704    -0.38579    -0.22722    -0.32673
```

That step changes a principal value by at most 0.06 N/m.

At the starting geometry the slab's stress and the crystal's on the finer mesh were:

```
  Direction    XX          YY          ZZ          XY          YZ          ZX
  in kB      -1.54420    -5.37049    -2.91944    -0.38296    -0.22745    -0.33163

  Direction    XX          YY          ZZ          XY          YZ          ZX
  in kB      -3.60240    -3.02670    -3.56374    -0.19440    -0.09112     0.06847
```

There f_xx, f_yy and f_xy are −0.07, 0.54 and 0.04 N/m on the usual mesh, and −0.07, 0.54 and 0.04 on the finer. The largest change of a principal value is 0.01 N/m.

The error bar of this face's principal stresses, in N/m, is 0.063 for the last step and 0.008 for the mesh, which combine as √(0.063² + 0.008²) = 0.064. It leaves out the thickness and the held atoms.

By Tersoff and Hamann's rule, an STM's current follows the density of the states between the Fermi level and the bias, at the tip. The tip is set to follow the density that those states have on average 2.5 Å above the outermost atom, or 8 times their largest near 5 Å if that is more. From VASP's partial densities the program returned:

| States | Window on the slab's zero (eV) | Levels in it | Density followed (e/Å³) | Lowest and highest tip (Å) | Corrugation (Å) |
| --- | --- | --- | --- | --- | --- |
| filled | −3.13 to −2.62 | 9 | 3.07e−05 | 0.40 and 2.61 | at least 2.21 |
| empty | 2.23 to 2.74 | 9 | 1.40e−04 | 0.54 and 3.17 | at least 2.63 |

The tip is kept between −2.0 and 5 Å. An image that rests on few levels depends on the k-mesh. A crystal with a gap would have to be doped, or be a thin film on a conductor, to be imaged.

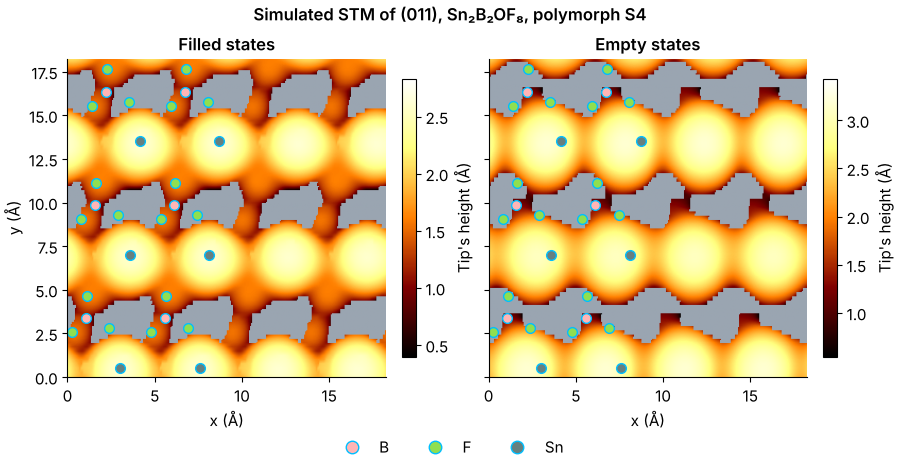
The (011) slab's upper side in a simulated constant-current STM, from its filled and empty states within 0.5 eV of the gap. Heights are from the outermost atom, and the atoms within 1.2 Å of that are marked in the left half. In the grey areas the tip came within 1.5 Å of an atom, or within 0.15 Å of its lowest allowed height, before it reached that current, and gaps of under about 1 Å between such areas are grey too.

#### The (1 1 −1) face

The slab has 78 atoms in 3 repeats of the crystal, and as cut is 10.2 Å thick between its outermost atoms, with 14.3 Å of vacuum. Its surface cell is 6.709 by 12.756 Å at 98.0°, with an area of 84.75 Å², and its k-mesh is 2×1×1. The cut breaks 8 Sn–F bonds in each surface cell. For speed the projectors are applied in real space, here and in the crystal's run. Its two sides differ, so a dipole correction is applied, and the energy is the mean of the two. The 26 atoms nearest the middle are held.

The crystal itself is calculated first, in a cell with the same surface vectors and a 2×1×4 mesh, so that errors of the mesh cancel. VASP printed:

```
  FREE ENERGIE OF THE ION-ELECTRON SYSTEM (eV)
  ---------------------------------------------------
  free  energy   TOTEN  =      -254.35183983 eV

  energy  without entropy=     -254.35183983  energy(sigma->0) =     -254.35183983

 POSITION                                       TOTAL-FORCE (eV/Angst)
 -----------------------------------------------------------------------------------
     -1.96690      9.33926      2.32444        -0.017168     -0.001492     -0.008819
     -0.40673     13.30918      1.71860         0.003277      0.003186      0.000187
      2.28273      3.02093      2.28812        -0.010737     -0.016537     -0.006972
      3.82319      7.00134      1.72538         0.000563     -0.010698      0.001399
      3.72199      8.44832      1.83311         0.007092      0.000597      0.003151
      1.26105      2.12334      1.81200        -0.001887      0.031728      0.003952
     -0.80256     12.67756      2.91915         0.006876     -0.014137      0.019122
     -1.33536     10.05840      1.25693        -0.006475     -0.003850     -0.005890
      2.94740     10.92981      0.73139         0.015791     -0.000521     -0.008823
      1.49497     10.75231      2.97941        -0.012078      0.000276      0.005584
     -1.30958     12.90957      0.70594         0.001272      0.000697     -0.003077
     -0.96903      8.69251      3.04249         0.001354     -0.002605      0.002701
      4.15001     10.32165      3.15522        -0.003738      0.003823      0.003120
      0.89531     12.89510      1.39733         0.011179     -0.005430     -0.012029
      3.46037      6.35890      2.93185         0.009952     -0.002278     -0.002785
      2.90427      3.74459      1.24958        -0.009712     -0.011537      0.000506
      0.42209      4.63378      0.82348         0.001613      0.009716      0.009672
     -1.00813      4.45778      2.98674        -0.001943      0.000635      0.001066
      2.89435      6.60858      0.73968         0.004806      0.000904      0.003309
      3.27186      2.38146      3.03451        -0.001070      0.004455      0.000194
      1.66537      4.00054      3.13725         0.001973      0.011986      0.001041
      5.11837      6.58478      1.36115        -0.010641      0.011129     -0.003136
      1.76710      9.16103      0.92691         0.008073     -0.003300     -0.009701
      2.88336     12.42078      2.89832         0.000670      0.008204      0.018519
      6.00653      2.80976      0.90531        -0.000441     -0.003860      0.003494
      0.47375      5.98424      2.63138         0.001400     -0.011090     -0.015785
 -----------------------------------------------------------------------------------
    total drift:                               -0.025770     -0.026623      0.004746
```

Its 26 atoms have −254.3518 eV, or −9.78276 eV each, and its largest force is 0.032 eV/Å. Those leftover forces are taken off the slab's, and the work that they do is added back to its energy, so that only the face moves the atoms.

The slab's point 1:

```
       N       E                     dE             d eps       ncg     rms          rms(c)
DAV:   1    -0.759663631973E+03   -0.75966E+03   -0.16545E+01  2805   0.300E+01    0.297E+00
DAV:   2    -0.759737145498E+03   -0.73514E-01   -0.19222E+00  2940   0.835E+00    0.249E+00
DAV:   3    -0.759692012706E+03    0.45133E-01   -0.49665E-01  2985   0.510E+00    0.126E+00
DAV:   4    -0.759726265499E+03   -0.34253E-01   -0.15413E-01  3000   0.205E+00    0.113E+00
DAV:   5    -0.759734320929E+03   -0.80554E-02   -0.37601E-02  3000   0.157E+00    0.527E-01
DAV:   6    -0.759741880503E+03   -0.75596E-02   -0.29884E-02  2880   0.115E+00    0.149E-01
DAV:   7    -0.759741820322E+03    0.60181E-04   -0.63517E-03  2985   0.508E-01    0.106E-01
DAV:   8    -0.759741739431E+03    0.80891E-04   -0.13230E-03  2565   0.323E-01    0.767E-02
DAV:   9    -0.759741309533E+03    0.42990E-03   -0.88379E-04  1860   0.377E-01    0.359E-02
DAV:  10    -0.759740884091E+03    0.42544E-03   -0.13142E-03  2610   0.373E-01    0.405E-02
DAV:  11    -0.759740892760E+03   -0.86687E-05   -0.71084E-04  2520   0.164E-01    0.302E-02
DAV:  12    -0.759740886640E+03    0.61198E-05   -0.76803E-05  1455   0.698E-02
   1 F= -.75974089E+03 E0= -.75974089E+03  d E =-.132847E-24

  FREE ENERGIE OF THE ION-ELECTRON SYSTEM (eV)
  ---------------------------------------------------
  free  energy   TOTEN  =      -759.74088664 eV

  energy  without entropy=     -759.74088664  energy(sigma->0) =     -759.74088664

 dipolmoment           0.000000      0.000000      0.555351 electrons x Angstroem

 POSITION                                       TOTAL-FORCE (eV/Angst)
 -----------------------------------------------------------------------------------
      1.25193      0.82921      8.22015        -0.015565     -0.012491      0.084964
      3.66430      7.15039      8.22416         0.016722      0.003363      0.079428
      2.36312      3.13173      8.61220         0.021726      0.041294      0.007434
      4.79993      9.42693      8.63963        -0.006428      0.088951     -0.014570
     -0.18750      2.47982     12.01382         0.074442     -0.248746      0.449910
      2.26779      8.80395     12.02060         0.166608     -0.188786      0.486106
      0.72733      4.82353     12.58333        -0.056045      0.158567      0.475251
      3.18700     11.14186     12.61966         0.015416      0.119851      0.214135
      4.93941      4.32723     16.03075        -0.008236     -0.062288      0.062312
      0.69625     10.64127     16.05097        -0.013093     -0.030796      0.074195
     -0.81371      6.66029     16.47265         0.017663     -0.021839      0.005136
      3.38836      0.36694     16.50156         0.019537      0.013090      0.027998
      1.19753      2.30626      8.32643         0.063986      0.001684     -0.035523
      3.63071      8.61922      8.27799         0.056450     -0.044503     -0.018278
     -0.29435      3.92595     12.10722        -0.154425      0.063736     -0.205721
      2.16659     10.25093     12.12832        -0.147317      0.000044     -0.189789
      4.83723      5.77437     15.99923        -0.000603      0.062050      0.016960
      0.57540     12.10406     16.02531         0.029622      0.025975      0.007593
      0.30586      0.47565      7.25598        -0.029846     -0.005044     -0.028545
      2.86548     11.26335      7.27756         0.002120     -0.038709     -0.022254
      2.64678      6.75407      7.33243        -0.026266      0.003074     -0.020351
      0.36740      4.87762      7.24323        -0.001830     -0.015350      0.020484
      2.98184      3.61864      7.48107        -0.022657     -0.064373      0.032960
     -1.26289      9.94553      7.53474        -0.009347     -0.062584      0.036942
      4.90574      6.66488      7.81762        -0.009122      0.021448     -0.009460
      2.52664      0.38552      7.87619         0.023487      0.019914     -0.031282
      0.87192      0.23222      9.44542         0.028753      0.012849     -0.023988
      3.33640      6.58133      9.48201         0.034881      0.026881     -0.046978
      1.54035     10.68386      9.36337         0.005761     -0.010914     -0.002159
      5.78527      4.38918      9.36359         0.015170     -0.016813     -0.013361
      3.30076      2.48748      9.42510        -0.031592     -0.012593     -0.036984
     -0.99812      8.72047      9.43115        -0.015327     -0.014701     -0.012979
      1.88003      4.26433      9.38690        -0.043292      0.030313     -0.004045
      4.31821     10.51947      9.44724        -0.048473      0.011355     -0.013049
      5.61895      2.08020     11.00115        -0.079909      0.030600     -0.165377
      3.16663      0.10045     11.02660        -0.035881     -0.231010     -0.208719
      1.33895      8.41118     11.03490        -0.091147     -0.032859     -0.215549
      5.57599      6.43639     11.11870         0.018205     -0.228997     -0.304966
      1.34887      5.54720     11.54480         0.065841     -0.021590     -0.288541
      3.81854     11.86101     11.55214         0.059291     -0.042550     -0.172826
      3.56297      8.38739     11.65637        -0.082144      0.148045     -0.086762
      1.11454      2.06573     11.69254        -0.041145      0.124198     -0.107401
      6.12597      1.84819     13.21436        -0.007001      0.129100     -0.252243
      1.90497      8.16151     13.22707        -0.011155      0.151220     -0.271774
     -0.06043     12.55492     13.27462         0.202503      0.117076     -0.048715
      4.14578      6.26038     13.28196         0.243342      0.017325     -0.172755
      1.71646      4.18407     13.32973        -0.069930     -0.028433     -0.154159
      4.18487     10.49512     13.33771        -0.047783     -0.026684     -0.137572
      0.10997      5.80315     13.43246         0.064958     -0.085495     -0.203377
      2.59461     12.12425     13.45043        -0.002979     -0.008681     -0.112764
      3.87016      3.84093     15.22715        -0.007635     -0.018907     -0.019059
      1.55842      1.97755     14.88455         0.033782     -0.051550     -0.098786
     -0.35166     10.18107     15.20225        -0.006911     -0.026885     -0.021830
      4.02731      8.29178     14.93316        -0.002853     -0.025758     -0.057509
     -0.22539      7.36195     15.38943        -0.011249     -0.020773      0.008453
      3.97623      1.06668     15.37583         0.002660     -0.023823     -0.010676
      1.94201     10.19995     15.49477        -0.004397      0.037703     -0.043227
     -0.53519      3.86594     15.42137         0.007452      0.032805     -0.055720
      4.88345      3.79086     17.29260         0.003720      0.032531     -0.049232
      0.56295     10.11583     17.30948         0.012818      0.032527     -0.067535
      0.12820      1.46334     16.90403        -0.020600      0.007779      0.002845
      2.63600      7.79495     16.98471        -0.011165      0.008111     -0.004884
      0.15767      5.97385     17.16764        -0.035989      0.008522     -0.049606
      2.60927     12.34599     17.17731        -0.031848      0.003022     -0.033354
      5.31110      7.66288     17.32344         0.032215      0.024907      0.001631
      2.81060      1.38531     17.31426         0.025629      0.006344     -0.014630
      6.02928      3.11731      7.54884         0.019365      0.101503      0.030328
      1.79593      9.55028      7.48952         0.028814      0.070929      0.055191
      0.58869      6.14739      9.09726        -0.056581     -0.072408      0.060722
      3.00892     12.49633      9.29092        -0.077844     -0.082911      0.123714
      4.45113      4.61236     11.20053         0.113734      0.306838      0.490547
      0.21170     10.96363     11.22213         0.151830      0.395382      0.451895
     -1.08165      7.78685     12.92660        -0.271440     -0.242203      0.489063
      3.10259      1.59141     13.19353        -0.077794     -0.416678      0.177616
      2.83490      6.42529     15.18470         0.034958      0.031499      0.036534
      0.35454      0.02094     15.17161         0.020671      0.034014      0.034549
      3.86111      9.41703     16.74957         0.002292     -0.023401      0.037876
      1.28470      3.14147     16.72412        -0.011581      0.005711      0.076089
 -----------------------------------------------------------------------------------
    total drift:                                0.007644     -0.010454     -0.163466
```

The slab's point 2, which is its lowest:

```
       N       E                     dE             d eps       ncg     rms          rms(c)
DAV:   1    -0.753886260529E+03   -0.75389E+03   -0.31394E+02  1980   0.706E+01    0.369E+00
DAV:   2    -0.759495463679E+03   -0.56092E+01   -0.56630E+01  2895   0.413E+01    0.154E+00
DAV:   3    -0.759757092550E+03   -0.26163E+00   -0.27449E+00  2775   0.997E+00    0.141E+00
DAV:   4    -0.759773812244E+03   -0.16720E-01   -0.28346E-01  2970   0.283E+00    0.135E+00
DAV:   5    -0.759764171445E+03    0.96408E-02   -0.30360E-02  2865   0.105E+00    0.111E+00
DAV:   6    -0.759754473534E+03    0.96979E-02   -0.12756E-01  2835   0.262E+00    0.514E-01
DAV:   7    -0.759756879188E+03   -0.24057E-02   -0.44100E-02  2880   0.962E-01    0.540E-01
DAV:   8    -0.759755439565E+03    0.14396E-02   -0.48675E-03  2985   0.376E-01    0.443E-01
DAV:   9    -0.759755010586E+03    0.42898E-03   -0.71426E-04  2685   0.134E-01    0.389E-01
DAV:  10    -0.759753052979E+03    0.19576E-02   -0.25084E-03  2715   0.376E-01    0.199E-01
DAV:  11    -0.759752894984E+03    0.15800E-03   -0.20119E-03  2775   0.195E-01    0.917E-02
DAV:  12    -0.759752902518E+03   -0.75340E-05   -0.24490E-04  2460   0.109E-01    0.944E-02
DAV:  13    -0.759752831394E+03    0.71124E-04   -0.38985E-04  2175   0.222E-01    0.258E-02
DAV:  14    -0.759752867296E+03   -0.35902E-04   -0.29820E-04  2535   0.883E-02    0.265E-02
DAV:  15    -0.759752854891E+03    0.12405E-04   -0.20367E-05  1245   0.421E-02
   1 F= -.75975285E+03 E0= -.75975285E+03  d E =-.211754E-22

  FREE ENERGIE OF THE ION-ELECTRON SYSTEM (eV)
  ---------------------------------------------------
  free  energy   TOTEN  =      -759.75285489 eV

  energy  without entropy=     -759.75285489  energy(sigma->0) =     -759.75285489

 dipolmoment           0.000000      0.000000      0.465574 electrons x Angstroem

 POSITION                                       TOTAL-FORCE (eV/Angst)
 -----------------------------------------------------------------------------------
      1.24662      0.83654      8.21324         0.014028      0.006733     -0.018694
      3.68105      7.14835      8.23331         0.007174     -0.001062     -0.013549
      2.36482      3.13558      8.62047        -0.024242     -0.002388     -0.021242
      4.80522      9.43003      8.66031        -0.001735     -0.002351     -0.032162
     -0.18750      2.47982     12.01382         0.071458     -0.264894      0.404377
      2.26779      8.80395     12.02060         0.181365     -0.171961      0.468057
      0.72733      4.82353     12.58333        -0.075177      0.123091      0.502434
      3.18700     11.14186     12.61966         0.025372      0.122774      0.222840
      4.95171      4.33760     16.01753        -0.001459     -0.010971      0.005513
      0.71622     10.66056     16.03891        -0.008922     -0.015363     -0.003938
     -0.80437      6.67001     16.46185        -0.000865     -0.025373     -0.017245
      3.40637      0.38506     16.49637        -0.014711     -0.026265     -0.010537
      1.20253      2.31570      8.30677         0.007291      0.019352      0.018466
      3.64731      8.61521      8.28454         0.003135      0.012204      0.007177
     -0.29435      3.92595     12.10722        -0.131866      0.088467     -0.191883
      2.16659     10.25093     12.12832        -0.140164     -0.005210     -0.180494
      4.84071      5.78731     15.99644         0.004473      0.030312      0.008102
      0.58912     12.12421     16.02376         0.003837     -0.008627      0.005144
      0.28781      0.48403      7.26006         0.005647     -0.003257     -0.000632
      2.86348     11.24477      7.27487         0.014381      0.004918     -0.000558
      2.66515      6.75290      7.34070        -0.001554      0.000510      0.007939
      0.38587      4.90528      7.25463        -0.003115     -0.002613      0.007800
      3.00359      3.62308      7.50245        -0.003202     -0.006999     -0.004110
     -1.23627      9.93646      7.56524         0.003336      0.005110     -0.012131
      4.92638      6.66666      7.82583        -0.006355      0.011942     -0.000185
      2.51885      0.39028      7.85612         0.010294     -0.006301     -0.000220
      0.88213      0.24765      9.44321         0.005055     -0.015894      0.030185
      3.35964      6.57831      9.48961         0.004910     -0.002006      0.007475
      1.54225     10.68129      9.37364        -0.019182      0.001052      0.017964
      5.79128      4.38822      9.36686        -0.010964      0.009439      0.016278
      3.28479      2.47748      9.44073         0.001416      0.004978      0.011280
     -1.00638      8.72624      9.47182         0.001033     -0.003600      0.007125
      1.87215      4.26432      9.39443         0.004903      0.008488      0.009341
      4.30507     10.52428      9.45088         0.007694      0.005638      0.008508
      5.61895      2.08020     11.00115        -0.073137      0.041872     -0.139142
      3.16663      0.10045     11.02660        -0.044755     -0.223357     -0.172266
      1.33895      8.41118     11.03490        -0.082813     -0.030502     -0.197689
      5.57599      6.43639     11.11870         0.041994     -0.235103     -0.293080
      1.34887      5.54720     11.54480         0.073410     -0.007300     -0.268786
      3.81854     11.86101     11.55214         0.050489     -0.041156     -0.144121
      3.56297      8.38739     11.65637        -0.090324      0.149603     -0.075490
      1.11454      2.06573     11.69254        -0.041709      0.129994     -0.092167
      6.12597      1.84819     13.21436        -0.005886      0.124037     -0.228525
      1.90497      8.16151     13.22707        -0.014434      0.144070     -0.256024
     -0.06043     12.55492     13.27462         0.197285      0.120602     -0.036910
      4.14578      6.26038     13.28196         0.237370      0.015234     -0.168025
      1.71646      4.18407     13.32973        -0.062441     -0.013857     -0.151577
      4.18487     10.49512     13.33771        -0.039419     -0.017612     -0.129462
      0.10997      5.80315     13.43246         0.074302     -0.076889     -0.215969
      2.59461     12.12425     13.45043         0.002101     -0.002735     -0.123568
      3.88036      3.84707     15.22067         0.000955      0.003464      0.003271
      1.56592      1.97640     14.87371         0.014003      0.005210      0.002991
     -0.33055     10.19592     15.19033        -0.000061      0.001784      0.005377
      4.03283      8.29424     14.92073         0.000306      0.013589      0.017384
     -0.21921      7.37054     15.37679        -0.011360     -0.014218      0.008399
      3.99985      1.07310     15.36756        -0.011213     -0.006656      0.006647
      1.96388     10.23097     15.47541        -0.015627      0.013338     -0.001402
     -0.52350      3.89188     15.39609         0.007750     -0.008899     -0.006079
      4.91177      3.80008     17.27738        -0.005135     -0.015194      0.023829
      0.59049     10.12921     17.29357         0.006283     -0.004329      0.004960
      0.13224      1.48577     16.90453        -0.007867      0.000144      0.005570
      2.64081      7.81483     16.97999        -0.000457      0.001598      0.004031
      0.16823      5.97736     17.14736         0.000787      0.008446     -0.000256
      2.62054     12.36046     17.17626         0.004931     -0.000963      0.004594
      5.33201      7.67626     17.31620        -0.000792      0.016898     -0.000861
      2.83365      1.41290     17.30032         0.000390      0.004621      0.003064
      6.04502      3.14902      7.52955        -0.005275     -0.011907     -0.003506
      1.80409      9.53527      7.50453        -0.002379      0.003237     -0.023645
      0.57337      6.15166      9.13148         0.013348     -0.009225     -0.043982
      2.98688     12.49134      9.30554         0.004690      0.018383     -0.011109
      4.45113      4.61236     11.20053         0.069292      0.256427      0.460331
      0.21170     10.96363     11.22213         0.089481      0.376649      0.457212
     -1.08165      7.78685     12.92660        -0.260388     -0.195774      0.464112
      3.10259      1.59141     13.19353        -0.051771     -0.396728      0.111959
      2.84168      6.43629     15.18571        -0.001586     -0.003553     -0.012284
      0.36410      0.03430     15.17719         0.007438     -0.008321     -0.020555
      3.87342      9.42820     16.74281         0.006142     -0.009104     -0.020967
      1.28852      3.15983     16.72147        -0.007208      0.004314     -0.004710
 -----------------------------------------------------------------------------------
    total drift:                               -0.052383     -0.142336     -0.079034
```

For each point the relaxation's driver returned the following. Its force is the largest on a free atom, after the crystal's are taken off.

| Point | Energy (eV) | Work added back (eV) | Largest force (eV/Å) | Surface energy (J/m²) | Expected further fall (J/m²) | Electronic cycles |
| --- | --- | --- | --- | --- | --- | --- |
| 1 | −759.7409 | −0.0022 | 0.160 | 0.3131 | 0.0013 | 12 |
| 2 | −759.7529 | −0.0026 | 0.032 | 0.3119 | 0.0002 | 15 |

At the lowest point, γ = (E_slab + W − N e_crystal)/2A = (−759.7529 + (−0.0026) − 78 × (−9.78276))/(2 × 84.75) = 0.01947 eV/Å², or 0.312 J/m². PET-MAD gave 0.289. The largest force on a held atom is 0.60 eV/Å. The relaxation ends here, since the forces on free atoms are under 0.04 eV/Å.

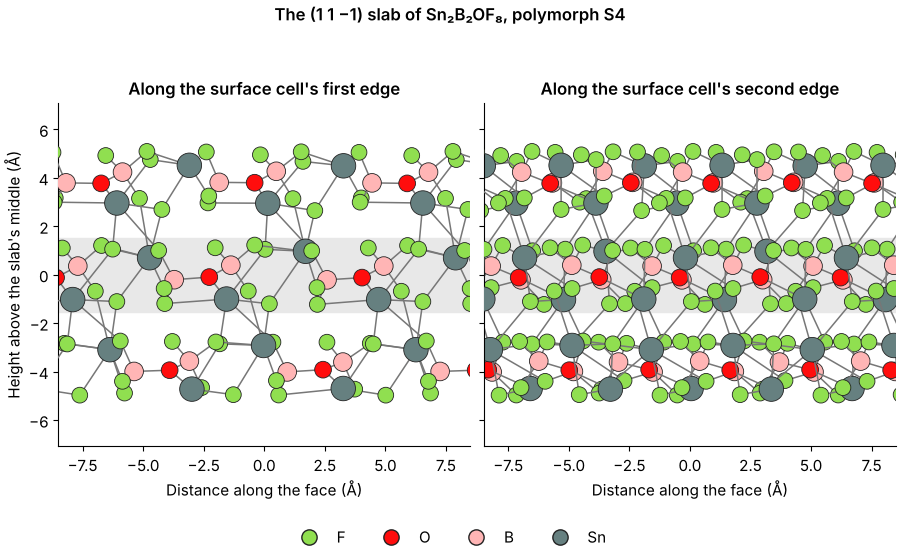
The (1 1 −1) slab at its lowest point in DFT, seen edge on from two directions, with vacuum above and below. The grey band spans the atoms that were held where the crystal has them.

To test the thickness, the same cut is relaxed in PET-MAD with more repeats and a deeper skin of free atoms, in the cut's own symmetry. It returned:

| Atoms | Thickness (Å) | Energy (eV) | Crystal's energy per atom (eV) | γ (J/m²) |
| --- | --- | --- | --- | --- |
| 78 | 10.17 | −486.6850 | −6.278772 | 0.2892 |
| 104 | 14.03 | −649.8984 | −6.278772 | 0.2924 |

Once relaxed it has F and Sn outermost. The atom that moved most is Sn 78, by 0.48 Å. The atoms are numbered in the order of VASP's output. In the table x and y lie in the face and z is the height above the slab's middle, all in Å. The move is from the atom's place in the crystal, and a positive outward move is away from the middle. Neighbours are counted out to the bonds' cutoffs.

| Atom | x | y | z | Move | Outward | Neighbours in the crystal, as cut and relaxed |
| --- | --- | --- | --- | --- | --- | --- |
| B 1 | 1.247 | 0.837 | −4.013 | 0.209 | −0.061 | 4, 4, 4 |
| B 2 | 3.681 | 7.148 | −3.992 | 0.217 | −0.074 | 4, 4, 4 |
| B 3 | 2.365 | 3.136 | −3.605 | 0.174 | +0.102 | 4, 4, 4 |
| B 4 | 4.805 | 9.430 | −3.565 | 0.148 | +0.098 | 4, 4, 4 |
| B 5 | −0.188 | 2.480 | −0.212 | held |  | 4, 4, 4 |
| B 6 | 2.268 | 8.804 | −0.205 | held |  | 4, 4, 4 |
| B 7 | 0.727 | 4.824 | 0.358 | held |  | 4, 4, 4 |
| B 8 | 3.187 | 11.142 | 0.394 | held |  | 4, 4, 4 |
| B 9 | 4.952 | 4.338 | 3.792 | 0.154 | +0.143 | 4, 4, 4 |
| B 10 | 0.716 | 10.661 | 3.813 | 0.166 | +0.157 | 4, 4, 4 |
| B 11 | −0.804 | 6.670 | 4.236 | 0.053 | +0.017 | 4, 4, 4 |
| B 12 | 3.406 | 0.385 | 4.271 | 0.074 | +0.016 | 4, 4, 4 |
| O 13 | 1.203 | 2.316 | −3.919 | 0.210 | −0.061 | 3, 3, 3 |
| O 14 | 3.647 | 8.615 | −3.941 | 0.184 | −0.017 | 3, 3, 3 |
| O 15 | −0.294 | 3.926 | −0.119 | held |  | 3, 3, 3 |
| O 16 | 2.167 | 10.251 | −0.097 | held |  | 3, 3, 3 |
| O 17 | 4.841 | 5.787 | 3.771 | 0.068 | +0.028 | 3, 3, 3 |
| O 18 | 0.589 | 12.124 | 3.798 | 0.082 | +0.034 | 3, 3, 3 |
| F 19 | 0.288 | 0.484 | −4.966 | 0.297 | −0.120 | 2, 2, 2 |
| F 20 | 2.863 | 11.245 | −4.951 | 0.344 | −0.109 | 3, 2, 2 |
| F 21 | 2.665 | 6.753 | −4.885 | 0.318 | −0.167 | 2, 2, 2 |
| F 22 | 0.386 | 4.905 | −4.971 | 0.274 | +0.003 | 3, 2, 2 |
| F 23 | 3.004 | 3.623 | −4.723 | 0.240 | +0.181 | 2, 1, 1 |
| F 24 | −1.236 | 9.936 | −4.661 | 0.201 | +0.126 | 2, 1, 1 |
| F 25 | 4.926 | 6.667 | −4.400 | 0.211 | −0.031 | 2, 2, 2 |
| F 26 | 2.519 | 0.390 | −4.370 | 0.199 | −0.025 | 2, 2, 2 |
| F 27 | 0.882 | 0.248 | −2.783 | 0.239 | −0.090 | 2, 2, 3 |
| F 28 | 3.360 | 6.578 | −2.736 | 0.271 | −0.124 | 2, 2, 3 |
| F 29 | 1.542 | 10.681 | −2.852 | 0.094 | +0.040 | 3, 3, 3 |
| F 30 | 5.791 | 4.388 | −2.859 | 0.126 | +0.054 | 3, 3, 3 |
| F 31 | 3.285 | 2.477 | −2.785 | 0.101 | +0.028 | 1, 1, 1 |
| F 32 | −1.006 | 8.726 | −2.754 | 0.051 | +0.005 | 1, 1, 1 |
| F 33 | 1.872 | 4.264 | −2.831 | 0.379 | +0.177 | 2, 2, 2 |
| F 34 | 4.305 | 10.524 | −2.775 | 0.290 | +0.138 | 2, 2, 2 |
| F 35 | 5.619 | 2.080 | −1.225 | held |  | 2, 2, 2 |
| F 36 | 3.167 | 0.100 | −1.199 | held |  | 3, 3, 3 |
| F 37 | 1.339 | 8.411 | −1.191 | held |  | 2, 2, 2 |
| F 38 | 5.576 | 6.436 | −1.107 | held |  | 3, 3, 3 |
| F 39 | 1.349 | 5.547 | −0.681 | held |  | 2, 2, 2 |
| F 40 | 3.819 | 11.861 | −0.674 | held |  | 2, 2, 2 |
| F 41 | 3.563 | 8.387 | −0.569 | held |  | 2, 2, 2 |
| F 42 | 1.115 | 2.066 | −0.533 | held |  | 2, 2, 2 |
| F 43 | 6.126 | 1.848 | 0.989 | held |  | 2, 2, 2 |
| F 44 | 1.905 | 8.162 | 1.001 | held |  | 2, 2, 2 |
| F 45 | −0.060 | 12.555 | 1.049 | held |  | 3, 3, 3 |
| F 46 | 4.146 | 6.260 | 1.056 | held |  | 3, 3, 3 |
| F 47 | 1.716 | 4.184 | 1.104 | held |  | 1, 1, 1 |
| F 48 | 4.185 | 10.495 | 1.112 | held |  | 1, 1, 1 |
| F 49 | 0.110 | 5.803 | 1.207 | held |  | 2, 2, 2 |
| F 50 | 2.595 | 12.124 | 1.225 | held |  | 2, 2, 2 |
| F 51 | 3.880 | 3.847 | 2.995 | 0.404 | +0.358 | 2, 2, 2 |
| F 52 | 1.566 | 1.976 | 2.648 | 0.087 | −0.014 | 3, 3, 3 |
| F 53 | −0.331 | 10.196 | 2.965 | 0.316 | +0.294 | 2, 2, 2 |
| F 54 | 4.033 | 8.294 | 2.695 | 0.082 | −0.059 | 3, 3, 3 |
| F 55 | −0.219 | 7.371 | 3.151 | 0.038 | −0.029 | 2, 2, 2 |
| F 56 | 4.000 | 1.073 | 3.142 | 0.072 | −0.046 | 2, 2, 2 |
| F 57 | 1.964 | 10.231 | 3.250 | 0.073 | −0.042 | 2, 2, 2 |
| F 58 | −0.523 | 3.892 | 3.170 | 0.180 | −0.158 | 2, 2, 2 |
| F 59 | 4.912 | 3.800 | 5.052 | 0.424 | +0.202 | 2, 1, 1 |
| F 60 | 0.590 | 10.129 | 5.068 | 0.357 | +0.205 | 2, 1, 1 |
| F 61 | 0.132 | 1.486 | 4.679 | 0.334 | −0.231 | 3, 2, 2 |
| F 62 | 2.641 | 7.815 | 4.754 | 0.301 | −0.163 | 3, 2, 2 |
| F 63 | 0.168 | 5.977 | 4.922 | 0.045 | −0.044 | 1, 1, 1 |
| F 64 | 2.621 | 12.360 | 4.950 | 0.067 | −0.023 | 1, 1, 1 |
| F 65 | 5.332 | 7.676 | 5.090 | 0.101 | +0.023 | 2, 2, 2 |
| F 66 | 2.834 | 1.413 | 5.075 | 0.120 | −0.011 | 2, 2, 2 |
| Sn 67 | 6.045 | 3.149 | −4.696 | 0.391 | −0.190 | 6, 4, 4 |
| Sn 68 | 1.804 | 9.535 | −4.721 | 0.403 | −0.144 | 6, 4, 3 |
| Sn 69 | 0.573 | 6.152 | −3.094 | 0.206 | −0.066 | 6, 6, 8 |
| Sn 70 | 2.987 | 12.491 | −2.920 | 0.128 | +0.027 | 6, 6, 7 |
| Sn 71 | 4.451 | 4.612 | −1.025 | held |  | 6, 6, 6 |
| Sn 72 | 0.212 | 10.964 | −1.004 | held |  | 6, 6, 6 |
| Sn 73 | −1.082 | 7.787 | 0.701 | held |  | 6, 6, 6 |
| Sn 74 | 3.103 | 1.591 | 0.968 | held |  | 6, 6, 6 |
| Sn 75 | 2.842 | 6.436 | 2.960 | 0.137 | +0.124 | 6, 6, 6 |
| Sn 76 | 0.364 | 0.034 | 2.951 | 0.153 | +0.094 | 6, 6, 6 |
| Sn 77 | 3.873 | 9.428 | 4.517 | 0.260 | −0.045 | 6, 4, 4 |
| Sn 78 | 1.289 | 3.160 | 4.496 | 0.482 | −0.333 | 6, 4, 4 |

These are the cut slab's bonds that have an atom within 2 Å of the outermost ones, with the same pairs of atoms after relaxing.

| Bond | Count | Mean and range as cut (Å) | Relaxed (Å) |
| --- | --- | --- | --- |
| B–F | 24 | 1.412 (1.39 to 1.44) | 1.409 (1.37 to 1.45) |
| B–O | 8 | 1.447 (1.44 to 1.45) | 1.463 (1.45 to 1.48) |
| Sn–O | 4 | 2.269 (2.27) | 2.220 (2.19 to 2.25) |
| Sn–F | 26 | 2.478 (2.14 to 2.80) | 2.378 (2.02 to 2.92) |

No surface stress is taken from this slab, since a held atom is under more than 0.5 eV/Å or has lost a neighbour.

By Tersoff and Hamann's rule, an STM's current follows the density of the states between the Fermi level and the bias, at the tip. The tip is set to follow the density that those states have on average 2.5 Å above the outermost atom, or 8 times their largest near 5 Å if that is more. From VASP's partial densities the program returned:

| States | Window on the slab's zero (eV) | Levels in it | Density followed (e/Å³) | Lowest and highest tip (Å) | Corrugation (Å) |
| --- | --- | --- | --- | --- | --- |
| filled | −3.64 to −3.13 | 4 | 3.23e−05 | −1.17 and 2.73 | at least 3.90 |

The tip is kept between −2.0 and 5 Å. An image that rests on few levels depends on the k-mesh. A crystal with a gap would have to be doped, or be a thin film on a conductor, to be imaged.

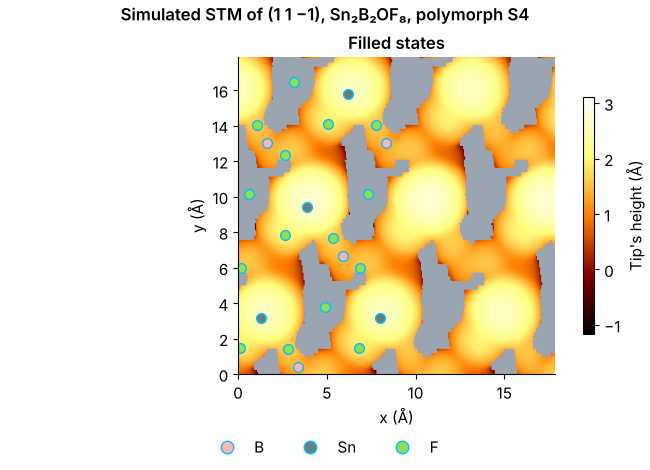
The (1 1 −1) slab's upper side in a simulated constant-current STM, from its filled states within 0.5 eV of the gap. Heights are from the outermost atom, and the atoms within 1.2 Å of that are marked in the left half. In the grey areas the tip came within 1.5 Å of an atom, or within 0.15 Å of its lowest allowed height, before it reached that current, and gaps of under about 1 Å between such areas are grey too.

#### The (101) face

The slab has 78 atoms in 3 repeats of the crystal, and as cut is 14.0 Å thick between its outermost atoms, with 14.3 Å of vacuum. Its surface cell is 6.687 by 11.954 Å at 94.8°, with an area of 79.66 Å², and its k-mesh is 2×1×1. The cut breaks 8 Sn–F bonds in each surface cell. For speed the projectors are applied in real space, here and in the crystal's run. Its two sides differ, so a dipole correction is applied, and the energy is the mean of the two. The 33 atoms nearest the middle are held.

The crystal itself is calculated first, in a cell with the same surface vectors and a 2×1×4 mesh, so that errors of the mesh cancel. VASP printed:

```
  FREE ENERGIE OF THE ION-ELECTRON SYSTEM (eV)
  ---------------------------------------------------
  free  energy   TOTEN  =      -254.34236636 eV

  energy  without entropy=     -254.34236636  energy(sigma->0) =     -254.34236636

 POSITION                                       TOTAL-FORCE (eV/Angst)
 -----------------------------------------------------------------------------------
      1.86237      5.65426      1.68360        -0.004219      0.005983     -0.007499
      3.78510      9.39091      2.63337        -0.010549     -0.007346      0.003716
      6.44647     -0.87310      3.71135        -0.004641      0.037230     -0.011723
      0.17785      4.02714      0.59522        -0.001870     -0.016083     -0.014568
      0.55210      5.07369      1.53346         0.009925     -0.000272      0.001969
      4.14648     10.44440      3.56666         0.012538      0.021127      0.025287
      4.00295      8.10787      3.18407         0.009139     -0.021679     -0.000124
      1.92658      6.96741      1.11166        -0.009729     -0.004405      0.002636
      6.67526      7.53418      2.79807         0.006422      0.002154     -0.017650
      5.28948      6.97518      0.72424        -0.002768     -0.004067      0.012487
      2.39686      9.52725      2.39984        -0.003640      0.000239     -0.001632
      2.87168      4.89501      1.10528         0.005315     -0.003380     -0.000390
      2.15030      5.81774      3.06076         0.000342      0.000482      0.007216
      4.49146      9.49049      1.42460        -0.000812      0.001473     -0.015891
      0.42166      2.73793      1.12289         0.002498      0.000054     -0.009881
      6.52093      0.42442      3.16413        -0.010438     -0.014594      0.002505
      3.08506      2.12033      0.84195         0.012746     -0.003429      0.007414
      3.18439      0.43252      2.81619        -0.001190      0.000008      0.005272
      5.47435      4.14806      0.39640         0.003186     -0.003164     -0.001454
      6.47164     10.26739      3.15819         0.002286      0.001808      0.001734
      5.20849      0.45755      1.00464         0.002359      0.008095      0.006919
      2.36998      2.96460      3.47323        -0.008931      0.006537      0.013400
      5.40171      5.82830      2.63075         0.001782      0.007393     -0.012324
      0.07507      8.57088      0.77092         0.005906     -0.009761      0.017501
      1.77372      0.44935      0.54654         0.004153     -0.000170      0.000001
      4.53276      2.09848      2.57360        -0.019808     -0.004233     -0.014922
 -----------------------------------------------------------------------------------
    total drift:                                0.011019      0.014236     -0.028346
```

Its 26 atoms have −254.3424 eV, or −9.78240 eV each, and its largest force is 0.039 eV/Å. Those leftover forces are taken off the slab's, and the work that they do is added back to its energy, so that only the face moves the atoms.

The slab's point 1:

```
       N       E                     dE             d eps       ncg     rms          rms(c)
DAV:   1    -0.759663873666E+03   -0.75966E+03   -0.16718E+01  2775   0.305E+01    0.303E+00
DAV:   2    -0.759717593320E+03   -0.53720E-01   -0.18058E+00  2895   0.860E+00    0.252E+00
DAV:   3    -0.759671795238E+03    0.45798E-01   -0.62867E-01  2970   0.589E+00    0.121E+00
DAV:   4    -0.759704823157E+03   -0.33028E-01   -0.12805E-01  3000   0.171E+00    0.119E+00
DAV:   5    -0.759711703338E+03   -0.68802E-02   -0.27940E-02  2985   0.140E+00    0.611E-01
DAV:   6    -0.759719775952E+03   -0.80726E-02   -0.30143E-02  2985   0.104E+00    0.168E-01
DAV:   7    -0.759719907086E+03   -0.13113E-03   -0.52947E-03  2985   0.478E-01    0.100E-01
DAV:   8    -0.759720161917E+03   -0.25483E-03   -0.16537E-03  2535   0.299E-01    0.686E-02
DAV:   9    -0.759720028261E+03    0.13366E-03   -0.78180E-04  2520   0.259E-01    0.487E-02
DAV:  10    -0.759719778481E+03    0.24978E-03   -0.45948E-04  1815   0.231E-01    0.210E-02
DAV:  11    -0.759719857882E+03   -0.79402E-04   -0.42387E-04  2550   0.141E-01    0.225E-02
DAV:  12    -0.759719886378E+03   -0.28496E-04   -0.23786E-05  1260   0.835E-02    0.183E-02
DAV:  13    -0.759719850023E+03    0.36355E-04   -0.83416E-05  1395   0.185E-01    0.962E-03
DAV:  14    -0.759719912159E+03   -0.62136E-04   -0.15504E-04  1995   0.913E-02    0.117E-02
DAV:  15    -0.759719920428E+03   -0.82697E-05   -0.18896E-05  1260   0.525E-02
   1 F= -.75971992E+03 E0= -.75971992E+03  d E =-.407150E-33

  FREE ENERGIE OF THE ION-ELECTRON SYSTEM (eV)
  ---------------------------------------------------
  free  energy   TOTEN  =      -759.71992043 eV

  energy  without entropy=     -759.71992043  energy(sigma->0) =     -759.71992043

 dipolmoment           0.000000      0.000000     -0.283702 electrons x Angstroem

 POSITION                                       TOTAL-FORCE (eV/Angst)
 -----------------------------------------------------------------------------------
      2.29060     10.39762      8.40571         0.049185     -0.078583      0.035441
      4.89928      0.27686      9.36013        -0.062698      0.016942      0.051467
      0.21971      3.96371     10.46271         0.039061      0.004860      0.049911
      1.86237      5.65426     11.50676        -0.370930     -0.265744      0.075219
      3.78510      9.39091     12.45653         0.050920      0.112024      0.149006
      5.45074     11.03951     13.53451        -0.121360      0.293222      0.185219
      1.69438      2.84239     14.52614        -0.114718     -0.311632     -0.109935
      3.37890      4.46951     15.61452        -0.044344     -0.124493     -0.412936
      5.30162      8.20616     16.56429        -0.127123      0.404983      0.096636
      0.37612      9.76980     17.71352        -0.001028      0.049276      0.050865
      3.27347      1.76543     18.62988        -0.006317      0.029003     -0.016460
      4.90536      3.48420     19.81338        -0.025933      0.047861      0.051791
      2.67187     11.48955      9.34278         0.054942      0.063415     -0.011038
      0.57467      5.00521     11.40478         0.036828     -0.006838     -0.052579
      4.14648     10.44440     13.38981         0.056099     -0.118063     -0.137863
      2.06862      3.88894     15.46437         0.259003      0.224261      0.257215
      5.69057      9.25353     17.48432         0.009964      0.017543      0.047662
      3.61385      2.90569     19.50770         0.075810     -0.042276      0.013795
      2.85998     10.50712      7.19104         0.014681     -0.000568     -0.016901
      0.83070     10.62831      8.31795        -0.018075      0.033566      0.029124
      1.88511      1.65133      8.44728         0.018600     -0.052018     -0.000590
      4.99429     11.51029      8.86296        -0.052263     -0.014767     -0.045104
      4.80166      1.54235      8.64198        -0.000866     -0.064656     -0.011311
      2.45152      9.15784      9.00327        -0.008938      0.035565     -0.044205
      0.91848      4.10791      9.24180         0.045028      0.006342      0.012540
      5.50618      4.07643     10.22247        -0.023144     -0.017792     -0.018721
      5.44808      6.92855     10.54970         0.050248      0.083394      0.024967
      3.13627      2.27888     10.59934        -0.015071     -0.055021      0.013771
      5.21681      0.63921     10.72052         0.000968     -0.015953     -0.050810
      2.90931      4.93375     10.92617        -0.002174     -0.023078     -0.042869
      1.83247      6.93559     10.87606         0.000830      0.014502     -0.025879
      0.45112      2.68455     10.97139         0.002571     -0.000451     -0.028530
      4.50902      9.48503     11.25382         0.021624      0.014959     -0.027171
      2.39686      9.52725     12.22300        -0.026651     -0.101977     -0.109181
     -0.01209      7.53418     12.62123         0.224645      0.294039      0.276866
      3.18439      0.43252     12.63934         0.191127      0.186932     -0.128104
      2.15030      5.81774     12.88392         0.120467      0.255763     -0.304341
     -0.21571     10.26739     12.98135         0.128255     -0.187872     -0.155319
      6.52093      0.42442     12.98728        -0.090259     -0.123003     -0.132867
      4.00295      8.10787     13.00722         0.017910     -0.071087     -0.033336
      2.36998      2.96460     13.29638         0.011786      0.086463      0.030604
      0.30353      2.96331     14.32732         0.086933      0.093391     -0.032941
      0.11865      5.79043     14.65516         0.007712      0.079375     -0.106014
      4.60159      0.93558     14.77286        -0.171187     -0.085368     -0.101532
      5.72928     11.18540     14.93555         0.069022     -0.126343     -0.042571
      4.38820      3.71026     15.03620        -0.155342      0.171194      0.249779
      3.44310      5.78265     15.04257         0.022654     -0.111737      0.149814
      1.93818      1.55318     15.05380         0.063960      0.108149     -0.042821
     -0.67937      8.30574     15.35551         0.023621     -0.218131     -0.096709
      3.91339      8.34250     16.33076         0.147905     -0.071513      0.026739
      1.50444      6.34943     16.72898         0.062307     -0.051334     -0.063019
      3.70518     11.16038     16.74710        -0.266720     -0.170517     -0.172372
      3.67061      4.64984     17.01229         0.001626     -0.033968     -0.014696
      1.33367      8.92782     17.10576        -0.007259      0.007941      0.013681
      0.51794     11.05020     17.14100        -0.023808     -0.019755     -0.009672
      5.50470      6.90862     17.12516         0.029028      0.023506     -0.030569
      3.91229      1.85544     17.38470        -0.010116      0.002660      0.048474
      1.86600      1.91305     18.46538         0.034058     -0.005080      0.037563
      1.53013      4.63644     18.64811        -0.023415     -0.004133     -0.024306
      5.16292     11.87482     18.63548        -0.003387     -0.012903      0.034475
      0.60195      9.82026     19.08057        -0.020461      0.010167     -0.049609
      5.95065      2.83150     19.16534        -0.012184     -0.004183      0.004593
      4.92419      4.87241     19.26857        -0.024745     -0.021239      0.021027
      3.54700      0.55242     19.23156        -0.002582     -0.021812     -0.000704
      2.68252      5.32950     20.68651        -0.002017     -0.049566     -0.017871
      5.12530      3.58744     21.16218        -0.021353     -0.009114     -0.087631
      3.22897      3.26707      8.74454        -0.080365      0.084696     -0.000653
      1.65264      0.24377     10.03577         0.046855      0.082316      0.058035
      0.07986      8.57939     10.72053        -0.068797     -0.150499      0.083851
      4.53275      2.09848     12.39676        -0.086711     -0.307240      0.404557
      5.40171      5.82830     12.45390        -0.079445     -0.176388     -0.235098
      2.29451     11.17721     14.47746        -0.067019      0.206291      0.026841
      1.59160      7.38612     14.70183         0.010033      0.215150      0.255992
      6.04928      0.91372     16.50452         0.387474      0.148681      0.356451
      0.23089      4.64355     16.56166        -0.250813     -0.280113     -0.188060
      4.02680     10.18498     18.62425         0.019183      0.024449     -0.056963
      3.13741      6.18284     18.69263        -0.027942     -0.028979      0.113367
      1.71836      3.42204     20.45782         0.024632      0.102907     -0.047477
 -----------------------------------------------------------------------------------
    total drift:                               -0.027691     -0.016087      0.143004
```

The slab's point 2, which is its lowest:

```
       N       E                     dE             d eps       ncg     rms          rms(c)
DAV:   1    -0.755995924405E+03   -0.75600E+03   -0.20713E+02  1980   0.546E+01    0.291E+00
DAV:   2    -0.759580647149E+03   -0.35847E+01   -0.36159E+01  2790   0.334E+01    0.128E+00
DAV:   3    -0.759737259252E+03   -0.15661E+00   -0.16613E+00  2850   0.815E+00    0.116E+00
DAV:   4    -0.759743222207E+03   -0.59630E-02   -0.14950E-01  3000   0.201E+00    0.110E+00
DAV:   5    -0.759736159780E+03    0.70624E-02   -0.16842E-02  2850   0.921E-01    0.882E-01
DAV:   6    -0.759733591072E+03    0.25687E-02   -0.88041E-02  2835   0.254E+00    0.442E-01
DAV:   7    -0.759734029090E+03   -0.43802E-03   -0.27192E-02  2910   0.807E-01    0.427E-01
DAV:   8    -0.759732728750E+03    0.13003E-02   -0.36241E-03  2895   0.355E-01    0.323E-01
DAV:   9    -0.759732957255E+03   -0.22851E-03   -0.75561E-04  2685   0.170E-01    0.300E-01
DAV:  10    -0.759731658255E+03    0.12990E-02   -0.19656E-03  2580   0.371E-01    0.124E-01
DAV:  11    -0.759731705342E+03   -0.47087E-04   -0.22020E-03  2775   0.174E-01    0.486E-02
DAV:  12    -0.759731773588E+03   -0.68246E-04   -0.19313E-04  2475   0.779E-02    0.498E-02
DAV:  13    -0.759731789122E+03   -0.15533E-04   -0.17363E-05  1200   0.759E-02
   1 F= -.75973179E+03 E0= -.75973179E+03  d E =-.285990E-32

  FREE ENERGIE OF THE ION-ELECTRON SYSTEM (eV)
  ---------------------------------------------------
  free  energy   TOTEN  =      -759.73178912 eV

  energy  without entropy=     -759.73178912  energy(sigma->0) =     -759.73178912

 dipolmoment           0.000000      0.000000     -0.299108 electrons x Angstroem

 POSITION                                       TOTAL-FORCE (eV/Angst)
 -----------------------------------------------------------------------------------
      2.27694     10.40120      8.41756         0.002243     -0.017935     -0.012255
      4.89066      0.27456      9.35425         0.017199      0.059341     -0.003291
      0.22450      3.96184     10.46908        -0.014105     -0.013744     -0.013572
      1.86237      5.65426     11.50676        -0.313461     -0.238656      0.027560
      3.78510      9.39091     12.45653         0.031944      0.126059      0.142747
      5.45074     11.03951     13.53451        -0.119323      0.278738      0.184498
      1.69438      2.84239     14.52614        -0.112212     -0.292865     -0.094594
      3.37890      4.46951     15.61452        -0.037137     -0.110946     -0.340953
      5.30162      8.20616     16.56429        -0.134377      0.416759      0.110317
      0.36461      9.78203     17.72049        -0.010844      0.042514     -0.029417
      3.27743      1.75382     18.66253         0.001872      0.003243     -0.022274
      4.90164      3.48687     19.83175        -0.011738      0.009761     -0.023303
      2.66356     11.48949      9.35876         0.005894      0.014036      0.018483
      0.57324      5.01079     11.40063         0.006074     -0.003680      0.007687
      4.14648     10.44440     13.38981         0.050293     -0.108008     -0.119766
      2.06862      3.88894     15.46437         0.226372      0.201718      0.235387
      5.68554      9.25436     17.48668         0.010660      0.023616      0.032014
      3.61882      2.88802     19.54357         0.008939      0.001826     -0.009248
      2.83742     10.52243      7.19927        -0.002301     -0.001714     -0.013606
      0.81670     10.63362      8.34820         0.004749     -0.001042     -0.007912
      1.88620      1.63909      8.44534        -0.003344     -0.006717      0.009639
      4.97204     11.49886      8.84898         0.013578      0.000970      0.011961
      4.78391      1.53290      8.62702        -0.007564     -0.019700      0.016456
      2.44515      9.15840      9.00070         0.008761     -0.009957     -0.000078
      0.93523      4.09961      9.24915        -0.009708      0.004124      0.015805
      5.51424      4.06890     10.21476        -0.001233     -0.005811      0.004967
      5.44108      6.93380     10.55318         0.003209      0.003143      0.018792
      3.12305      2.26354     10.59757         0.018730     -0.012153      0.012116
      5.22377      0.64990     10.70888        -0.000502     -0.000862      0.009448
      2.90466      4.92427     10.92531         0.007226     -0.006023      0.005949
      1.83974      6.93301     10.87324        -0.011536      0.001418      0.006277
      0.45675      2.68707     10.98417         0.000616     -0.004906     -0.008519
      4.51106      9.48762     11.25477        -0.003163      0.003383     -0.015261
      2.39686      9.52725     12.22300        -0.004127     -0.100891     -0.099284
     -0.01209      7.53418     12.62123         0.219146      0.260949      0.308695
      3.18439      0.43252     12.63934         0.193462      0.184087     -0.129507
      2.15030      5.81774     12.88392         0.116780      0.244838     -0.313879
     -0.21571     10.26739     12.98135         0.122089     -0.180023     -0.141227
      6.52093      0.42442     12.98728        -0.101026     -0.113025     -0.132013
      4.00295      8.10787     13.00722         0.021475     -0.071585     -0.034834
      2.36998      2.96460     13.29638         0.011974      0.082624      0.030810
      0.30353      2.96331     14.32732         0.079415      0.089424     -0.032598
      0.11865      5.79043     14.65516         0.004876      0.077999     -0.109319
      4.60159      0.93558     14.77286        -0.173422     -0.075959     -0.093952
      5.72928     11.18540     14.93555         0.057995     -0.117640     -0.046661
      4.38820      3.71026     15.03620        -0.142834      0.152619      0.227778
      3.44310      5.78265     15.04257         0.018502     -0.103845      0.142521
      1.93818      1.55318     15.05380         0.063518      0.102465     -0.035659
     -0.67937      8.30574     15.35551         0.038135     -0.183372     -0.099358
      3.91339      8.34250     16.33076         0.132916     -0.082171      0.022912
      1.50444      6.34943     16.72898         0.053297     -0.040598     -0.055908
      3.70518     11.16038     16.74710        -0.275481     -0.156460     -0.199860
      3.66963      4.64623     17.01130        -0.002433      0.006266      0.013272
      1.33135      8.94064     17.12709         0.002590      0.000142      0.000481
      0.49986     11.05848     17.13316        -0.003438     -0.019777      0.013467
      5.51044      6.91176     17.12305         0.000873     -0.016757      0.006002
      3.91405      1.84570     17.41782        -0.011904      0.006212      0.006672
      1.86810      1.90684     18.50148        -0.000790     -0.004763     -0.001685
      1.53163      4.62881     18.64533        -0.004495     -0.001452      0.015441
      5.14904     11.87947     18.64281         0.012317     -0.006104      0.008288
      0.57807      9.84982     19.08606         0.006851      0.004956      0.009815
      5.94926      2.84344     19.17637         0.006105     -0.006516     -0.001648
      4.90041      4.87259     19.27849        -0.002159     -0.004811     -0.000366
      3.54153      0.53556     19.25842         0.003110      0.006049     -0.011553
      2.66951      5.32066     20.69826         0.004250     -0.000863     -0.012603
      5.13390      3.60309     21.17417        -0.001395     -0.001141      0.002425
      3.20453      3.27022      8.73924        -0.016490     -0.002461      0.013659
      1.66575      0.26261     10.06651        -0.001390      0.000970     -0.015577
      0.06939      8.57418     10.72164         0.000864     -0.020855      0.021664
      4.53275      2.09848     12.39676        -0.083097     -0.328162      0.352103
      5.40171      5.82830     12.45390        -0.090368     -0.176687     -0.218261
      2.29451     11.17721     14.47746        -0.064641      0.186977      0.028116
      1.59160      7.38612     14.70183         0.011523      0.200031      0.277842
      6.04928      0.91372     16.50452         0.384801      0.126119      0.380881
      0.23089      4.64355     16.56166        -0.243801     -0.256580     -0.210804
      4.02078     10.18422     18.62072         0.010245      0.007521     -0.015764
      3.12291      6.18034     18.71810         0.005788     -0.021456      0.005027
      1.70433      3.41752     20.46148         0.014581      0.017776     -0.031603
 -----------------------------------------------------------------------------------
    total drift:                                0.095345     -0.031339     -0.211742
```

For each point the relaxation's driver returned the following. Its force is the largest on a free atom, after the crystal's are taken off.

| Point | Energy (eV) | Work added back (eV) | Largest force (eV/Å) | Surface energy (J/m²) | Expected further fall (J/m²) | Electronic cycles |
| --- | --- | --- | --- | --- | --- | --- |
| 1 | −759.7199 | −0.0093 | 0.173 | 0.3316 | 0.0012 | 15 |
| 2 | −759.7318 | −0.0085 | 0.033 | 0.3305 | 0.0002 | 13 |

At the lowest point, γ = (E_slab + W − N e_crystal)/2A = (−759.7318 + (−0.0085) − 78 × (−9.78240))/(2 × 79.66) = 0.02063 eV/Å², or 0.331 J/m². PET-MAD gave 0.314. The largest force on a held atom is 0.56 eV/Å. The relaxation ends here, since the forces on free atoms are under 0.04 eV/Å.

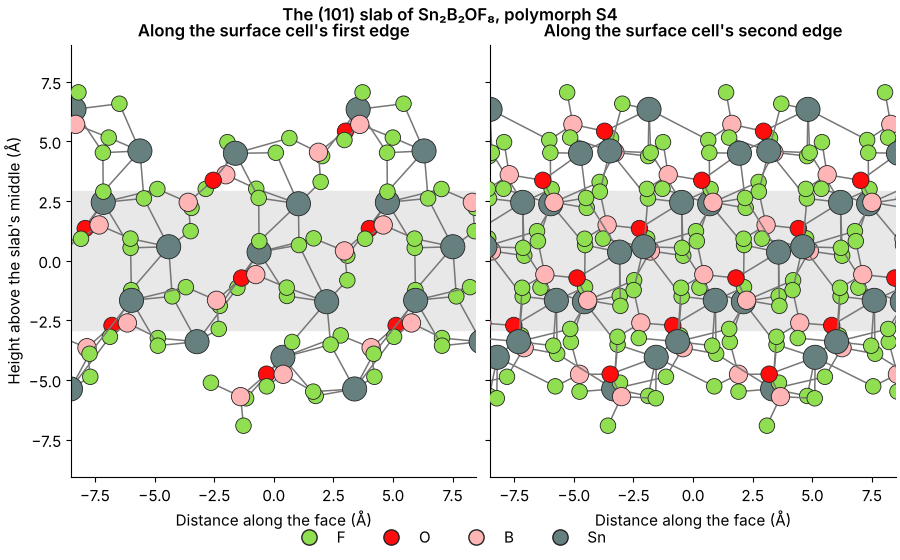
The (101) slab at its lowest point in DFT, seen edge on from two directions, with vacuum above and below. The grey band spans the atoms that were held where the crystal has them.

To test the thickness, the same cut is relaxed in PET-MAD with more repeats and a deeper skin of free atoms, in the cut's own symmetry. It returned:

| Atoms | Thickness (Å) | Energy (eV) | Crystal's energy per atom (eV) | γ (J/m²) |
| --- | --- | --- | --- | --- |
| 78 | 13.96 | −486.6182 | −6.278739 | 0.3141 |
| 104 | 18.07 | −650.0114 | −6.278739 | 0.2994 |

Once relaxed it has F outermost. The atom that moved most is Sn 67, by 0.49 Å. The atoms are numbered in the order of VASP's output. In the table x and y lie in the face and z is the height above the slab's middle, all in Å. The move is from the atom's place in the crystal, and a positive outward move is away from the middle. Neighbours are counted out to the bonds' cutoffs.

| Atom | x | y | z | Move | Outward | Neighbours in the crystal, as cut and relaxed |
| --- | --- | --- | --- | --- | --- | --- |
| B 1 | 2.277 | 10.401 | −5.702 | 0.188 | −0.069 | 4, 4, 4 |
| B 2 | 4.891 | 0.275 | −4.765 | 0.090 | +0.073 | 4, 4, 4 |
| B 3 | 0.225 | 3.962 | −3.651 | 0.095 | −0.051 | 4, 4, 4 |
| B 4 | 1.862 | 5.654 | −2.613 | held |  | 4, 4, 4 |
| B 5 | 3.785 | 9.391 | −1.663 | held |  | 4, 4, 4 |
| B 6 | 5.451 | 11.040 | −0.585 | held |  | 4, 4, 4 |
| B 7 | 1.694 | 2.842 | 0.406 | held |  | 4, 4, 4 |
| B 8 | 3.379 | 4.470 | 1.495 | held |  | 4, 4, 4 |
| B 9 | 5.302 | 8.206 | 2.445 | held |  | 4, 4, 4 |
| B 10 | 0.365 | 9.782 | 3.601 | 0.136 | +0.078 | 4, 4, 4 |
| B 11 | 3.277 | 1.754 | 4.543 | 0.120 | +0.029 | 4, 4, 4 |
| B 12 | 4.902 | 3.487 | 5.712 | 0.230 | +0.109 | 4, 4, 4 |
| O 13 | 2.664 | 11.489 | −4.761 | 0.163 | −0.077 | 3, 3, 3 |
| O 14 | 0.573 | 5.011 | −2.719 | 0.080 | −0.044 | 3, 3, 3 |
| O 15 | 4.146 | 10.444 | −0.730 | held |  | 3, 3, 3 |
| O 16 | 2.069 | 3.889 | 1.345 | held |  | 3, 3, 3 |
| O 17 | 5.686 | 9.254 | 3.367 | 0.026 | −0.011 | 3, 3, 3 |
| O 18 | 3.619 | 2.888 | 5.424 | 0.189 | −0.029 | 3, 3, 3 |
| F 19 | 2.837 | 10.522 | −6.920 | 0.214 | −0.059 | 2, 1, 1 |
| F 20 | 0.817 | 10.634 | −5.772 | 0.254 | −0.233 | 2, 2, 2 |
| F 21 | 1.886 | 1.639 | −5.674 | 0.236 | +0.086 | 3, 2, 2 |
| F 22 | 4.972 | 11.499 | −5.271 | 0.055 | +0.025 | 1, 1, 2 |
| F 23 | 4.784 | 1.533 | −5.493 | 0.344 | +0.253 | 2, 2, 2 |
| F 24 | 2.445 | 9.158 | −5.119 | 0.173 | −0.101 | 2, 1, 1 |
| F 25 | 0.935 | 4.100 | −4.871 | 0.113 | −0.061 | 2, 2, 2 |
| F 26 | 5.514 | 4.069 | −3.905 | 0.089 | +0.005 | 2, 2, 3 |
| F 27 | 5.441 | 6.934 | −3.567 | 0.157 | −0.006 | 3, 2, 2 |
| F 28 | 3.123 | 2.264 | −3.522 | 0.163 | +0.068 | 3, 3, 3 |
| F 29 | 5.224 | 0.650 | −3.411 | 0.227 | +0.119 | 2, 2, 2 |
| F 30 | 2.905 | 4.924 | −3.194 | 0.044 | +0.003 | 1, 1, 2 |
| F 31 | 1.840 | 6.933 | −3.246 | 0.112 | +0.062 | 2, 2, 2 |
| F 32 | 0.457 | 2.687 | −3.136 | 0.073 | −0.038 | 2, 2, 2 |
| F 33 | 4.511 | 9.488 | −2.865 | 0.021 | −0.007 | 2, 2, 2 |
| F 34 | 2.397 | 9.527 | −1.897 | held |  | 2, 2, 2 |
| F 35 | −0.012 | 7.534 | −1.498 | held |  | 3, 3, 3 |
| F 36 | 3.184 | 0.433 | −1.480 | held |  | 3, 3, 2 |
| F 37 | 2.150 | 5.818 | −1.236 | held |  | 2, 2, 2 |
| F 38 | −0.216 | 10.267 | −1.138 | held |  | 1, 1, 2 |
| F 39 | 6.521 | 0.424 | −1.132 | held |  | 2, 2, 2 |
| F 40 | 4.003 | 8.108 | −1.112 | held |  | 2, 2, 2 |
| F 41 | 2.370 | 2.965 | −0.823 | held |  | 2, 2, 2 |
| F 42 | 0.304 | 2.963 | 0.208 | held |  | 2, 2, 2 |
| F 43 | 0.119 | 5.790 | 0.535 | held |  | 3, 3, 3 |
| F 44 | 4.602 | 0.936 | 0.653 | held |  | 3, 3, 3 |
| F 45 | 5.729 | 11.185 | 0.816 | held |  | 2, 2, 2 |
| F 46 | 4.388 | 3.710 | 0.916 | held |  | 1, 1, 1 |
| F 47 | 3.443 | 5.783 | 0.923 | held |  | 2, 2, 2 |
| F 48 | 1.938 | 1.553 | 0.934 | held |  | 2, 2, 2 |
| F 49 | −0.679 | 8.306 | 1.236 | held |  | 2, 2, 2 |
| F 50 | 3.913 | 8.342 | 2.211 | held |  | 2, 2, 1 |
| F 51 | 1.504 | 6.349 | 2.609 | held |  | 3, 3, 3 |
| F 52 | 3.705 | 11.160 | 2.627 | held |  | 3, 3, 3 |
| F 53 | 3.670 | 4.646 | 2.892 | 0.024 | +0.020 | 2, 2, 2 |
| F 54 | 1.331 | 8.941 | 3.007 | 0.150 | +0.038 | 1, 1, 1 |
| F 55 | 0.500 | 11.058 | 3.013 | 0.177 | +0.038 | 2, 2, 2 |
| F 56 | 5.510 | 6.912 | 3.003 | 0.017 | +0.008 | 2, 2, 2 |
| F 57 | 3.914 | 1.846 | 3.298 | 0.073 | +0.014 | 2, 2, 2 |
| F 58 | 1.868 | 1.907 | 4.382 | 0.152 | +0.066 | 2, 2, 2 |
| F 59 | 1.532 | 4.629 | 4.526 | 0.158 | −0.118 | 3, 3, 3 |
| F 60 | 5.149 | 11.879 | 4.523 | 0.322 | −0.238 | 3, 2, 2 |
| F 61 | 0.578 | 9.850 | 4.966 | 0.158 | +0.043 | 2, 1, 1 |
| F 62 | 5.949 | 2.843 | 5.057 | 0.323 | +0.032 | 1, 1, 2 |
| F 63 | 4.900 | 4.873 | 5.159 | 0.309 | +0.128 | 2, 2, 2 |
| F 64 | 3.542 | 0.536 | 5.139 | 0.212 | +0.097 | 2, 2, 2 |
| F 65 | 2.670 | 5.321 | 6.579 | 0.409 | −0.138 | 3, 2, 2 |
| F 66 | 5.134 | 3.603 | 7.054 | 0.179 | +0.075 | 2, 1, 1 |
| Sn 67 | 3.205 | 3.270 | −5.380 | 0.488 | −0.450 | 6, 4, 6 |
| Sn 68 | 1.666 | 0.263 | −4.053 | 0.372 | +0.303 | 6, 6, 6 |
| Sn 69 | 0.069 | 8.574 | −3.398 | 0.128 | −0.128 | 6, 4, 5 |
| Sn 70 | 4.533 | 2.098 | −1.723 | held |  | 6, 6, 6 |
| Sn 71 | 5.402 | 5.828 | −1.666 | held |  | 6, 6, 6 |
| Sn 72 | 2.295 | 11.177 | 0.358 | held |  | 6, 6, 6 |
| Sn 73 | 1.592 | 7.386 | 0.582 | held |  | 6, 6, 6 |
| Sn 74 | 6.049 | 0.914 | 2.385 | held |  | 6, 6, 6 |
| Sn 75 | 0.231 | 4.644 | 2.442 | held |  | 6, 6, 6 |
| Sn 76 | 4.021 | 10.184 | 4.501 | 0.286 | +0.036 | 6, 5, 4 |
| Sn 77 | 3.123 | 6.180 | 4.598 | 0.095 | −0.091 | 6, 5, 5 |
| Sn 78 | 1.704 | 3.418 | 6.342 | 0.216 | −0.208 | 6, 4, 5 |

These are the cut slab's bonds that have an atom within 2 Å of the outermost ones, with the same pairs of atoms after relaxing.

| Bond | Count | Mean and range as cut (Å) | Relaxed (Å) |
| --- | --- | --- | --- |
| B–F | 9 | 1.410 (1.39 to 1.43) | 1.408 (1.35 to 1.49) |
| B–O | 3 | 1.450 (1.44 to 1.45) | 1.470 (1.44 to 1.49) |
| Sn–O | 1 | 2.270 (2.27) | 2.188 (2.19) |
| Sn–F | 12 | 2.464 (2.14 to 2.80) | 2.298 (2.12 to 2.78) |

No surface stress is taken from this slab, since a held atom is under more than 0.5 eV/Å or has lost a neighbour.

By Tersoff and Hamann's rule, an STM's current follows the density of the states between the Fermi level and the bias, at the tip. The tip is set to follow the density that those states have on average 2.5 Å above the outermost atom, or 8 times their largest near 5 Å if that is more. From VASP's partial densities the program returned:

| States | Window on the slab's zero (eV) | Levels in it | Density followed (e/Å³) | Lowest and highest tip (Å) | Corrugation (Å) |
| --- | --- | --- | --- | --- | --- |
| filled | −4.10 to −3.59 | 8 | 9.34e−06 | −1.84 and 2.42 | at least 4.26 |
| empty | 0.83 to 1.34 | 11 | 1.42e−04 | −1.03 and 3.54 | at least 4.57 |

The tip is kept between −2.0 and 5 Å. An image that rests on few levels depends on the k-mesh. A crystal with a gap would have to be doped, or be a thin film on a conductor, to be imaged.

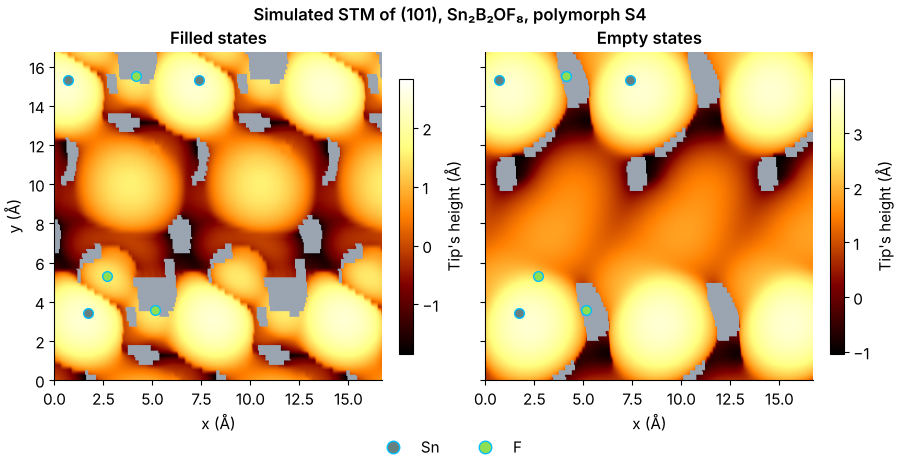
The (101) slab's upper side in a simulated constant-current STM, from its filled and empty states within 0.5 eV of the gap. Heights are from the outermost atom, and the atoms within 1.2 Å of that are marked in the left half. In the grey areas the tip came within 1.5 Å of an atom, or within 0.15 Å of its lowest allowed height, before it reached that current, and gaps of under about 1 Å between such areas are grey too.

### What the slabs give

| Face | DFT (J/m²) | PET-MAD (J/m²) | Ratio | 2γ in DFT (meV/Å²) |
| --- | --- | --- | --- | --- |
| (011) | 0.179 | 0.152 | 1.18 | 22.4 |
| (1 1 −1) | 0.312 | 0.289 | 1.08 | 38.9 |
| (101) | 0.331 | 0.314 | 1.05 | 41.3 |

The errors of (011) in J/m² are 0.001 for further relaxation, 0.000 for the thickness and 0.000 for the mesh, which combine as √(0.001² + 0.000² + 0.000²) = 0.001 (rounded up to 0.01). The errors of (1 1 −1) in J/m² are 0.000 for further relaxation, 0.003 for the thickness and 0.000 for the mesh, which combine as √(0.000² + 0.003² + 0.000²) = 0.003 (rounded up to 0.01). The errors of (101) in J/m² are 0.000 for further relaxation, 0.015 for the thickness and 0.000 for the mesh, which combine as √(0.000² + 0.015² + 0.000²) = 0.015. The mesh's was found on (011), and is taken for every face. The error bars cover further relaxation, the thickness and the mesh. They don't cover the functional's own error.

The least work that parts the crystal along (011) is that of making two faces, 2γ = 0.359 J/m². A real crack takes more. Since that cut breaks no bond of the first shells, it is also the energy of peeling thick flakes apart there.

### Result

Of the 3 faces calculated in r²SCAN+rVV10, the lowest is (011) at 0.18 ± 0.01 J/m², with F outermost on top and F and Sn below. Its cut breaks no bond of the crystal's first shells. Making two such faces takes 2γ = 0.36 J/m², or 22 meV/Å². Next come (1 1 −1) at 0.31 ± 0.01 and (101) at 0.33 ± 0.01 J/m². PET-MAD gives 0.15, 0.29 and 0.31 for these. The error bars cover further relaxation, the thickness and the mesh. They don't cover the functional's own error. In PET-MAD the 11 faces run from 0.15 to 0.77 J/m².

By PET-MAD's energies the equilibrium crystal has the most area on (011) (51% of its area), (1 1 −1) (20%) and (101) (16%), with a mean of 0.24 J/m².

### Limits

The faces are clean, in vacuum and at 0 K, and have the crystal's own composition. A rearrangement that one shake missed, a reconstruction in a larger cell, another termination or adsorbed molecules could lower them. The two sides of (011) differ, so its energy is their mean. The two sides of (1 1 −1) differ, so its energy is their mean. The two sides of (101) differ, so its energy is their mean. In PET-MAD an atom moves over 2 Å on (0 1 −2), which may be a reaction. DFT didn't check that, and the ranking depends on it.

Further known sources of error: the slab's atoms that were held still.

## Band edges against the vacuum of Sn₂B₂OF₈, polymorph S4

### Set-up

The slabs are cut from polymorph S4, in its state S8, as DFT relaxed it. The slabs are those of the surface energies, with the same indices.

A crystal's levels have no zero of their own, so a slab ties them to the vacuum. A thin slab's own levels are moved by its faces and by confinement, so the crystal's edges are carried into it instead, by the potential at the cores of the atoms in its middle. The ionisation energy runs from the valence top to the vacuum, and the electron affinity from the conduction bottom. Both depend on the face, through its dipole.

### The crystal

In r²SCAN+rVV10 on a 6×4×2 mesh, VASP printed the potential at each atom's core, and the levels at the k-points of the two edges:

```
 average (electrostatic) potential at core
       1 -32.2586       2 -32.2071       3 -32.2557       4 -32.2307       5-122.0058
       6-121.9873       7-120.1618       8-120.3760       9-120.1020      10-120.1862
      11-120.2419      12-120.1972      13-120.4349      14-120.3635      15-120.1853
      16-120.1714      17-120.1090      18-120.3364      19-120.2110      20-120.2510
      21-120.5887      22-120.4227      23 -83.4293      24 -83.6418      25 -83.4258
      26 -83.6666

 k-point    25 :       0.0000    0.5000    0.5000
  band No.  band energies     occupation 
     94      -0.0199      2.00000
     95       0.4493      2.00000
     96       1.0680      2.00000
     97       5.8660      0.00000
     98       6.4339      0.00000
     99       6.6135      0.00000

 k-point    17 :       0.3333    0.0000    0.5000
  band No.  band energies     occupation 
     94       0.2018      2.00000
     95       0.6338      2.00000
     96       0.9040      2.00000
     97       5.7730      0.00000
     98       6.3241      0.00000
     99       6.6199      0.00000
```

The highest filled level is 1.068 eV and the lowest empty one 5.773, on the crystal's own zero. The band structure of this state, which has more k-points and is given with its DFT results, found its top 0.000 eV above the mesh's, so at 1.068 eV, and a gap of 4.705.

### The (011) face

The slab has 78 atoms in 3 repeats of the crystal, and as cut is 15.1 Å thick. No thicker one was run in DFT.

This is VASP's electrostatic energy of an electron, averaged over planes, on the slab's own zero. Each pair is a height above the slab's middle in Å and the energy in eV.

```
−14.20 4.528; −13.70 4.528; −13.20 4.528; −12.70 4.528; −12.20 4.529; −11.70 4.529; −11.20 4.531; −10.70 4.532; −10.20 4.533; −9.70 4.528; −9.20 4.488; −8.70 4.278; −8.20 3.201; −7.70 −2.091; −7.20 −6.807; −6.70 −5.193; −6.20 −4.337; −5.70 −3.842; −5.20 −2.249; −4.70 −4.666; −4.20 −8.867; −3.70 −5.666; −3.20 1.324; −2.70 2.922; −2.20 −1.295; −1.70 −6.385; −1.20 −5.659; −0.70 −4.359; −0.20 −4.034; 0.30 −2.078; 0.80 −4.064; 1.30 −8.464; 1.80 −6.744; 2.30 0.285; 2.80 2.982; 3.30 −0.171; 3.80 −6.071; 4.30 −6.120; 4.80 −4.312; 5.30 −4.271; 5.80 −2.701; 6.30 −3.611; 6.80 −7.972; 7.30 −6.899; 7.80 −0.202; 8.30 3.975; 8.80 4.624; 9.30 4.734; 9.80 4.754; 10.30 4.758; 10.80 4.760; 11.30 4.762; 11.80 4.763; 12.30 4.763; 12.80 4.764; 13.30 4.765; 13.80 4.765; 14.30 4.765
```

The vacuum level, read 1.5 Å from the cell's edge, is 4.528 eV below the slab and 4.765 above it. It changes by 0.001 eV over the next 0.7 Å inward.

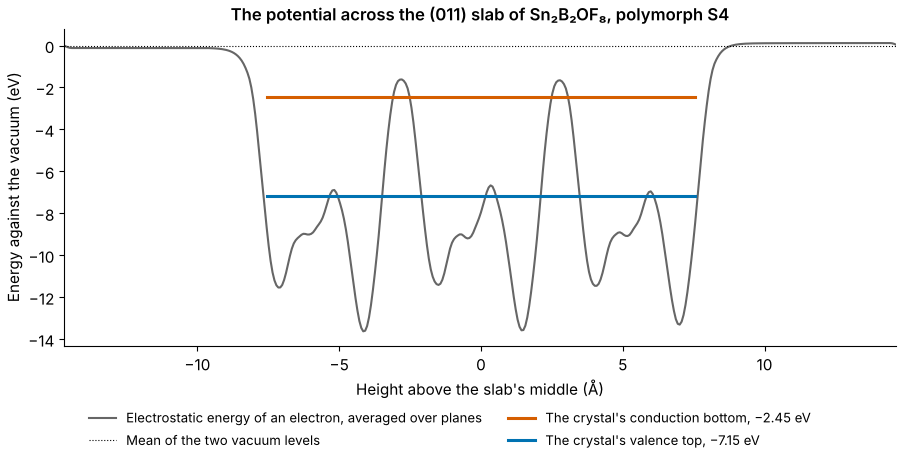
The potential across the (011) slab in r²SCAN+rVV10, with the crystal's band edges placed on it. The step at the cell's edge is the dipole correction.

VASP printed the potential at each atom's core, and the levels at the k-points of the slab's highest filled one and its lowest empty one:

```
 average (electrostatic) potential at core
       1 -35.6731       2 -35.6413       3 -35.8325       4 -35.8226       5 -35.7957
       6 -35.7632       7 -35.8344       8 -35.8150       9 -35.7881      10 -35.7829
      11 -35.5182      12 -35.5132      13-125.6373      14-125.6493      15-125.5506
      16-125.5837      17-125.4576      18-125.4707      19-123.5560      20-123.5571
      21-123.4410      22-123.4719      23-124.0093      24-123.8629      25-123.9295
      26-123.8842      27-123.7867      28-123.7359      29-124.1329      30-124.0149
      31-123.7708      32-123.8139      33-123.6980      34-123.8865      35-123.7853
      36-123.7833      37-123.7173      38-123.7297      39-123.9116      40-123.7828
      41-123.9912      42-123.9345      43-123.6909      44-123.6996      45-124.1461
      46-124.0129      47-123.7798      48-123.8157      49-123.7300      50-123.9493
      51-123.7965      52-123.8071      53-123.6854      54-123.7121      55-123.9868
      56-123.9936      57-124.0748      58-124.0808      59-123.7700      60-123.8011
      61-123.8643      62-123.8749      63-123.3484      64-123.3270      65-123.3589
      66-123.3491      67 -87.1212      68 -87.1096      69 -87.3041      70 -87.2879
      71 -87.0061      72 -87.0278      73 -87.2518      74 -87.2488      75 -87.0043
      76 -87.0177      77 -87.2961      78 -87.2990

 k-point     1 :       0.0000    0.0000    0.0000
  band No.  band energies     occupation 
    286      -2.8761      2.00000
    287      -2.6434      2.00000
    288      -2.6278      2.00000
    289       2.3425      0.00000
    290       2.4544      0.00000
    291       2.5541      0.00000

 k-point     2 :       0.3333    0.0000    0.0000
  band No.  band energies     occupation 
    286      -2.8101      2.00000
    287      -2.7277      2.00000
    288      -2.6819      2.00000
    289       2.2426      0.00000
    290       2.3186      0.00000
    291       2.4478      0.00000
```

The potential at each atom's core, in eV, is compared with that at the same site of the crystal. The atoms marked as inner give the shift between the two zeros, and the others show how far the face's influence reaches.

| Atom | Height (Å) | In the slab | In the crystal | Shift | Inner |
| --- | --- | --- | --- | --- | --- |
| F 19 | −7.57 | −123.556 | −120.211 | −3.345 |  |
| F 20 | −7.53 | −123.557 | −120.242 | −3.315 |  |
| F 21 | −7.12 | −123.441 | −120.162 | −3.279 |  |
| F 22 | −7.11 | −123.472 | −120.185 | −3.287 |  |
| Sn 67 | −7.10 | −87.121 | −83.426 | −3.695 |  |
| Sn 68 | −7.08 | −87.110 | −83.429 | −3.680 |  |
| B 1 | −6.55 | −35.673 | −32.231 | −3.442 |  |
| B 2 | −6.53 | −35.641 | −32.207 | −3.434 |  |
| F 23 | −6.30 | −124.009 | −120.336 | −3.673 |  |
| F 24 | −6.29 | −123.863 | −120.186 | −3.677 |  |
| O 14 | −5.81 | −125.649 | −122.006 | −3.644 |  |
| O 13 | −5.80 | −125.637 | −121.987 | −3.650 |  |
| F 25 | −5.70 | −123.930 | −120.423 | −3.507 |  |
| F 26 | −5.67 | −123.884 | −120.364 | −3.521 |  |
| F 27 | −5.20 | −123.787 | −120.109 | −3.678 |  |
| F 28 | −5.17 | −123.736 | −120.102 | −3.634 |  |
| B 3 | −4.42 | −35.833 | −32.259 | −3.574 |  |
| B 4 | −4.41 | −35.823 | −32.256 | −3.567 |  |
| F 29 | −4.31 | −124.133 | −120.589 | −3.544 |  |
| F 30 | −4.30 | −124.015 | −120.435 | −3.580 |  |
| Sn 69 | −4.26 | −87.304 | −83.667 | −3.638 |  |
| Sn 70 | −4.22 | −87.288 | −83.642 | −3.646 |  |
| F 31 | −3.91 | −123.771 | −120.197 | −3.574 |  |
| F 32 | −3.90 | −123.814 | −120.251 | −3.563 |  |
| F 34 | −3.59 | −123.886 | −120.376 | −3.510 |  |
| F 33 | −3.58 | −123.698 | −120.171 | −3.527 |  |
| F 35 | −2.00 | −123.785 | −120.211 | −3.574 | yes |
| F 36 | −1.98 | −123.783 | −120.242 | −3.541 | yes |
| F 37 | −1.53 | −123.717 | −120.162 | −3.555 | yes |
| Sn 71 | −1.53 | −87.006 | −83.426 | −3.580 | yes |
| F 38 | −1.51 | −123.730 | −120.185 | −3.544 | yes |
| Sn 72 | −1.50 | −87.028 | −83.429 | −3.599 | yes |
| B 5 | −0.94 | −35.796 | −32.231 | −3.565 | yes |
| B 6 | −0.94 | −35.763 | −32.207 | −3.556 | yes |
| F 39 | −0.71 | −123.912 | −120.336 | −3.575 | yes |
| F 40 | −0.69 | −123.783 | −120.186 | −3.597 | yes |
| O 15 | −0.22 | −125.551 | −121.987 | −3.563 | yes |
| O 16 | −0.22 | −125.584 | −122.006 | −3.578 | yes |
| F 41 | −0.13 | −123.991 | −120.423 | −3.569 | yes |
| F 42 | −0.12 | −123.934 | −120.364 | −3.571 | yes |
| F 43 | 0.41 | −123.691 | −120.109 | −3.582 | yes |
| F 44 | 0.44 | −123.700 | −120.102 | −3.598 | yes |
| B 7 | 1.16 | −35.834 | −32.259 | −3.576 | yes |
| B 8 | 1.16 | −35.815 | −32.256 | −3.559 | yes |
| F 45 | 1.26 | −124.146 | −120.589 | −3.557 | yes |
| F 46 | 1.28 | −124.013 | −120.435 | −3.578 | yes |
| Sn 73 | 1.34 | −87.252 | −83.667 | −3.585 | yes |
| Sn 74 | 1.38 | −87.249 | −83.642 | −3.607 | yes |
| F 47 | 1.68 | −123.780 | −120.197 | −3.583 | yes |
| F 48 | 1.68 | −123.816 | −120.251 | −3.565 | yes |
| F 49 | 2.00 | −123.730 | −120.171 | −3.559 | yes |
| F 50 | 2.00 | −123.949 | −120.376 | −3.573 | yes |
| F 51 | 3.60 | −123.796 | −120.211 | −3.585 |  |
| F 52 | 3.62 | −123.807 | −120.242 | −3.565 |  |
| Sn 75 | 4.05 | −87.004 | −83.426 | −3.579 |  |
| F 54 | 4.05 | −123.712 | −120.185 | −3.527 |  |
| Sn 76 | 4.06 | −87.018 | −83.429 | −3.588 |  |
| F 53 | 4.07 | −123.685 | −120.162 | −3.524 |  |
| B 9 | 4.65 | −35.788 | −32.231 | −3.557 |  |
| B 10 | 4.67 | −35.783 | −32.207 | −3.576 |  |
| F 55 | 4.86 | −123.987 | −120.336 | −3.650 |  |
| F 56 | 4.89 | −123.994 | −120.186 | −3.807 |  |
| O 18 | 5.37 | −125.471 | −122.006 | −3.465 |  |
| O 17 | 5.37 | −125.458 | −121.987 | −3.470 |  |
| F 57 | 5.47 | −124.075 | −120.423 | −3.652 |  |
| F 58 | 5.49 | −124.081 | −120.364 | −3.717 |  |
| F 59 | 5.97 | −123.770 | −120.109 | −3.661 |  |
| F 60 | 5.99 | −123.801 | −120.102 | −3.699 |  |
| B 11 | 6.77 | −35.518 | −32.259 | −3.260 |  |
| B 12 | 6.77 | −35.513 | −32.256 | −3.258 |  |
| F 61 | 6.81 | −123.864 | −120.589 | −3.276 |  |
| F 62 | 6.82 | −123.875 | −120.435 | −3.440 |  |
| Sn 77 | 6.88 | −87.296 | −83.667 | −3.629 |  |
| Sn 78 | 6.91 | −87.299 | −83.642 | −3.657 |  |
| F 63 | 7.23 | −123.348 | −120.197 | −3.151 |  |
| F 64 | 7.24 | −123.327 | −120.251 | −3.076 |  |
| F 66 | 7.60 | −123.349 | −120.376 | −2.973 |  |
| F 65 | 7.60 | −123.359 | −120.171 | −3.188 |  |

The 26 inner atoms' mean shift is −3.573 eV, with a scatter of 0.016 about a slope that, if it went on, would drop 0.02 eV from the middle to a side.

So the crystal's valence top lies at 1.068 + (−3.573) = −2.505 eV on the slab's zero. The ionisation energy is 4.646 − (−2.505) = 7.151 eV, as the mean of 7.03 below and 7.27 above. The electron affinity is that less the gap, 7.151 − 4.705 = 2.446 eV.

To test the mesh, the slab's starting geometry is run on 3×1×1 and on 4×2×1. The cores' potentials and the planar averages, on each in turn:

```
 average (electrostatic) potential at core
       1 -35.6791       2 -35.6591       3 -35.8222       4 -35.8120       5 -35.7768
       6 -35.7376       7 -35.8107       8 -35.7935       9 -35.7805      10 -35.7773
      11 -35.4841      12 -35.4780      13-125.6480      14-125.6533      15-125.5217
      16-125.5547      17-125.4210      18-125.4360      19-123.5780      20-123.5963
      21-123.4679      22-123.4697      23-124.0152      24-123.8865      25-123.9282
      26-123.8810      27-123.7712      28-123.7136      29-124.1237      30-123.9835
      31-123.7516      32-123.8029      33-123.6574      34-123.8788      35-123.7690
      36-123.7563      37-123.6941      38-123.7174      39-123.8776      40-123.7440
      41-123.9669      42-123.9050      43-123.6599      44-123.6620      45-124.1232
      46-123.9855      47-123.7632      48-123.7999      49-123.7057      50-123.9202
      51-123.7939      52-123.8147      53-123.6810      54-123.6917      55-123.9404
      56-123.9491      57-124.1032      58-124.1005      59-123.8001      60-123.8377
      61-123.8413      62-123.8494      63-123.3392      64-123.3259      65-123.2620
      66-123.2620      67 -87.1748      68 -87.1597      69 -87.2540      70 -87.2564
      71 -86.9721      72 -86.9893      73 -87.2203      74 -87.2108      75 -86.9650
      76 -86.9757      77 -87.2841      78 -87.2891

−13.20 4.460; −11.70 4.464; −10.20 4.470; −8.70 4.225; −7.20 −6.839; −5.70 −3.887; −4.20 −8.770; −2.70 2.925; −1.20 −5.625; 0.30 −2.043; 1.80 −6.715; 3.30 −0.389; 4.80 −4.249; 6.30 −3.735; 7.80 −0.001; 9.30 4.763; 10.80 4.781; 12.30 4.779; 13.80 4.778

 average (electrostatic) potential at core
       1 -35.6784       2 -35.6583       3 -35.8226       4 -35.8123       5 -35.7794
       6 -35.7402       7 -35.8136       8 -35.7964       9 -35.7833      10 -35.7801
      11 -35.4866      12 -35.4805      13-125.6487      14-125.6541      15-125.5242
      16-125.5572      17-125.4238      18-125.4388      19-123.5781      20-123.5964
      21-123.4681      22-123.4700      23-124.0150      24-123.8865      25-123.9283
      26-123.8811      27-123.7723      28-123.7154      29-124.1249      30-123.9848
      31-123.7528      32-123.8039      33-123.6587      34-123.8801      35-123.7712
      36-123.7587      37-123.6965      38-123.7197      39-123.8802      40-123.7468
      41-123.9692      42-123.9075      43-123.6628      44-123.6652      45-124.1261
      46-123.9885      47-123.7658      48-123.8026      49-123.7086      50-123.9230
      51-123.7966      52-123.8174      53-123.6837      54-123.6943      55-123.9436
      56-123.9522      57-124.1055      58-124.1029      59-123.8029      60-123.8406
      61-123.8442      62-123.8523      63-123.3421      64-123.3289      65-123.2655
      66-123.2655      67 -87.1729      68 -87.1579      69 -87.2533      70 -87.2558
      71 -86.9736      72 -86.9908      73 -87.2224      74 -87.2129      75 -86.9675
      76 -86.9781      77 -87.2863      78 -87.2911

−13.20 4.463; −11.70 4.466; −10.20 4.473; −8.70 4.228; −7.20 −6.838; −5.70 −3.887; −4.20 −8.770; −2.70 2.925; −1.20 −5.627; 0.30 −2.045; 1.80 −6.716; 3.30 −0.390; 4.80 −4.251; 6.30 −3.736; 7.80 −0.002; 9.30 4.763; 10.80 4.780; 12.30 4.778; 13.80 4.777
```

The vacuum level less the inner cores' mean is 4.619 − (−104.755) = 109.374 eV on the first, and 4.620 − (−104.758) = 109.378 on the second.

At each point of the relaxation the driver returned the mean vacuum level and the held cores' mean potential, in eV.

| Point | Vacuum | Cores | Difference |
| --- | --- | --- | --- |
| 1 | 4.619 | −104.755 | 109.374 |
| 2 | 4.646 | −104.782 | 109.428 |

For both energies the error in eV is 0.016 for the inner cores' scatter, 0.020 for the field inside, 0.054 for the last step of the relaxation and 0.004 for the mesh, which combine as √(0.016² + 0.020² + 0.054² + 0.004²) = 0.060. The slab's highest filled level lies 0.12 eV below the crystal's valence top. Within the atoms' spheres it is 40% F p, 39% Sn s and 11% Sn p, with 19% on the 41% of the atoms that lie within 2.5 Å of the outermost. The slab's lowest empty level lies 0.04 eV above the crystal's conduction bottom. Within the atoms' spheres it is 74% Sn p, 10% F p and 8% F s, with 20% on the 41% of the atoms that lie within 2.5 Å of the outermost.

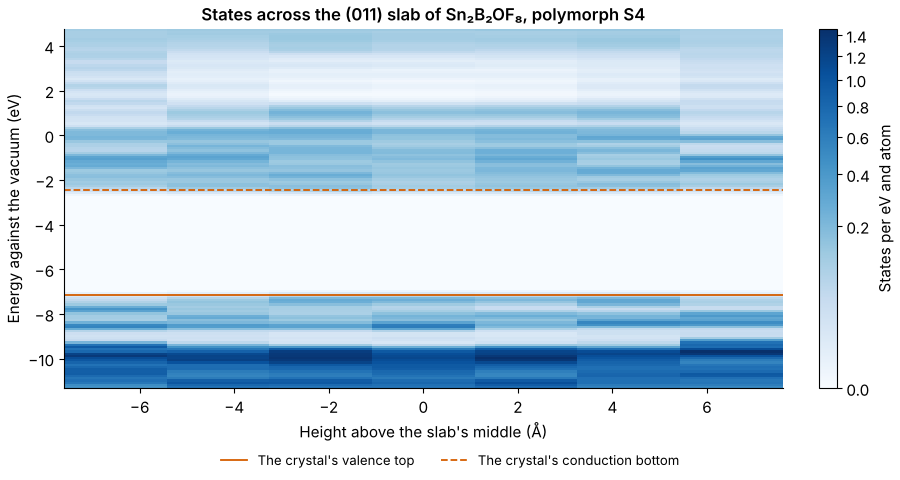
The density of states in slices across the (011) slab in r²SCAN+rVV10, counting only what lies within the atoms' spheres, with each atom shared between its two nearest slices. It comes from a 3×1×1 mesh with each level broadened by a Gaussian of 0.1 eV, so edges are blurred and a wide band can show false dips. The colour scale is stretched at its low end, so that faint states show.

These are the states per eV and atom near the edges, by slices of height in Å. Energies are in eV from the crystal's valence top.

| Energy | −7.6 to −5.4 | −5.4 to −3.3 | −3.3 to −1.1 | −1.1 to 1.1 | 1.1 to 3.3 | 3.3 to 5.4 | 5.4 to 7.6 |
| --- | --- | --- | --- | --- | --- | --- | --- |
| −2.32 | 0.928 | 0.449 | 0.423 | 0.260 | 0.456 | 0.320 | 0.750 |
| −2.12 | 0.218 | 0.059 | 0.023 | 0.015 | 0.027 | 0.059 | 0.706 |
| −1.92 | 0.030 | 0.031 | 0.022 | 0.032 | 0.020 | 0.021 | 0.114 |
| −1.72 | 0.033 | 0.031 | 0.017 | 0.020 | 0.015 | 0.030 | 0.043 |
| −1.52 | 0.269 | 0.173 | 0.173 | 0.320 | 0.094 | 0.055 | 0.053 |
| −1.32 | 0.524 | 0.373 | 0.329 | 0.602 | 0.248 | 0.459 | 0.397 |
| −1.12 | 0.103 | 0.176 | 0.127 | 0.176 | 0.153 | 0.325 | 0.325 |
| −0.92 | 0.115 | 0.256 | 0.149 | 0.227 | 0.263 | 0.229 | 0.392 |
| −0.72 | 0.332 | 0.118 | 0.096 | 0.108 | 0.092 | 0.073 | 0.139 |
| −0.52 | 0.266 | 0.116 | 0.106 | 0.073 | 0.041 | 0.096 | 0.044 |
| −0.32 | 0.084 | 0.153 | 0.256 | 0.203 | 0.150 | 0.301 | 0.099 |
| −0.12 | 0.033 | 0.080 | 0.205 | 0.204 | 0.166 | 0.208 | 0.063 |
| 0.08 | 0.002 | 0.005 | 0.013 | 0.013 | 0.011 | 0.012 | 0.004 |
| 0.28 | 0.000 | 0.000 | 0.000 | 0.000 | 0.000 | 0.000 | 0.000 |
| 0.48 | 0.000 | 0.000 | 0.000 | 0.000 | 0.000 | 0.000 | 0.000 |
| 0.68 | 0.000 | 0.000 | 0.000 | 0.000 | 0.000 | 0.000 | 0.000 |
| 0.88 | 0.000 | 0.000 | 0.000 | 0.000 | 0.000 | 0.000 | 0.000 |
| 3.28 | 0.000 | 0.000 | 0.000 | 0.000 | 0.000 | 0.000 | 0.000 |
| 3.48 | 0.000 | 0.000 | 0.000 | 0.000 | 0.000 | 0.000 | 0.000 |
| 3.68 | 0.000 | 0.000 | 0.000 | 0.000 | 0.000 | 0.000 | 0.000 |
| 3.88 | 0.000 | 0.000 | 0.000 | 0.000 | 0.000 | 0.000 | 0.000 |
| 4.08 | 0.000 | 0.000 | 0.000 | 0.000 | 0.000 | 0.000 | 0.000 |
| 4.28 | 0.000 | 0.000 | 0.000 | 0.000 | 0.000 | 0.000 | 0.000 |
| 4.48 | 0.001 | 0.001 | 0.002 | 0.001 | 0.001 | 0.001 | 0.000 |
| 4.68 | 0.029 | 0.059 | 0.083 | 0.055 | 0.069 | 0.052 | 0.025 |
| 4.88 | 0.107 | 0.163 | 0.171 | 0.117 | 0.154 | 0.166 | 0.103 |
| 5.08 | 0.122 | 0.135 | 0.127 | 0.091 | 0.127 | 0.137 | 0.099 |
| 5.28 | 0.170 | 0.178 | 0.230 | 0.138 | 0.150 | 0.123 | 0.106 |
| 5.48 | 0.141 | 0.179 | 0.208 | 0.138 | 0.186 | 0.276 | 0.190 |
| 5.68 | 0.208 | 0.169 | 0.167 | 0.142 | 0.206 | 0.230 | 0.326 |
| 5.88 | 0.262 | 0.183 | 0.136 | 0.125 | 0.174 | 0.099 | 0.179 |
| 6.08 | 0.350 | 0.306 | 0.159 | 0.194 | 0.300 | 0.134 | 0.457 |
| 6.28 | 0.205 | 0.284 | 0.179 | 0.158 | 0.212 | 0.105 | 0.148 |
| 6.48 | 0.071 | 0.160 | 0.223 | 0.189 | 0.254 | 0.214 | 0.051 |
| 6.68 | 0.092 | 0.224 | 0.196 | 0.118 | 0.126 | 0.109 | 0.039 |
| 6.88 | 0.138 | 0.142 | 0.131 | 0.123 | 0.173 | 0.165 | 0.180 |
| 7.08 | 0.222 | 0.204 | 0.221 | 0.152 | 0.184 | 0.297 | 0.298 |

### The (1 1 −1) face

The slab has 78 atoms in 3 repeats of the crystal, and as cut is 10.2 Å thick. No thicker one was run in DFT.

This is VASP's electrostatic energy of an electron, averaged over planes, on the slab's own zero. Each pair is a height above the slab's middle in Å and the energy in eV.

```
−11.73 3.506; −11.23 3.506; −10.73 3.507; −10.23 3.507; −9.73 3.507; −9.23 3.508; −8.73 3.509; −8.23 3.510; −7.73 3.511; −7.23 3.507; −6.73 3.480; −6.23 3.327; −5.73 2.486; −5.23 −2.297; −4.73 −7.735; −4.23 −6.780; −3.73 −5.624; −3.23 −6.127; −2.73 −8.964; −2.23 −0.354; −1.73 0.043; −1.23 −5.277; −0.73 −6.920; −0.23 −5.664; 0.27 −4.104; 0.77 −6.937; 1.27 −6.496; 1.77 1.095; 2.27 0.248; 2.77 −5.677; 3.27 −7.535; 3.77 −5.653; 4.27 −5.041; 4.77 −7.312; 5.27 −2.227; 5.77 3.565; 6.27 4.351; 6.77 4.470; 7.27 4.491; 7.77 4.496; 8.27 4.498; 8.77 4.499; 9.27 4.500; 9.77 4.500; 10.27 4.501; 10.77 4.501; 11.27 4.501; 11.77 4.501
```

The vacuum level, read 1.5 Å from the cell's edge, is 3.507 eV below the slab and 4.501 above it. It changes by 0.001 eV over the next 0.7 Å inward.

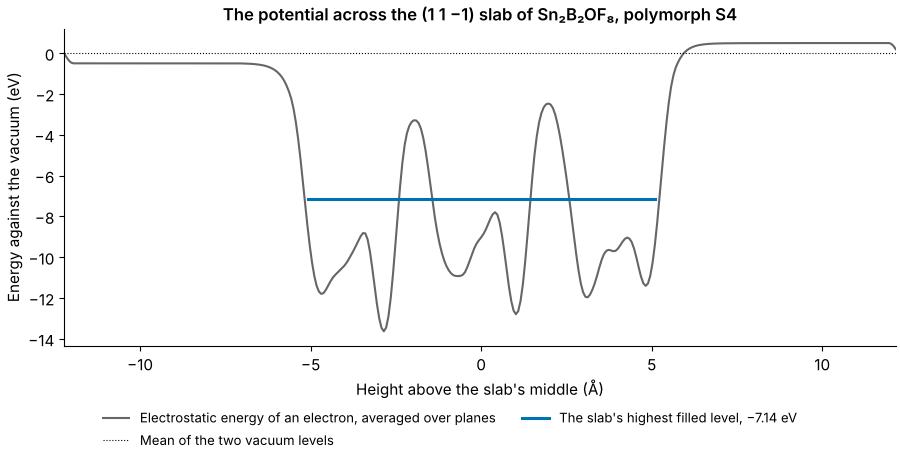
The potential across the (1 1 −1) slab in r²SCAN+rVV10, with the slab's own highest filled level. The step at the cell's edge is the dipole correction.

VASP printed the potential at each atom's core, and the levels at the k-points of the slab's highest filled one and its lowest empty one:

```
 average (electrostatic) potential at core
       1 -36.8340       2 -36.8955       3 -37.0018       4 -36.8202       5 -36.7708
       6 -36.7522       7 -36.8436       8 -36.7435       9 -36.3111      10 -36.2445
      11 -36.2319      12 -36.3715      13-126.9525      14-126.8566      15-126.6598
      16-126.5833      17-126.0573      18-126.1419      19-124.6844      20-124.2780
      21-124.8671      22-124.6859      23-124.6011      24-124.4374      25-124.9329
      26-124.8902      27-124.8263      28-124.8996      29-125.4254      30-125.5494
      31-124.9960      32-124.8152      33-125.5170      34-125.2260      35-124.9674
      36-124.4904      37-124.9556      38-124.7752      39-124.9652      40-124.9280
      41-124.9006      42-124.9017      43-124.4976      44-124.4823      45-124.3150
      46-124.2400      47-124.7558      48-124.6257      49-124.9642      50-124.8183
      51-124.5098      52-124.9100      53-124.4158      54-124.5313      55-124.2247
      56-124.6168      57-124.5968      58-124.7492      59-123.8652      60-123.7679
      61-124.0095      62-123.8689      63-124.0202      64-124.0772      65-124.5651
      66-124.6172      67 -88.5122      68 -88.3013      69 -88.6165      70 -88.3968
      71 -88.2783      72 -88.1422      73 -88.0281      74 -88.1321      75 -87.4884
      76 -87.6675      77 -87.7965      78 -87.9599

 k-point     1 :       0.0000    0.0000    0.0000
  band No.  band energies     occupation 
    286      -3.6657      2.00000
    287      -3.5214      2.00000
    288      -3.1352      2.00000
    289       0.5436      0.00000
    290       0.8889      0.00000
    291       1.2426      0.00000
```

The potential at each atom's core, in eV, is compared with that at the same site of the crystal. The atoms marked as inner give the shift between the two zeros, and the others show how far the face's influence reaches.

| Atom | Height (Å) | In the slab | In the crystal | Shift | Inner |
| --- | --- | --- | --- | --- | --- |
| F 22 | −4.97 | −124.686 | −120.109 | −4.577 |  |
| F 19 | −4.97 | −124.684 | −120.242 | −4.442 |  |
| F 20 | −4.95 | −124.278 | −120.102 | −4.176 |  |
| F 21 | −4.89 | −124.867 | −120.211 | −4.656 |  |
| F 23 | −4.72 | −124.601 | −120.171 | −4.430 |  |
| Sn 68 | −4.72 | −88.301 | −83.429 | −4.872 |  |
| Sn 67 | −4.70 | −88.512 | −83.426 | −5.086 |  |
| F 24 | −4.66 | −124.437 | −120.376 | −4.061 |  |
| F 25 | −4.40 | −124.933 | −120.423 | −4.510 |  |
| F 26 | −4.37 | −124.890 | −120.364 | −4.527 |  |
| B 1 | −4.01 | −36.834 | −32.207 | −4.627 |  |
| B 2 | −3.99 | −36.895 | −32.231 | −4.665 |  |
| O 14 | −3.94 | −126.857 | −122.006 | −4.851 |  |
| O 13 | −3.92 | −126.953 | −121.987 | −4.965 |  |
| B 3 | −3.61 | −37.002 | −32.256 | −4.746 |  |
| B 4 | −3.57 | −36.820 | −32.259 | −4.562 |  |
| Sn 69 | −3.09 | −88.617 | −83.667 | −4.950 |  |
| Sn 70 | −2.92 | −88.397 | −83.642 | −4.755 |  |
| F 30 | −2.86 | −125.549 | −120.336 | −5.213 |  |
| F 29 | −2.85 | −125.425 | −120.186 | −5.239 |  |
| F 33 | −2.83 | −125.517 | −120.589 | −4.928 |  |
| F 31 | −2.79 | −124.996 | −120.251 | −4.745 |  |
| F 27 | −2.78 | −124.826 | −120.162 | −4.665 |  |
| F 34 | −2.77 | −125.226 | −120.435 | −4.791 |  |
| F 32 | −2.75 | −124.815 | −120.197 | −4.618 |  |
| F 28 | −2.74 | −124.900 | −120.185 | −4.714 |  |
| F 35 | −1.22 | −124.967 | −120.242 | −4.725 | yes |
| F 36 | −1.20 | −124.490 | −120.102 | −4.388 | yes |
| F 37 | −1.19 | −124.956 | −120.211 | −4.745 | yes |
| F 38 | −1.11 | −124.775 | −120.109 | −4.666 | yes |
| Sn 71 | −1.03 | −88.278 | −83.426 | −4.853 | yes |
| Sn 72 | −1.00 | −88.142 | −83.429 | −4.713 | yes |
| F 39 | −0.68 | −124.965 | −120.171 | −4.794 | yes |
| F 40 | −0.67 | −124.928 | −120.376 | −4.552 | yes |
| F 41 | −0.57 | −124.901 | −120.423 | −4.478 | yes |
| F 42 | −0.53 | −124.902 | −120.364 | −4.538 | yes |
| B 5 | −0.21 | −36.771 | −32.207 | −4.564 | yes |
| B 6 | −0.21 | −36.752 | −32.231 | −4.522 | yes |
| O 15 | −0.12 | −126.660 | −121.987 | −4.672 | yes |
| O 16 | −0.10 | −126.583 | −122.006 | −4.578 | yes |
| B 7 | 0.36 | −36.844 | −32.256 | −4.588 | yes |
| B 8 | 0.39 | −36.743 | −32.259 | −4.485 | yes |
| Sn 73 | 0.70 | −88.028 | −83.667 | −4.361 | yes |
| Sn 74 | 0.97 | −88.132 | −83.642 | −4.490 | yes |
| F 43 | 0.99 | −124.498 | −120.162 | −4.336 | yes |
| F 44 | 1.00 | −124.482 | −120.185 | −4.297 | yes |
| F 45 | 1.05 | −124.315 | −120.186 | −4.129 | yes |
| F 46 | 1.06 | −124.240 | −120.336 | −3.904 | yes |
| F 47 | 1.10 | −124.756 | −120.251 | −4.505 | yes |
| F 48 | 1.11 | −124.626 | −120.197 | −4.428 | yes |
| F 49 | 1.21 | −124.964 | −120.589 | −4.376 | yes |
| F 50 | 1.22 | −124.818 | −120.435 | −4.383 | yes |
| F 52 | 2.65 | −124.910 | −120.102 | −4.808 |  |
| F 54 | 2.69 | −124.531 | −120.109 | −4.422 |  |
| Sn 76 | 2.95 | −87.668 | −83.429 | −4.238 |  |
| Sn 75 | 2.96 | −87.488 | −83.426 | −4.063 |  |
| F 53 | 2.96 | −124.416 | −120.211 | −4.205 |  |
| F 51 | 2.99 | −124.510 | −120.242 | −4.268 |  |
| F 56 | 3.14 | −124.617 | −120.376 | −4.241 |  |
| F 55 | 3.15 | −124.225 | −120.171 | −4.053 |  |
| F 58 | 3.17 | −124.749 | −120.364 | −4.386 |  |
| F 57 | 3.25 | −124.597 | −120.423 | −4.174 |  |
| O 17 | 3.77 | −126.057 | −121.987 | −4.070 |  |
| B 9 | 3.79 | −36.311 | −32.207 | −4.104 |  |
| O 18 | 3.80 | −126.142 | −122.006 | −4.136 |  |
| B 10 | 3.81 | −36.245 | −32.231 | −4.014 |  |
| B 11 | 4.24 | −36.232 | −32.256 | −3.976 |  |
| B 12 | 4.27 | −36.371 | −32.259 | −4.113 |  |
| Sn 78 | 4.50 | −87.960 | −83.642 | −4.318 |  |
| Sn 77 | 4.52 | −87.796 | −83.667 | −4.130 |  |
| F 61 | 4.68 | −124.010 | −120.186 | −3.823 |  |
| F 62 | 4.75 | −123.869 | −120.336 | −3.532 |  |
| F 63 | 4.92 | −124.020 | −120.251 | −3.769 |  |
| F 64 | 4.95 | −124.077 | −120.197 | −3.880 |  |
| F 59 | 5.05 | −123.865 | −120.162 | −3.703 |  |
| F 60 | 5.07 | −123.768 | −120.185 | −3.583 |  |
| F 66 | 5.07 | −124.617 | −120.435 | −4.182 |  |
| F 65 | 5.09 | −124.565 | −120.589 | −3.976 |  |

The 26 inner atoms' mean shift is −4.503 eV, with a scatter of 0.144 about a slope that, if it went on, would drop 0.82 eV from the middle to a side.

No band edges are taken from this face, since its two sides differ, and its middle holds a field of about 0.2 V/Å, in a slab 10 Å thick. Its own highest filled level lies 6.64 and 7.64 eV under the vacuum below and above.

### The (101) face

The slab has 78 atoms in 3 repeats of the crystal, and as cut is 14.0 Å thick. No thicker one was run in DFT.

This is VASP's electrostatic energy of an electron, averaged over planes, on the slab's own zero. Each pair is a height above the slab's middle in Å and the energy in eV.

```
−13.62 4.065; −13.12 4.065; −12.62 4.064; −12.12 4.064; −11.62 4.063; −11.12 4.063; −10.62 4.062; −10.12 4.061; −9.62 4.061; −9.12 4.060; −8.62 4.058; −8.12 4.043; −7.62 3.928; −7.12 2.997; −6.62 2.675; −6.12 0.865; −5.62 −3.534; −5.12 −4.531; −4.62 −2.916; −4.12 −2.965; −3.62 −6.568; −3.12 −6.745; −2.62 −3.075; −2.12 −3.457; −1.62 −6.419; −1.12 −7.211; −0.62 −2.577; −0.12 −2.131; 0.38 −5.795; 0.88 −8.017; 1.38 −3.661; 1.88 −2.659; 2.38 −5.488; 2.88 −7.315; 3.38 −3.712; 3.88 −1.687; 4.38 −5.661; 4.88 −6.561; 5.38 −3.818; 5.88 −0.495; 6.38 −0.469; 6.88 0.226; 7.38 2.273; 7.88 3.226; 8.38 3.359; 8.88 3.380; 9.38 3.383; 9.88 3.384; 10.38 3.384; 10.88 3.383; 11.38 3.383; 11.88 3.384; 12.38 3.384; 12.88 3.384; 13.38 3.384
```

The vacuum level, read 1.5 Å from the cell's edge, is 4.064 eV below the slab and 3.384 above it. It changes by 0.001 eV over the next 0.7 Å inward.

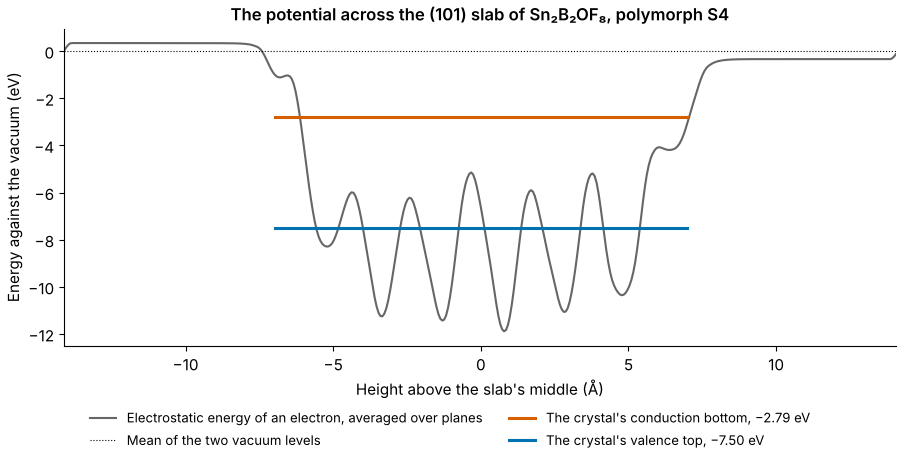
The potential across the (101) slab in r²SCAN+rVV10, with the crystal's band edges placed on it. The step at the cell's edge is the dipole correction.

VASP printed the potential at each atom's core, and the levels at the k-points of the slab's highest filled one and its lowest empty one:

```
 average (electrostatic) potential at core
       1 -36.3690       2 -37.0852       3 -37.2042       4 -37.3529       5 -37.1462
       6 -37.0548       7 -37.0126       8 -37.3495       9 -36.9377      10 -36.3480
      11 -37.0904      12 -37.1641      13-126.5918      14-126.9140      15-126.7857
      16-126.9415      17-126.4951      18-127.0806      19-123.9069      20-124.8298
      21-124.9275      22-124.8987      23-125.3687      24-124.1458      25-125.4793
      26-125.3532      27-124.6939      28-125.3203      29-125.4667      30-125.4289
      31-125.4920      32-125.0085      33-125.3729      34-125.2028      35-125.4574
      36-124.7940      37-125.4769      38-125.2282      39-124.8831      40-125.1220
      41-125.1906      42-124.9328      43-125.0673      44-124.7384      45-125.2681
      46-125.1328      47-125.3884      48-124.8659      49-125.1473      50-124.9001
      51-125.1175      52-125.0901      53-125.7749      54-124.5046      55-124.2390
      56-125.1183      57-125.2655      58-125.1656      59-125.5246      60-124.0499
      61-124.0495      62-125.1795      63-125.6026      64-124.7927      65-124.6440
      66-124.7323      67 -88.6722      68 -88.2179      69 -88.6616      70 -88.4851
      71 -88.3870      72 -88.1011      73 -88.5407      74 -88.1205      75 -88.2631
      76 -88.0091      77 -88.8136      78 -88.5051

 k-point     1 :       0.0000    0.0000    0.0000
  band No.  band energies     occupation 
    286      -3.9863      2.00000
    287      -3.8498      2.00000
    288      -3.6048      2.00000
    289       0.8396      0.00000
    290       1.0223      0.00000
    291       1.1025      0.00000
```

The potential at each atom's core, in eV, is compared with that at the same site of the crystal. The atoms marked as inner give the shift between the two zeros, and the others show how far the face's influence reaches.

| Atom | Height (Å) | In the slab | In the crystal | Shift | Inner |
| --- | --- | --- | --- | --- | --- |
| F 19 | −6.92 | −123.907 | −120.364 | −3.543 |  |
| F 20 | −5.77 | −124.830 | −120.242 | −4.588 |  |
| B 1 | −5.70 | −36.369 | −32.207 | −4.162 |  |
| F 21 | −5.67 | −124.927 | −120.336 | −4.591 |  |
| F 23 | −5.49 | −125.369 | −120.171 | −5.197 |  |
| Sn 67 | −5.38 | −88.672 | −83.667 | −5.006 |  |
| F 22 | −5.27 | −124.899 | −120.251 | −4.648 |  |
| F 24 | −5.12 | −124.146 | −120.162 | −3.984 |  |
| F 25 | −4.87 | −125.479 | −120.423 | −5.057 |  |
| B 2 | −4.77 | −37.085 | −32.256 | −4.830 |  |
| O 13 | −4.76 | −126.592 | −121.987 | −4.605 |  |
| Sn 68 | −4.05 | −88.218 | −83.426 | −4.792 |  |
| F 26 | −3.90 | −125.353 | −120.211 | −5.142 |  |
| B 3 | −3.65 | −37.204 | −32.231 | −4.974 |  |
| F 27 | −3.57 | −124.694 | −120.186 | −4.508 |  |
| F 28 | −3.52 | −125.320 | −120.109 | −5.211 |  |
| F 29 | −3.41 | −125.467 | −120.589 | −4.878 |  |
| Sn 69 | −3.40 | −88.662 | −83.642 | −5.020 |  |
| F 31 | −3.25 | −125.492 | −120.376 | −5.116 |  |
| F 30 | −3.19 | −125.429 | −120.197 | −5.232 |  |
| F 32 | −3.14 | −125.008 | −120.185 | −4.823 |  |
| F 33 | −2.86 | −125.373 | −120.364 | −5.009 |  |
| O 14 | −2.72 | −126.914 | −122.006 | −4.908 |  |
| B 4 | −2.61 | −37.353 | −32.259 | −5.094 | yes |
| F 34 | −1.90 | −125.203 | −120.242 | −4.961 | yes |
| Sn 70 | −1.72 | −88.485 | −83.667 | −4.819 | yes |
| Sn 71 | −1.67 | −88.387 | −83.429 | −4.958 | yes |
| B 5 | −1.66 | −37.146 | −32.207 | −4.939 | yes |
| F 35 | −1.50 | −125.457 | −120.102 | −5.355 | yes |
| F 36 | −1.48 | −124.794 | −120.336 | −4.458 | yes |
| F 37 | −1.24 | −125.477 | −120.435 | −5.042 | yes |
| F 38 | −1.14 | −125.228 | −120.251 | −4.977 | yes |
| F 39 | −1.13 | −124.883 | −120.171 | −4.712 | yes |
| F 40 | −1.11 | −125.122 | −120.162 | −4.960 | yes |
| F 41 | −0.82 | −125.191 | −120.423 | −4.768 | yes |
| O 15 | −0.73 | −126.786 | −121.987 | −4.798 | yes |
| B 6 | −0.59 | −37.055 | −32.256 | −4.799 | yes |
| F 42 | 0.21 | −124.933 | −120.211 | −4.722 | yes |
| Sn 72 | 0.36 | −88.101 | −83.426 | −4.675 | yes |
| B 7 | 0.41 | −37.013 | −32.231 | −4.782 | yes |
| F 43 | 0.54 | −125.067 | −120.186 | −4.881 | yes |
| Sn 73 | 0.58 | −88.541 | −83.642 | −4.899 | yes |
| F 44 | 0.65 | −124.738 | −120.109 | −4.629 | yes |
| F 45 | 0.82 | −125.268 | −120.589 | −4.679 | yes |
| F 46 | 0.92 | −125.133 | −120.197 | −4.936 | yes |
| F 47 | 0.92 | −125.388 | −120.376 | −5.012 | yes |
| F 48 | 0.93 | −124.866 | −120.185 | −4.681 | yes |
| F 49 | 1.24 | −125.147 | −120.364 | −4.784 | yes |
| O 16 | 1.34 | −126.942 | −122.006 | −4.936 | yes |
| B 8 | 1.49 | −37.349 | −32.259 | −5.091 | yes |
| F 50 | 2.21 | −124.900 | −120.242 | −4.658 | yes |
| Sn 74 | 2.38 | −88.121 | −83.667 | −4.454 | yes |
| Sn 75 | 2.44 | −88.263 | −83.429 | −4.834 | yes |
| B 9 | 2.44 | −36.938 | −32.207 | −4.731 | yes |
| F 51 | 2.61 | −125.118 | −120.102 | −5.016 | yes |
| F 52 | 2.63 | −125.090 | −120.336 | −4.754 | yes |
| F 53 | 2.89 | −125.775 | −120.435 | −5.340 |  |
| F 56 | 3.00 | −125.118 | −120.162 | −4.957 |  |
| F 54 | 3.01 | −124.505 | −120.251 | −4.254 |  |
| F 55 | 3.01 | −124.239 | −120.171 | −4.068 |  |
| F 57 | 3.30 | −125.266 | −120.423 | −4.843 |  |
| O 17 | 3.37 | −126.495 | −121.987 | −4.508 |  |
| B 10 | 3.60 | −36.348 | −32.256 | −4.092 |  |
| F 58 | 4.38 | −125.166 | −120.211 | −4.955 |  |
| Sn 76 | 4.50 | −88.009 | −83.426 | −4.583 |  |
| F 60 | 4.52 | −124.050 | −120.109 | −3.941 |  |
| F 59 | 4.53 | −125.525 | −120.186 | −5.338 |  |
| B 11 | 4.54 | −37.090 | −32.231 | −4.860 |  |
| Sn 77 | 4.60 | −88.814 | −83.642 | −5.172 |  |
| F 61 | 4.97 | −124.049 | −120.589 | −3.461 |  |
| F 62 | 5.06 | −125.180 | −120.197 | −4.982 |  |
| F 64 | 5.14 | −124.793 | −120.185 | −4.607 |  |
| F 63 | 5.16 | −125.603 | −120.376 | −5.227 |  |
| O 18 | 5.42 | −127.081 | −122.006 | −5.075 |  |
| B 12 | 5.71 | −37.164 | −32.259 | −4.905 |  |
| Sn 78 | 6.34 | −88.505 | −83.429 | −5.076 |  |
| F 65 | 6.58 | −124.644 | −120.102 | −4.542 |  |
| F 66 | 7.05 | −124.732 | −120.435 | −4.297 |  |

The 33 inner atoms' mean shift is −4.842 eV, with a scatter of 0.174 about a slope that, if it went on, would drop 0.27 eV from the middle to a side.

So the crystal's valence top lies at 1.068 + (−4.842) = −3.774 eV on the slab's zero. The ionisation energy is 3.724 − (−3.774) = 7.498 eV, as the mean of 7.84 below and 7.16 above. The electron affinity is that less the gap, 7.498 − 4.705 = 2.793 eV.

At each point of the relaxation the driver returned the mean vacuum level and the held cores' mean potential, in eV.

| Point | Vacuum | Cores | Difference |
| --- | --- | --- | --- |
| 1 | 3.716 | −102.511 | 106.227 |
| 2 | 3.724 | −102.530 | 106.254 |

For both energies the error in eV is 0.174 for the inner cores' scatter, 0.266 for the field inside, 0.027 for the last step of the relaxation and 0.004 for the mesh, which combine as √(0.174² + 0.266² + 0.027² + 0.004²) = 0.319, with the mesh's taken from (011). The slab's highest filled level lies 0.17 eV above the crystal's valence top. Within the atoms' spheres it is 41% F p, 40% Sn s and 11% Sn p, with 4% on the 27% of the atoms that lie within 2.5 Å of the outermost. The slab's lowest empty level lies 0.09 eV below the crystal's conduction bottom. Within the atoms' spheres it is 75% Sn p, 11% F p and 6% F s, with 5% on the 27% of the atoms that lie within 2.5 Å of the outermost.

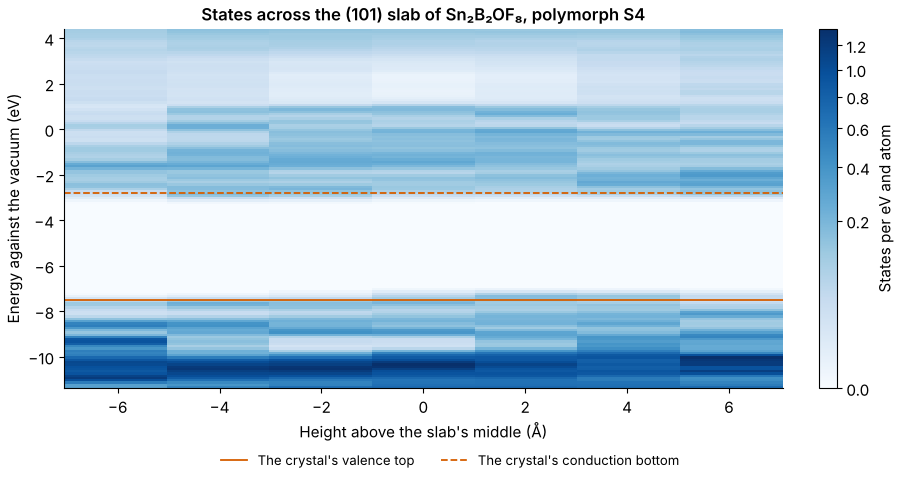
The density of states in slices across the (101) slab in r²SCAN+rVV10, counting only what lies within the atoms' spheres, with each atom shared between its two nearest slices. It comes from a 2×1×1 mesh with each level broadened by a Gaussian of 0.1 eV, so edges are blurred and a wide band can show false dips. The colour scale is stretched at its low end, so that faint states show.

These are the states per eV and atom near the edges, by slices of height in Å. Energies are in eV from the crystal's valence top.

| Energy | −7.1 to −5.0 | −5.0 to −3.0 | −3.0 to −1.0 | −1.0 to 1.0 | 1.0 to 3.0 | 3.0 to 5.0 | 5.0 to 7.1 |
| --- | --- | --- | --- | --- | --- | --- | --- |
| −2.43 | 0.552 | 0.301 | 0.417 | 0.739 | 0.790 | 0.876 | 0.961 |
| −2.23 | 0.552 | 0.230 | 0.094 | 0.216 | 0.394 | 0.558 | 0.305 |
| −2.03 | 0.489 | 0.094 | 0.021 | 0.025 | 0.125 | 0.378 | 0.253 |
| −1.83 | 0.946 | 0.156 | 0.044 | 0.036 | 0.138 | 0.338 | 0.274 |
| −1.63 | 0.522 | 0.120 | 0.074 | 0.092 | 0.254 | 0.390 | 0.507 |
| −1.43 | 0.132 | 0.268 | 0.414 | 0.380 | 0.292 | 0.179 | 0.330 |
| −1.23 | 0.368 | 0.300 | 0.264 | 0.212 | 0.111 | 0.139 | 0.138 |
| −1.03 | 0.520 | 0.404 | 0.210 | 0.170 | 0.217 | 0.285 | 0.111 |
| −0.83 | 0.148 | 0.160 | 0.188 | 0.191 | 0.200 | 0.187 | 0.136 |
| −0.63 | 0.028 | 0.036 | 0.059 | 0.105 | 0.185 | 0.212 | 0.359 |
| −0.43 | 0.044 | 0.069 | 0.092 | 0.067 | 0.089 | 0.114 | 0.150 |
| −0.23 | 0.116 | 0.216 | 0.158 | 0.154 | 0.120 | 0.138 | 0.072 |
| −0.03 | 0.061 | 0.128 | 0.123 | 0.175 | 0.114 | 0.080 | 0.031 |
| 0.17 | 0.002 | 0.005 | 0.012 | 0.065 | 0.171 | 0.133 | 0.045 |
| 0.37 | 0.000 | 0.000 | 0.001 | 0.006 | 0.015 | 0.011 | 0.004 |
| 0.57 | 0.000 | 0.000 | 0.000 | 0.000 | 0.000 | 0.000 | 0.000 |
| 0.77 | 0.000 | 0.000 | 0.000 | 0.000 | 0.000 | 0.000 | 0.000 |
| 0.97 | 0.000 | 0.000 | 0.000 | 0.000 | 0.000 | 0.000 | 0.000 |
| 3.37 | 0.000 | 0.000 | 0.000 | 0.000 | 0.000 | 0.000 | 0.000 |
| 3.57 | 0.000 | 0.000 | 0.000 | 0.000 | 0.000 | 0.000 | 0.000 |
| 3.77 | 0.000 | 0.000 | 0.000 | 0.000 | 0.000 | 0.000 | 0.000 |
| 3.97 | 0.000 | 0.000 | 0.000 | 0.000 | 0.000 | 0.000 | 0.000 |
| 4.17 | 0.000 | 0.000 | 0.000 | 0.000 | 0.000 | 0.000 | 0.000 |
| 4.37 | 0.001 | 0.005 | 0.004 | 0.001 | 0.001 | 0.001 | 0.001 |
| 4.57 | 0.021 | 0.130 | 0.091 | 0.032 | 0.027 | 0.035 | 0.056 |
| 4.77 | 0.043 | 0.146 | 0.145 | 0.084 | 0.077 | 0.112 | 0.156 |
| 4.97 | 0.148 | 0.173 | 0.186 | 0.124 | 0.096 | 0.150 | 0.199 |
| 5.17 | 0.114 | 0.096 | 0.085 | 0.112 | 0.131 | 0.270 | 0.293 |
| 5.37 | 0.097 | 0.158 | 0.140 | 0.146 | 0.173 | 0.213 | 0.286 |
| 5.57 | 0.139 | 0.125 | 0.069 | 0.065 | 0.102 | 0.198 | 0.343 |
| 5.77 | 0.215 | 0.211 | 0.155 | 0.133 | 0.126 | 0.108 | 0.174 |
| 5.97 | 0.253 | 0.251 | 0.250 | 0.243 | 0.168 | 0.083 | 0.087 |
| 6.17 | 0.099 | 0.172 | 0.259 | 0.247 | 0.205 | 0.111 | 0.104 |
| 6.37 | 0.084 | 0.213 | 0.221 | 0.223 | 0.218 | 0.159 | 0.154 |
| 6.57 | 0.113 | 0.213 | 0.166 | 0.158 | 0.179 | 0.108 | 0.080 |
| 6.77 | 0.091 | 0.110 | 0.168 | 0.163 | 0.158 | 0.163 | 0.141 |
| 6.97 | 0.028 | 0.057 | 0.130 | 0.149 | 0.194 | 0.145 | 0.192 |
| 7.17 | 0.035 | 0.054 | 0.136 | 0.151 | 0.180 | 0.117 | 0.107 |

### The hybrid's correction

A semilocal functional usually puts a crystal's filled levels too high and its gap too narrow. The effect of the hybrid HSE06 is found on a thin slab of 52 atoms cut on (011) and relaxed in PET-MAD, and on the crystal. Each is run in both functionals at one geometry, cutoff (500 eV) and mesh, so that those errors cancel. The slab gives the move of the valence top against the vacuum, and the crystal the change of the gap.

The thin slab in r²SCAN+rVV10, with its cycles, its levels at the two edges and its planar average:

```
       N       E                     dE             d eps       ncg     rms          rms(c)
DAV:   1    -0.507408227980E+03   -0.50741E+03   -0.11476E+01  1770   0.306E+01    0.262E+00
DAV:   2    -0.507416066111E+03   -0.78381E-02   -0.11292E+00  1890   0.736E+00    0.212E+00
DAV:   3    -0.507393397289E+03    0.22669E-01   -0.71191E-01  1920   0.784E+00    0.111E+00
DAV:   4    -0.507404090027E+03   -0.10693E-01   -0.65672E-02  1860   0.144E+00    0.103E+00
DAV:   5    -0.507409067683E+03   -0.49777E-02   -0.15571E-02  1875   0.114E+00    0.624E-01
DAV:   6    -0.507413404962E+03   -0.43373E-02   -0.30148E-02  1890   0.159E+00    0.168E-01
DAV:   7    -0.507413861567E+03   -0.45660E-03   -0.45150E-03  1920   0.706E-01    0.832E-02
DAV:   8    -0.507413841630E+03    0.19937E-04   -0.13415E-03  1680   0.274E-01    0.605E-02
DAV:   9    -0.507413758673E+03    0.82957E-04   -0.65713E-04  1680   0.222E-01    0.648E-02
DAV:  10    -0.507413627392E+03    0.13128E-03   -0.36129E-04  1410   0.214E-01    0.361E-02
DAV:  11    -0.507413522095E+03    0.10530E-03   -0.21924E-04  1335   0.171E-01    0.212E-02
DAV:  12    -0.507413408873E+03    0.11322E-03   -0.19408E-04  1335   0.151E-01    0.173E-02
DAV:  13    -0.507413336057E+03    0.72817E-04   -0.44126E-05   840   0.124E-01    0.116E-02
DAV:  14    -0.507413311817E+03    0.24239E-04   -0.16832E-04  1335   0.115E-01    0.189E-02
DAV:  15    -0.507413342642E+03   -0.30825E-04   -0.17014E-05   795   0.834E-02    0.102E-02
DAV:  16    -0.507413277535E+03    0.65107E-04   -0.30170E-05   780   0.705E-02    0.562E-03
DAV:  17    -0.507413337809E+03   -0.60274E-04   -0.23391E-05   855   0.738E-02    0.568E-03
DAV:  18    -0.507413337102E+03    0.70682E-06   -0.21724E-05   855   0.465E-02
   1 F= -.50741334E+03 E0= -.50741334E+03  d E =-.873124E-19

 k-point     1 :       0.0000    0.0000    0.0000
  band No.  band energies     occupation 
    190      -3.9691      2.00000
    191      -3.5697      2.00000
    192      -3.5258      2.00000
    193       1.5805      0.00000
    194       1.7289      0.00000
    195       2.0896      0.00000

 k-point     2 :       0.3333    0.0000    0.0000
  band No.  band energies     occupation 
    190      -3.9610      2.00000
    191      -3.5987      2.00000
    192      -3.5289      2.00000
    193       1.4548      0.00000
    194       1.5218      0.00000
    195       1.7850      0.00000

−11.42 3.675; −10.92 3.676; −10.42 3.676; −9.92 3.678; −9.42 3.679; −8.92 3.680; −8.42 3.682; −7.92 3.683; −7.42 3.683; −6.92 3.676; −6.42 3.636; −5.92 3.435; −5.42 2.440; −4.92 −2.598; −4.42 −7.617; −3.92 −6.121; −3.42 −5.094; −2.92 −4.705; −2.42 −3.103; −1.92 −5.201; −1.42 −9.587; −0.92 −6.855; −0.42 0.164; 0.08 2.074; 0.58 −1.985; 1.08 −7.324; 1.58 −6.477; 2.08 −5.095; 2.58 −4.918; 3.08 −3.215; 3.58 −5.069; 4.08 −9.158; 4.58 −6.868; 5.08 −0.070; 5.58 3.326; 6.08 3.828; 6.58 3.910; 7.08 3.924; 7.58 3.926; 8.08 3.925; 8.58 3.923; 9.08 3.922; 9.58 3.921; 10.08 3.920; 10.58 3.919; 11.08 3.919; 11.58 3.918
```

The crystal in r²SCAN+rVV10:

```
       N       E                     dE             d eps       ncg     rms          rms(c)
DAV:   1    -0.254334908359E+03   -0.25433E+03   -0.49630E+00  3195   0.245E+01    0.154E+00
DAV:   2    -0.254354583771E+03   -0.19675E-01   -0.50857E-01  3690   0.495E+00    0.927E-01
DAV:   3    -0.254376478856E+03   -0.21895E-01   -0.18170E-01  3495   0.489E+00    0.572E-01
DAV:   4    -0.254374941521E+03    0.15373E-02   -0.19392E-02  3690   0.131E+00    0.400E-01
DAV:   5    -0.254375836412E+03   -0.89489E-03   -0.88822E-03  3495   0.664E-01    0.999E-02
DAV:   6    -0.254376101810E+03   -0.26540E-03   -0.24148E-03  3840   0.386E-01    0.581E-02
DAV:   7    -0.254376111919E+03   -0.10108E-04   -0.23555E-04  2580   0.131E-01    0.321E-02
DAV:   8    -0.254376093532E+03    0.18387E-04   -0.20383E-04  3030   0.115E-01    0.771E-03
DAV:   9    -0.254376095492E+03   -0.19603E-05   -0.23123E-05  1935   0.496E-02
   1 F= -.25437610E+03 E0= -.25437610E+03  d E =-.232234E-20

 k-point     7 :       0.0000    0.5000    0.5000
  band No.  band energies     occupation 
     94      -0.0188      2.00000
     95       0.4500      2.00000
     96       1.0689      2.00000
     97       5.8645      0.00000
     98       6.4327      0.00000
     99       6.6124      0.00000

 k-point     6 :       0.3333    0.0000    0.5000
  band No.  band energies     occupation 
     94       0.2027      2.00000
     95       0.6346      2.00000
     96       0.9049      2.00000
     97       5.7718      0.00000
     98       6.3230      0.00000
     99       6.6192      0.00000
```

The thin slab in HSE06, with its cycles, its levels at the two edges and its planar average:

```
       N       E                     dE             d eps       ncg     rms          rms(c)
DAV:   1    -0.365306214947E+03   -0.36531E+03   -0.95017E+00  1740   0.267E+01    0.240E+00
DAV:   2    -0.365438138386E+03   -0.13192E+00   -0.97910E-01  1840   0.623E+00    0.214E+00
DAV:   3    -0.365326046794E+03    0.11209E+00   -0.28683E-01  1860   0.448E+00    0.119E+00
DAV:   4    -0.365339633615E+03   -0.13587E-01   -0.14011E-01  1820   0.227E+00    0.129E+00
DAV:   5    -0.365324237076E+03    0.15397E-01   -0.23967E-01  1820   0.380E+00    0.602E-01
DAV:   6    -0.365317995479E+03    0.62416E-02   -0.35112E-02  1860   0.176E+00    0.140E-01
DAV:   7    -0.365320349195E+03   -0.23537E-02   -0.16808E-02  1880   0.720E-01    0.320E-01
DAV:   8    -0.365318991174E+03    0.13580E-02   -0.26910E-03  1840   0.374E-01    0.149E-01
DAV:   9    -0.365318862315E+03    0.12886E-03   -0.75708E-04  1840   0.162E-01    0.976E-02
DAV:  10    -0.365318934394E+03   -0.72079E-04   -0.25920E-04  1480   0.165E-01    0.874E-02
DAV:  11    -0.365318818702E+03    0.11569E-03   -0.51716E-04  1560   0.169E-01    0.299E-02
DAV:  12    -0.365318844231E+03   -0.25529E-04   -0.22268E-04  1800   0.603E-02    0.284E-02
DAV:  13    -0.365318843130E+03    0.11009E-05   -0.83787E-06   800   0.344E-02
   1 F= -.36531884E+03 E0= -.36531884E+03  d E =-.133386E-31

 k-point     1 :       0.0000    0.0000    0.0000
  band No.  band energies     occupation 
    190      -4.4502      2.00000
    191      -4.0192      2.00000
    192      -3.9716      2.00000
    193       1.8491      0.00000
    194       2.0019      0.00000
    195       2.3372      0.00000

 k-point     2 :       0.3333    0.0000    0.0000
  band No.  band energies     occupation 
    190      -4.4343      2.00000
    191      -4.0424      2.00000
    192      -3.9745      2.00000
    193       1.7365      0.00000
    194       1.7990      0.00000
    195       2.0658      0.00000

−11.42 3.651; −10.92 3.651; −10.42 3.651; −9.92 3.650; −9.42 3.650; −8.92 3.649; −8.42 3.649; −7.92 3.648; −7.42 3.646; −6.92 3.637; −6.42 3.596; −5.92 3.397; −5.42 2.409; −4.92 −2.607; −4.42 −7.592; −3.92 −6.062; −3.42 −5.028; −2.92 −4.646; −2.42 −3.048; −1.92 −5.149; −1.42 −9.557; −0.92 −6.865; −0.42 0.116; 0.08 2.011; 0.58 −2.025; 1.08 −7.320; 1.58 −6.425; 2.08 −5.024; 2.58 −4.848; 3.08 −3.146; 3.58 −4.999; 4.08 −9.102; 4.58 −6.843; 5.08 −0.074; 5.58 3.307; 6.08 3.806; 6.58 3.889; 7.08 3.905; 7.58 3.908; 8.08 3.910; 8.58 3.911; 9.08 3.912; 9.58 3.913; 10.08 3.913; 10.58 3.914; 11.08 3.914; 11.58 3.914
```

The crystal in HSE06:

```
       N       E                     dE             d eps       ncg     rms          rms(c)
DAV:   1    -0.182681751965E+03   -0.18268E+03   -0.40889E+00  3384   0.259E+01    0.166E+00
DAV:   2    -0.182741019990E+03   -0.59268E-01   -0.43172E-01  3552   0.522E+00    0.149E+00
DAV:   3    -0.182686121229E+03    0.54899E-01   -0.22246E-01  3684   0.549E+00    0.870E-01
DAV:   4    -0.182693756493E+03   -0.76353E-02   -0.34707E-02  3648   0.121E+00    0.957E-01
DAV:   5    -0.182680299095E+03    0.13457E-01   -0.39829E-02  3756   0.203E+00    0.247E-01
DAV:   6    -0.182681828123E+03   -0.15290E-02   -0.31165E-03  3564   0.492E-01    0.135E-01
DAV:   7    -0.182682335391E+03   -0.50727E-03   -0.11760E-03  3636   0.793E-01    0.181E-01
DAV:   8    -0.182681731948E+03    0.60344E-03   -0.14702E-03  3756   0.467E-01    0.568E-02
DAV:   9    -0.182681798555E+03   -0.66607E-04   -0.25872E-04  3384   0.902E-02    0.434E-02
DAV:  10    -0.182681891018E+03   -0.92463E-04   -0.55348E-04  3276   0.251E-01    0.712E-02
DAV:  11    -0.182681949884E+03   -0.58866E-04   -0.22456E-04  3732   0.133E-01    0.100E-01
DAV:  12    -0.182681923959E+03    0.25925E-04   -0.13900E-05  2448   0.291E-02    0.956E-02
DAV:  13    -0.182681822849E+03    0.10111E-03   -0.10468E-04  3024   0.114E-01    0.583E-02
DAV:  14    -0.182681787035E+03    0.35814E-04   -0.24941E-04  3600   0.149E-01    0.926E-03
DAV:  15    -0.182681797599E+03   -0.10564E-04   -0.18641E-05  2328   0.469E-02    0.978E-03
DAV:  16    -0.182681799615E+03   -0.20159E-05   -0.23386E-06  1320   0.325E-02
   1 F= -.18268180E+03 E0= -.18268180E+03  d E =-.138845E-21

 k-point     1 :       0.0000    0.0000    0.0000
  band No.  band energies     occupation 
     94      -0.6006      2.00000
     95      -0.2353      2.00000
     96       0.6209      2.00000
     97       6.2449      0.00000
     98       6.5554      0.00000
     99       7.1188      0.00000

 k-point     6 :       0.3333    0.0000    0.5000
  band No.  band energies     occupation 
     94      -0.3424      2.00000
     95       0.1484      2.00000
     96       0.4587      2.00000
     97       6.0504      0.00000
     98       6.6189      0.00000
     99       6.9303      0.00000
```

| eV | r²SCAN+rVV10 | HSE06 |
| --- | --- | --- |
| Slab (3×1×1): vacuum level | 3.798 | 3.782 |
| Slab: highest filled level | −3.526 | −3.972 |
| Slab: their difference | 7.324 | 7.754 |
| Crystal (3×2×2): highest filled level | 1.069 | 0.621 |
| Crystal: lowest empty level | 5.772 | 6.050 |
| Crystal: gap on that mesh | 4.703 | 5.429 |

HSE06 changes the ionisation energy by 7.754 − 7.324 = +0.430 eV, and the gap by +0.726 eV, to 5.43. The electron affinity therefore changes by −0.296 eV. These changes are applied to every face, which assumes that the thin slab's levels respond as the crystal's do. As a test, the thin slab's own gap goes from 4.981 to 5.708 eV, a change that differs from the crystal's by 0.001 eV. That is taken as the error of the shift, though it tests the gap and not the valence top alone.

### The alignment

| Face | Ionisation energy, r²SCAN+rVV10 (eV) | Electron affinity (eV) | Ionisation energy, shifted by HSE06 (eV) | Electron affinity (eV) |
| --- | --- | --- | --- | --- |
| (011) | 7.15 | 2.45 | 7.58 | 2.15 |
| (101) | 7.50 | 2.79 | 7.93 | 2.50 |

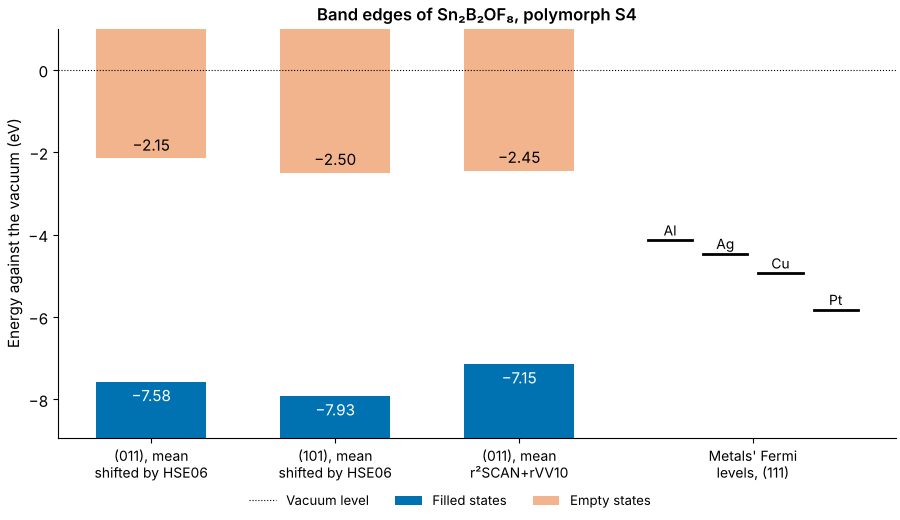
The band edges against the vacuum, face by face, beside the Fermi levels of metals as calculated in r²SCAN+rVV10. A mean is that of a slab's two unlike sides.

In r²SCAN+rVV10 the (011) slab has no state as much as 0.15 eV inside the crystal's gap, on its k-mesh.

By the Schottky–Mott rule a metal of work function Φ has a barrier of Φ less the affinity for electrons, and of the ionisation energy less Φ for holes. A negative barrier means that carriers spill in. Real interfaces have states of their own, which draw the barriers toward a common value. The metals' work functions come from (111) slabs, calculated in r²SCAN+rVV10 by the same method. For each, the Fermi level and the planar average were:

```
Al, 9 layers, 20×20×1 mesh

 E-fermi :   4.0038     XC(G=0):  -7.6679     alpha+bet : -9.9940

−14.64 8.146; −13.14 8.146; −11.64 8.032; −10.14 3.371; −8.64 −3.695; −7.14 −11.490; −5.64 3.044; −4.14 −6.661; −2.64 −9.401; −1.14 3.188; 0.36 −9.142; 1.86 −6.858; 3.36 3.047; 4.86 −11.383; 6.36 −4.547; 7.86 2.814; 9.36 −13.411; 10.86 7.278; 12.36 8.130; 13.86 8.147; 15.36 8.145
```

So Al has 8.146 − (4.004) = 4.14 eV.

```
Ag, 9 layers, 20×20×1 mesh

 E-fermi :   3.0705     XC(G=0):  -8.9833     alpha+bet : -6.3007

−15.12 7.538; −13.62 7.537; −12.12 7.489; −10.62 5.384; −9.12 −10.134; −7.62 −4.396; −6.12 2.654; −4.62 −13.264; −3.12 0.235; −1.62 −0.237; −0.12 −13.071; 1.38 2.918; 2.88 −5.026; 4.38 −9.917; 5.88 3.656; 7.38 −9.875; 8.88 −4.741; 10.38 3.585; 11.88 7.450; 13.38 7.536; 14.88 7.538
```

So Ag has 7.538 − (3.070) = 4.47 eV.

```
Cu, 10 layers, 22×22×1 mesh

 E-fermi :   1.7365     XC(G=0):  -9.4817     alpha+bet : -7.3724

−14.81 6.679; −13.31 6.674; −11.81 6.627; −10.31 4.255; −8.81 −5.879; −7.31 −8.695; −5.81 −1.137; −4.31 0.255; −2.81 −7.567; −1.31 −7.301; 0.19 0.661; 1.69 −1.623; 3.19 −9.003; 4.69 −5.147; 6.19 1.355; 7.69 −3.765; 9.19 −9.046; 10.69 5.743; 12.19 6.656; 13.69 6.675; 15.19 6.680
```

So Cu has 6.679 − (1.736) = 4.94 eV.

```
Pt, 9 layers, 20×20×1 mesh

 E-fermi :   4.3449     XC(G=0): -10.1580     alpha+bet : -9.2344

−14.69 10.172; −13.19 10.170; −11.69 10.127; −10.19 6.765; −8.69 −10.223; −7.19 −10.721; −5.69 3.965; −4.19 −12.144; −2.69 −10.215; −1.19 3.995; 0.31 −12.902; 1.81 −9.117; 3.31 3.831; 4.81 −13.684; 6.31 −8.427; 7.81 4.113; 9.31 −14.334; 10.81 9.616; 12.31 10.164; 13.81 10.171; 15.31 10.172
```

So Pt has 10.172 − (4.345) = 5.83 eV.

The barriers are those on (011), as the mean of its two sides, in the HSE06-shifted levels, whose ionisation energy is 7.58 eV and affinity 2.15 eV. Another face's differ as its edges do.

| Metal | Φ on (111) (eV) | Barrier for electrons (eV) | Barrier for holes (eV) |
| --- | --- | --- | --- |
| Al | 4.14 | 1.99 | 3.44 |
| Ag | 4.47 | 2.32 | 3.11 |
| Cu | 4.94 | 2.79 | 2.64 |
| Pt | 5.83 | 3.68 | 1.75 |

### Result

On (011), the lowest of the faces that give band edges in DFT, the ionisation energy is 7.58 ± 0.06 eV and the electron affinity 2.15 ± 0.06 eV in the HSE06-shifted levels, with a gap of 5.43 eV. These are the means of its two unlike sides. The error in eV is 0.016 for the inner cores' scatter, 0.020 for the field inside, 0.054 for the last step of the relaxation, 0.004 for the mesh and 0.001 for the hybrid's shift, which combine as √(0.016² + 0.020² + 0.054² + 0.004² + 0.001²) = 0.060, and leaves out the functional's own. In r²SCAN+rVV10 they are 7.15 and 2.45 eV, which shows how much the functional matters. In the HSE06-shifted levels they are 7.93 and 2.50 eV on (101).

By the Schottky–Mott rule, which ignores the interface's own states, the barrier for electrons from Al is 1.99 eV, and that for holes from Pt is 1.75 eV. Water's redox levels weren't simulated, so nothing is claimed about splitting it.

### Limits

The faces are clean and in vacuum. Water, adsorbates or another termination add dipoles, which would move these levels. Spin–orbit coupling is left out, and would move an edge that lies on a heavy element. (1 1 −1) gives no band edges, since its two sides differ, and its middle holds a field of about 0.2 V/Å, in a slab 10 Å thick.

Further known sources of error: the slab's atoms that were held still.

## Adsorption of small molecules on Sn₂B₂OF₈, polymorph S4

### Set-up

The slabs are cut from polymorph S4, in its state S8, as DFT relaxed it. Its indices are those of the surface energies.

The adsorption energy is E = E_both − E_slab − E_molecule, which is negative where the molecule binds. It bears on how the crystal takes to air, and on its use as a sensor or a catalyst.

The face is (1 1 −1), on its best cut. It is the upper side of the (1 1 −1) slab, whose other side differs and isn't searched. It is in a slab of 78 atoms whose surface cell is 6.71 by 12.76 Å at 98.0°, with one molecule in it. The sites are searched in PET-MAD, an open machine-learned potential trained on r²SCAN, with the D3 dispersion correction added. In each try the molecule is turned at random, lowered at a random place until it touches, and relaxed together with 30 of the slab's atoms. Those over 4 Å under the top are held. Water is also started split, as OH and H. A molecule counts as split if its own bonds have changed. After each try the molecule is taken away and the face relaxed again. If that lies over 0.05 eV under the clean face, the molecule has also set off a change of the face, and E_slab is the changed face's energy. A try doesn't count if it gains over 6 eV, if it only swaps an H with the slab, or if the molecule or a piece of it ends over 4.5 Å from the slab.

### The search

PET-MAD returned −486.7712 eV for the clean slab, and the following for the molecules alone.

| Molecule | Energy (eV) | Bonds (Å) |
| --- | --- | --- |
| H₂O | −15.3019 | O–H 0.96, O–H 0.96 |
| CO₂ | −24.7570 | C–O 1.16, C–O 1.16 |
| CO | −16.0395 | O–C 1.13 |
| NH₃ | −20.7768 | N–H 1.01, N–H 1.01, N–H 1.01 |

#### H₂O

The contacts are the shortest distance from each of the molecule's elements to the slab, and name the molecule's atom first. The height is its mean above the face's outermost atom.

| Started | Ended | Energy (eV) | E_slab (eV) | Adsorption energy (eV) | Its bonds (Å) | Closest contacts (Å) | Height (Å) | Face's largest move (Å) | Counts |
| --- | --- | --- | --- | --- | --- | --- | --- | --- | --- |
| whole | whole | −502.8788 | −486.7712 | −0.806 | O–H 0.97, O–H 0.97 | H–F 1.90, O–Sn 2.38 | 1.16 | 0.37 | yes |
| whole | whole | −502.8771 | −486.7712 | −0.804 | O–H 0.97, O–H 0.97 | H–F 1.90, O–Sn 2.38 | 1.19 | 0.37 | yes |
| split | whole | −502.8765 | −486.7712 | −0.803 | O–H 0.97, O–H 0.97 | H–F 1.89, O–Sn 2.38 | 1.17 | 0.39 | yes |
| split | whole | −502.8762 | −486.7712 | −0.803 | O–H 0.97, O–H 0.97 | H–F 1.91, O–Sn 2.38 | 1.16 | 0.41 | yes |
| whole | whole | −502.8758 | −486.7712 | −0.803 | O–H 0.97, O–H 0.97 | H–F 1.89, O–Sn 2.38 | 1.15 | 0.44 | yes |
| split | whole | −502.8595 | −486.7712 | −0.786 | O–H 0.97, O–H 0.97 | H–F 1.93, O–Sn 2.39 | 1.12 | 0.49 | yes, though still falling |
| whole | whole | −502.8391 | −486.7712 | −0.766 | O–H 0.97, O–H 0.97 | H–F 1.97, O–Sn 2.42 | 1.28 | 0.42 | yes |
| whole | whole | −502.8350 | −486.7712 | −0.762 | O–H 0.97, O–H 0.97 | H–F 1.90, O–Sn 2.42 | 1.29 | 0.44 | yes |
| whole | whole | −502.8020 | −486.7712 | −0.729 | O–H 0.97, O–H 0.97 | H–F 1.90, O–Sn 2.42 | 1.18 | 0.37 | yes |
| whole | whole | −502.6235 | −486.7712 | −0.550 | O–H 0.96, O–H 0.96 | H–F 1.96, O–F 2.66 | 0.71 | 0.24 | yes |
| whole | whole | −502.6221 | −486.7712 | −0.549 | O–H 0.96, O–H 0.96 | H–F 1.97, O–F 2.67 | 0.74 | 0.26 | yes |
| split | whole | −502.6194 | −486.7712 | −0.546 | O–H 0.96, O–H 0.97 | H–F 1.97, O–F 2.66 | 0.72 | 0.34 | yes |
| whole | whole | −502.5773 | −486.7712 | −0.504 | O–H 0.96, O–H 0.97 | H–F 1.83, O–Sn 2.69 | 1.25 | 0.20 | yes |
| whole | whole | −502.5577 | −486.7712 | −0.485 | O–H 0.96, O–H 0.96 | H–F 2.02, O–F 2.64 | 1.52 | 0.25 | yes |
| whole | whole | −502.5251 | −486.7712 | −0.452 | O–H 0.96, O–H 0.97 | H–F 1.87, O–Sn 2.50 | 1.74 | 0.30 | yes |
| whole | whole | −502.4465 | −486.7712 | −0.373 | O–H 0.96, O–H 0.96 | O–Sn 2.56, H–F 2.77 | 2.04 | 0.24 | yes |
| split | whole | −502.3236 | −486.7712 | −0.250 | O–H 0.96, O–H 0.96 | H–F 2.03, O–F 2.99 | 1.98 | 0.10 | yes |
| whole | whole | −502.3218 | −486.7712 | −0.249 | O–H 0.96, O–H 0.96 | H–F 1.98, O–F 2.94 | 1.90 | 0.13 | yes |
| whole | whole | −502.3212 | −486.7712 | −0.248 | O–H 0.96, O–H 0.96 | H–F 2.05, O–F 3.01 | 2.07 | 0.11 | yes |
| split | split | −502.2122 | −486.7712 | −0.139 | O–H 0.96 | H–F 1.00, O–B 1.47 | −0.23 | 2.81 | yes |
| split | split | −501.5755 | −486.7712 | 0.498 | O–H 0.97 | H–F 0.97, O–Sn 2.03 | −1.77 | 1.34 | yes |
| split | split | −501.0736 | −486.7712 | 0.999 | O–H 0.96 | H–F 0.96, O–Sn 1.98 | 0.65 | 1.00 | yes |
| split | split | −501.0608 | −486.7712 | 1.012 | O–H 0.96 | H–Sn 1.66, O–Sn 1.93 | 0.62 | 0.52 | yes |
| split | split | −501.0266 | −486.7712 | 1.047 | O–H 0.96 | H–O 0.97, O–Sn 1.99 | 1.33 | 0.82 | yes |
| split | split | −501.0256 | −486.7712 | 1.047 | O–H 0.96 | H–O 0.97, O–Sn 1.99 | 1.31 | 0.80 | yes |
| split | split | −500.9486 | −486.7712 | 1.125 | O–H 0.96 | H–F 0.95, O–Sn 1.98 | 1.39 | 0.89 | yes |
| split | split | −500.8630 | −486.7712 | 1.210 | O–H 0.97 | H–F 0.96, O–Sn 2.15 | −0.87 | 1.19 | yes |
| split | split | −499.1721 | −486.7712 | 2.901 | O–H 0.96 | H–Sn 1.67, O–Sn 1.98 | −0.25 | 0.76 | yes |

#### CO₂

| Started | Ended | Energy (eV) | E_slab (eV) | Adsorption energy (eV) | Its bonds (Å) | Closest contacts (Å) | Height (Å) | Face's largest move (Å) | Counts |
| --- | --- | --- | --- | --- | --- | --- | --- | --- | --- |
| whole | whole | −511.9530 | −486.7712 | −0.425 | C–O 1.15, C–O 1.17 | C–F 2.72, O–Sn 2.83 | 2.14 | 0.12 | yes |
| whole | whole | −511.9372 | −486.7712 | −0.409 | C–O 1.16, C–O 1.16 | C–F 2.75, O–F 3.00 | 2.26 | 0.18 | yes |
| whole | whole | −511.9359 | −486.7712 | −0.408 | C–O 1.15, C–O 1.17 | C–F 2.82, O–F 2.83 | 2.24 | 0.11 | yes |
| whole | whole | −511.9347 | −486.7712 | −0.407 | C–O 1.16, C–O 1.16 | C–F 2.77, O–F 3.00 | 2.23 | 0.11 | yes |
| whole | whole | −511.9334 | −486.7712 | −0.405 | C–O 1.16, C–O 1.16 | C–F 2.61, O–F 2.83 | 2.25 | 0.29 | yes |
| whole | whole | −511.8892 | −486.7712 | −0.361 | C–O 1.16, C–O 1.16 | C–F 2.76, O–F 2.89 | 1.96 | 0.21 | yes |
| whole | whole | −511.8813 | −486.7712 | −0.353 | C–O 1.16, C–O 1.16 | O–F 2.99, C–F 3.16 | 1.93 | 0.18 | yes |
| whole | whole | −511.8701 | −486.7712 | −0.342 | C–O 1.16, C–O 1.16 | C–F 2.76, O–F 2.95 | 2.18 | 0.11 | yes |
| whole | whole | −511.8545 | −486.7712 | −0.326 | C–O 1.16, C–O 1.16 | C–F 2.77, O–F 2.88 | 2.12 | 0.22 | yes |
| whole | whole | −511.8438 | −486.7712 | −0.316 | C–O 1.16, C–O 1.16 | C–F 2.79, O–F 2.95 | 2.50 | 0.10 | yes |
| whole | whole | −511.8284 | −486.7712 | −0.300 | C–O 1.16, C–O 1.16 | C–F 2.79, O–F 2.91 | 2.44 | 0.13 | yes |
| whole | whole | −511.7987 | −486.7712 | −0.271 | C–O 1.16, C–O 1.16 | O–Sn 3.03, C–F 3.64 | 2.80 | 0.05 | yes |
| whole | whole | −511.7809 | −486.7712 | −0.253 | C–O 1.16, C–O 1.16 | O–Sn 3.03, C–Sn 3.76 | 3.05 | 0.14 | yes |
| whole | whole | −511.7791 | −486.7712 | −0.251 | C–O 1.16, C–O 1.16 | O–Sn 3.14, C–Sn 3.80 | 2.85 | 0.11 | yes |

#### CO

| Started | Ended | Energy (eV) | E_slab (eV) | Adsorption energy (eV) | Its bonds (Å) | Closest contacts (Å) | Height (Å) | Face's largest move (Å) | Counts |
| --- | --- | --- | --- | --- | --- | --- | --- | --- | --- |
| whole | whole | −503.0039 | −486.7712 | −0.193 | O–C 1.12 | C–F 2.78, O–F 3.00 | 2.32 | 0.22 | yes |
| whole | whole | −502.9959 | −486.7712 | −0.185 | O–C 1.12 | C–F 3.03, O–F 3.05 | 2.05 | 0.16 | yes |
| whole | whole | −502.9890 | −486.7712 | −0.178 | O–C 1.12 | C–F 2.93, O–F 3.26 | 2.46 | 0.14 | yes |
| whole | whole | −502.9870 | −486.7712 | −0.176 | O–C 1.13 | O–F 3.01, C–F 3.22 | 2.39 | 0.15 | yes |
| whole | whole | −502.9839 | −486.7712 | −0.173 | O–C 1.13 | C–F 3.04, O–F 3.07 | 2.02 | 0.13 | yes |
| whole | whole | −502.9837 | −486.7712 | −0.173 | O–C 1.13 | O–F 3.00, C–F 3.01 | 2.38 | 0.09 | yes |
| whole | whole | −502.9816 | −486.7712 | −0.171 | O–C 1.13 | C–F 3.02, O–F 3.09 | 2.04 | 0.10 | yes |
| whole | whole | −502.9755 | −486.7712 | −0.165 | O–C 1.13 | C–F 3.06, O–F 3.25 | 2.67 | 0.06 | yes |
| whole | whole | −502.9695 | −486.7712 | −0.159 | O–C 1.13 | C–F 3.20, O–F 3.23 | 2.68 | 0.14 | yes |
| whole | whole | −502.9346 | −486.7712 | −0.124 | O–C 1.13 | C–F 2.97, O–F 3.10 | 2.55 | 0.05 | yes |
| whole | whole | −502.9334 | −486.7712 | −0.123 | O–C 1.13 | O–F 3.25, C–F 3.34 | 2.76 | 0.13 | yes |
| whole | whole | −502.9127 | −486.7712 | −0.102 | O–C 1.12 | C–Sn 3.39, O–F 4.02 | 3.02 | 0.11 | yes |
| whole | whole | −502.8852 | −486.7712 | −0.075 | O–C 1.13 | O–Sn 3.33, C–F 3.69 | 2.75 | 0.07 | yes |
| whole | whole | −502.8795 | −486.7712 | −0.069 | O–C 1.12 | C–F 3.49, O–F 3.78 | 2.72 | 0.06 | yes |

#### NH₃

| Started | Ended | Energy (eV) | E_slab (eV) | Adsorption energy (eV) | Its bonds (Å) | Closest contacts (Å) | Height (Å) | Face's largest move (Å) | Counts |
| --- | --- | --- | --- | --- | --- | --- | --- | --- | --- |
| whole | whole | −508.5369 | −486.7712 | −0.989 | N–H 1.01, N–H 1.01, N–H 1.02 | H–F 1.83, N–Sn 2.41 | 1.59 | 0.42 | yes |
| whole | whole | −508.5147 | −486.7712 | −0.967 | N–H 1.01, N–H 1.01, N–H 1.01 | H–F 2.15, N–Sn 2.42 | 1.58 | 0.38 | yes |
| whole | whole | −508.5146 | −486.7712 | −0.967 | N–H 1.01, N–H 1.01, N–H 1.01 | H–F 2.10, N–Sn 2.42 | 1.61 | 0.39 | yes |
| whole | whole | −508.5132 | −486.7712 | −0.965 | N–H 1.01, N–H 1.01, N–H 1.01 | H–F 2.17, N–Sn 2.43 | 1.60 | 0.38 | yes |
| whole | whole | −508.5122 | −486.7712 | −0.964 | N–H 1.01, N–H 1.01, N–H 1.01 | H–F 2.16, N–Sn 2.43 | 1.57 | 0.37 | yes |
| whole | whole | −508.4410 | −486.7712 | −0.893 | N–H 1.01, N–H 1.01, N–H 1.01 | H–F 2.21, N–Sn 2.43 | 1.71 | 0.32 | yes, though still falling |
| whole | whole | −508.4258 | −486.7712 | −0.878 | N–H 1.01, N–H 1.01, N–H 1.02 | H–F 1.85, N–Sn 2.46 | 1.60 | 0.33 | yes |
| whole | whole | −508.4253 | −486.7712 | −0.877 | N–H 1.01, N–H 1.01, N–H 1.02 | H–F 1.90, N–Sn 2.45 | 1.60 | 0.35 | yes |
| whole | whole | −508.3963 | −486.7712 | −0.848 | N–H 1.01, N–H 1.01, N–H 1.01 | H–F 2.22, N–Sn 2.48 | 1.63 | 0.29 | yes |
| whole | whole | −507.8373 | −486.7712 | −0.289 | N–H 1.01, N–H 1.01, N–H 1.01 | H–F 2.23, N–F 3.14 | 1.78 | 0.13 | yes |
| whole | whole | −507.8249 | −486.7712 | −0.277 | N–H 1.01, N–H 1.01, N–H 1.01 | H–F 2.44, N–F 2.96 | 1.89 | 0.21 | yes |
| whole | whole | −507.8158 | −486.7712 | −0.268 | N–H 1.01, N–H 1.01, N–H 1.01 | H–F 2.35, N–Sn 3.30 | 1.93 | 0.16 | yes |
| whole | whole | −507.7166 | −486.7712 | −0.169 | N–H 1.01, N–H 1.01, N–H 1.01 | H–F 2.54, N–F 3.00 | 2.54 | 0.14 | yes |
| whole | whole | −507.6833 | −486.7712 | −0.135 | N–H 1.01, N–H 1.01, N–H 1.01 | H–F 2.59, N–F 3.02 | 2.61 | 0.18 | yes |

For the most strongly bound try, NH₃, E = −508.5369 − (−486.7712) − (−20.7768) = −0.989 eV.

### The check in DFT

These lowest tries are run as they are in r²SCAN+rVV10, with a dipole correction, a 600 eV cutoff and a 2×1×1 mesh. Forces remain, since DFT relaxes nothing here and the held atoms never moved. For the clean slab VASP printed:

```
       N       E                     dE             d eps       ncg     rms          rms(c)
DAV:   1    -0.759603573515E+03   -0.75960E+03   -0.16489E+01  2565   0.278E+01    0.278E+00
DAV:   2    -0.759681989565E+03   -0.78416E-01   -0.18641E+00  2880   0.890E+00    0.169E+00
DAV:   3    -0.759728224350E+03   -0.46235E-01   -0.57979E-01  2880   0.508E+00    0.948E-01
DAV:   4    -0.759732899130E+03   -0.46748E-02   -0.53379E-02  2880   0.147E+00    0.664E-01
DAV:   5    -0.759738820611E+03   -0.59215E-02   -0.27901E-02  2715   0.833E-01    0.173E-01
DAV:   6    -0.759739516663E+03   -0.69605E-03   -0.85656E-03  2790   0.452E-01    0.785E-02
DAV:   7    -0.759739512835E+03    0.38274E-05   -0.67854E-04  1530   0.195E-01
   1 F= -.75973951E+03 E0= -.75973951E+03  d E =-.249162E-22

  FREE ENERGIE OF THE ION-ELECTRON SYSTEM (eV)
  ---------------------------------------------------
  free  energy   TOTEN  =      -759.73951284 eV

  energy  without entropy=     -759.73951284  energy(sigma->0) =     -759.73951284

 dipolmoment           0.000000      0.000000      0.498820 electrons x Angstroem
```

With NH₃:

```
       N       E                     dE             d eps       ncg     rms          rms(c)
DAV:   1    -0.780855254010E+03   -0.78086E+03   -0.16863E+01  2625   0.275E+01    0.290E+00
DAV:   2    -0.780893297363E+03   -0.38043E-01   -0.18128E+00  3000   0.898E+00    0.165E+00
DAV:   3    -0.780942410251E+03   -0.49113E-01   -0.53006E-01  3000   0.473E+00    0.922E-01
DAV:   4    -0.780947669124E+03   -0.52589E-02   -0.52747E-02  3000   0.151E+00    0.631E-01
DAV:   5    -0.780955047546E+03   -0.73784E-02   -0.28663E-02  2835   0.792E-01    0.157E-01
DAV:   6    -0.780955814643E+03   -0.76710E-03   -0.77783E-03  2700   0.403E-01    0.772E-02
DAV:   7    -0.780955837524E+03   -0.22881E-04   -0.94619E-04  1845   0.204E-01    0.432E-02
DAV:   8    -0.780955754262E+03    0.83262E-04   -0.37562E-04  1575   0.143E-01    0.162E-02
DAV:   9    -0.780955659908E+03    0.94353E-04   -0.17658E-04  1305   0.120E-01    0.754E-03
DAV:  10    -0.780955667238E+03   -0.73295E-05   -0.62617E-05  1185   0.938E-02
   1 F= -.78095567E+03 E0= -.78095567E+03  d E =-.779343E-21

  FREE ENERGIE OF THE ION-ELECTRON SYSTEM (eV)
  ---------------------------------------------------
  free  energy   TOTEN  =      -780.95566724 eV

  energy  without entropy=     -780.95566724  energy(sigma->0) =     -780.95566724

 dipolmoment           0.000000      0.000000     -0.090425 electrons x Angstroem

 POSITION                                       TOTAL-FORCE (eV/Angst)
 -----------------------------------------------------------------------------------
      5.84163      3.51427     18.62121        -0.038255      0.004581     -0.034425
      0.12003      2.63799     19.59844         0.063697     -0.136058      0.091203
      0.24646      4.28959     19.54613         0.031898      0.101556      0.088281
      1.25193      0.82921      8.40804        -0.016850     -0.018873      0.078358
      3.66430      7.15039      8.41205         0.015832     -0.002049      0.055423
      2.36312      3.13173      8.80009         0.026291      0.032613      0.002397
      4.79993      9.42693      8.82752        -0.011220      0.110397     -0.041472
     -0.18750      2.47982     12.20171         0.087524     -0.282333      0.460407
      2.26779      8.80395     12.20849         0.182513     -0.040348      0.364541
      0.72733      4.82353     12.77122         0.005412     -0.050177      0.213312
      3.18700     11.14186     12.80755         0.140216      0.065030      0.135803
      4.87168      4.36801     16.15610        -0.001714      0.044122      0.016762
      0.74775     10.68014     16.31015        -0.036561      0.026696      0.020921
     -0.84977      6.66468     16.73515        -0.025123     -0.091485     -0.036307
      3.45243      0.40037     16.72378        -0.018874     -0.064407      0.014520
      0.07585      3.45362     19.00440         0.080316      0.032125     -0.149222
      1.19753      2.30626      8.51432         0.065523      0.004889     -0.035212
      3.63071      8.61922      8.46588         0.065513     -0.049451     -0.009465
     -0.29435      3.92595     12.29511        -0.250278      0.118470     -0.222023
      2.16659     10.25093     12.31621        -0.264792     -0.061366     -0.219110
      4.79032      5.81056     16.22313        -0.027444      0.013752     -0.017016
      0.63985     12.13309     16.24479        -0.033594      0.041439      0.001042
      0.30586      0.47565      7.44387        -0.029932     -0.003343     -0.029849
      2.86548     11.26335      7.46545         0.001473     -0.050483     -0.023622
      2.64678      6.75407      7.52032        -0.025443      0.001669     -0.016731
      0.36740      4.87762      7.43112         0.004615     -0.001383      0.030335
      2.98184      3.61864      7.66896        -0.022897     -0.062171      0.025795
     -1.26289      9.94553      7.72263        -0.008719     -0.068738      0.043399
      4.90574      6.66488      8.00551        -0.010910      0.023254     -0.009902
      2.52664      0.38552      8.06408         0.022730      0.021315     -0.036250
      0.87192      0.23222      9.63331         0.029086      0.005651     -0.018669
      3.33640      6.58133      9.66990         0.032896      0.031882     -0.043753
      1.54035     10.68386      9.55126        -0.001478     -0.021399      0.005884
      5.78527      4.38918      9.55148         0.019040     -0.002841     -0.006386
      3.30076      2.48748      9.61299        -0.033091     -0.003986     -0.038416
     -0.99812      8.72047      9.61904        -0.008881     -0.026975      0.004164
      1.88003      4.26433      9.57479        -0.049769      0.041798     -0.005716
      4.31821     10.51947      9.63513        -0.041582     -0.004038     -0.013035
      5.61895      2.08020     11.18904        -0.064927      0.046717     -0.177004
      3.16663      0.10045     11.21449        -0.062899     -0.309760     -0.244185
      1.33895      8.41118     11.22279        -0.083060     -0.055308     -0.169741
      5.57599      6.43639     11.30659         0.046238     -0.104955     -0.217063
      1.34887      5.54720     11.73269         0.061585      0.066904     -0.376550
      3.81854     11.86101     11.74003         0.039144     -0.009059     -0.227762
      3.56297      8.38739     11.84426        -0.037908      0.098612     -0.068974
      1.11454      2.06573     11.88043        -0.047966      0.119641     -0.122418
      6.12597      1.84819     13.40225        -0.004869      0.160363     -0.234036
      1.90497      8.16151     13.41496        -0.018579      0.121278     -0.206160
     -0.06043     12.55492     13.46251         0.255084     -0.145404     -0.187812
      4.14578      6.26038     13.46985         0.303155      0.136502     -0.174605
      1.71634      4.17103     13.49231         0.040904     -0.018160      0.037332
      4.18581     10.47258     13.49972         0.073712     -0.026209      0.022872
      0.12066      5.79945     13.61838        -0.072311      0.053277      0.017302
      2.61227     12.11648     13.64646        -0.072519      0.057560      0.026277
      3.97629      3.93159     15.16665        -0.004652     -0.011592     -0.071224
      1.59813      1.92318     14.98860         0.012219     -0.006281      0.008126
     -0.35747     10.17096     15.59149        -0.032271     -0.029795     -0.047268
      4.04081      8.30610     15.13239         0.007370     -0.001990     -0.034207
     -0.16809      7.29360     15.68030         0.002164      0.044523     -0.048397
      4.01288      1.12891     15.62034         0.005592      0.041835     -0.084999
      1.94603     10.21232     15.64722         0.067170     -0.018656     -0.044833
     -0.52882      3.91901     15.79663         0.104309     -0.043674     -0.025770
      4.53092      3.77874     17.37879        -0.022230     -0.033379      0.049216
      0.77425     10.19047     17.59461         0.007028      0.016181      0.039175
      0.25747      1.56266     17.09284        -0.012250     -0.030649     -0.025596
      2.59573      7.80070     17.15848        -0.003448      0.038445      0.020692
      0.04148      5.93082     17.51254         0.054153     -0.047885      0.054534
      2.69922     12.36110     17.35829         0.028122     -0.042812      0.054977
      5.29108      7.69034     17.54700        -0.040384      0.091673      0.060462
      2.89186      1.36853     17.60267        -0.036664      0.046273      0.037242
      6.02928      3.11731      7.73673         0.011590      0.085402      0.021371
      1.79593      9.55028      7.67741         0.024183      0.079047      0.041803
      0.58869      6.14739      9.28515        -0.042935     -0.098888      0.021142
      3.00892     12.49633      9.47881        -0.080307     -0.061669      0.143292
      4.45113      4.61236     11.38842         0.082821      0.178766      0.481258
      0.21170     10.96363     11.41002         0.162272      0.487410      0.441715
     -1.08165      7.78685     13.11449        -0.348851     -0.297905      0.352583
      3.10259      1.59141     13.38142        -0.100088     -0.254391      0.109577
      2.81163      6.45659     15.33431        -0.028395     -0.027179      0.024626
      0.41459      0.10998     15.37368        -0.027963      0.032082      0.035845
      3.78253      9.46237     16.92812         0.018216     -0.036637     -0.017812
      1.40767      3.28456     17.00101        -0.078721      0.030414      0.059031
 -----------------------------------------------------------------------------------
    total drift:                                0.011414     -0.008570      0.002500
```

For NH₃ alone:

```
  FREE ENERGIE OF THE ION-ELECTRON SYSTEM (eV)
  ---------------------------------------------------
  free  energy   TOTEN  =       -20.19720939 eV

  energy  without entropy=      -20.19720939  energy(sigma->0) =      -20.19720939
```

So E = −780.9557 − (−759.7395) − (−20.1972) = −1.019 eV, against PET-MAD's −0.989. The largest force on the molecule's atoms is 0.18 eV/Å.

With H₂O:

```
       N       E                     dE             d eps       ncg     rms          rms(c)
DAV:   1    -0.775483770928E+03   -0.77548E+03   -0.15985E+01  2580   0.277E+01    0.275E+00
DAV:   2    -0.775600800767E+03   -0.11703E+00   -0.22524E+00  3000   0.892E+00    0.174E+00
DAV:   3    -0.775640582474E+03   -0.39782E-01   -0.56223E-01  3000   0.503E+00    0.952E-01
DAV:   4    -0.775649589593E+03   -0.90071E-02   -0.56591E-02  2970   0.136E+00    0.665E-01
DAV:   5    -0.775655555671E+03   -0.59661E-02   -0.26698E-02  2865   0.803E-01    0.190E-01
DAV:   6    -0.775655933518E+03   -0.37785E-03   -0.90184E-03  2970   0.479E-01    0.732E-02
DAV:   7    -0.775655962019E+03   -0.28501E-04   -0.76984E-04  1830   0.195E-01
   1 F= -.77565596E+03 E0= -.77565596E+03  d E =-.148993E-19

  FREE ENERGIE OF THE ION-ELECTRON SYSTEM (eV)
  ---------------------------------------------------
  free  energy   TOTEN  =      -775.65596202 eV

  energy  without entropy=     -775.65596202  energy(sigma->0) =     -775.65596202

 dipolmoment           0.000000      0.000000      0.344505 electrons x Angstroem

 POSITION                                       TOTAL-FORCE (eV/Angst)
 -----------------------------------------------------------------------------------
      5.95407      3.23442     18.60600        -0.041981     -0.017003      0.018617
     -0.05864      4.57876     18.80494        -0.026282      0.005101      0.036553
      1.25193      0.82921      8.40804        -0.016817     -0.019990      0.078985
      3.66430      7.15039      8.41205         0.015765     -0.001829      0.060014
      2.36312      3.13173      8.80009         0.024722      0.034907      0.004106
      4.79993      9.42693      8.82752        -0.010933      0.107880     -0.036800
     -0.18750      2.47982     12.20171         0.081046     -0.267321      0.460269
      2.26779      8.80395     12.20849         0.173262     -0.080275      0.414865
      0.72733      4.82353     12.77122         0.007148     -0.027011      0.239897
      3.18700     11.14186     12.80755         0.139573      0.057158      0.111599
      4.92927      4.36532     16.15995        -0.039282      0.050670     -0.012620
      0.74674     10.66031     16.28232        -0.019184      0.028633      0.073862
     -0.84699      6.69447     16.74826        -0.027917     -0.048878     -0.013027
      3.46173      0.36984     16.71253         0.022219     -0.055790      0.046178
      1.19753      2.30626      8.51432         0.070506      0.002729     -0.032668
      3.63071      8.61922      8.46588         0.069364     -0.049884     -0.008329
     -0.29435      3.92595     12.29511        -0.249632      0.115330     -0.221543
      2.16659     10.25093     12.31621        -0.256459     -0.026391     -0.209075
      4.81378      5.80872     16.25382        -0.053258      0.009180     -0.025100
      0.63768     12.11553     16.24178        -0.026640      0.057190     -0.020060
      0.09310      3.62166     18.87526         0.138518     -0.010758     -0.037880
      0.30586      0.47565      7.44387        -0.030150     -0.003002     -0.027563
      2.86548     11.26335      7.46545         0.002188     -0.046438     -0.023289
      2.64678      6.75407      7.52032        -0.025658      0.003065     -0.016979
      0.36740      4.87762      7.43112         0.003466     -0.002599      0.028659
      2.98184      3.61864      7.66896        -0.023070     -0.063692      0.027164
     -1.26289      9.94553      7.72263        -0.009524     -0.068158      0.044148
      4.90574      6.66488      8.00551        -0.010542      0.023085     -0.009416
      2.52664      0.38552      8.06408         0.023162      0.020774     -0.033768
      0.87192      0.23222      9.63331         0.028749      0.006215     -0.015718
      3.33640      6.58133      9.66990         0.033258      0.030930     -0.042831
      1.54035     10.68386      9.55126        -0.002745     -0.019752      0.006988
      5.78527      4.38918      9.55148         0.017676     -0.005710     -0.006884
      3.30076      2.48748      9.61299        -0.031346     -0.007148     -0.034873
     -0.99812      8.72047      9.61904        -0.008399     -0.025419      0.005414
      1.88003      4.26433      9.57479        -0.048077      0.038722     -0.004337
      4.31821     10.51947      9.63513        -0.041602     -0.001720     -0.011427
      5.61895      2.08020     11.18904        -0.068972      0.040967     -0.172225
      3.16663      0.10045     11.21449        -0.058183     -0.291432     -0.229490
      1.33895      8.41118     11.22279        -0.089256     -0.050342     -0.181602
      5.57599      6.43639     11.30659         0.042748     -0.116322     -0.224126
      1.34887      5.54720     11.73269         0.071811      0.048721     -0.375200
      3.81854     11.86101     11.74003         0.039369     -0.000360     -0.238658
      3.56297      8.38739     11.84426        -0.032781      0.102948     -0.073954
      1.11454      2.06573     11.88043        -0.041645      0.113445     -0.116559
      6.12597      1.84819     13.40225         0.010637      0.153817     -0.213654
      1.90497      8.16151     13.41496        -0.015802      0.119484     -0.221408
     -0.06043     12.55492     13.46251         0.233683     -0.090686     -0.125058
      4.14578      6.26038     13.46985         0.320203      0.122633     -0.161062
      1.71488      4.16843     13.49350         0.059070     -0.026119      0.037620
      4.18740     10.47244     13.49717         0.068396     -0.015913      0.052461
      0.12363      5.80145     13.61783        -0.081362      0.049550      0.022423
      2.61458     12.11894     13.64609        -0.068413      0.038727      0.010223
      4.04237      3.93004     15.15748        -0.019134     -0.015294     -0.070673
      1.60886      1.92715     15.01242         0.002500      0.011632     -0.010399
     -0.36528     10.17003     15.56284        -0.054365     -0.050319     -0.062241
      4.03914      8.30028     15.12567         0.009423     -0.026115     -0.047923
     -0.16462      7.30242     15.68503         0.035279      0.037842     -0.063782
      4.01396      1.10809     15.60924         0.011110      0.055877     -0.096406
      1.93886     10.20592     15.60207         0.064830     -0.022280     -0.065784
     -0.46157      3.95834     15.80095         0.108970     -0.039578     -0.038750
      4.58842      3.74479     17.36642        -0.004550     -0.042338      0.032220
      0.78902     10.14972     17.55663        -0.007718      0.027092      0.005597
      0.27424      1.56344     17.11002        -0.004000      0.009476      0.000998
      2.59345      7.80161     17.14979        -0.009611      0.040588     -0.005895
      0.05951      6.00054     17.55617         0.056878     -0.029351      0.017886
      2.71261     12.32338     17.32973         0.018284     -0.040929      0.018505
      5.27908      7.72634     17.53547        -0.051862      0.071866      0.033504
      2.92010      1.33769     17.60243        -0.064597      0.060901      0.016601
      6.02928      3.11731      7.73673         0.014442      0.091424      0.026042
      1.79593      9.55028      7.67741         0.023682      0.078237      0.043646
      0.58869      6.14739      9.28515        -0.044064     -0.097693      0.028879
      3.00892     12.49633      9.47881        -0.077490     -0.063936      0.137192
      4.45113      4.61236     11.38842         0.083567      0.198968      0.486361
      0.21170     10.96363     11.41002         0.160632      0.470205      0.437368
     -1.08165      7.78685     13.11449        -0.350722     -0.290905      0.357195
      3.10259      1.59141     13.38142        -0.071628     -0.302215      0.059455
      2.83327      6.44805     15.35257        -0.029879     -0.026553      0.026496
      0.41045      0.09819     15.38519         0.004449      0.032813      0.035348
      3.75817      9.47913     16.91429         0.032566     -0.056996      0.041906
      1.49520      3.22472     16.99610        -0.077618     -0.024337      0.053801
 -----------------------------------------------------------------------------------
    total drift:                                0.024043     -0.014200     -0.084011
```

For H₂O alone:

```
  FREE ENERGIE OF THE ION-ELECTRON SYSTEM (eV)
  ---------------------------------------------------
  free  energy   TOTEN  =       -15.06444121 eV

  energy  without entropy=      -15.06444121  energy(sigma->0) =      -15.06444121
```

So E = −775.6560 − (−759.7395) − (−15.0644) = −0.852 eV, against PET-MAD's −0.806. The largest force on the molecule's atoms is 0.14 eV/Å.

With CO₂:

```
       N       E                     dE             d eps       ncg     rms          rms(c)
DAV:   1    -0.785113968633E+03   -0.78511E+03   -0.16567E+01  2670   0.273E+01    0.285E+00
DAV:   2    -0.785199216657E+03   -0.85248E-01   -0.21049E+00  2985   0.887E+00    0.171E+00
DAV:   3    -0.785247665766E+03   -0.48449E-01   -0.55190E-01  3000   0.484E+00    0.939E-01
DAV:   4    -0.785254544744E+03   -0.68790E-02   -0.51362E-02  3000   0.141E+00    0.650E-01
DAV:   5    -0.785261173496E+03   -0.66288E-02   -0.27881E-02  2805   0.826E-01    0.159E-01
DAV:   6    -0.785261898027E+03   -0.72453E-03   -0.85746E-03  2865   0.418E-01    0.772E-02
DAV:   7    -0.785261926652E+03   -0.28624E-04   -0.77081E-04  1770   0.202E-01
   1 F= -.78526193E+03 E0= -.78526193E+03  d E =-.993899E-30

  FREE ENERGIE OF THE ION-ELECTRON SYSTEM (eV)
  ---------------------------------------------------
  free  energy   TOTEN  =      -785.26192665 eV

  energy  without entropy=     -785.26192665  energy(sigma->0) =     -785.26192665

 dipolmoment           0.000000      0.000000      0.372655 electrons x Angstroem

 POSITION                                       TOTAL-FORCE (eV/Angst)
 -----------------------------------------------------------------------------------
      1.25193      0.82921      8.40804        -0.017848     -0.018498      0.073337
      3.66430      7.15039      8.41205         0.016403     -0.001689      0.064431
      2.36312      3.13173      8.80009         0.019776      0.045397     -0.001324
      4.79993      9.42693      8.82752        -0.004728      0.096782     -0.031068
     -0.18750      2.47982     12.20171         0.084500     -0.214732      0.423304
      2.26779      8.80395     12.20849         0.182559     -0.134954      0.417625
      0.72733      4.82353     12.77122         0.009071      0.009559      0.200179
      3.18700     11.14186     12.80755         0.075806      0.064827      0.033441
      4.94697      4.36799     16.18558        -0.002022     -0.022230     -0.001490
      0.73008     10.70368     16.30073        -0.009859      0.024096      0.032737
     -0.79898      6.69536     16.63737         0.033581     -0.103139     -0.044732
      3.43150      0.43057     16.69551        -0.002290     -0.079469      0.030005
      5.82595      2.65115     19.70397         0.001403     -0.020956     -0.005050
      1.19753      2.30626      8.51432         0.071090      0.001365     -0.030359
      3.63071      8.61922      8.46588         0.066181     -0.046381     -0.011198
     -0.29435      3.92595     12.29511        -0.249189      0.039094     -0.234668
      2.16659     10.25093     12.31621        -0.224567     -0.020138     -0.195038
      4.84185      5.81567     16.17388        -0.006862      0.044166      0.021920
      0.60954     12.16414     16.24493        -0.015766     -0.004346      0.008666
      0.16609      3.11416     19.49404         0.146358      0.074968     -0.034433
      4.79659      2.19075     19.94656        -0.144958     -0.059096      0.011128
      0.30586      0.47565      7.44387        -0.030598     -0.002213     -0.026620
      2.86548     11.26335      7.46545         0.003554     -0.038595     -0.017427
      2.64678      6.75407      7.52032        -0.025667      0.004113     -0.019076
      0.36740      4.87762      7.43112        -0.000104     -0.011017      0.024950
      2.98184      3.61864      7.66896        -0.022703     -0.064649      0.028331
     -1.26289      9.94553      7.72263        -0.009504     -0.063554      0.041442
      4.90574      6.66488      8.00551        -0.010606      0.023067     -0.011356
      2.52664      0.38552      8.06408         0.024277      0.021727     -0.032776
      0.87192      0.23222      9.63331         0.027394      0.009299     -0.014201
      3.33640      6.58133      9.66990         0.033325      0.026966     -0.042931
      1.54035     10.68386      9.55126        -0.002680     -0.010915      0.013162
      5.78527      4.38918      9.55148         0.010372     -0.012255     -0.003585
      3.30076      2.48748      9.61299        -0.028707     -0.010254     -0.031303
     -0.99812      8.72047      9.61904        -0.010743     -0.016901     -0.000966
      1.88003      4.26433      9.57479        -0.043705      0.030794     -0.005507
      4.31821     10.51947      9.63513        -0.045072      0.008338     -0.009427
      5.61895      2.08020     11.18904        -0.076095      0.030654     -0.159173
      3.16663      0.10045     11.21449        -0.048380     -0.245990     -0.203249
      1.33895      8.41118     11.22279        -0.087349     -0.036184     -0.194807
      5.57599      6.43639     11.30659         0.020239     -0.200874     -0.279188
      1.34887      5.54720     11.73269         0.098405      0.031405     -0.414250
      3.81854     11.86101     11.74003         0.057965      0.003833     -0.257724
      3.56297      8.38739     11.84426        -0.085828      0.129206     -0.082111
      1.11454      2.06573     11.88043        -0.045333      0.104704     -0.110376
      6.12597      1.84819     13.40225         0.001084      0.121249     -0.210972
      1.90497      8.16151     13.41496        -0.016227      0.145499     -0.231514
     -0.06043     12.55492     13.46251         0.200956      0.069871      0.003431
      4.14578      6.26038     13.46985         0.269365      0.076613     -0.152050
      1.71822      4.16807     13.49169         0.050132     -0.021978      0.059592
      4.18750     10.48195     13.50195         0.067432     -0.022300      0.062030
      0.12295      5.79966     13.61015        -0.057680      0.057062      0.038554
      2.60616     12.12211     13.63643        -0.064979      0.052314      0.030988
      3.89535      3.88160     15.36619        -0.025805     -0.011465     -0.040043
      1.58414      1.97821     15.05520         0.002909     -0.033619     -0.030702
     -0.35668     10.22052     15.52023        -0.039439     -0.057477     -0.039736
      4.03111      8.32524     15.12117        -0.016976     -0.015594     -0.016099
     -0.20561      7.37566     15.54492        -0.003420      0.043557     -0.013158
      4.02166      1.09566     15.55876        -0.004865      0.046451     -0.056237
      1.94564     10.25518     15.68400         0.077624     -0.035781     -0.046348
     -0.52280      3.91562     15.60741         0.039668     -0.011025     -0.017677
      4.85300      3.82932     17.45137        -0.009473     -0.012598      0.036073
      0.67967     10.20302     17.57351        -0.006163      0.003469      0.019210
      0.16839      1.54394     17.10489        -0.026215     -0.010433     -0.015865
      2.65118      7.80710     17.18077        -0.026221      0.039148      0.013445
      0.16733      5.99539     17.32725         0.020324     -0.016750      0.029311
      2.65274     12.41648     17.37929         0.012984     -0.033907      0.026850
      5.35049      7.70396     17.48384        -0.023214      0.101090      0.053877
      2.86645      1.46425     17.49624        -0.009539      0.037600      0.010441
      6.02928      3.11731      7.73673         0.014292      0.098491      0.023059
      1.79593      9.55028      7.67741         0.022936      0.068400      0.043220
      0.58869      6.14739      9.28515        -0.049011     -0.078976      0.049278
      3.00892     12.49633      9.47881        -0.072051     -0.079382      0.119540
      4.45113      4.61236     11.38842         0.107486      0.268321      0.465994
      0.21170     10.96363     11.41002         0.150964      0.406073      0.413428
     -1.08165      7.78685     13.11449        -0.265991     -0.227542      0.386761
      3.10259      1.59141     13.38142        -0.048796     -0.332010      0.059337
      2.84161      6.46058     15.36799        -0.034745     -0.041814     -0.032991
      0.38425      0.06977     15.37558         0.000023      0.057804      0.018607
      3.84680      9.45104     16.94189         0.009549     -0.019280      0.001808
      1.34250      3.21993     16.92012         0.021987     -0.016406      0.019317
 -----------------------------------------------------------------------------------
    total drift:                                0.042790     -0.086078     -0.063556
```

For CO₂ alone:

```
  FREE ENERGIE OF THE ION-ELECTRON SYSTEM (eV)
  ---------------------------------------------------
  free  energy   TOTEN  =       -25.19075556 eV

  energy  without entropy=      -25.19075556  energy(sigma->0) =      -25.19075556
```

So E = −785.2619 − (−759.7395) − (−25.1908) = −0.332 eV, against PET-MAD's −0.425. The largest force on the molecule's atoms is 0.17 eV/Å.

With H₂O, split:

```
       N       E                     dE             d eps       ncg     rms          rms(c)
DAV:   1    -0.774853160703E+03   -0.77485E+03   -0.16511E+01  2685   0.277E+01    0.287E+00
DAV:   2    -0.774907417792E+03   -0.54257E-01   -0.18513E+00  3000   0.895E+00    0.165E+00
DAV:   3    -0.774959891859E+03   -0.52474E-01   -0.52071E-01  3000   0.474E+00    0.916E-01
DAV:   4    -0.774965149585E+03   -0.52577E-02   -0.51710E-02  3000   0.145E+00    0.633E-01
DAV:   5    -0.774972734655E+03   -0.75851E-02   -0.28908E-02  2820   0.819E-01    0.148E-01
DAV:   6    -0.774973539620E+03   -0.80497E-03   -0.79100E-03  2820   0.407E-01    0.790E-02
DAV:   7    -0.774973544410E+03   -0.47898E-05   -0.79240E-04  1785   0.191E-01
   1 F= -.77497354E+03 E0= -.77497354E+03  d E =-.121983E-21

  FREE ENERGIE OF THE ION-ELECTRON SYSTEM (eV)
  ---------------------------------------------------
  free  energy   TOTEN  =      -774.97354441 eV

  energy  without entropy=     -774.97354441  energy(sigma->0) =     -774.97354441

 dipolmoment           0.000000      0.000000      0.509881 electrons x Angstroem

 POSITION                                       TOTAL-FORCE (eV/Angst)
 -----------------------------------------------------------------------------------
      4.77411      7.06777     18.21726        -0.046997     -0.036268      0.081454
      2.70439      7.20305     18.14239        -0.011125      0.000733      0.037430
      1.25193      0.82921      8.40804        -0.019747     -0.041144      0.086579
      3.66430      7.15039      8.41205         0.016887      0.021843      0.053820
      2.36312      3.13173      8.80009         0.015632      0.028688     -0.013346
      4.79993      9.42693      8.82752        -0.007679      0.115994     -0.018117
     -0.18750      2.47982     12.20171         0.058085     -0.359945      0.550840
      2.26779      8.80395     12.20849         0.115386     -0.155375      0.667991
      0.72733      4.82353     12.77122        -0.056509      0.082905      0.206988
      3.18700     11.14186     12.80755         0.005032     -0.038585      0.111012
      5.04046      4.31162     16.19255        -0.018586      0.018938      0.127787
      0.71778     10.64894     16.17256         0.001709     -0.000180      0.055951
     -0.80453      6.70847     16.59750        -0.028458     -0.028679      0.119043
      3.39501      0.37305     16.70280         0.024789     -0.112251      0.075804
      1.19753      2.30626      8.51432         0.073121      0.017116     -0.029050
      3.63071      8.61922      8.46588         0.065146     -0.063932     -0.013106
     -0.29435      3.92595     12.29511        -0.204449      0.188474     -0.191434
      2.16659     10.25093     12.31621        -0.277396      0.011795     -0.284416
      4.92435      5.74985     16.07642        -0.029041     -0.006360     -0.075314
      0.57362     12.11563     16.24490        -0.036181      0.074351     -0.021493
      5.28615      7.59967     17.59554         0.075381      0.080827     -0.046973
      0.30586      0.47565      7.44387        -0.030704      0.003370     -0.029884
      2.86548     11.26335      7.46545         0.001931     -0.043688     -0.022726
      2.64678      6.75407      7.52032        -0.028215     -0.001760     -0.013523
      0.36740      4.87762      7.43112         0.001967     -0.005381      0.032763
      2.98184      3.61864      7.66896        -0.023751     -0.063590      0.034338
     -1.26289      9.94553      7.72263        -0.008760     -0.067982      0.040166
      4.90574      6.66488      8.00551        -0.008321      0.017099     -0.008029
      2.52664      0.38552      8.06408         0.021002      0.026893     -0.034700
      0.87192      0.23222      9.63331         0.028629      0.020937     -0.027369
      3.33640      6.58133      9.66990         0.034610      0.012411     -0.031547
      1.54035     10.68386      9.55126         0.010959     -0.012705     -0.015504
      5.78527      4.38918      9.55148        -0.011969     -0.005605      0.028034
      3.30076      2.48748      9.61299        -0.026931      0.003120     -0.023003
     -0.99812      8.72047      9.61904        -0.009903     -0.031721     -0.004040
      1.88003      4.26433      9.57479        -0.041827      0.036432      0.003767
      4.31821     10.51947      9.63513        -0.045820      0.000823     -0.021811
      5.61895      2.08020     11.18904        -0.088537      0.061304     -0.182428
      3.16663      0.10045     11.21449        -0.040634     -0.214714     -0.206893
      1.33895      8.41118     11.22279        -0.145813     -0.065090     -0.260273
      5.57599      6.43639     11.30659         0.032040     -0.170182     -0.217656
      1.34887      5.54720     11.73269         0.083559      0.000923     -0.366551
      3.81854     11.86101     11.74003         0.105388     -0.009642     -0.261423
      3.56297      8.38739     11.84426        -0.055631      0.098105     -0.130857
      1.11454      2.06573     11.88043        -0.034634      0.136154     -0.124582
      6.12597      1.84819     13.40225         0.010174      0.172379     -0.339684
      1.90497      8.16151     13.41496         0.008203      0.150879     -0.365949
     -0.06043     12.55492     13.46251         0.317297      0.212825     -0.151930
      4.14578      6.26038     13.46985         0.093268     -0.005337     -0.028170
      1.71758      4.17160     13.49625         0.081281     -0.027194      0.034113
      4.17918     10.46708     13.50295         0.058725     -0.026518      0.026652
      0.12793      5.81094     13.61472        -0.068024      0.038172      0.033434
      2.60736     12.12508     13.63270        -0.064832      0.023507     -0.005435
      3.88666      3.79892     15.52573        -0.069079     -0.036981     -0.076506
      1.57704      1.98033     15.08668         0.029982     -0.068050     -0.119670
     -0.21374     10.25699     15.15557        -0.038519     -0.010127     -0.111322
      3.75697      8.22352     15.43773         0.035398     -0.024751     -0.072415
     -0.34871      7.54603     15.54685         0.004412      0.047759     -0.128447
      3.99801      1.03892     15.56918         0.005077      0.058529     -0.078748
      2.00271     10.25932     15.79624         0.078119     -0.026328     -0.025319
     -0.51313      3.80931     15.50836         0.065918     -0.030679     -0.060511
      5.10550      3.85621     17.49032         0.004041      0.015108     -0.033836
      0.34790     10.04488     17.35873         0.006530      0.001175     -0.014888
      0.12387      1.40674     17.11517        -0.004103      0.040470     -0.019640
      2.89215      6.23456     17.96548        -0.022506     -0.091735     -0.066989
      0.27275      6.02664     17.13537         0.035778     -0.034287      0.019061
      2.59708     12.37127     17.41525         0.020351     -0.024176     -0.013209
      2.76863      8.54047     18.21452         0.019371      0.121537     -0.074813
      2.82420      1.41951     17.49653        -0.021242      0.080851     -0.001417
      6.02928      3.11731      7.73673         0.017571      0.079201      0.013388
      1.79593      9.55028      7.67741         0.024273      0.086923      0.060415
      0.58869      6.14739      9.28515        -0.037533     -0.064132      0.018568
      3.00892     12.49633      9.47881        -0.071623     -0.096638      0.145404
      4.45113      4.61236     11.38842         0.137510      0.207851      0.362515
      0.21170     10.96363     11.41002         0.183194      0.396761      0.525620
     -1.08165      7.78685     13.11449        -0.082147     -0.132849      0.277443
      3.10259      1.59141     13.38142        -0.127065     -0.524760      0.306189
      2.88882      6.26800     15.36540         0.008208      0.010829      0.086878
     -1.40614     12.62187     15.35162        -0.018877     -0.007602      0.089056
      4.19466      9.52735     17.08818        -0.067676     -0.041196      0.077105
      1.25548      3.09749     16.95433         0.014906      0.004128      0.075336
 -----------------------------------------------------------------------------------
    total drift:                                0.047846     -0.041676     -0.092730
```

So E = −774.9735 − (−759.7395) − (−15.0644) = −0.170 eV, against PET-MAD's −0.139. The largest force on the molecule's atoms is 0.12 eV/Å.

### Result

| Molecule | PET-MAD (eV) | DFT at that geometry, where checked (eV) | Closest contacts (Å) |
| --- | --- | --- | --- |
| NH₃ | −0.99 | −1.02 | H–F 1.83, N–Sn 2.41 |
| H₂O | −0.81 | −0.85 | H–F 1.90, O–Sn 2.38 |
| CO₂ | −0.42 | −0.33 | C–F 2.72, O–Sn 2.83 |
| CO | −0.19 |  | C–F 2.78, O–F 3.00 |
| H₂O, split | −0.14 | −0.17 | H–F 1.00, O–B 1.47 |

DFT differs from PET-MAD by −0.03, −0.05, +0.09 and −0.03 eV. The largest in size, 0.09 eV, is taken as PET-MAD's error bar for the molecules that were checked.

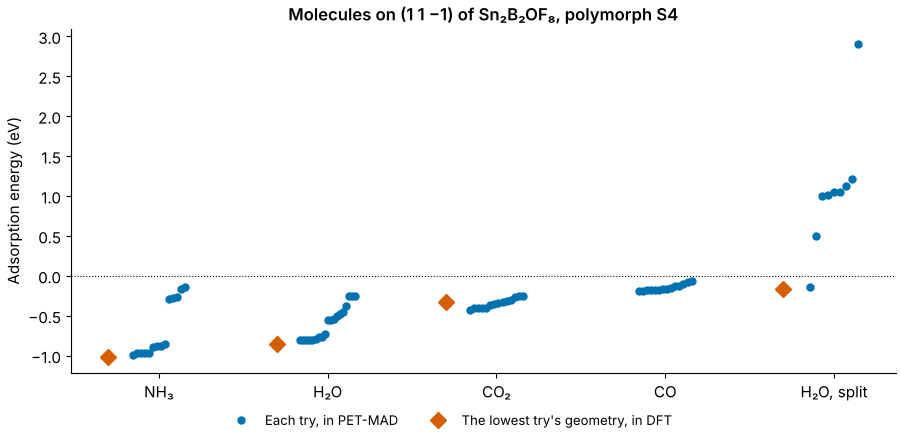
The adsorption energy at the end of each try that counts. Below zero the molecule is bound.

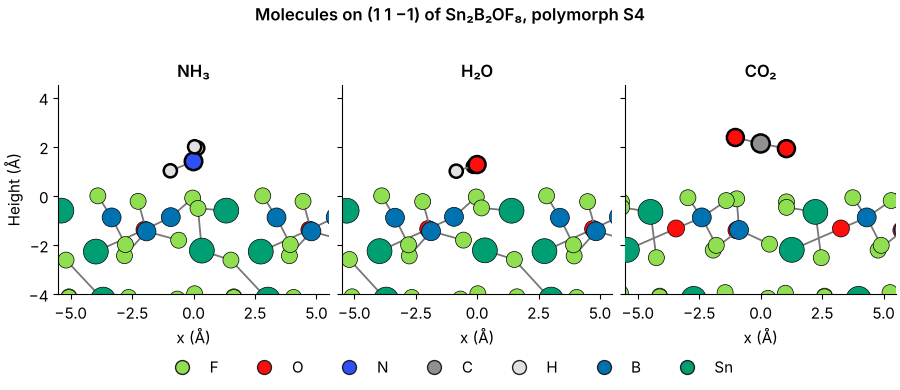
The geometries of the most strongly bound molecules in PET-MAD, seen along y, with a slice of the slab 7.2 Å deep. The molecule's atoms have heavy outlines and are drawn in front, and heights are from the face's outermost atom, which can lie outside the slice.

### Limits

These are static energies at 0 K for one molecule in each cell, with no zero-point energy or entropy. No barrier to splitting was calculated, and a search from random starts can miss the lowest site. Molecules with a spin, such as O₂, were left out, as PET-MAD has none. CO₂ was only started straight, and its lowest try stayed nearly so. Bent and bonded to the face, it might bind far more strongly. Under H₂O, split, an atom of the face moves 2.8 Å.

## Native point defects in polymorph S4 of Sn₂B₂OF₈

### The set-up

The host is state S8, which belongs to polymorph S4. Its space group is P1, with 26 atoms in its smallest cell.

Each defect is put in a supercell of 78 atoms, whose edges are 9.25, 9.30 and 11.50 Å and whose angles are 86.6°, 85.5° and 85.6°. A defect lies 9.25 Å from its nearest image. The supercell's vectors are the rows (−1, −1, 0), (−2, 1, 0) and (0, 0, −1) in the small cell's. The cell is held at the perfect crystal's size and shape, as suits a dilute defect, and all the atoms move, with no symmetry imposed.

The energies are from VASP in r²SCAN+rVV10, with plane waves to 420 eV and lighter PAW datasets than the crystal's own relaxation had, as is usual for supercells. The supercell has one k-point, (0.230, 0.270, −0.250), chosen so that the waves of the shortest lattice vectors are small there, which is meant to average a defect level's dispersion. A second point, (0.272, −0.147, −0.333), is used to measure the error of that choice. VASP's output for the small cell, with these settings, ended as follows.

```
       N       E                     dE             d eps       ncg     rms          rms(c)
...
DAV:   3    -0.254178580059E+03   -0.54038E-02   -0.26992E-01  7980   0.248E+00    0.814E-01
DAV:   4    -0.254171884450E+03    0.66956E-02   -0.38558E-02  8415   0.974E-01    0.553E-01
DAV:   5    -0.254171295729E+03    0.58872E-03   -0.39243E-02  9060   0.914E-01    0.267E-01
DAV:   6    -0.254171152694E+03    0.14303E-03   -0.27682E-03  7560   0.226E-01    0.219E-01
DAV:   7    -0.254170390932E+03    0.76176E-03   -0.33437E-03  8550   0.289E-01    0.493E-02
DAV:   8    -0.254170413195E+03   -0.22263E-04   -0.63033E-04  7620   0.946E-02    0.203E-02
DAV:   9    -0.254170429354E+03   -0.16159E-04   -0.29044E-05  5655   0.235E-02    0.166E-02
DAV:  10    -0.254170431461E+03   -0.21071E-05   -0.11273E-05  4935   0.177E-02
   1 F= -.25417043E+03 E0= -.25417043E+03  d E =-.196476E-17

  free  energy   TOTEN  =      -254.17043146 eV
  energy  without entropy=     -254.17043146  energy(sigma->0) =     -254.17043146
```

VASP's last iterations for it, and its energy in eV, were these.

```
       N       E                     dE             d eps       ncg     rms          rms(c)
DAV:   1    -0.762530144607E+03   -0.76253E+03   -0.46757E-04   408   0.136E-01    0.267E-02
DAV:   2    -0.762530127283E+03    0.17324E-04   -0.13984E-04   312   0.596E-02    0.198E-02
DAV:   3    -0.762530131570E+03   -0.42874E-05   -0.25681E-04   368   0.641E-02    0.183E-02
DAV:   4    -0.762530125359E+03    0.62113E-05   -0.53714E-05   312   0.394E-02
   1 F= -.76253013E+03 E0= -.76253013E+03  d E =-.532640E-35

  free  energy   TOTEN  =      -762.53012536 eV
  energy  without entropy=     -762.53012536  energy(sigma->0) =     -762.53012536
```

With the second sampling of k, which measures the error of the first, it gave this.

```
   1 F= -.76250336E+03 E0= -.76250336E+03  d E =-.111638E-31
```

Its levels round the gap, in eV, were these.

```
 k-point     1 :       0.2300    0.2700   -0.2500
  band No.  band energies     occupation
    283       0.8424      2.00000
    284       0.9013      2.00000
    285       1.0585      2.00000
    286       1.1490      2.00000
    287       1.1824      2.00000
    288       1.1994      2.00000
    289       6.1423      0.00000
    290       6.2332      0.00000
    291       6.3574      0.00000
    292       6.3662      0.00000
    293       6.3796      0.00000
    294       6.4494      0.00000
```

It printed this electrostatic potential at each atom, as an electron's energy in eV. Its atoms are B 1 to 12, O 13 to 18, F 19 to 66 and Sn 67 to 78.

```
       1 -32.7188       2 -32.6775       3 -32.7191       4 -32.7270       5 -32.7282
       6 -32.6853       7 -32.7363       8 -32.7138       9 -32.7435      10 -32.7207
      11 -32.7518      12 -32.7400      13 -76.6552      14 -76.6154      15 -76.6397
      16 -76.6420      17 -76.6606      18 -76.6643      19 -81.4158      20 -81.6334
      21 -81.3226      22 -81.3545      23 -81.4884      24 -81.4396      25 -81.7072
      26 -81.6061      27 -81.4733      28 -81.4362      29 -81.2875      30 -81.5061
      31 -81.4549      32 -81.4907      33 -81.8580      34 -81.7033      35 -81.4303
      36 -81.6369      37 -81.3013      38 -81.2972      39 -81.4863      40 -81.4489
      41 -81.7074      42 -81.5947      43 -81.4657      44 -81.4459      45 -81.3396
      46 -81.5623      47 -81.4468      48 -81.4957      49 -81.8865      50 -81.7155
      51 -81.4695      52 -81.6709      53 -81.3300      54 -81.4641      55 -81.5187
      56 -81.4800      57 -81.7121      58 -81.6425      59 -81.4881      60 -81.4785
      61 -81.3703      62 -81.5898      63 -81.4938      64 -81.5040      65 -81.8835
      66 -81.7244      67-109.3620      68-109.5719      69-109.3929      70-109.6123
      71-109.4018      72-109.5738      73-109.3967      74-109.5966      75-109.3960
      76-109.5692      77-109.3851      78-109.6240
```

With these settings the largest force in the small cell was 0.222 eV/Å, so its atoms were relaxed again, which left 0.009 eV/Å on a 6×4×2 mesh. The perfect supercell's energy is −762.5301 eV, or −9.7760 eV per atom, against −254.1704/26 = −9.7758 from the small cell on that mesh. Defects are compared with the perfect supercell, and the second sampling shows how much of that difference cancels.

A defect's formation energy is

E_f = E_defect − E_perfect + E_corr − Σ n_i μ_i + q (E_v + E_F),

where n_i atoms of element i are added from a reservoir at the chemical potential μ_i, q is the defect's charge, E_v is the top of the valence band, E_F is the Fermi level above it, and E_corr removes what the charge owes to the cell's finite size. The sections that follow find each term.

### The band edges and the screening

These are the small cell's levels, in eV, at the k-points that hold the valence band's top and the conduction band's bottom.

```
 k-point     1 :       0.0000    0.0000    0.0000
  band No.  band energies     occupation
     93      -0.1196      2.00000
     94       0.2282      2.00000
     95       0.5210      2.00000
     96       1.3229      2.00000
     97       6.2046      0.00000
     98       6.4998      0.00000
     99       7.0430      0.00000

 k-point    17 :       0.3333    0.0000    0.5000
  band No.  band energies     occupation
     94       0.4671      2.00000
     95       0.8831      2.00000
     96       1.1633      2.00000
     97       6.0046      0.00000
     98       6.5565      0.00000
     99       6.8652      0.00000
    100       6.9400      0.00000
```

In the small cell the valence band's top is at 1.323 eV and the conduction band's bottom at 6.005 eV, from the cell's mean electrostatic potential. That is a gap of 4.68 eV, against 4.71 eV with the fuller PAW datasets and cutoff of the crystal's own relaxation.

A semilocal gap is too narrow, and it's mostly the edges that are wrong, while a localised level stays nearly put against the mean potential. So the edges were also calculated in HSE06, at the same geometry, and both functionals were given the same 4×3×2 mesh.

r²SCAN+rVV10 gave these levels at the two edges.

```
 k-point     1 :       0.0000    0.0000    0.0000
  band No.  band energies     occupation
     93      -0.1387      2.00000
     94       0.2157      2.00000
     95       0.5199      2.00000
     96       1.3229      2.00000
     97       6.1904      0.00000
     98       6.4776      0.00000
     99       7.0399      0.00000

 k-point     9 :       0.2500    0.0000    0.5000
  band No.  band energies     occupation
     94       0.2576      2.00000
     95       0.8643      2.00000
     96       1.1610      2.00000
     97       6.0707      0.00000
     98       6.6176      0.00000
     99       6.9688      0.00000
    100       7.0663      0.00000
```

HSE06 gave these levels at the two edges.

```
 k-point     1 :       0.0000    0.0000    0.0000
  band No.  band energies     occupation
     93      -1.0595      2.00000
     94      -0.3422      2.00000
     95       0.0322      2.00000
     96       0.8956      2.00000
     97       6.4847      0.00000
     98       6.7783      0.00000
     99       7.3806      0.00000

 k-point     9 :       0.2500    0.0000    0.5000
  band No.  band energies     occupation
     94      -0.2936      2.00000
     95       0.3930      2.00000
     96       0.7331      2.00000
     97       6.3703      0.00000
     98       6.9325      0.00000
     99       7.3175      0.00000
    100       7.4237      0.00000
```

| Edge on that mesh | r²SCAN+rVV10 (eV) | HSE06 (eV) | Shift (eV) |
|---|---|---|---|
| Valence top | 1.323 | 0.896 | −0.427 |
| Conduction bottom | 6.071 | 6.370 | +0.300 |

With those shifts E_v = 1.323 + (−0.427) = 0.896 eV, and the gap is 6.005 + (0.300) − (0.896) = 5.41 eV. All Fermi levels and transition levels below are measured from this E_v. The defects' own energies stay those of r²SCAN+rVV10. Spin–orbit coupling is left out.

A charged defect is screened by both the electrons and the relaxed ions, so its correction needs the static permittivity.

The tensor is the one that DFT gave for this polymorph's dielectric response, and its principal values are 8.0, 13.1 and 16.9.

| Static permittivity | x | y | z |
|---|---|---|---|
| x | 16.82 | 0.28 | 0.79 |
| y | 0.28 | 10.68 | −2.52 |
| z | 0.79 | −2.52 | 10.46 |

### The chemical potentials

The potentials must add up to the crystal's energy, and mustn't be so high that another phase would grow instead. From the competing phases that the structure search had relaxed in its learned potential, those that bound this region were picked, with the pure elements, and calculated with the supercells' settings. Each takes the form that that potential puts lowest at 0 K, or a nearly equal one, so molecular elements are solids or lone molecules with no thermal energy. A phase marked as estimated was too large, didn't finish or ended in a false electronic state, and keeps the height that the learned potential gives it against the calculated ones. A phase whose cell had already been relaxed in DFT, for the crystal's stability, keeps that cell, and only its atoms move.

VASP's last line for each phase is this, with the cell that it's for.

```
F4              1 F= -.11426469E+02 E0= -.11426469E+02  d E =-.148604E-58
B6O9            1 F= -.13424456E+03 E0= -.13424456E+03  d E =-.368234E-19
Sn6F16          1 F= -.24809727E+03 E0= -.24809727E+03  d E =-.890180E-31
Sn2O4           1 F= -.83340218E+02 E0= -.83340218E+02  d E =-.624533E-23
B4F28Sn8        1 F= -.41099823E+03 E0= -.41099823E+03  d E =-.411692E-12
B4F36Sn12       1 F= -.56018268E+03 E0= -.56018268E+03  d E =-.139183E-40
Sn4O2F10        1 F= -.17719915E+03 E0= -.17719915E+03  d E =-.201221E-44
B12             1 F= -.87849406E+02 E0= -.87849406E+02  d E =-.232742E-17
B2F8Sn1         1 F= -.93214723E+02 E0= -.93214723E+02  d E =-.469595E-37
B2O3F2Sn1       1 F= -.82298508E+02 E0= -.82298508E+02  d E =-.237572E-20
O2              1 F= -.11352063E+02 E0= -.11352063E+02  d E =-.307837E-23  mag=     2.0000
Sn2             1 F= -.48676828E+02 E0= -.48676575E+02  d E =-.505333E-03
```

A phase's energy is its E0 over its atoms, and its formation energy is that less the pure elements' in the same proportions. For the crystal that is −9.7758 − (0.1538 × (−24.3383) + 0.1538 × (−7.3208) + 0.0769 × (−5.6760) + 0.6154 × (−2.8566)) = −2.711 eV per atom.

| Phase | Space group | Energy (eV/atom) | Formation energy (eV/atom) | In the learned potential | Source |
|---|---|---|---|---|---|
| F | C2/c | −2.8566 | 0.000 | 0.000 | DFT |
| B₂O₃ | Cmc2_1 | −8.9496 | −2.616 | −2.651 | DFT |
| Sn₃F₈ | P2_1/c | −11.2771 | −2.562 | −2.513 | DFT |
| SnO₂ | P4_2/mnm | −13.8900 | −1.993 | −1.961 | DFT |
| Sn₂BF₇ | Pnma | −10.2750 | −2.676 | −2.672 | DFT |
| Sn₃BF₉ | P2_1/c | −10.7727 | −2.615 | −2.601 | DFT |
| Sn₂OF₅ | C2/m | −11.0749 | −2.495 | −2.451 | DFT |
| SnF₃ | C2/c | −10.8111 | −2.584 | −2.539 | estimated |
| B | R-3m | −7.3208 | 0.000 | 0.000 | DFT |
| SnB₂F₈ | C2/m | −8.4741 | −2.853 | −2.876 | DFT |
| SnB₂O₃F₂ | P31m | −10.2873 | −2.572 | −2.579 | DFT |
| O | a lone molecule | −5.6760 | 0.000 | 0.000 | DFT |
| Sn | Fd-3m | −24.3383 | 0.000 | 0.000 | DFT |
| Sn₂B₂OF₈ | P1 | −9.7758 | −2.711 |  | DFT |

With these settings the crystal lies 6 meV per atom below a mixture of Sn₂BF₇, SnB₂F₈ and SnB₂O₃F₂, so it has a region of its own.

Writing Δμ for a potential less the pure element's, the crystal requires 0.1538 Δμ(Sn) + 0.1538 Δμ(B) + 0.0769 Δμ(O) + 0.6154 Δμ(F) = −2.711 eV. The region's corners are these, in eV.

| Δμ(Sn) | Δμ(B) | Δμ(O) | Δμ(F) | Phases that it touches |
|---|---|---|---|---|
| −1.65 | −3.25 | −2.21 | −2.90 | Sn₃F₈, SnB₂F₈, SnB₂O₃F₂ |
| 0.00 | −0.94 | −3.86 | −3.69 | Sn₂BF₇, SnB₂F₈, Sn |
| 0.00 | −0.78 | −3.86 | −3.73 | SnB₂F₈, SnB₂O₃F₂, Sn |
| 0.00 | −1.22 | −3.61 | −3.65 | Sn₂BF₇, SnB₂O₃F₂, Sn |
| −1.00 | −2.72 | −2.61 | −3.15 | Sn₃F₈, Sn₂BF₇, SnB₂O₃F₂ |
| −1.33 | −2.93 | −2.53 | −3.03 | Sn₃F₈, Sn₂BF₇, SnB₂F₈ |

Two conditions are followed in full, each the mean of the corners at one extreme. F-rich, where the crystal touches Sn₃F₈, SnB₂F₈ and SnB₂O₃F₂, has Δμ = −1.65 eV for Sn, −3.25 eV for B, −2.21 eV for O and −2.90 eV for F. F-poor, where the crystal touches SnB₂F₈, SnB₂O₃F₂ and Sn, has Δμ = 0.00 eV for Sn, −0.78 eV for B, −3.86 eV for O and −3.73 eV for F.

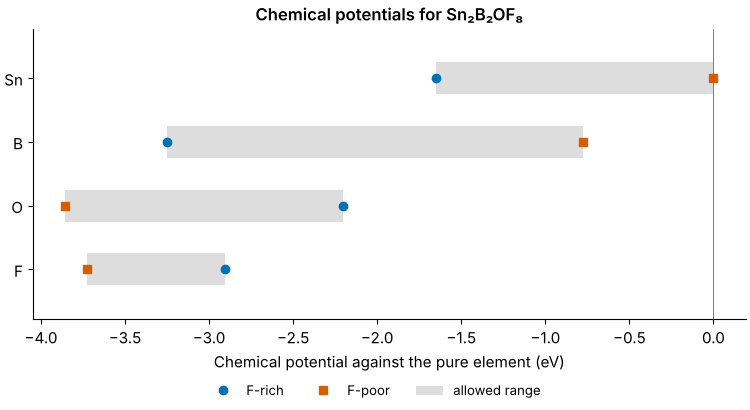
The range over which each element's chemical potential can vary, and its values under the two conditions that are used. The ranges aren't independent, since the potentials must add up to the crystal's own energy.

### Choosing each defect's site

The small cell has 26 distinct sites, and the widest corners of the atoms' Voronoi cells give 8 distinct voids. Its vectors are (4.536, 0.012, 0.064), (2.219, 6.308, −0.017) and (0.929, 0.256, 11.459) Å.

| Site | Fractional coordinates | In the small cell | Nearest atom (Å) |
|---|---|---|---|
| Sn1 | 0.737 0.592 0.625 | 1 |  |
| Sn2 | 0.099 0.926 0.810 | 1 |  |
| Sn3 | 0.732 0.090 0.123 | 1 |  |
| Sn4 | 0.038 0.418 0.310 | 1 |  |
| B1 | 0.544 0.109 0.587 | 1 |  |
| B2 | 0.439 0.395 0.924 | 1 |  |
| B3 | 0.537 0.609 0.088 | 1 |  |
| B4 | 0.442 0.893 0.424 | 1 |  |
| O1 | 0.560 0.914 0.535 | 1 |  |
| O2 | 0.555 0.414 0.035 | 1 |  |
| F1 | 0.667 0.383 0.829 | 1 |  |
| F2 | 0.309 0.165 0.684 | 1 |  |
| F3 | 0.631 0.795 0.772 | 1 |  |
| F4 | 0.223 0.688 0.675 | 1 |  |
| F5 | 0.376 0.201 0.930 | 1 |  |
| F6 | 0.481 0.281 0.509 | 1 |  |
| F7 | 0.832 0.083 0.634 | 1 |  |
| F8 | 0.165 0.564 0.903 | 1 |  |
| F9 | 0.666 0.886 0.329 | 1 |  |
| F10 | 0.308 0.664 0.184 | 1 |  |
| F11 | 0.656 0.291 0.270 | 1 |  |
| F12 | 0.231 0.183 0.176 | 1 |  |
| F13 | 0.388 0.697 0.430 | 1 |  |
| F14 | 0.480 0.780 0.010 | 1 |  |
| F15 | 0.832 0.580 0.134 | 1 |  |
| F16 | 0.162 0.059 0.405 | 1 |  |
| void 1 | 0.933 0.649 0.450 | 1 | 2.19 |
| void 2 | 0.901 0.866 0.981 | 1 | 2.16 |
| void 3 | 0.928 0.149 0.951 | 1 | 2.16 |
| void 4 | 0.910 0.356 0.490 | 1 | 2.16 |
| void 5 | 0.071 0.032 0.980 | 1 | 2.09 |
| void 6 | 0.016 0.801 0.053 | 1 | 2.08 |
| void 7 | 0.048 0.459 0.752 | 1 | 2.07 |
| void 8 | 0.051 0.958 0.253 | 1 | 2.07 |

Every vacancy, interstitial and antisite was first relaxed, shaken and neutral, in the potential PET-MAD, with the far atoms held, and the lowest site of each kind went on to DFT. Cations and anions were put on one another's sites only where their electronegativities are close. Such a potential knows no charge states, so a charged defect may prefer another site. The table gives the energy that it returned for each, in eV, with a star where the relaxation hadn't ended. The perfect supercell's was −485.883.

| Defect | Sites | Chosen |
|---|---|---|
| Sn vacancy | Sn1 −477.839; Sn2 −477.957; Sn3 −477.916; Sn4 −478.022 | Sn4 |
| Sn interstitial | void 1 −486.385*; void 2 −486.131; void 3 −486.368*; void 4 −485.726*; void 5 −486.412*; void 6 −486.101*; void 7 −486.411*; void 8 −486.348* | void 5 |
| Sn-on-B antisite | B1 −478.531; B2 −478.785*; B3 −478.535; B4 −479.177* | B4 |
| B vacancy | B1 −472.832*; B2 −471.355*; B3 −472.885*; B4 −471.670* | B3 |
| B interstitial | void 1 −488.098; void 2 −488.247*; void 3 −488.004; void 4 −488.633*; void 5 −488.042; void 6 −487.219*; void 7 −488.069; void 8 −488.111 | void 4 |
| B-on-Sn antisite | Sn1 −488.123; Sn2 −487.120*; Sn3 −488.084*; Sn4 −484.933* | Sn1 |
| O vacancy | O1 −474.375; O2 −474.340 | O1 |
| O interstitial | void 1 −491.281; void 2 −491.297; void 3 −491.255; void 4 −491.371; void 5 −491.256; void 6 −491.372; void 7 −491.343; void 8 −491.333 | void 6 |
| O-on-F antisite | F1 −487.260; F2 −487.181; F3 −487.574; F4 −487.596; F5 −487.419; F6 −486.881; F7 −487.210; F8 −487.176; F9 −487.300; F10 −487.232; F11 −487.622; F12 −487.628; F13 −487.303; F14 −487.103; F15 −487.263; F16 −487.215 | F12 |
| F vacancy | F1 −479.119; F2 −479.287; F3 −479.179; F4 −479.146; F5 −479.106*; F6 −479.289*; F7 −479.277*; F8 −479.107*; F9 −479.133; F10 −479.256; F11 −479.166; F12 −478.827; F13 −478.906; F14 −479.250*; F15 −479.231*; F16 −479.110* | F6 |
| F interstitial | void 1 −489.815; void 2 −489.740; void 3 −489.764; void 4 −489.779; void 5 −489.751; void 6 −489.762; void 7 −489.082*; void 8 −488.972 | void 1 |
| F-on-O antisite | O1 −481.737; O2 −481.750 | O2 |

Together these 84 relaxations took 4 min of wall time on 60 CPU cores.

### How a charged supercell is read

A charged supercell has a neutralising background, and its charge meets its own images. The correction is that of Kumagai and Oba: the energy of a point charge's lattice in the permittivity above is taken away, and so is q times the constant by which the potential at the far atoms differs from that point charge's. The scatter about that constant, to which strain, shifted layers and any carrier held far from the defect also add, goes into the error bar. One thing is added to their method. A host atom whose potential misses the far atoms' median by over 1.5 V, and five times their median miss, has usually changed its charge or its bonds. So it and its nearest neighbours aren't counted among the far atoms.

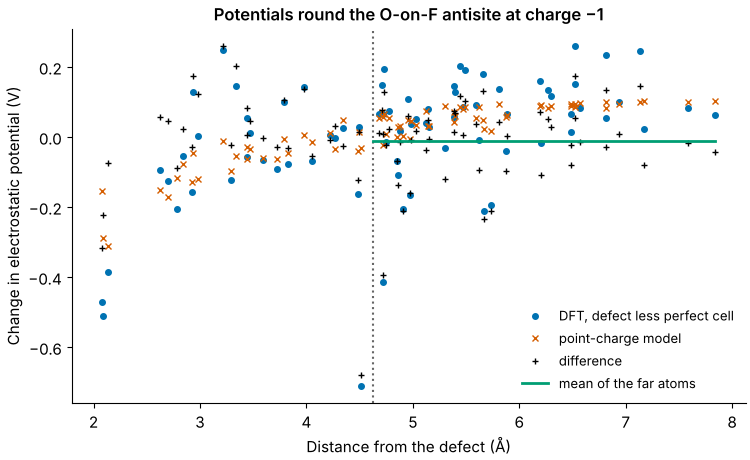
The change in potential at each atom round the O-on-F antisite at charge −1, against that of a screened point charge. Beyond the dotted line, at 4.63 Å, the difference averages −0.011 V and scatters by 0.108 V.

Each defect's orbitals are measured from the perfect supercell's highest filled level, 1.199 eV, after aligning the two cells' mean potentials. Those well inside its gap, which ends at 4.94 eV on this scale, are listed, with the last filled and first empty ones. That highest level isn't E_v, since the supercell's one k-point misses the true band edges. In the same functional those lie at 0.12 and 4.81 eV on this scale. Atoms are numbered as in each supercell.

An orbital spans 1/Σw² atoms, where w are its shares in the atoms' spheres. The perfect supercell's highest filled and lowest empty orbitals span 23 and 20. A carrier counts as gone to a band if its orbital spans over 40% as many atoms as that band's, and lies no more than 0.35 eV into the gap from it. If the orbital closely resembles the band's own, twice that depth is allowed. An orbital that spans at most 12 atoms, and is centred within 3.2 Å of the defect, always counts as the defect's own. So does one that is mostly on a single ion, or whose band's edge is itself a level of single ions.

### The defects, one by one

Each energy's error bar adds these in quadrature, in this order: its change with the second sampling of k, the charge times the scatter of the far atoms' potentials, and the energy that the optimiser still expected to gain, or that of the last three steps where a large force was left. The sum goes up to the next 0.01 eV, unless it's within 0.003 eV of the one below, and is never under 0.01 eV. In VASP's lines F is the free energy and E0 the energy without smearing, which is the one used, and the count of steps starts again whenever the program did. Each defect's first charges were guessed from its ions' nominal charges or valence electrons, and go up to three steps towards neutral or just past it. The cheaper defects at least got a further charge where the last had a half-filled level or lost a carrier to a band, and some a second start where two charges had relaxed to different structures. Where a cation can lose or gain a lone pair, a charge two away from the nominal one was also started that way, though its carriers may have ended elsewhere, as its orbitals show. A transition level's error bar is found in the same way, from the difference of its two states' changes with k and from their other parts, over the change of charge.

The nominal charges, +2 for Sn, +3 for B, −2 for O and −1 for F, balance the formula and choose the charges and dopants that are tried. They needn't be the ions' real ones.

#### The Sn vacancy, on site Sn4

##### Charge 0, started with one Sn oxidised by two

VASP printed this energy after each step of the relaxation, in eV, and then these last iterations.

```
   1 F= -.72837343E+03 E0= -.72837343E+03  d E =-.449491E-14
   1 F= -.73245251E+03 E0= -.73245251E+03  d E =-.732453E+03
   2 F= -.73280262E+03 E0= -.73280262E+03  d E =-.732803E+03
   3 F= -.73329874E+03 E0= -.73329874E+03  d E =-.733299E+03
   4 F= -.73296946E+03 E0= -.73296946E+03  d E =-.732969E+03
   5 F= -.73378650E+03 E0= -.73378650E+03  d E =-.733786E+03
   6 F= -.73382850E+03 E0= -.73382850E+03  d E =-.733829E+03
   7 F= -.73277329E+03 E0= -.73277329E+03  d E =-.732773E+03
   8 F= -.73418562E+03 E0= -.73418562E+03  d E =-.734186E+03
   9 F= -.73329445E+03 E0= -.73329445E+03  d E =-.733294E+03
  10 F= -.73432025E+03 E0= -.73432025E+03  d E =-.734320E+03
  11 F= -.73432818E+03 E0= -.73432818E+03  d E =-.734328E+03
  12 F= -.73418730E+03 E0= -.73418730E+03  d E =-.734187E+03
  13 F= -.73440573E+03 E0= -.73440573E+03  d E =-.734406E+03
  14 F= -.73420086E+03 E0= -.73420086E+03  d E =-.734201E+03
  15 F= -.73444092E+03 E0= -.73444092E+03  d E =-.734441E+03
  16 F= -.73439137E+03 E0= -.73439137E+03  d E =-.734391E+03
  17 F= -.73446099E+03 E0= -.73446099E+03  d E =-.734461E+03
  18 F= -.73447459E+03 E0= -.73447459E+03  d E =-.734475E+03
  19 F= -.73444884E+03 E0= -.73444884E+03  d E =-.734449E+03
  20 F= -.73448749E+03 E0= -.73448749E+03  d E =-.734487E+03
  21 F= -.73450119E+03 E0= -.73450119E+03  d E =-.734501E+03
  22 F= -.73448808E+03 E0= -.73448808E+03  d E =-.734488E+03
  23 F= -.73451511E+03 E0= -.73451511E+03  d E =-.734515E+03
  24 F= -.73445354E+03 E0= -.73445354E+03  d E =-.734454E+03
  25 F= -.73453454E+03 E0= -.73453454E+03  d E =-.734535E+03
  26 F= -.73455270E+03 E0= -.73455270E+03  d E =-.734553E+03
  27 F= -.73456550E+03 E0= -.73456550E+03  d E =-.734566E+03
  28 F= -.73457136E+03 E0= -.73457136E+03  d E =-.734571E+03
  29 F= -.73456560E+03 E0= -.73456560E+03  d E =-.734566E+03
  30 F= -.73453689E+03 E0= -.73453689E+03  d E =-.734537E+03
  31 F= -.73460419E+03 E0= -.73460419E+03  d E =-.734604E+03
  32 F= -.73462518E+03 E0= -.73462518E+03  d E =-.734625E+03
  33 F= -.73463301E+03 E0= -.73463301E+03  d E =-.734633E+03
  34 F= -.73461550E+03 E0= -.73461550E+03  d E =-.734616E+03
  35 F= -.73461805E+03 E0= -.73461805E+03  d E =-.734618E+03
  36 F= -.73449697E+03 E0= -.73449697E+03  d E =-.734497E+03
  37 F= -.73460564E+03 E0= -.73460564E+03  d E =-.734606E+03
  38 F= -.73456607E+03 E0= -.73456607E+03  d E =-.734566E+03
  39 F= -.73464670E+03 E0= -.73464670E+03  d E =-.734647E+03
  40 F= -.73466321E+03 E0= -.73466321E+03  d E =-.734663E+03
  41 F= -.73465499E+03 E0= -.73465499E+03  d E =-.734655E+03
  42 F= -.73467273E+03 E0= -.73467273E+03  d E =-.734673E+03
  43 F= -.73465401E+03 E0= -.73465401E+03  d E =-.734654E+03
  44 F= -.73467138E+03 E0= -.73467138E+03  d E =-.734671E+03
  45 F= -.73458854E+03 E0= -.73458854E+03  d E =-.734589E+03
  46 F= -.73468600E+03 E0= -.73468600E+03  d E =-.734686E+03
  47 F= -.73468527E+03 E0= -.73468527E+03  d E =-.734685E+03
  48 F= -.73468814E+03 E0= -.73468814E+03  d E =-.734688E+03
  49 F= -.73468737E+03 E0= -.73468737E+03  d E =-.734687E+03
  50 F= -.73469127E+03 E0= -.73469127E+03  d E =-.734691E+03
  51 F= -.73469040E+03 E0= -.73469040E+03  d E =-.734690E+03
  52 F= -.73469605E+03 E0= -.73469605E+03  d E =-.734696E+03
  53 F= -.73468890E+03 E0= -.73468890E+03  d E =-.734689E+03
  54 F= -.73469905E+03 E0= -.73469905E+03  d E =-.734699E+03
  55 F= -.73468395E+03 E0= -.73468395E+03  d E =-.734684E+03
  56 F= -.73470089E+03 E0= -.73470089E+03  d E =-.734701E+03
  57 F= -.73466879E+03 E0= -.73466879E+03  d E =-.734669E+03
  58 F= -.73470532E+03 E0= -.73470532E+03  d E =-.734705E+03
  59 F= -.73470558E+03 E0= -.73470558E+03  d E =-.734706E+03
   1 F= -.73470719E+03 E0= -.73470719E+03  d E =-.191454E-21

       N       E                     dE             d eps       ncg     rms          rms(c)
...
DAV:   5    -0.734707383602E+03    0.20415E-02   -0.26448E-02   680   0.642E-01    0.135E-01
DAV:   6    -0.734707856870E+03   -0.47327E-03   -0.79148E-03   680   0.235E-01    0.175E-01
DAV:   7    -0.734707328508E+03    0.52836E-03   -0.33952E-03   656   0.257E-01    0.772E-02
DAV:   8    -0.734707386943E+03   -0.58435E-04   -0.37401E-03   600   0.264E-01    0.106E-01
DAV:   9    -0.734707213794E+03    0.17315E-03   -0.79197E-04   584   0.121E-01    0.701E-02
DAV:  10    -0.734707191165E+03    0.22629E-04   -0.12464E-03   552   0.102E-01
   1 F= -.73470719E+03 E0= -.73470719E+03  d E =-.191454E-21

  free  energy   TOTEN  =      -734.70719117 eV
  energy  without entropy=     -734.70719117  energy(sigma->0) =     -734.70719117
```

It has 2 holes more than the nominal charges would give. It started from the atoms of charge −1, with that cation's neighbours drawn in. In 61 steps F fell by 6.33 eV, E0 ended at −734.7072 eV, and the largest force ended at 0.073 eV/Å. Its electrons are even in number, and this run had no unpaired spins.

Its atoms are B 1 to 12, O 13 to 18, F 19 to 66 and Sn 67 to 77. These are the relaxed atoms nearest to the defect, and any others that moved far.

| Atom | From the defect (Å) | Offset x, y, z (Å) | Moved (Å) |
|---|---|---|---|
| F45 | 1.79 | −1.78 −0.17 0.03 | 0.96 |
| F66 | 2.41 | −0.21 −2.15 1.08 | 0.20 |
| F62 | 2.49 | −0.01 −1.81 −1.71 | 0.34 |
| F61 | 2.63 | 2.48 −0.70 −0.50 | 0.23 |
| F60 | 2.65 | 1.42 1.54 −1.62 | 0.31 |
| Sn73 | 2.78 | −1.91 −1.55 −1.28 | 1.18 |
| F56 | 3.12 | 1.93 −0.76 2.33 | 0.16 |
| F43 | 3.15 | −0.79 3.05 0.11 | 0.26 |
| F63 | 3.27 | 2.29 1.95 1.27 | 0.29 |
| F47 | 3.46 | −2.46 2.04 1.34 | 0.43 |
| B4 | 3.49 | 0.69 −3.16 1.29 | 0.24 |
| O16 | 3.56 | −2.15 −0.15 −2.84 | 0.48 |
| Sn71 | 3.57 | −0.72 1.16 3.29 | 0.31 |
| F27 | 3.61 | 1.61 −3.23 0.16 | 0.25 |
| F44 | 3.72 | −2.92 1.70 −1.58 | 0.32 |
| F40 | 3.75 | −2.75 −0.73 2.44 | 0.30 |
| F49 | 3.77 | −1.15 1.99 −2.98 | 1.53 |
| B8 | 3.80 | −1.66 3.19 1.21 | 0.30 |
| B7 | 3.89 | −2.35 1.31 −2.81 | 0.46 |
| F59 | 3.96 | −2.36 −3.16 −0.31 | 0.76 |
| F46 | 4.32 | −3.94 −1.25 −1.23 | 0.64 |
| F65 | 4.33 | 3.62 1.08 −2.11 | 0.30 |
| Sn70 | 4.41 | 4.41 0.24 −0.11 | 0.40 |
| B12 | 4.47 | 2.67 3.16 1.68 | 0.55 |

VASP's levels round the last filled one were these, in eV.

```
 k-point     1 :       0.2300    0.2700   -0.2500
  band No.  band energies     occupation
    276       0.4016      2.00000
    277       0.4387      2.00000
    278       0.5800      2.00000
    279       0.7251      2.00000
    280       0.7954      2.00000
    281       0.9251      2.00000
    282       4.7932      0.00000
    283       5.7408      0.00000
    284       5.8367      0.00000
    285       5.9933      0.00000
    286       6.0736      0.00000
    287       6.2390      0.00000
```

The mean potential at the atoms differs from the perfect cell's so that +0.457 eV is added to each, and the perfect cell's highest filled level, 1.199 eV, is taken away. The shares are from VASP's projections on the atoms.

| Band | Level (eV) | Filling | Atoms spanned | Largest shares |
|---|---|---|---|---|
| 281 | 0.18 | 1.00 | 11.8 | Sn67 19%, Sn74 13%, Sn69 13% |
| 282 | 4.05 | 0.00 | 4.3 | Sn73 45%, F59 9%, F45 8% |

E_defect − E_perfect = −734.7072 − (−762.5301) = 27.823 eV.

With the second sampling of k the same atoms gave this.

```
   1 F= -.73470148E+03 E0= -.73470148E+03  d E =-.497674E-34
```

There the difference is −734.7015 − (−762.5034) = 27.802 eV. The error bar is √(0.021² + 0.003²), which is rounded to 0.02 eV.

Against the pure elements, with E_F = 0, E_f = 27.823 + (−24.338) = 3.48 ± 0.02 eV. It becomes 3.48 + (−1.65) = 1.83 eV when F-rich and 3.48 + (0.00) = 3.48 eV when F-poor.

##### Charge 0, another start

VASP printed this energy after each step of the relaxation, in eV, and then these last iterations.

```
   1 F= -.73109499E+03 E0= -.73109457E+03  d E =-.840119E-03  mag=     0.0000
   1 F= -.73253556E+03 E0= -.73253530E+03  d E =-.732536E+03  mag=     0.0000
   2 F= -.73246182E+03 E0= -.73246182E+03  d E =-.732462E+03  mag=     0.0000
   3 F= -.73276651E+03 E0= -.73276650E+03  d E =-.732767E+03  mag=     0.0000
   4 F= -.73294092E+03 E0= -.73294092E+03  d E =-.732941E+03  mag=    -0.0000
   5 F= -.73250830E+03 E0= -.73250830E+03  d E =-.732508E+03  mag=     0.0000
   6 F= -.73303426E+03 E0= -.73303426E+03  d E =-.733034E+03  mag=     0.0000
   7 F= -.73273696E+03 E0= -.73273696E+03  d E =-.732737E+03  mag=     0.0000
   8 F= -.73315699E+03 E0= -.73315699E+03  d E =-.733157E+03  mag=    -0.0000
   9 F= -.73310515E+03 E0= -.73310515E+03  d E =-.733105E+03  mag=    -0.0000
  10 F= -.73322296E+03 E0= -.73322296E+03  d E =-.733223E+03  mag=    -0.0000
  11 F= -.73323574E+03 E0= -.73323574E+03  d E =-.733236E+03  mag=    -0.0000
  12 F= -.73318994E+03 E0= -.73318994E+03  d E =-.733190E+03  mag=    -0.0000
  13 F= -.73328453E+03 E0= -.73328453E+03  d E =-.733285E+03  mag=    -0.0000
  14 F= -.73326877E+03 E0= -.73326877E+03  d E =-.733269E+03  mag=    -0.0000
  15 F= -.73325801E+03 E0= -.73325801E+03  d E =-.733258E+03  mag=     0.0000
  16 F= -.73319281E+03 E0= -.73319281E+03  d E =-.733193E+03  mag=     0.0000
  17 F= -.73328843E+03 E0= -.73328843E+03  d E =-.733288E+03  mag=    -0.0000
  18 F= -.73323360E+03 E0= -.73323360E+03  d E =-.733234E+03  mag=     0.0000
  19 F= -.73332484E+03 E0= -.73332484E+03  d E =-.733325E+03  mag=     0.0000
  20 F= -.73324570E+03 E0= -.73324570E+03  d E =-.733246E+03  mag=     0.0000
  21 F= -.73334207E+03 E0= -.73334207E+03  d E =-.733342E+03  mag=     0.0000
  22 F= -.73333820E+03 E0= -.73333820E+03  d E =-.733338E+03  mag=    -0.0000
  23 F= -.73334766E+03 E0= -.73334766E+03  d E =-.733348E+03  mag=    -0.0000
  24 F= -.73330258E+03 E0= -.73330258E+03  d E =-.733303E+03  mag=     0.0000
  25 F= -.73335156E+03 E0= -.73335156E+03  d E =-.733352E+03  mag=     0.0000
  26 F= -.73333922E+03 E0= -.73333922E+03  d E =-.733339E+03  mag=     0.0000
  27 F= -.73334895E+03 E0= -.73334895E+03  d E =-.733349E+03  mag=    -0.0000
  28 F= -.73332838E+03 E0= -.73332838E+03  d E =-.733328E+03  mag=    -0.0000
  29 F= -.73336392E+03 E0= -.73336392E+03  d E =-.733364E+03  mag=    -0.0000
  30 F= -.73334816E+03 E0= -.73334816E+03  d E =-.733348E+03  mag=    -0.0000
  31 F= -.73336371E+03 E0= -.73336371E+03  d E =-.733364E+03  mag=    -0.0000
  32 F= -.73333480E+03 E0= -.73333480E+03  d E =-.733335E+03  mag=     0.0000
  33 F= -.73336575E+03 E0= -.73336575E+03  d E =-.733366E+03  mag=    -0.0000
  34 F= -.73334997E+03 E0= -.73334997E+03  d E =-.733350E+03  mag=    -0.0000
  35 F= -.73336059E+03 E0= -.73336059E+03  d E =-.733361E+03  mag=    -0.0000
  36 F= -.73334010E+03 E0= -.73334010E+03  d E =-.733340E+03  mag=    -0.0000
   1 F= -.73336062E+03 E0= -.73336062E+03  d E =-.117703E-25  mag=    -0.0000

       N       E                     dE             d eps       ncg     rms          rms(c)
DAV:   1    -0.733360619125E+03   -0.73336E+03   -0.14021E-04   736   0.334E-02    0.803E-03
DAV:   2    -0.733360620956E+03   -0.18316E-05   -0.25540E-05   688   0.178E-02    0.865E-03
DAV:   3    -0.733360621684E+03   -0.72800E-06   -0.94896E-06   688   0.990E-03    0.101E-02
DAV:   4    -0.733360622107E+03   -0.42242E-06   -0.43129E-06   688   0.684E-03
   1 F= -.73336062E+03 E0= -.73336062E+03  d E =-.117703E-25  mag=    -0.0000

  free  energy   TOTEN  =      -733.36062211 eV
  energy  without entropy=     -733.36062211  energy(sigma->0) =     -733.36062211
```

It has 2 holes more than the nominal charges would give. It started from PET-MAD's structure, with the bonds round one or two ions bent to hold the extra charge, slightly shaken. In 38 steps F fell by 2.27 eV, E0 ended at −733.3606 eV, and the largest force ended at 0.204 eV/Å. The cell's moment is 0.00 μB.

Its atoms are B 1 to 12, O 13 to 18, F 19 to 66 and Sn 67 to 77. These are the relaxed atoms nearest to the defect, and any others that moved far or hold much spin, with the moments that VASP found in their spheres.

| Atom | From the defect (Å) | Offset x, y, z (Å) | Moved (Å) | Moment (μB) |
|---|---|---|---|---|
| F49 | 2.29 | −0.77 0.98 −1.93 | 0.13 | 0.00 |
| F61 | 2.35 | 2.29 −0.50 −0.23 | 0.44 | −0.03 |
| F66 | 2.37 | −0.12 −2.08 1.13 | 0.20 | 0.00 |
| F45 | 2.40 | −2.29 −0.64 −0.32 | 0.35 | 0.02 |
| F62 | 2.55 | −0.13 −1.91 −1.69 | 0.50 | 0.01 |
| F60 | 2.96 | 1.67 1.85 −1.58 | 0.42 | 0.00 |
| F43 | 3.12 | −0.84 3.00 0.10 | 0.21 | 0.00 |
| Sn77 | 3.13 | 1.97 −1.75 −1.69 | 0.64 | −0.39 |
| F56 | 3.24 | 1.98 −0.72 2.46 | 0.24 | 0.00 |
| F63 | 3.32 | 2.42 1.89 1.26 | 0.22 | 0.00 |
| F47 | 3.39 | −2.48 1.92 1.29 | 0.29 | 0.00 |
| B7 | 3.41 | −1.98 1.07 −2.56 | 0.11 | 0.00 |
| B4 | 3.47 | 0.74 −3.11 1.33 | 0.21 | 0.00 |
| Sn73 | 3.50 | −2.27 −1.94 −1.83 | 0.42 | 0.40 |
| Sn74 | 4.36 | −4.35 0.22 −0.11 | 0.34 | 0.01 |
| F30 | 4.80 | 4.27 −1.59 −1.50 | 0.47 | −0.05 |
| F29 | 5.53 | −0.21 5.50 −0.55 | 0.35 | 0.00 |

VASP's levels round the last filled one were these, in eV.

```
 spin component 1
 k-point     1 :       0.2300    0.2700   -0.2500
  band No.  band energies     occupation
    276       0.2785      1.00000
    277       0.4708      1.00000
    278       0.5630      1.00000
    279       0.5998      1.00000
    280       0.6766      1.00000
    281       0.7943      1.00000
    282       2.0694      0.00000
    283       5.6734      0.00000
    284       5.8121      0.00000
    285       5.9510      0.00000
    286       6.1237      0.00000
    287       6.2620      0.00000
 spin component 2
 k-point     1 :       0.2300    0.2700   -0.2500
  band No.  band energies     occupation
    276       0.2978      1.00000
    277       0.4503      1.00000
    278       0.5865      1.00000
    279       0.6018      1.00000
    280       0.7020      1.00000
    281       0.8309      1.00000
    282       1.9495      0.00000
    283       5.6602      0.00000
    284       5.8231      0.00000
    285       5.9481      0.00000
    286       6.1130      0.00000
    287       6.2779      0.00000
```

The mean potential at the atoms differs from the perfect cell's so that +0.420 eV is added to each, and the perfect cell's highest filled level, 1.199 eV, is taken away. The shares are from VASP's projections on the atoms.

| Spin | Band | Level (eV) | Filling | Atoms spanned | Largest shares |
|---|---|---|---|---|---|
| up | 281 | 0.01 | 1.00 | 12.3 | Sn75 22%, Sn70 11%, Sn73 8% |
| up | 282 | 1.29 | 0.00 | 3.3 | Sn77 53%, O18 9%, F62 7% |
| down | 281 | 0.05 | 1.00 | 11.8 | Sn75 19%, Sn77 16%, Sn70 11% |
| down | 282 | 1.17 | 0.00 | 3.4 | Sn73 52%, F62 8%, O16 8% |

E_defect − E_perfect = −733.3606 − (−762.5301) = 29.170 eV.

With the second sampling of k the same atoms gave this.

```
   1 F= -.73332184E+03 E0= -.73332184E+03  d E =-.143787E-34  mag=    -0.0000
```

There the difference is −733.3218 − (−762.5034) = 29.182 eV. The error bar is √(0.012² + 0.011²), which is rounded to 0.02 eV.

Against the pure elements, with E_F = 0, E_f = 29.170 + (−24.338) = 4.83 ± 0.02 eV. It becomes 4.83 + (−1.65) = 3.18 eV when F-rich and 4.83 + (0.00) = 4.83 eV when F-poor. The first start shown for this charge has a formation energy lower by 1.347 eV, and that one counts.

##### Charge −1

VASP printed this energy after each step of the relaxation, in eV, and then these last iterations.

```
   1 F= -.72936288E+03 E0= -.72936288E+03  d E =-.169784E-07  mag=     1.0000
   1 F= -.73111238E+03 E0= -.73111238E+03  d E =-.731112E+03  mag=     1.0000
   2 F= -.73122922E+03 E0= -.73122922E+03  d E =-.731229E+03  mag=     1.0000
   3 F= -.73147813E+03 E0= -.73147813E+03  d E =-.731478E+03  mag=     1.0000
   4 F= -.73145920E+03 E0= -.73145920E+03  d E =-.731459E+03  mag=     1.0000
   5 F= -.73152783E+03 E0= -.73152783E+03  d E =-.731528E+03  mag=     1.0000
   6 F= -.73168667E+03 E0= -.73168667E+03  d E =-.731687E+03  mag=     1.0000
   7 F= -.73150383E+03 E0= -.73150383E+03  d E =-.731504E+03  mag=     1.0000
   8 F= -.73196210E+03 E0= -.73196210E+03  d E =-.731962E+03  mag=     1.0000
   9 F= -.73150569E+03 E0= -.73150569E+03  d E =-.731506E+03  mag=     1.0000
  10 F= -.73207151E+03 E0= -.73207151E+03  d E =-.732072E+03  mag=     1.0000
  11 F= -.73166842E+03 E0= -.73166842E+03  d E =-.731668E+03  mag=     1.0000
  12 F= -.73211273E+03 E0= -.73211273E+03  d E =-.732113E+03  mag=     1.0000
  13 F= -.73209051E+03 E0= -.73209051E+03  d E =-.732091E+03  mag=     1.0000
  14 F= -.73213415E+03 E0= -.73213415E+03  d E =-.732134E+03  mag=     1.0000
  15 F= -.73205397E+03 E0= -.73205397E+03  d E =-.732054E+03  mag=     1.0000
  16 F= -.73215468E+03 E0= -.73215468E+03  d E =-.732155E+03  mag=     1.0000
  17 F= -.73213650E+03 E0= -.73213650E+03  d E =-.732136E+03  mag=     1.0000
  18 F= -.73215727E+03 E0= -.73215727E+03  d E =-.732157E+03  mag=     1.0000
  19 F= -.73210619E+03 E0= -.73210619E+03  d E =-.732106E+03  mag=     1.0000
  20 F= -.73215863E+03 E0= -.73215863E+03  d E =-.732159E+03  mag=     1.0000
  21 F= -.73214924E+03 E0= -.73214924E+03  d E =-.732149E+03  mag=     1.0000
  22 F= -.73214707E+03 E0= -.73214707E+03  d E =-.732147E+03  mag=     1.0000
  23 F= -.73214463E+03 E0= -.73214463E+03  d E =-.732145E+03  mag=     1.0000
   1 F= -.73214465E+03 E0= -.73214465E+03  d E =-.620503E-19  mag=     1.0000

       N       E                     dE             d eps       ncg     rms          rms(c)
DAV:   1    -0.732144648174E+03   -0.73214E+03   -0.23788E-06   688   0.319E-03    0.130E-03
DAV:   2    -0.732144648160E+03    0.14108E-07   -0.10377E-07   640   0.129E-03    0.124E-03
DAV:   3    -0.732144648176E+03   -0.15985E-07   -0.24077E-08   640   0.203E-03    0.883E-04
DAV:   4    -0.732144648108E+03    0.68118E-07   -0.25601E-07   640   0.531E-03
   1 F= -.73214465E+03 E0= -.73214465E+03  d E =-.620503E-19  mag=     1.0000

  free  energy   TOTEN  =      -732.14464811 eV
  energy  without entropy=     -732.14464811  energy(sigma->0) =     -732.14464811
```

It has 1 hole more than the nominal charges would give. It started from the perfect crystal's positions, with the bonds round one or two ions bent to hold the extra charge, slightly shaken. In 25 steps F fell by 2.78 eV, E0 ended at −732.1446 eV, and the largest force ended at 0.410 eV/Å. The cell's moment is 1.00 μB.

Its atoms are B 1 to 12, O 13 to 18, F 19 to 66 and Sn 67 to 77. These are the relaxed atoms nearest to the defect, and any others that moved far or hold much spin, with the moments that VASP found in their spheres.

| Atom | From the defect (Å) | Offset x, y, z (Å) | Moved (Å) | Moment (μB) |
|---|---|---|---|---|
| F49 | 2.37 | −0.75 1.03 −2.00 | 0.10 | 0.00 |
| F45 | 2.43 | −2.31 −0.67 −0.32 | 0.36 | 0.02 |
| F62 | 2.47 | −0.19 −1.81 −1.67 | 0.51 | 0.08 |
| F66 | 2.51 | −0.21 −2.20 1.19 | 0.14 | 0.00 |
| F61 | 2.56 | 2.42 −0.75 −0.42 | 0.11 | 0.00 |
| F60 | 2.86 | 1.71 1.74 −1.50 | 0.28 | 0.00 |
| F43 | 3.12 | −0.73 3.03 0.14 | 0.15 | 0.00 |
| F56 | 3.20 | 1.95 −0.77 2.41 | 0.14 | 0.00 |
| F47 | 3.20 | −2.28 1.82 1.31 | 0.09 | 0.00 |
| F63 | 3.32 | 2.44 1.85 1.29 | 0.18 | 0.00 |
| B7 | 3.45 | −1.99 1.13 −2.58 | 0.08 | 0.00 |
| Sn73 | 3.47 | −2.23 −1.88 −1.87 | 0.42 | 0.44 |
| Sn77 | 3.48 | 1.97 −2.07 −1.98 | 0.32 | 0.02 |
| B4 | 3.56 | 0.71 −3.20 1.37 | 0.13 | 0.00 |

VASP's levels round the last filled one were these, in eV.

```
 spin component 1
 k-point     1 :       0.2300    0.2700   -0.2500
  band No.  band energies     occupation
    277       0.3589      1.00000
    278       0.4695      1.00000
    279       0.5891      1.00000
    280       0.7370      1.00000
    281       0.8204      1.00000
    282       0.9496      1.00000
    283       5.7756      0.00000
    284       5.8467      0.00000
    285       5.9640      0.00000
    286       6.0741      0.00000
    287       6.2098      0.00000
    288       6.3446      0.00000
 spin component 2
 k-point     1 :       0.2300    0.2700   -0.2500
  band No.  band energies     occupation
    276       0.2235      1.00000
    277       0.3824      1.00000
    278       0.5361      1.00000
    279       0.6162      1.00000
    280       0.7899      1.00000
    281       0.8498      1.00000
    282       2.2070      0.00000
    283       5.7906      0.00000
    284       5.8566      0.00000
    285       5.9689      0.00000
    286       6.0919      0.00000
    287       6.2336      0.00000
```

The mean potential at the atoms differs from the perfect cell's so that +0.393 eV is added to each, and the perfect cell's highest filled level, 1.199 eV, is taken away. The shares are from VASP's projections on the atoms.

| Spin | Band | Level (eV) | Filling | Atoms spanned | Largest shares |
|---|---|---|---|---|---|
| up | 282 | 0.14 | 1.00 | 7.9 | Sn73 25%, Sn77 22%, F62 8% |
| up | 283 | 4.97 | 0.00 | 6.1 | Sn67 28%, Sn74 27%, Sn75 7% |
| down | 281 | 0.04 | 1.00 | 13.9 | Sn77 18%, Sn70 13%, Sn69 8% |
| down | 282 | 1.40 | 0.00 | 3 | Sn73 55%, F62 9%, O16 7% |

VASP's potentials at the atoms were these, in eV.

```
       1 -33.1837       2 -33.0321       3 -33.1054       4 -32.8783       5 -33.2316
       6 -33.3388       7 -33.0843       8 -33.1481       9 -33.0956      10 -33.0723
      11 -32.8420      12 -33.3291      13 -77.0752      14 -76.8284      15 -77.1141
      16 -77.6660      17 -77.1777      18 -76.9193      19 -81.7699      20 -82.1024
      21 -81.6948      22 -81.8685      23 -81.8934      24 -81.9104      25 -82.0977
      26 -81.9519      27 -81.9142      28 -81.7741      29 -81.5001      30 -81.7181
      31 -81.7564      32 -81.9279      33 -82.3483      34 -82.1457      35 -81.9229
      36 -82.1505      37 -81.7724      38 -81.8724      39 -82.0573      40 -81.9451
      41 -82.1345      42 -82.1277      43 -81.8656      44 -81.8575      45 -81.6519
      46 -82.0864      47 -81.8557      48 -81.9570      49 -81.3527      50 -82.2295
      51 -81.7435      52 -82.0154      53 -81.7100      54 -81.7101      55 -81.9024
      56 -81.6927      57 -82.0564      58 -82.1140      59 -82.2402      60 -81.1896
      61 -81.5097      62 -82.0054      63 -81.9689      64 -81.7016      65 -82.0669
      66 -81.2040      67-109.9043      68-110.0489      69-109.6948      70-109.8924
      71-109.9232      72-110.0775      73-110.7670      74-110.1355      75-109.9058
      76-110.0554      77-109.7480
```

The point-charge model gives +0.164 eV for the images. Beyond 4.63 Å the 42 far atoms' potentials differ from the model's by +0.356 V, with a scatter of 0.110 V. So E_corr = 0.164 − (−1)(0.356) = +0.520 eV.

E_defect − E_perfect = −732.1446 − (−762.5301) = 30.385 eV.

With the second sampling of k the same atoms gave this.

```
   1 F= -.73212643E+03 E0= -.73212643E+03  d E =-.271390E-17  mag=     1.0000
```

There the difference is −732.1264 − (−762.5034) = 30.377 eV. The error bar is √(0.009² + 0.110² + 0.020²), which is rounded to 0.11 eV.

Against the pure elements, with E_F = 0, E_f = 30.385 + (0.520) + (−24.338) + (−1)(0.896) = 5.67 ± 0.11 eV. It becomes 5.67 + (−1.65) = 4.02 eV when F-rich and 5.67 + (0.00) = 5.67 eV when F-poor.

##### Charge −2

VASP printed this energy after each step of the relaxation, in eV, and then these last iterations.

```
   1 F= -.72894736E+03 E0= -.72894736E+03  d E =-.853143E-35
   1 F= -.73000146E+03 E0= -.73000146E+03  d E =-.730001E+03
   2 F= -.73010008E+03 E0= -.73010008E+03  d E =-.730100E+03
   3 F= -.72973921E+03 E0= -.72973921E+03  d E =-.729739E+03
   4 F= -.73042824E+03 E0= -.73042824E+03  d E =-.730428E+03
   5 F= -.73019350E+03 E0= -.73019350E+03  d E =-.730194E+03
   6 F= -.73060808E+03 E0= -.73060808E+03  d E =-.730608E+03
   7 F= -.72986111E+03 E0= -.72986111E+03  d E =-.729861E+03
   8 F= -.73061014E+03 E0= -.73061014E+03  d E =-.730610E+03
   9 F= -.73053153E+03 E0= -.73053153E+03  d E =-.730532E+03
  10 F= -.73065722E+03 E0= -.73065722E+03  d E =-.730657E+03
  11 F= -.73061426E+03 E0= -.73061426E+03  d E =-.730614E+03
  12 F= -.73068515E+03 E0= -.73068515E+03  d E =-.730685E+03
  13 F= -.73067236E+03 E0= -.73067236E+03  d E =-.730672E+03
  14 F= -.73065514E+03 E0= -.73065514E+03  d E =-.730655E+03
  15 F= -.73063668E+03 E0= -.73063668E+03  d E =-.730637E+03
  16 F= -.73057056E+03 E0= -.73057056E+03  d E =-.730571E+03
  17 F= -.73069159E+03 E0= -.73069159E+03  d E =-.730692E+03
  18 F= -.73067211E+03 E0= -.73067211E+03  d E =-.730672E+03
  19 F= -.73067605E+03 E0= -.73067605E+03  d E =-.730676E+03
  20 F= -.73058060E+03 E0= -.73058060E+03  d E =-.730581E+03
  21 F= -.73069419E+03 E0= -.73069419E+03  d E =-.730694E+03
  22 F= -.73067216E+03 E0= -.73067216E+03  d E =-.730672E+03
  23 F= -.73070457E+03 E0= -.73070457E+03  d E =-.730705E+03
  24 F= -.73069104E+03 E0= -.73069104E+03  d E =-.730691E+03
  25 F= -.73067430E+03 E0= -.73067430E+03  d E =-.730674E+03
  26 F= -.73067324E+03 E0= -.73067324E+03  d E =-.730673E+03
  27 F= -.73066251E+03 E0= -.73066251E+03  d E =-.730663E+03
  28 F= -.73065668E+03 E0= -.73065668E+03  d E =-.730657E+03
  29 F= -.73064750E+03 E0= -.73064750E+03  d E =-.730648E+03
  30 F= -.73064610E+03 E0= -.73064610E+03  d E =-.730646E+03
   1 F= -.73064609E+03 E0= -.73064609E+03  d E =-.127364E-35
   1 F= -.73064610E+03 E0= -.73064610E+03  d E =-.714454E-12
   1 F= -.72921133E+03 E0= -.72921133E+03  d E =-.729211E+03
   2 F= -.73059801E+03 E0= -.73059801E+03  d E =-.730598E+03
   3 F= -.73069200E+03 E0= -.73069200E+03  d E =-.730692E+03
   4 F= -.73067296E+03 E0= -.73067296E+03  d E =-.730673E+03
   5 F= -.73069423E+03 E0= -.73069423E+03  d E =-.730694E+03
   6 F= -.73065669E+03 E0= -.73065669E+03  d E =-.730657E+03
   7 F= -.73070133E+03 E0= -.73070133E+03  d E =-.730701E+03
   8 F= -.73069681E+03 E0= -.73069681E+03  d E =-.730697E+03
   9 F= -.73068967E+03 E0= -.73068967E+03  d E =-.730690E+03
  10 F= -.73067781E+03 E0= -.73067781E+03  d E =-.730678E+03
  11 F= -.73065993E+03 E0= -.73065993E+03  d E =-.730660E+03
  12 F= -.73065434E+03 E0= -.73065434E+03  d E =-.730654E+03
  13 F= -.73059968E+03 E0= -.73059968E+03  d E =-.730600E+03
  14 F= -.73069479E+03 E0= -.73069479E+03  d E =-.730695E+03
   1 F= -.73069476E+03 E0= -.73069476E+03  d E =-.147443E-36

       N       E                     dE             d eps       ncg     rms          rms(c)
DAV:   1    -0.730694812973E+03   -0.73069E+03   -0.89142E-04   520   0.139E-01    0.479E-02
DAV:   2    -0.730694750934E+03    0.62039E-04   -0.21088E-04   336   0.720E-02    0.259E-02
DAV:   3    -0.730694779690E+03   -0.28756E-04   -0.59262E-04   472   0.753E-02    0.320E-02
DAV:   4    -0.730694755199E+03    0.24491E-04   -0.97386E-05   320   0.494E-02
   1 F= -.73069476E+03 E0= -.73069476E+03  d E =-.147443E-36

  free  energy   TOTEN  =      -730.69475520 eV
  energy  without entropy=     -730.69475520  energy(sigma->0) =     -730.69475520
```

At this charge every ion could keep its nominal one. It started from the perfect crystal's positions, slightly shaken. In 48 steps F fell by 1.75 eV, E0 ended at −730.6948 eV, and the largest force ended at 0.402 eV/Å. Its electrons are even in number, and this run had no unpaired spins.

Its atoms are B 1 to 12, O 13 to 18, F 19 to 66 and Sn 67 to 77. These are the relaxed atoms nearest to the defect, and any others that moved far.

| Atom | From the defect (Å) | Offset x, y, z (Å) | Moved (Å) |
|---|---|---|---|
| F62 | 2.28 | −0.01 −1.64 −1.58 | 0.25 |
| F49 | 2.49 | −0.76 1.08 −2.12 | 0.16 |
| F45 | 2.51 | −2.34 −0.80 −0.44 | 0.28 |
| F66 | 2.53 | −0.24 −2.20 1.22 | 0.17 |
| F61 | 2.64 | 2.50 −0.75 −0.41 | 0.09 |
| F60 | 2.85 | 1.74 1.70 −1.49 | 0.25 |
| F43 | 3.06 | −0.65 2.98 0.17 | 0.07 |
| F47 | 3.16 | −2.24 1.80 1.33 | 0.05 |
| F56 | 3.18 | 1.93 −0.76 2.41 | 0.13 |
| F63 | 3.27 | 2.30 1.83 1.44 | 0.10 |
| Sn77 | 3.49 | 2.02 −2.07 −1.95 | 0.28 |
| B7 | 3.51 | −2.03 1.14 −2.63 | 0.07 |
| B4 | 3.54 | 0.68 −3.19 1.38 | 0.14 |
| F27 | 3.61 | 1.56 −3.25 0.25 | 0.16 |

VASP's levels round the last filled one were these, in eV.

```
 k-point     1 :       0.2300    0.2700   -0.2500
  band No.  band energies     occupation
    277       0.3682      2.00000
    278       0.4975      2.00000
    279       0.5924      2.00000
    280       0.8815      2.00000
    281       0.9354      2.00000
    282       1.0765      2.00000
    283       5.7729      0.00000
    284       5.8628      0.00000
    285       5.9391      0.00000
    286       6.0301      0.00000
    287       6.0643      0.00000
    288       6.2155      0.00000
```

The mean potential at the atoms differs from the perfect cell's so that +0.365 eV is added to each, and the perfect cell's highest filled level, 1.199 eV, is taken away. The shares are from VASP's projections on the atoms.

| Band | Level (eV) | Filling | Atoms spanned | Largest shares |
|---|---|---|---|---|
| 281 | 0.10 | 1.00 | 15.6 | Sn69 16%, Sn73 12%, Sn70 9% |
| 282 | 0.24 | 1.00 | 6.7 | Sn77 32%, Sn73 17%, F62 8% |
| 283 | 4.94 | 0.00 | 10.3 | Sn75 23%, Sn67 12%, Sn70 12% |

VASP's potentials at the atoms were these, in eV.

```
       1 -33.2962       2 -33.1713       3 -33.1607       4 -32.9529       5 -33.3388
       6 -33.1705       7 -32.8117       8 -33.2642       9 -33.2136      10 -33.1303
      11 -32.9239      12 -33.2145      13 -77.1885      14 -76.9137      15 -77.2221
      16 -76.8864      17 -77.2303      18 -76.8545      19 -81.9186      20 -82.1804
      21 -81.9016      22 -82.0603      23 -81.9343      24 -82.0246      25 -82.1577
      26 -82.2000      27 -81.8940      28 -81.9001      29 -81.2031      30 -81.5309
      31 -81.8493      32 -82.0698      33 -82.1278      34 -82.2300      35 -81.8794
      36 -82.2242      37 -81.8184      38 -81.9720      39 -81.9356      40 -82.0584
      41 -82.2506      42 -82.2538      43 -81.8703      44 -81.7563      45 -81.1670
      46 -81.3495      47 -82.0272      48 -81.8283      49 -81.1422      50 -82.1616
      51 -81.8332      52 -82.1413      53 -81.8645      54 -81.7565      55 -81.9524
      56 -81.8016      57 -82.1548      58 -82.1882      59 -81.9154      60 -81.2773
      61 -81.3019      62 -81.0751      63 -81.8611      64 -81.8613      65 -82.0947
      66 -81.2676      67-110.0429      68-110.1924      69-109.6502      70-109.8205
      71-110.0057      72-110.1712      73-109.5465      74-109.8238      75-110.0771
      76-110.2156      77-109.4263
```

The point-charge model gives +0.656 eV for the images. Beyond 4.63 Å the 43 far atoms' potentials differ from the model's by +0.335 V, with a scatter of 0.162 V. So E_corr = 0.656 − (−2)(0.335) = +1.327 eV.

E_defect − E_perfect = −730.6948 − (−762.5301) = 31.835 eV.

With the second sampling of k the same atoms gave this.

```
   1 F= -.73066989E+03 E0= -.73066989E+03  d E =-.164436E-32
```

There the difference is −730.6699 − (−762.5034) = 31.833 eV. The error bar is √(0.002² + 0.325² + 0.013²), which is rounded to 0.33 eV.

Against the pure elements, with E_F = 0, E_f = 31.835 + (1.327) + (−24.338) + (−2)(0.896) = 7.03 ± 0.33 eV. It becomes 7.03 + (−1.65) = 5.38 eV when F-rich and 7.03 + (0.00) = 7.03 eV when F-poor.

##### Its transition levels

Its lowest states cross where E_F = (7.03 − (3.48))/2 = 1.77 eV, from 0 to −2.

#### The Sn interstitial, from void 5

##### Charge +2

VASP printed this energy after each step of the relaxation, in eV, and then these last iterations.

```
   1 F= -.79217432E+03 E0= -.79217432E+03  d E =-.130746E-13
   1 F= -.79181462E+03 E0= -.79181462E+03  d E =-.791815E+03
   2 F= -.79249071E+03 E0= -.79249071E+03  d E =-.792491E+03
   3 F= -.79224675E+03 E0= -.79224675E+03  d E =-.792247E+03
   4 F= -.79263998E+03 E0= -.79263998E+03  d E =-.792640E+03
   5 F= -.79230677E+03 E0= -.79230677E+03  d E =-.792307E+03
   6 F= -.79275473E+03 E0= -.79275473E+03  d E =-.792755E+03
   7 F= -.79251906E+03 E0= -.79251906E+03  d E =-.792519E+03
   8 F= -.79279439E+03 E0= -.79279439E+03  d E =-.792794E+03
   9 F= -.79281288E+03 E0= -.79281288E+03  d E =-.792813E+03
  10 F= -.79275859E+03 E0= -.79275859E+03  d E =-.792759E+03
  11 F= -.79283214E+03 E0= -.79283214E+03  d E =-.792832E+03
  12 F= -.79283688E+03 E0= -.79283688E+03  d E =-.792837E+03
  13 F= -.79284130E+03 E0= -.79284130E+03  d E =-.792841E+03
  14 F= -.79287142E+03 E0= -.79287142E+03  d E =-.792871E+03
  15 F= -.79273384E+03 E0= -.79273384E+03  d E =-.792734E+03
  16 F= -.79273187E+03 E0= -.79273187E+03  d E =-.792732E+03
  17 F= -.79293893E+03 E0= -.79293893E+03  d E =-.792939E+03
  18 F= -.79297310E+03 E0= -.79297310E+03  d E =-.792973E+03
  19 F= -.79291390E+03 E0= -.79291390E+03  d E =-.792914E+03
  20 F= -.79297751E+03 E0= -.79297751E+03  d E =-.792978E+03
  21 F= -.79295589E+03 E0= -.79295589E+03  d E =-.792956E+03
  22 F= -.79298346E+03 E0= -.79298346E+03  d E =-.792983E+03
  23 F= -.79297385E+03 E0= -.79297385E+03  d E =-.792974E+03
  24 F= -.79296927E+03 E0= -.79296927E+03  d E =-.792969E+03
  25 F= -.79296095E+03 E0= -.79296095E+03  d E =-.792961E+03
  26 F= -.79296046E+03 E0= -.79296046E+03  d E =-.792960E+03
  27 F= -.79291211E+03 E0= -.79291211E+03  d E =-.792912E+03
  28 F= -.79297714E+03 E0= -.79297714E+03  d E =-.792977E+03
  29 F= -.79295841E+03 E0= -.79295841E+03  d E =-.792958E+03
   1 F= -.79295834E+03 E0= -.79295834E+03  d E =-.149187E-22

       N       E                     dE             d eps       ncg     rms          rms(c)
DAV:   1    -0.792958397222E+03   -0.79296E+03   -0.92660E-04   544   0.136E-01    0.464E-02
DAV:   2    -0.792958350294E+03    0.46928E-04   -0.22918E-04   352   0.728E-02    0.285E-02
DAV:   3    -0.792958372351E+03   -0.22057E-04   -0.68413E-04   480   0.803E-02    0.336E-02
DAV:   4    -0.792958336787E+03    0.35564E-04   -0.11666E-04   344   0.539E-02
   1 F= -.79295834E+03 E0= -.79295834E+03  d E =-.149187E-22

  free  energy   TOTEN  =      -792.95833679 eV
  energy  without entropy=     -792.95833679  energy(sigma->0) =     -792.95833679
```

At this charge every ion could keep its nominal one. It started from PET-MAD's structure, slightly shaken. In 31 steps F fell by 0.78 eV, E0 ended at −792.9583 eV, and the largest force ended at 0.367 eV/Å. Its electrons are even in number, and this run had no unpaired spins.

Its atoms are B 1 to 12, O 13 to 18, F 19 to 66 and Sn 67 to 79. These are the relaxed atoms nearest to the defect, and any others that moved far.

| Atom | From the defect (Å) | Offset x, y, z (Å) | Moved (Å) |
|---|---|---|---|
| Sn79 (the defect's) | 0.00 | 0.00 0.00 0.00 |  |
| F62 | 2.34 | 1.09 −0.29 2.05 | 0.34 |
| F49 | 2.37 | −0.13 2.00 1.27 | 0.50 |
| O16 | 2.37 | −2.07 1.03 0.53 | 0.40 |
| F58 | 2.45 | 1.69 1.52 −0.91 | 0.50 |
| F55 | 2.45 | 2.26 −0.68 −0.65 | 0.85 |
| F35 | 2.62 | −1.84 0.60 −1.76 | 0.37 |
| B7 | 2.93 | −1.55 2.24 1.08 | 0.30 |
| B10 | 2.97 | 2.83 0.66 −0.66 | 0.68 |
| B6 | 3.00 | −2.81 0.79 −0.69 | 0.43 |
| Sn73 | 3.15 | −1.75 −1.62 2.06 | 0.67 |
| F32 | 3.25 | 1.07 −3.04 0.44 | 0.12 |
| Sn68 | 3.30 | −0.76 −2.48 −2.04 | 0.34 |
| F52 | 3.50 | 0.77 −0.75 −3.33 | 0.09 |
| O18 | 3.51 | 3.34 0.87 0.64 | 0.51 |
| F39 | 3.59 | −3.52 −0.41 −0.56 | 0.44 |
| F48 | 3.76 | −1.65 3.37 0.26 | 0.43 |
| Sn77 | 4.08 | 3.40 −1.20 1.91 | 0.47 |
| F51 | 4.14 | 3.69 0.70 −1.74 | 0.63 |
| Sn78 | 4.15 | 1.15 0.99 3.87 | 0.40 |
| F42 | 4.22 | −3.64 1.85 −1.04 | 0.38 |
| F65 | 5.10 | −2.26 −4.08 2.07 | 0.43 |
| Sn74 | 5.21 | −3.45 1.04 3.76 | 0.34 |
| Sn70 | 6.77 | −0.98 −5.34 4.04 | 0.54 |

VASP's levels round the last filled one were these, in eV.

```
 k-point     1 :       0.2300    0.2700   -0.2500
  band No.  band energies     occupation
    289       1.2667      2.00000
    290       1.4695      2.00000
    291       1.5288      2.00000
    292       1.6511      2.00000
    293       1.7025      2.00000
    294       1.9366      2.00000
    295       5.5874      0.00000
    296       6.1977      0.00000
    297       6.5606      0.00000
    298       6.6880      0.00000
    299       6.7736      0.00000
    300       6.8363      0.00000
```

The mean potential at the atoms differs from the perfect cell's so that −0.330 eV is added to each, and the perfect cell's highest filled level, 1.199 eV, is taken away. The shares are from VASP's projections on the atoms.

| Band | Level (eV) | Filling | Atoms spanned | Largest shares |
|---|---|---|---|---|
| 292 | 0.12 | 1.00 | 19.8 | Sn75 12%, Sn71 9%, Sn72 9% |
| 293 | 0.17 | 1.00 | 12.9 | Sn71 20%, Sn75 12%, Sn70 8% |
| 294 | 0.41 | 1.00 | 10.2 | Sn79 20%, Sn68 19%, Sn67 9% |
| 295 | 4.06 | 0.00 | 3.9 | Sn79 42%, Sn73 27%, F58 4% |
| 296 | 4.67 | 0.00 | 7.6 | Sn79 29%, Sn68 16%, Sn73 10% |

VASP's potentials at the atoms were these, in eV.

```
       1 -32.3563       2 -32.2738       3 -32.2200       4 -32.2438       5 -32.3853
       6 -32.3248       7 -32.6389       8 -32.1705       9 -32.1602      10 -32.8602
      11 -32.5467      12 -32.5805      13 -76.0756      14 -76.1944      15 -76.1881
      16 -76.3488      17 -76.4026      18 -76.4110      19 -80.9489      20 -81.2279
      21 -80.6316      22 -81.0321      23 -81.0155      24 -81.2300      25 -81.5275
      26 -81.5042      27 -81.0220      28 -81.1205      29 -80.8813      30 -81.1427
      31 -81.0939      32 -80.8942      33 -81.2179      34 -81.2608      35 -81.2893
      36 -81.3449      37 -80.9530      38 -80.7954      39 -80.9779      40 -81.0998
      41 -81.3894      42 -81.2468      43 -80.8529      44 -81.6387      45 -80.7650
      46 -81.2387      47 -80.9830      48 -81.5748      49 -81.7983      50 -81.3515
      51 -81.7063      52 -80.9648      53 -81.1403      54 -80.9644      55 -82.0212
      56 -81.0734      57 -81.1077      58 -82.1197      59 -82.1311      60 -81.4346
      61 -80.8890      62 -81.0094      63 -81.3766      64 -81.3789      65 -81.7494
      66 -81.3748      67-108.7032      68-109.0826      69-108.8913      70-109.0929
      71-108.8018      72-108.8899      73-109.3819      74-109.1639      75-108.9002
      76-109.1867      77-108.9738      78-109.0369      79-109.5586
```

The point-charge model gives +0.656 eV for the images. Beyond 4.63 Å the 45 far atoms' potentials differ from the model's by −0.263 V, with a scatter of 0.221 V. So E_corr = 0.656 − (+2)(−0.263) = +1.182 eV.

E_defect − E_perfect = −792.9583 − (−762.5301) = −30.428 eV.

With the second sampling of k the same atoms gave this.

```
   1 F= -.79292723E+03 E0= -.79292723E+03  d E =-.584555E-12
```

There the difference is −792.9272 − (−762.5034) = −30.424 eV. The error bar is √(0.004² + 0.442² + 0.031²), which is rounded to 0.44 eV.

Against the pure elements, with E_F = 0, E_f = −30.428 + (1.182) − (−24.338) + (+2)(0.896) = −3.12 ± 0.44 eV. It becomes −3.12 − (−1.65) = −1.47 eV when F-rich and −3.12 − (0.00) = −3.12 eV when F-poor.

##### Charge +1

VASP printed this energy after each step of the relaxation, in eV, and then these last iterations.

```
   1 F= -.78721709E+03 E0= -.78721709E+03  d E =-.600123E-21  mag=     1.0000
   1 F= -.78668140E+03 E0= -.78668140E+03  d E =-.786681E+03  mag=     1.0000
   2 F= -.78757128E+03 E0= -.78757128E+03  d E =-.787571E+03  mag=     1.0000
   3 F= -.78754733E+03 E0= -.78754733E+03  d E =-.787547E+03  mag=     1.0000
   4 F= -.78782849E+03 E0= -.78782849E+03  d E =-.787828E+03  mag=     1.0000
   5 F= -.78727263E+03 E0= -.78727263E+03  d E =-.787273E+03  mag=     1.0000
   6 F= -.78783921E+03 E0= -.78783921E+03  d E =-.787839E+03  mag=     1.0000
   7 F= -.78771339E+03 E0= -.78771339E+03  d E =-.787713E+03  mag=     1.0000
   8 F= -.78794531E+03 E0= -.78794531E+03  d E =-.787945E+03  mag=     1.0000
   9 F= -.78778197E+03 E0= -.78778197E+03  d E =-.787782E+03  mag=     1.0000
  10 F= -.78798129E+03 E0= -.78798129E+03  d E =-.787981E+03  mag=     1.0000
  11 F= -.78790899E+03 E0= -.78790899E+03  d E =-.787909E+03  mag=     1.0000
  12 F= -.78800175E+03 E0= -.78800175E+03  d E =-.788002E+03  mag=     1.0000
  13 F= -.78796268E+03 E0= -.78796268E+03  d E =-.787963E+03  mag=     1.0000
  14 F= -.78801120E+03 E0= -.78801120E+03  d E =-.788011E+03  mag=     1.0000
  15 F= -.78800502E+03 E0= -.78800502E+03  d E =-.788005E+03  mag=     1.0000
  16 F= -.78800722E+03 E0= -.78800722E+03  d E =-.788007E+03  mag=     1.0000
  17 F= -.78798136E+03 E0= -.78798136E+03  d E =-.787981E+03  mag=     1.0000
  18 F= -.78800236E+03 E0= -.78800236E+03  d E =-.788002E+03  mag=     1.0000
  19 F= -.78799595E+03 E0= -.78799595E+03  d E =-.787996E+03  mag=     1.0000
  20 F= -.78798232E+03 E0= -.78798232E+03  d E =-.787982E+03  mag=     1.0000
  21 F= -.78798391E+03 E0= -.78798391E+03  d E =-.787984E+03  mag=     1.0000
   1 F= -.78798394E+03 E0= -.78798394E+03  d E =-.207501E-27  mag=     1.0000

       N       E                     dE             d eps       ncg     rms          rms(c)
DAV:   1    -0.787983938147E+03   -0.78798E+03   -0.50728E-07   688   0.190E-03    0.509E-04
DAV:   2    -0.787983938186E+03   -0.39159E-07   -0.11161E-07   688   0.117E-03    0.533E-04
DAV:   3    -0.787983938185E+03    0.38563E-09   -0.41377E-08   688   0.593E-04    0.621E-04
DAV:   4    -0.787983938191E+03   -0.58135E-08   -0.19068E-08   688   0.437E-04
   1 F= -.78798394E+03 E0= -.78798394E+03  d E =-.207501E-27  mag=     1.0000

  free  energy   TOTEN  =      -787.98393819 eV
  energy  without entropy=     -787.98393819  energy(sigma->0) =     -787.98393819
```

It has 1 electron more than the nominal charges would give. It started from PET-MAD's structure, with the bonds round one or two ions bent to hold the extra charge, slightly shaken. In 23 steps F fell by 0.77 eV, E0 ended at −787.9839 eV, and the largest force ended at 0.372 eV/Å. The cell's moment is 1.00 μB.

Its atoms are B 1 to 12, O 13 to 18, F 19 to 66 and Sn 67 to 79. These are the relaxed atoms nearest to the defect, and any others that moved far or hold much spin, with the moments that VASP found in their spheres.

| Atom | From the defect (Å) | Offset x, y, z (Å) | Moved (Å) | Moment (μB) |
|---|---|---|---|---|
| Sn79 (the defect's) | 0.00 | 0.00 0.00 0.00 |  | 0.27 |
| O16 | 2.33 | −1.83 0.95 1.08 | 0.54 | 0.02 |
| F35 | 2.36 | −2.02 0.37 −1.16 | 0.85 | 0.01 |
| F55 | 2.51 | 2.39 −0.77 −0.05 | 0.66 | 0.00 |
| F49 | 2.65 | 0.13 1.73 2.00 | 0.40 | 0.00 |
| F58 | 2.66 | 2.16 1.52 −0.32 | 0.59 | 0.01 |
| B6 | 2.89 | −2.80 0.73 0.03 | 0.76 | 0.00 |
| B7 | 2.98 | −1.25 2.09 1.72 | 0.32 | 0.00 |
| Sn68 | 3.13 | −0.47 −2.75 −1.43 | 0.38 | 0.01 |
| F62 | 3.14 | 1.42 −0.63 2.72 | 0.24 | 0.00 |
| B10 | 3.15 | 3.11 0.49 −0.06 | 0.65 | 0.00 |
| F52 | 3.17 | 1.12 −0.93 −2.81 | 0.09 | 0.01 |
| Sn73 | 3.17 | −1.07 −1.67 2.47 | 0.41 | 0.18 |
| F37 | 3.45 | −0.48 2.88 −1.84 | 0.11 | 0.01 |
| F48 | 3.58 | −1.21 3.24 0.91 | 0.38 | 0.00 |
| F39 | 3.61 | −3.58 −0.39 0.29 | 0.92 | 0.00 |
| O18 | 3.93 | 3.68 0.65 1.23 | 0.54 | 0.00 |
| F42 | 4.00 | −3.53 1.86 −0.29 | 0.65 | 0.00 |
| F51 | 4.17 | 3.99 0.41 −1.15 | 0.62 | 0.00 |
| F64 | 4.48 | −2.88 −3.29 0.98 | 0.32 | 0.00 |
| F65 | 5.50 | −1.89 −4.41 2.70 | 0.38 | 0.01 |

VASP's levels round the last filled one were these, in eV.

```
 spin component 1
 k-point     1 :       0.2300    0.2700   -0.2500
  band No.  band energies     occupation
    290       1.4060      1.00000
    291       1.5293      1.00000
    292       1.5407      1.00000
    293       1.6354      1.00000
    294       1.7528      1.00000
    295       4.3867      1.00000
    296       5.9919      0.00000
    297       6.3366      0.00000
    298       6.5322      0.00000
    299       6.6048      0.00000
    300       6.7258      0.00000
    301       6.8689      0.00000
 spin component 2
 k-point     1 :       0.2300    0.2700   -0.2500
  band No.  band energies     occupation
    289       1.2268      1.00000
    290       1.4238      1.00000
    291       1.5440      1.00000
    292       1.5551      1.00000
    293       1.6395      1.00000
    294       1.9376      1.00000
    295       5.4882      0.00000
    296       6.1405      0.00000
    297       6.4528      0.00000
    298       6.5606      0.00000
    299       6.6397      0.00000
    300       6.7456      0.00000
```

The mean potential at the atoms differs from the perfect cell's so that −0.345 eV is added to each, and the perfect cell's highest filled level, 1.199 eV, is taken away. The shares are from VASP's projections on the atoms.

| Spin | Band | Level (eV) | Filling | Atoms spanned | Largest shares |
|---|---|---|---|---|---|
| up | 294 | 0.21 | 1.00 | 11.3 | Sn68 20%, Sn79 18%, Sn67 6% |
| up | 295 | 2.84 | 1.00 | 3.6 | Sn79 42%, Sn73 31%, Sn68 3% |
| up | 296 | 4.45 | 0.00 | 5.3 | Sn79 38%, Sn68 20%, Sn73 5% |
| up | 297 | 4.79 | 0.00 | 13.6 | Sn73 17%, Sn79 13%, Sn68 11% |
| down | 294 | 0.39 | 1.00 | 6.9 | Sn79 28%, Sn68 23%, O16 7% |
| down | 295 | 3.94 | 0.00 | 4.2 | Sn79 38%, Sn73 30%, Sn68 5% |
| down | 296 | 4.60 | 0.00 | 5.8 | Sn79 35%, Sn68 19%, Sn73 4% |

VASP's potentials at the atoms were these, in eV.

```
       1 -32.5704       2 -32.3330       3 -32.2846       4 -32.3524       5 -32.4009
       6 -32.3629       7 -32.4041       8 -32.4499       9 -32.2537      10 -32.5729
      11 -32.2922      12 -32.3421      13 -76.2286      14 -76.1260      15 -76.5258
      16 -76.2767      17 -76.3052      18 -76.0915      19 -80.9748      20 -81.5139
      21 -80.7307      22 -81.1815      23 -80.9892      24 -81.3414      25 -81.6236
      26 -81.7886      27 -81.1535      28 -81.1387      29 -81.0435      30 -80.9803
      31 -81.1366      32 -80.9947      33 -81.3795      34 -81.4959      35 -81.4524
      36 -81.3963      37 -81.0195      38 -81.1103      39 -80.9825      40 -81.1529
      41 -81.4272      42 -81.2683      43 -81.1100      44 -81.2444      45 -80.6336
      46 -80.8560      47 -81.1848      48 -81.2215      49 -81.3821      50 -81.3756
      51 -81.4903      52 -80.9304      53 -81.2374      54 -81.0871      55 -81.6722
      56 -81.0795      57 -81.3915      58 -81.7592      59 -81.2027      60 -81.1302
      61 -80.6768      62 -81.0523      63 -81.1582      64 -81.1199      65 -81.4524
      66 -81.3982      67-109.0228      68-109.2363      69-108.8891      70-109.2010
      71-109.0566      72-108.9930      73-108.7910      74-109.0880      75-109.0680
      76-109.2492      77-108.8098      78-109.0879      79-108.6655
```

The point-charge model gives +0.164 eV for the images. Beyond 4.63 Å the 44 far atoms' potentials differ from the model's by −0.260 V, with a scatter of 0.161 V. So E_corr = 0.164 − (+1)(−0.260) = +0.424 eV.

E_defect − E_perfect = −787.9839 − (−762.5301) = −25.454 eV.

With the second sampling of k the same atoms gave this.

```
   1 F= -.78794599E+03 E0= -.78794599E+03  d E =-.571883E-20  mag=     1.0000
```

There the difference is −787.9460 − (−762.5034) = −25.443 eV. The error bar is √(0.011² + 0.161² + 0.033²), which is rounded to 0.17 eV.

Against the pure elements, with E_F = 0, E_f = −25.454 + (0.424) − (−24.338) + (+1)(0.896) = 0.20 ± 0.17 eV. It becomes 0.20 − (−1.65) = 1.85 eV when F-rich and 0.20 − (0.00) = 0.20 eV when F-poor.

##### Charge 0

VASP printed this energy after each step of the relaxation, in eV, and then these last iterations.

```
   1 F= -.78160714E+03 E0= -.78160714E+03  d E =-.863254E-30
   1 F= -.78218214E+03 E0= -.78218214E+03  d E =-.782182E+03
   2 F= -.78247152E+03 E0= -.78247152E+03  d E =-.782472E+03
   3 F= -.78252257E+03 E0= -.78252257E+03  d E =-.782523E+03
   4 F= -.78251776E+03 E0= -.78251776E+03  d E =-.782518E+03
   5 F= -.78159630E+03 E0= -.78159630E+03  d E =-.781596E+03
   6 F= -.78291342E+03 E0= -.78291342E+03  d E =-.782913E+03
   7 F= -.78258651E+03 E0= -.78258651E+03  d E =-.782587E+03
   8 F= -.78309552E+03 E0= -.78309552E+03  d E =-.783096E+03
   9 F= -.78293259E+03 E0= -.78293259E+03  d E =-.782933E+03
  10 F= -.78319526E+03 E0= -.78319526E+03  d E =-.783195E+03
  11 F= -.78310546E+03 E0= -.78310546E+03  d E =-.783105E+03
  12 F= -.78326815E+03 E0= -.78326815E+03  d E =-.783268E+03
  13 F= -.78318790E+03 E0= -.78318790E+03  d E =-.783188E+03
  14 F= -.78331414E+03 E0= -.78331414E+03  d E =-.783314E+03
  15 F= -.78331323E+03 E0= -.78331323E+03  d E =-.783313E+03
  16 F= -.78329761E+03 E0= -.78329761E+03  d E =-.783298E+03
  17 F= -.78319725E+03 E0= -.78319725E+03  d E =-.783197E+03
  18 F= -.78334433E+03 E0= -.78334433E+03  d E =-.783344E+03
  19 F= -.78319802E+03 E0= -.78319802E+03  d E =-.783198E+03
  20 F= -.78337872E+03 E0= -.78337872E+03  d E =-.783379E+03
  21 F= -.78330558E+03 E0= -.78330558E+03  d E =-.783306E+03
  22 F= -.78339191E+03 E0= -.78339191E+03  d E =-.783392E+03
  23 F= -.78337471E+03 E0= -.78337471E+03  d E =-.783375E+03
  24 F= -.78338024E+03 E0= -.78338024E+03  d E =-.783380E+03
  25 F= -.78333205E+03 E0= -.78333205E+03  d E =-.783332E+03
  26 F= -.78339716E+03 E0= -.78339716E+03  d E =-.783397E+03
  27 F= -.78336888E+03 E0= -.78336888E+03  d E =-.783369E+03
  28 F= -.78339839E+03 E0= -.78339839E+03  d E =-.783398E+03
  29 F= -.78339693E+03 E0= -.78339693E+03  d E =-.783397E+03
  30 F= -.78340053E+03 E0= -.78340053E+03  d E =-.783401E+03
  31 F= -.78338990E+03 E0= -.78338990E+03  d E =-.783390E+03
  32 F= -.78339276E+03 E0= -.78339276E+03  d E =-.783393E+03
  33 F= -.78337914E+03 E0= -.78337914E+03  d E =-.783379E+03
   1 F= -.78337911E+03 E0= -.78337911E+03  d E =-.444965E-27

       N       E                     dE             d eps       ncg     rms          rms(c)
DAV:   1    -0.783379156286E+03   -0.78338E+03   -0.59846E-04   480   0.132E-01    0.373E-02
DAV:   2    -0.783379123950E+03    0.32335E-04   -0.15628E-04   344   0.609E-02    0.240E-02
DAV:   3    -0.783379143670E+03   -0.19720E-04   -0.52559E-04   472   0.748E-02    0.311E-02
DAV:   4    -0.783379112520E+03    0.31150E-04   -0.92331E-05   320   0.492E-02
   1 F= -.78337911E+03 E0= -.78337911E+03  d E =-.444965E-27

  free  energy   TOTEN  =      -783.37911252 eV
  energy  without entropy=     -783.37911252  energy(sigma->0) =     -783.37911252
```

It has 2 electrons more than the nominal charges would give. It started from PET-MAD's structure, slightly shaken. In 35 steps F fell by 1.77 eV, E0 ended at −783.3791 eV, and the largest force ended at 0.370 eV/Å. Its electrons are even in number, and this run had no unpaired spins.

Its atoms are B 1 to 12, O 13 to 18, F 19 to 66 and Sn 67 to 79. These are the relaxed atoms nearest to the defect, and any others that moved far.

| Atom | From the defect (Å) | Offset x, y, z (Å) | Moved (Å) |
|---|---|---|---|
| Sn79 (the defect's) | 0.00 | 0.00 0.00 0.00 |  |
| F35 | 2.29 | −2.25 0.02 −0.42 | 1.23 |
| F55 | 2.51 | 2.35 −0.80 0.37 | 0.58 |
| F58 | 2.53 | 2.03 1.49 0.19 | 0.40 |
| O16 | 2.70 | −1.88 0.79 1.77 | 0.59 |
| F52 | 2.93 | 1.39 −0.99 −2.39 | 0.23 |
| Sn68 | 3.04 | −0.32 −2.87 −0.93 | 0.44 |
| B6 | 3.05 | −2.89 0.60 0.77 | 0.95 |
| F49 | 3.06 | 0.11 1.67 2.56 | 0.44 |
| Sn71 | 3.07 | −0.16 1.27 −2.79 | 0.50 |
| B10 | 3.09 | 3.02 0.47 0.45 | 0.49 |
| Sn73 | 3.12 | −0.77 −1.42 2.67 | 0.40 |
| F37 | 3.26 | −0.28 2.99 −1.27 | 0.11 |
| B7 | 3.26 | −1.25 1.97 2.28 | 0.34 |
| F48 | 3.57 | −1.25 3.05 1.36 | 0.40 |
| F42 | 3.94 | −3.50 1.77 0.35 | 0.67 |
| F39 | 3.96 | −3.78 −0.43 1.12 | 1.26 |
| F51 | 4.00 | 3.93 0.46 −0.62 | 0.49 |
| O18 | 4.01 | 3.55 0.63 1.74 | 0.34 |
| F46 | 5.03 | −3.47 −0.89 3.53 | 0.36 |
| Sn74 | 5.83 | −3.05 0.65 4.93 | 0.35 |
| Sn67 | 5.83 | −4.65 1.62 −3.13 | 0.39 |

These pairs are much closer than any of their kind in the perfect crystal: Sn–Sn at 3.04 Å.

VASP's levels round the last filled one were these, in eV.

```
 k-point     1 :       0.2300    0.2700   -0.2500
  band No.  band energies     occupation
    290       1.2031      2.00000
    291       1.4634      2.00000
    292       1.5287      2.00000
    293       1.6601      2.00000
    294       1.7628      2.00000
    295       4.1477      2.00000
    296       5.7658      0.00000
    297       6.1147      0.00000
    298       6.4241      0.00000
    299       6.5549      0.00000
    300       6.7015      0.00000
    301       6.7738      0.00000
```

The mean potential at the atoms differs from the perfect cell's so that −0.367 eV is added to each, and the perfect cell's highest filled level, 1.199 eV, is taken away. The shares are from VASP's projections on the atoms.

| Band | Level (eV) | Filling | Atoms spanned | Largest shares |
|---|---|---|---|---|
| 294 | 0.20 | 1.00 | 13.2 | Sn70 19%, Sn75 15%, Sn68 7% |
| 295 | 2.58 | 1.00 | 4.7 | Sn79 34%, Sn71 23%, Sn73 20% |
| 296 | 4.20 | 0.00 | 4 | Sn79 43%, Sn68 24%, F22 4% |
| 297 | 4.55 | 0.00 | 9.6 | Sn71 22%, Sn73 15%, Sn79 13% |

E_defect − E_perfect = −783.3791 − (−762.5301) = −20.849 eV.

With the second sampling of k the same atoms gave this.

```
   1 F= -.78334581E+03 E0= -.78334581E+03  d E =-.159945E-20
```

There the difference is −783.3458 − (−762.5034) = −20.842 eV. The error bar is √(0.007² + 0.027²), which is rounded to 0.03 eV.

Against the pure elements, with E_F = 0, E_f = −20.849 − (−24.338) = 3.49 ± 0.03 eV. It becomes 3.49 − (−1.65) = 5.14 eV when F-rich and 3.49 − (0.00) = 3.49 eV when F-poor.

##### Its transition levels

Its lowest states cross where E_F = (3.49 − (−3.12))/2 = 3.30 eV, from +2 to 0.

#### The Sn-on-B antisite, on site B4

##### Charge +1, started with one Sn oxidised by two

VASP printed this energy after each step of the relaxation, in eV, and then these last iterations.

```
   1 F= -.77002066E+03 E0= -.77002066E+03  d E =-.101843E-12
   1 F= -.77501729E+03 E0= -.77501729E+03  d E =-.775017E+03
   2 F= -.77752190E+03 E0= -.77752190E+03  d E =-.777522E+03
   3 F= -.77621820E+03 E0= -.77621820E+03  d E =-.776218E+03
   4 F= -.77793859E+03 E0= -.77793859E+03  d E =-.777939E+03
   5 F= -.77778185E+03 E0= -.77778185E+03  d E =-.777782E+03
   6 F= -.77830512E+03 E0= -.77830512E+03  d E =-.778305E+03
   7 F= -.77845165E+03 E0= -.77845165E+03  d E =-.778452E+03
   8 F= -.77804503E+03 E0= -.77804503E+03  d E =-.778045E+03
   9 F= -.77865960E+03 E0= -.77865960E+03  d E =-.778660E+03
  10 F= -.77848005E+03 E0= -.77848005E+03  d E =-.778480E+03
  11 F= -.77877189E+03 E0= -.77877189E+03  d E =-.778772E+03
  12 F= -.77882824E+03 E0= -.77882824E+03  d E =-.778828E+03
  13 F= -.77857056E+03 E0= -.77857056E+03  d E =-.778571E+03
  14 F= -.77888537E+03 E0= -.77888537E+03  d E =-.778885E+03
  15 F= -.77880381E+03 E0= -.77880381E+03  d E =-.778804E+03
  16 F= -.77901160E+03 E0= -.77901160E+03  d E =-.779012E+03
  17 F= -.77904192E+03 E0= -.77904192E+03  d E =-.779042E+03
  18 F= -.77902863E+03 E0= -.77902863E+03  d E =-.779029E+03
  19 F= -.77906045E+03 E0= -.77906045E+03  d E =-.779060E+03
  20 F= -.77881225E+03 E0= -.77881225E+03  d E =-.778812E+03
  21 F= -.77919562E+03 E0= -.77919562E+03  d E =-.779196E+03
  22 F= -.77918600E+03 E0= -.77918600E+03  d E =-.779186E+03
  23 F= -.77907825E+03 E0= -.77907825E+03  d E =-.779078E+03
  24 F= -.77926424E+03 E0= -.77926424E+03  d E =-.779264E+03
  25 F= -.77918808E+03 E0= -.77918808E+03  d E =-.779188E+03
  26 F= -.77929709E+03 E0= -.77929709E+03  d E =-.779297E+03
  27 F= -.77930117E+03 E0= -.77930117E+03  d E =-.779301E+03
  28 F= -.77929158E+03 E0= -.77929158E+03  d E =-.779292E+03
  29 F= -.77930154E+03 E0= -.77930154E+03  d E =-.779302E+03
  30 F= -.77926805E+03 E0= -.77926805E+03  d E =-.779268E+03
  31 F= -.77932033E+03 E0= -.77932033E+03  d E =-.779320E+03
  32 F= -.77931743E+03 E0= -.77931743E+03  d E =-.779317E+03
  33 F= -.77931712E+03 E0= -.77931712E+03  d E =-.779317E+03
  34 F= -.77928697E+03 E0= -.77928697E+03  d E =-.779287E+03
  35 F= -.77933223E+03 E0= -.77933223E+03  d E =-.779332E+03
  36 F= -.77931171E+03 E0= -.77931171E+03  d E =-.779312E+03
  37 F= -.77933696E+03 E0= -.77933696E+03  d E =-.779337E+03
  38 F= -.77932686E+03 E0= -.77932686E+03  d E =-.779327E+03
  39 F= -.77933758E+03 E0= -.77933758E+03  d E =-.779338E+03
  40 F= -.77931203E+03 E0= -.77931203E+03  d E =-.779312E+03
  41 F= -.77933350E+03 E0= -.77933350E+03  d E =-.779334E+03
  42 F= -.77933311E+03 E0= -.77933311E+03  d E =-.779333E+03
   1 F= -.77933311E+03 E0= -.77933311E+03  d E =-.513830E-35

       N       E                     dE             d eps       ncg     rms          rms(c)
DAV:   1    -0.779333108272E+03   -0.77933E+03   -0.71053E-05   368   0.873E-02    0.834E-03
DAV:   2    -0.779333110969E+03   -0.26968E-05   -0.61195E-05   344   0.297E-02    0.970E-03
DAV:   3    -0.779333110766E+03    0.20340E-06   -0.11238E-05   344   0.110E-02    0.948E-03
DAV:   4    -0.779333109344E+03    0.14220E-05   -0.22237E-06   328   0.142E-02
   1 F= -.77933311E+03 E0= -.77933311E+03  d E =-.513830E-35

  free  energy   TOTEN  =      -779.33310934 eV
  energy  without entropy=     -779.33310934  energy(sigma->0) =     -779.33310934
```

It has 2 holes more than the nominal charges would give. It started from the atoms of charge 0, with that cation's neighbours drawn in. In 44 steps F fell by 9.31 eV, E0 ended at −779.3331 eV, and the largest force ended at 0.325 eV/Å. Its electrons are even in number, and this run had no unpaired spins.

Its atoms are B 1 to 11, O 12 to 17, F 18 to 65 and Sn 66 to 78. These are the relaxed atoms nearest to the defect, and any others that moved far.

| Atom | From the defect (Å) | Offset x, y, z (Å) | Moved (Å) |
|---|---|---|---|
| Sn74 (the defect's) | 0.00 | 0.00 0.00 0.00 | 0.57 |
| F49 | 1.92 | −0.88 1.70 0.21 | 0.66 |
| F62 | 1.93 | −0.89 −1.49 0.85 | 0.79 |
| F58 | 1.96 | 1.68 0.01 −1.01 | 0.51 |
| F59 | 1.96 | −0.86 −0.68 −1.63 | 1.05 |
| O16 | 2.00 | 1.02 0.16 1.71 | 0.12 |
| F45 | 3.01 | −0.09 1.88 −2.35 | 0.12 |
| B5 | 3.05 | 1.45 1.42 2.27 | 0.09 |
| F39 | 3.16 | 1.47 2.46 1.33 | 0.13 |
| F42 | 3.30 | −3.23 0.05 −0.64 | 0.11 |
| Sn75 | 3.59 | 1.18 −1.82 2.86 | 0.14 |
| F24 | 3.62 | −1.84 1.39 2.79 | 0.10 |
| F44 | 3.63 | 2.09 2.63 −1.37 | 0.06 |
| F53 | 3.68 | −0.90 −1.11 3.39 | 0.14 |
| Sn73 | 3.78 | 0.01 3.63 −1.03 | 0.47 |
| Sn69 | 3.85 | 2.34 −2.98 −0.68 | 0.43 |
| B11 | 4.28 | 0.20 −1.90 −3.83 | 0.53 |

VASP's levels round the last filled one were these, in eV.

```
 k-point     1 :       0.2300    0.2700   -0.2500
  band No.  band energies     occupation
    288       1.1868      2.00000
    289       1.2679      2.00000
    290       1.4242      2.00000
    291       1.4923      2.00000
    292       1.5076      2.00000
    293       1.6884      2.00000
    294       5.4549      0.00000
    295       6.5049      0.00000
    296       6.5797      0.00000
    297       6.6187      0.00000
    298       6.7166      0.00000
    299       6.8222      0.00000
```

The mean potential at the atoms differs from the perfect cell's so that −0.259 eV is added to each, and the perfect cell's highest filled level, 1.199 eV, is taken away. The shares are from VASP's projections on the atoms.

| Band | Level (eV) | Filling | Atoms spanned | Largest shares |
|---|---|---|---|---|
| 293 | 0.23 | 1.00 | 7.3 | Sn72 32%, Sn67 14%, O15 6% |
| 294 | 4.00 | 0.00 | 5.3 | Sn74 39%, O16 9%, F59 9% |

VASP's potentials at the atoms were these, in eV.

```
       1 -32.5234       2 -32.4062       3 -32.3376       4 -32.5465       5 -32.4463
       6 -32.4009       7 -32.4869       8 -32.4504       9 -32.3588      10 -32.6531
      11 -33.0998      12 -76.3664      13 -76.3038      14 -76.3225      15 -76.3212
      16 -76.2163      17 -77.1221      18 -81.2296      19 -81.3391      20 -80.9523
      21 -80.9630      22 -81.2046      23 -81.4283      24 -81.5664      25 -81.4033
      26 -81.4690      27 -81.0633      28 -81.1553      29 -81.1406      30 -81.3389
      31 -81.0859      32 -81.4904      33 -81.5985      34 -81.2077      35 -81.3864
      36 -80.9556      37 -80.9502      38 -81.0929      39 -81.1377      40 -81.5154
      41 -81.4414      42 -81.1771      43 -81.5504      44 -81.1504      45 -80.7887
      46 -81.2990      47 -81.2097      48 -81.4084      49 -81.3427      50 -81.4705
      51 -81.3740      52 -80.8334      53 -81.0520      54 -81.3160      55 -81.0764
      56 -81.3455      57 -81.3890      58 -81.2330      59 -80.7326      60 -80.8530
      61 -81.0830      62 -81.1413      63 -82.4309      64 -82.3770      65 -81.5121
      66-108.9504      67-109.1249      68-109.1068      69-109.3581      70-108.9894
      71-109.1234      72-108.8996      73-109.1556      74-110.0164      75-108.9712
      76-109.2375      77-109.2604      78-109.1996
```

The point-charge model gives +0.164 eV for the images. Beyond 4.63 Å the 44 far atoms' potentials differ from the model's by −0.204 V, with a scatter of 0.178 V. So E_corr = 0.164 − (+1)(−0.204) = +0.368 eV.

E_defect − E_perfect = −779.3331 − (−762.5301) = −16.803 eV.

With the second sampling of k the same atoms gave this.

```
   1 F= -.77929950E+03 E0= -.77929950E+03  d E =-.277470E-11
```

There the difference is −779.2995 − (−762.5034) = −16.796 eV. The error bar is √(0.007² + 0.178² + 0.011²), which is rounded to 0.18 eV.

Against the pure elements, with E_F = 0, E_f = −16.803 + (0.368) − (−24.338) + (−7.321) + (+1)(0.896) = 1.48 ± 0.18 eV. It becomes 1.48 − (−1.65) + (−3.25) = −0.12 eV when F-rich and 1.48 − (0.00) + (−0.78) = 0.70 eV when F-poor.

##### Charge +1, another start

VASP printed this energy after each step of the relaxation, in eV, and then these last iterations.

```
   1 F= -.74082776E+03 E0= -.74082776E+03  d E =-.231877E-16  mag=    -0.0000
   1 F= -.76846277E+03 E0= -.76846277E+03  d E =-.768463E+03  mag=    -0.0000
   2 F= -.77278910E+03 E0= -.77278910E+03  d E =-.772789E+03  mag=     0.0000
   3 F= -.77537835E+03 E0= -.77537835E+03  d E =-.775378E+03  mag=    -0.0000
   4 F= -.77701994E+03 E0= -.77701994E+03  d E =-.777020E+03  mag=     0.0000
   5 F= -.77773601E+03 E0= -.77773601E+03  d E =-.777736E+03  mag=    -0.0000
   6 F= -.77778891E+03 E0= -.77778891E+03  d E =-.777789E+03  mag=     0.0000
   7 F= -.77764228E+03 E0= -.77764228E+03  d E =-.777642E+03  mag=     0.0000
   8 F= -.77810698E+03 E0= -.77810698E+03  d E =-.778107E+03  mag=     0.0000
   9 F= -.77788863E+03 E0= -.77788863E+03  d E =-.777889E+03  mag=    -0.0000
  10 F= -.77824925E+03 E0= -.77824925E+03  d E =-.778249E+03  mag=    -0.0000
  11 F= -.77838160E+03 E0= -.77838160E+03  d E =-.778382E+03  mag=    -0.0000
  12 F= -.77838841E+03 E0= -.77838841E+03  d E =-.778388E+03  mag=    -0.0000
  13 F= -.77839703E+03 E0= -.77839703E+03  d E =-.778397E+03  mag=     0.0000
  14 F= -.77825368E+03 E0= -.77825368E+03  d E =-.778254E+03  mag=     0.0000
  15 F= -.77861000E+03 E0= -.77861000E+03  d E =-.778610E+03  mag=     0.0000
  16 F= -.77839913E+03 E0= -.77839913E+03  d E =-.778399E+03  mag=    -0.0000
  17 F= -.77873121E+03 E0= -.77873121E+03  d E =-.778731E+03  mag=    -0.0000
  18 F= -.77878792E+03 E0= -.77878792E+03  d E =-.778788E+03  mag=    -0.0000
  19 F= -.77866358E+03 E0= -.77866358E+03  d E =-.778664E+03  mag=    -0.0000
  20 F= -.77886211E+03 E0= -.77886211E+03  d E =-.778862E+03  mag=     0.0000
  21 F= -.77887288E+03 E0= -.77887288E+03  d E =-.778873E+03  mag=    -0.0000
  22 F= -.77879759E+03 E0= -.77879759E+03  d E =-.778798E+03  mag=     0.0000
  23 F= -.77892350E+03 E0= -.77892350E+03  d E =-.778923E+03  mag=     0.0000
  24 F= -.77894177E+03 E0= -.77894177E+03  d E =-.778942E+03  mag=     0.0000
  25 F= -.77892266E+03 E0= -.77892266E+03  d E =-.778923E+03  mag=     0.0000
  26 F= -.77895408E+03 E0= -.77895408E+03  d E =-.778954E+03  mag=    -0.0000
  27 F= -.77886828E+03 E0= -.77886828E+03  d E =-.778868E+03  mag=    -0.0000
  28 F= -.77898839E+03 E0= -.77898839E+03  d E =-.778988E+03  mag=     0.0000
  29 F= -.77892636E+03 E0= -.77892636E+03  d E =-.778926E+03  mag=     0.0000
  30 F= -.77901374E+03 E0= -.77901374E+03  d E =-.779014E+03  mag=    -0.0000
  31 F= -.77902672E+03 E0= -.77902672E+03  d E =-.779027E+03  mag=     0.0000
  32 F= -.77901903E+03 E0= -.77901903E+03  d E =-.779019E+03  mag=     0.0000
  33 F= -.77902875E+03 E0= -.77902875E+03  d E =-.779029E+03  mag=    -0.0000
  34 F= -.77898880E+03 E0= -.77898880E+03  d E =-.778989E+03  mag=     0.0000
  35 F= -.77904350E+03 E0= -.77904350E+03  d E =-.779043E+03  mag=    -0.0000
  36 F= -.77905571E+03 E0= -.77905571E+03  d E =-.779056E+03  mag=     0.0000
  37 F= -.77905250E+03 E0= -.77905250E+03  d E =-.779052E+03  mag=     0.0000
  38 F= -.77906364E+03 E0= -.77906364E+03  d E =-.779064E+03  mag=     0.0000
  39 F= -.77903747E+03 E0= -.77903747E+03  d E =-.779037E+03  mag=    -0.0000
  40 F= -.77907384E+03 E0= -.77907384E+03  d E =-.779074E+03  mag=     0.0000
  41 F= -.77908323E+03 E0= -.77908323E+03  d E =-.779083E+03  mag=     0.0000
  42 F= -.77909028E+03 E0= -.77909028E+03  d E =-.779090E+03  mag=     0.0000
  43 F= -.77909407E+03 E0= -.77909407E+03  d E =-.779094E+03  mag=     0.0000
  44 F= -.77909656E+03 E0= -.77909656E+03  d E =-.779097E+03  mag=    -0.0000
  45 F= -.77909812E+03 E0= -.77909812E+03  d E =-.779098E+03  mag=     0.0000
  46 F= -.77910146E+03 E0= -.77910146E+03  d E =-.779101E+03  mag=    -0.0000
  47 F= -.77910121E+03 E0= -.77910121E+03  d E =-.779101E+03  mag=    -0.0000
  48 F= -.77910365E+03 E0= -.77910365E+03  d E =-.779104E+03  mag=    -0.0000
  49 F= -.77910327E+03 E0= -.77910327E+03  d E =-.779103E+03  mag=     0.0000
  50 F= -.77910484E+03 E0= -.77910484E+03  d E =-.779105E+03  mag=     0.0000
   1 F= -.77910478E+03 E0= -.77910478E+03  d E =-.118569E-11  mag=    -0.0000

       N       E                     dE             d eps       ncg     rms          rms(c)
DAV:   1    -0.779104777412E+03   -0.77910E+03   -0.98646E-05   736   0.377E-02    0.605E-03
DAV:   2    -0.779104778844E+03   -0.14314E-05   -0.21266E-05   688   0.176E-02    0.704E-03
DAV:   3    -0.779104779627E+03   -0.78334E-06   -0.81537E-06   688   0.964E-03    0.903E-03
DAV:   4    -0.779104780158E+03   -0.53108E-06   -0.39262E-06   656   0.607E-03
   1 F= -.77910478E+03 E0= -.77910478E+03  d E =-.118569E-11  mag=    -0.0000

  free  energy   TOTEN  =      -779.10478016 eV
  energy  without entropy=     -779.10478016  energy(sigma->0) =     -779.10478016
```

It has 2 holes more than the nominal charges would give. It started from the perfect crystal's positions, with the bonds round one or two ions bent to hold the extra charge, slightly shaken. In 52 steps F fell by 38.28 eV, E0 ended at −779.1048 eV, and the largest force ended at 0.067 eV/Å. The cell's moment is 0.00 μB.

Its atoms are B 1 to 11, O 12 to 17, F 18 to 65 and Sn 66 to 78. These are the relaxed atoms nearest to the defect, and any others that moved far or hold much spin, with the moments that VASP found in their spheres.

| Atom | From the defect (Å) | Offset x, y, z (Å) | Moved (Å) | Moment (μB) |
|---|---|---|---|---|
| Sn74 (the defect's) | 0.00 | 0.00 0.00 0.00 | 0.63 | 0.00 |
| F62 | 1.91 | −1.05 −1.50 −0.54 | 0.90 | 0.00 |
| F49 | 1.92 | −0.89 1.62 −0.53 | 0.63 | 0.00 |
| O16 | 1.95 | 1.65 0.20 1.02 | 0.56 | 0.00 |
| F58 | 1.98 | 0.99 −0.07 −1.72 | 0.41 | 0.00 |
| F53 | 2.10 | −0.67 −0.67 1.87 | 0.73 | 0.00 |
| B5 | 2.85 | 1.84 1.53 1.55 | 0.33 | 0.00 |
| F24 | 3.01 | −1.66 1.62 1.92 | 0.28 | 0.00 |
| F39 | 3.11 | 1.72 2.53 0.58 | 0.17 | 0.00 |
| F35 | 3.26 | 0.83 1.85 2.55 | 0.16 | 0.00 |
| O14 | 3.43 | −3.31 0.40 0.80 | 0.18 | 0.00 |
| Sn75 | 3.49 | 1.92 −1.89 2.22 | 0.72 | 0.00 |
| F42 | 3.52 | −3.16 0.11 −1.56 | 0.11 | 0.00 |
| F59 | 3.67 | −1.06 −1.42 −3.22 | 0.14 | 0.00 |
| F40 | 4.10 | 3.09 1.60 2.16 | 0.39 | 0.00 |
| F57 | 5.16 | −0.99 −1.90 4.69 | 0.37 | 0.00 |
| Sn67 | 5.94 | 4.19 0.63 4.17 | 0.41 | 0.00 |

VASP's levels round the last filled one were these, in eV. The second spin's were the same.

```
 spin component 1
 k-point     1 :       0.2300    0.2700   -0.2500
  band No.  band energies     occupation
    288       1.1678      1.00000
    289       1.2023      1.00000
    290       1.3858      1.00000
    291       1.4754      1.00000
    292       1.5370      1.00000
    293       1.5759      1.00000
    294       5.0148      0.00000
    295       6.2928      0.00000
    296       6.4886      0.00000
    297       6.5742      0.00000
    298       6.6427      0.00000
    299       6.7473      0.00000
```

The mean potential at the atoms differs from the perfect cell's so that −0.279 eV is added to each, and the perfect cell's highest filled level, 1.199 eV, is taken away. The shares are from VASP's projections on the atoms.

| Band | Level (eV) | Filling | Atoms spanned | Largest shares |
|---|---|---|---|---|
| 293 | 0.10 | 1.00 | 13.9 | Sn78 18%, Sn72 14%, Sn77 6% |
| 294 | 3.54 | 0.00 | 5.4 | Sn74 38%, O16 12%, F62 9% |
| 295 | 4.81 | 0.00 | 8.9 | Sn75 27%, Sn69 13%, Sn74 9% |

VASP's potentials at the atoms were these, in eV.

```
       1 -32.5344       2 -32.2608       3 -32.4958       4 -32.3847       5 -32.6050
       6 -32.3617       7 -32.3728       8 -32.4640       9 -32.2549      10 -32.5611
      11 -32.3662      12 -76.3430      13 -76.2619      14 -76.4174      15 -76.1828
      16 -76.4733      17 -76.3239      18 -81.0111      19 -81.5728      20 -81.2199
      21 -81.3537      22 -81.2024      23 -81.2805      24 -81.4155      25 -81.0785
      26 -81.1898      27 -81.1572      28 -80.8648      29 -81.2203      30 -81.1232
      31 -81.4721      32 -81.7445      33 -81.4378      34 -81.0755      35 -81.6967
      36 -80.9997      37 -81.1387      38 -81.4557      39 -81.2739      40 -81.6901
      41 -81.2994      42 -81.2127      43 -81.2171      44 -80.9206      45 -81.1723
      46 -81.2198      47 -81.3193      48 -81.4362      49 -81.7260      50 -81.3664
      51 -81.3478      52 -81.1350      53 -81.4165      54 -81.6360      55 -80.8739
      56 -81.1335      57 -81.4557      58 -81.0142      59 -80.9856      60 -80.9213
      61 -81.0194      62 -81.3414      63 -81.3475      64 -81.4129      65 -81.3747
      66-109.1409      67-109.3080      68-108.9632      69-109.2422      70-109.0898
      71-109.2023      72-108.9445      73-109.1979      74-110.3557      75-109.2752
      76-109.4282      77-108.9836      78-109.0358
```

The point-charge model gives +0.164 eV for the images. Beyond 4.63 Å the 45 far atoms' potentials differ from the model's by −0.213 V, with a scatter of 0.157 V. So E_corr = 0.164 − (+1)(−0.213) = +0.377 eV.

E_defect − E_perfect = −779.1048 − (−762.5301) = −16.575 eV.

With the second sampling of k the same atoms gave this.

```
   1 F= -.77908582E+03 E0= -.77908582E+03  d E =-.251547E-39  mag=     0.0000
```

There the difference is −779.0858 − (−762.5034) = −16.582 eV. The error bar is √(0.008² + 0.157² + 0.002²), which is rounded to 0.16 eV.

Against the pure elements, with E_F = 0, E_f = −16.575 + (0.377) − (−24.338) + (−7.321) + (+1)(0.896) = 1.72 ± 0.16 eV. It becomes 1.72 − (−1.65) + (−3.25) = 0.12 eV when F-rich and 1.72 − (0.00) + (−0.78) = 0.94 eV when F-poor. The first start shown for this charge has a formation energy lower by 0.237 eV, and that one counts.

##### Charge 0, from the atoms of charge −1

VASP printed this energy after each step of the relaxation, in eV, and then these last iterations.

```
   1 F= -.77494222E+03 E0= -.77494222E+03  d E =-.783116E-38  mag=     1.0000
   1 F= -.77449324E+03 E0= -.77449324E+03  d E =-.774493E+03  mag=     1.0000
   2 F= -.77522909E+03 E0= -.77522909E+03  d E =-.775229E+03  mag=     1.0000
   3 F= -.77496754E+03 E0= -.77496754E+03  d E =-.774968E+03  mag=     1.0000
   4 F= -.77542703E+03 E0= -.77542703E+03  d E =-.775427E+03  mag=     1.0000
   5 F= -.77475760E+03 E0= -.77475760E+03  d E =-.774758E+03  mag=     1.0000
   6 F= -.77543809E+03 E0= -.77543809E+03  d E =-.775438E+03  mag=     1.0000
   7 F= -.77534007E+03 E0= -.77534007E+03  d E =-.775340E+03  mag=     1.0000
   8 F= -.77553427E+03 E0= -.77553427E+03  d E =-.775534E+03  mag=     1.0000
   9 F= -.77548489E+03 E0= -.77548489E+03  d E =-.775485E+03  mag=     1.0000
  10 F= -.77556479E+03 E0= -.77556479E+03  d E =-.775565E+03  mag=     1.0000
  11 F= -.77548949E+03 E0= -.77548949E+03  d E =-.775489E+03  mag=     1.0000
  12 F= -.77558081E+03 E0= -.77558081E+03  d E =-.775581E+03  mag=     1.0000
  13 F= -.77552983E+03 E0= -.77552983E+03  d E =-.775530E+03  mag=     1.0000
  14 F= -.77559633E+03 E0= -.77559633E+03  d E =-.775596E+03  mag=     1.0000
  15 F= -.77557828E+03 E0= -.77557828E+03  d E =-.775578E+03  mag=     1.0000
  16 F= -.77558747E+03 E0= -.77558747E+03  d E =-.775587E+03  mag=     1.0000
  17 F= -.77553552E+03 E0= -.77553552E+03  d E =-.775536E+03  mag=     1.0000
  18 F= -.77559524E+03 E0= -.77559524E+03  d E =-.775595E+03  mag=     1.0000
  19 F= -.77556810E+03 E0= -.77556810E+03  d E =-.775568E+03  mag=     1.0000
  20 F= -.77559369E+03 E0= -.77559369E+03  d E =-.775594E+03  mag=     1.0000
  21 F= -.77559231E+03 E0= -.77559231E+03  d E =-.775592E+03  mag=     1.0000
   1 F= -.77559235E+03 E0= -.77559235E+03  d E =-.633921E-20  mag=     1.0000

       N       E                     dE             d eps       ncg     rms          rms(c)
DAV:   1    -0.775592353328E+03   -0.77559E+03   -0.10564E-06   736   0.325E-03    0.818E-04
DAV:   2    -0.775592353410E+03   -0.82284E-07   -0.17829E-07   688   0.155E-03    0.869E-04
DAV:   3    -0.775592353417E+03   -0.71450E-08   -0.62832E-08   688   0.765E-04    0.105E-03
DAV:   4    -0.775592353442E+03   -0.25022E-07   -0.24980E-08   688   0.940E-04
   1 F= -.77559235E+03 E0= -.77559235E+03  d E =-.633921E-20  mag=     1.0000

  free  energy   TOTEN  =      -775.59235344 eV
  energy  without entropy=     -775.59235344  energy(sigma->0) =     -775.59235344
```

It has 1 hole more than the nominal charges would give. It started from an earlier relaxed structure of charge −1, whose atoms had ended in other places. In 23 steps F fell by 0.65 eV, E0 ended at −775.5924 eV, and the largest force ended at 0.313 eV/Å. The cell's moment is 1.00 μB.

Its atoms are B 1 to 11, O 12 to 17, F 18 to 65 and Sn 66 to 78. These are the relaxed atoms nearest to the defect, and any others that moved far or hold much spin, with the moments that VASP found in their spheres.

| Atom | From the defect (Å) | Offset x, y, z (Å) | Moved (Å) | Moment (μB) |
|---|---|---|---|---|
| Sn74 (the defect's) | 0.00 | 0.00 0.00 0.00 | 0.71 | 0.34 |
| F49 | 1.98 | −0.94 1.73 −0.26 | 0.25 | 0.01 |
| F62 | 2.02 | −1.78 −0.68 0.68 | 1.24 | 0.08 |
| O16 | 2.03 | 0.92 0.60 1.71 | 0.35 | 0.06 |
| F58 | 2.05 | 1.30 0.68 −1.43 | 0.65 | 0.07 |
| F59 | 2.69 | −1.16 −0.83 −2.28 | 0.28 | 0.02 |
| B5 | 3.13 | 1.21 1.94 2.13 | 0.14 | 0.01 |
| Sn69 | 3.25 | 1.71 −2.56 −1.04 | 0.23 | 0.12 |
| F39 | 3.31 | 1.17 2.89 1.11 | 0.27 | 0.00 |
| Sn75 | 3.42 | 1.26 −1.28 2.90 | 0.50 | 0.01 |
| F53 | 3.47 | −1.17 −0.62 3.21 | 0.14 | 0.00 |
| F64 | 3.52 | 0.89 −1.50 −3.06 | 0.12 | 0.00 |
| F55 | 3.55 | −1.00 −3.21 1.16 | 0.08 | 0.00 |
| F60 | 3.60 | −0.38 −3.25 −1.49 | 0.11 | 0.00 |

VASP's levels round the last filled one were these, in eV.

```
 spin component 1
 k-point     1 :       0.2300    0.2700   -0.2500
  band No.  band energies     occupation
    289       1.1894      1.00000
    290       1.3915      1.00000
    291       1.4743      1.00000
    292       1.4924      1.00000
    293       1.6760      1.00000
    294       2.6625      1.00000
    295       6.2216      0.00000
    296       6.3432      0.00000
    297       6.5324      0.00000
    298       6.5674      0.00000
    299       6.7245      0.00000
    300       6.7980      0.00000
 spin component 2
 k-point     1 :       0.2300    0.2700   -0.2500
  band No.  band energies     occupation
    288       1.1484      1.00000
    289       1.2160      1.00000
    290       1.4189      1.00000
    291       1.4937      1.00000
    292       1.5048      1.00000
    293       1.7094      1.00000
    294       3.5957      0.00000
    295       6.3278      0.00000
    296       6.3706      0.00000
    297       6.5429      0.00000
    298       6.5839      0.00000
    299       6.7403      0.00000
```

The mean potential at the atoms differs from the perfect cell's so that −0.293 eV is added to each, and the perfect cell's highest filled level, 1.199 eV, is taken away. The shares are from VASP's projections on the atoms.

| Spin | Band | Level (eV) | Filling | Atoms spanned | Largest shares |
|---|---|---|---|---|---|
| up | 293 | 0.18 | 1.00 | 7.2 | Sn72 32%, Sn67 16%, O15 6% |
| up | 294 | 1.17 | 1.00 | 6 | Sn74 34%, Sn69 18%, F62 9% |
| up | 295 | 4.73 | 0.00 | 7.7 | Sn75 28%, Sn74 15%, Sn69 15% |
| down | 293 | 0.22 | 1.00 | 6.6 | Sn72 34%, Sn67 15%, O15 7% |
| down | 294 | 2.10 | 0.00 | 4.9 | Sn74 40%, Sn69 15%, F62 9% |
| down | 295 | 4.84 | 0.00 | 13.2 | Sn75 19%, Sn78 10%, Sn69 9% |

E_defect − E_perfect = −775.5924 − (−762.5301) = −13.062 eV.

With the second sampling of k the same atoms gave this.

```
   1 F= -.77555353E+03 E0= -.77555353E+03  d E =-.133713E-18  mag=     1.0000
```

There the difference is −775.5535 − (−762.5034) = −13.050 eV. The error bar is √(0.012² + 0.010²), which is rounded to 0.02 eV.

Against the pure elements, with E_F = 0, E_f = −13.062 − (−24.338) + (−7.321) = 3.96 ± 0.02 eV. It becomes 3.96 − (−1.65) + (−3.25) = 2.35 eV when F-rich and 3.96 − (0.00) + (−0.78) = 3.18 eV when F-poor.

Another start ended at nearly the same energy.

```
1 F= -.77557944E+03 E0= -.77557944E+03  d E =-.205391E-24  mag=     1.0000
```

##### Charge −1, from the atoms of charge 0

VASP printed this energy after each step of the relaxation, in eV, and then these last iterations.

```
   1 F= -.77176239E+03 E0= -.77176239E+03  d E =-.267560E-27
   1 F= -.77244023E+03 E0= -.77244023E+03  d E =-.772440E+03
   2 F= -.77161101E+03 E0= -.77161101E+03  d E =-.771611E+03
   3 F= -.77268356E+03 E0= -.77268356E+03  d E =-.772684E+03
   4 F= -.77229959E+03 E0= -.77229959E+03  d E =-.772300E+03
   5 F= -.77276256E+03 E0= -.77276256E+03  d E =-.772763E+03
   6 F= -.77261902E+03 E0= -.77261902E+03  d E =-.772619E+03
   7 F= -.77279848E+03 E0= -.77279848E+03  d E =-.772798E+03
   8 F= -.77275442E+03 E0= -.77275442E+03  d E =-.772754E+03
   9 F= -.77281441E+03 E0= -.77281441E+03  d E =-.772814E+03
  10 F= -.77275925E+03 E0= -.77275925E+03  d E =-.772759E+03
  11 F= -.77282988E+03 E0= -.77282988E+03  d E =-.772830E+03
  12 F= -.77281006E+03 E0= -.77281006E+03  d E =-.772810E+03
  13 F= -.77282020E+03 E0= -.77282020E+03  d E =-.772820E+03
  14 F= -.77277751E+03 E0= -.77277751E+03  d E =-.772778E+03
  15 F= -.77282382E+03 E0= -.77282382E+03  d E =-.772824E+03
  16 F= -.77279838E+03 E0= -.77279838E+03  d E =-.772798E+03
  17 F= -.77283425E+03 E0= -.77283425E+03  d E =-.772834E+03
  18 F= -.77279998E+03 E0= -.77279998E+03  d E =-.772800E+03
   1 F= -.77283426E+03 E0= -.77283426E+03  d E =-.546115E-21

       N       E                     dE             d eps       ncg     rms          rms(c)
...
DAV:   6    -0.772839749123E+03   -0.38377E-02   -0.78786E-02   664   0.768E-01    0.592E-01
DAV:   7    -0.772833895827E+03    0.58533E-02   -0.39792E-02   800   0.800E-01    0.126E-01
DAV:   8    -0.772834745752E+03   -0.84992E-03   -0.12613E-02   736   0.329E-01    0.178E-01
DAV:   9    -0.772834434314E+03    0.31144E-03   -0.91473E-04   608   0.119E-01    0.122E-01
DAV:  10    -0.772834319191E+03    0.11512E-03   -0.35343E-03   624   0.191E-01    0.673E-02
DAV:  11    -0.772834258159E+03    0.61032E-04   -0.38215E-04   384   0.903E-02
   1 F= -.77283426E+03 E0= -.77283426E+03  d E =-.546115E-21

  free  energy   TOTEN  =      -772.83425816 eV
  energy  without entropy=     -772.83425816  energy(sigma->0) =     -772.83425816
```

At this charge every ion could keep its nominal one. It started from an earlier relaxed structure of charge 0, whose atoms had ended in other places. In 20 steps F fell by 1.07 eV, E0 ended at −772.8343 eV, and the largest force ended at 0.275 eV/Å. Its electrons are even in number, and this run had no unpaired spins.

Its atoms are B 1 to 11, O 12 to 17, F 18 to 65 and Sn 66 to 78. These are the relaxed atoms nearest to the defect, and any others that moved far.

| Atom | From the defect (Å) | Offset x, y, z (Å) | Moved (Å) |
|---|---|---|---|
| Sn74 (the defect's) | 0.00 | 0.00 0.00 0.00 | 0.81 |
| F49 | 2.12 | −0.13 2.11 −0.07 | 0.84 |
| O16 | 2.14 | 1.52 0.36 1.47 | 0.22 |
| F58 | 2.15 | 1.61 0.18 −1.42 | 0.32 |
| F62 | 2.28 | 1.19 −1.92 0.28 | 1.46 |
| F59 | 2.99 | −0.50 −1.29 −2.65 | 0.14 |
| F53 | 3.08 | −0.41 −0.97 2.89 | 0.05 |
| F24 | 3.08 | −1.43 1.49 2.29 | 0.09 |
| F42 | 3.19 | −2.95 0.25 −1.17 | 0.12 |
| B5 | 3.19 | 1.90 1.61 2.00 | 0.15 |
| O14 | 3.42 | −3.17 0.40 1.20 | 0.10 |
| Sn75 | 3.49 | 1.85 −1.60 2.49 | 0.28 |
| F45 | 3.51 | 0.28 2.02 −2.85 | 0.06 |
| F39 | 3.56 | 2.07 2.68 1.12 | 0.23 |
| F32 | 5.82 | −0.66 4.46 −3.69 | 0.33 |

VASP's levels round the last filled one were these, in eV.

```
 k-point     1 :       0.2300    0.2700   -0.2500
  band No.  band energies     occupation
    289       1.3456      2.00000
    290       1.4565      2.00000
    291       1.6220      2.00000
    292       1.6670      2.00000
    293       1.9139      2.00000
    294       2.3127      2.00000
    295       6.3540      0.00000
    296       6.4551      0.00000
    297       6.5210      0.00000
    298       6.6420      0.00000
    299       6.7460      0.00000
    300       6.9243      0.00000
```

The mean potential at the atoms differs from the perfect cell's so that −0.310 eV is added to each, and the perfect cell's highest filled level, 1.199 eV, is taken away. The shares are from VASP's projections on the atoms.

| Band | Level (eV) | Filling | Atoms spanned | Largest shares |
|---|---|---|---|---|
| 291 | 0.11 | 1.00 | 17.8 | Sn72 12%, Sn68 10%, Sn69 10% |
| 292 | 0.16 | 1.00 | 14.5 | Sn72 18%, Sn73 14%, Sn68 6% |
| 293 | 0.41 | 1.00 | 7.1 | Sn75 31%, Sn69 17%, F62 9% |
| 294 | 0.80 | 1.00 | 5.4 | Sn74 39%, F62 9%, O16 8% |
| 295 | 4.85 | 0.00 | 15 | Sn70 17%, Sn78 9%, Sn68 9% |

VASP's potentials at the atoms were these, in eV.

```
       1 -32.6334       2 -32.5663       3 -32.5028       4 -32.5701       5 -32.1595
       6 -32.3731       7 -32.3355       8 -32.5719       9 -32.4871      10 -32.4313
      11 -32.5287      12 -76.4431      13 -76.5130      14 -76.4966      15 -75.9499
      16 -75.4698      17 -76.4031      18 -81.3799      19 -81.5496      20 -80.9964
      21 -81.2235      22 -81.4012      23 -81.3938      24 -81.5471      25 -81.4011
      26 -81.2770      27 -81.1629      28 -80.9936      29 -80.9641      30 -81.3637
      31 -81.3495      32 -81.4972      33 -81.4605      34 -81.2348      35 -81.3317
      36 -81.1755      37 -81.3131      38 -81.1671      39 -80.9193      40 -81.4535
      41 -81.5065      42 -81.3106      43 -81.1265      44 -81.2637      45 -81.1275
      46 -81.3638      47 -81.2151      48 -81.5554      49 -80.5898      50 -81.1055
      51 -81.5182      52 -80.8098      53 -80.8375      54 -81.2379      55 -81.1333
      56 -81.3744      57 -81.4081      58 -80.4976      59 -81.3053      60 -80.9057
      61 -81.1642      62 -80.7238      63 -81.3273      64 -81.5570      65 -81.5457
      66-109.2019      67-109.2996      68-109.1161      69-108.9958      70-109.2394
      71-109.3760      72-108.9375      73-108.9237      74-108.3893      75-108.7040
      76-109.2737      77-109.1343      78-109.3967
```

The point-charge model gives +0.164 eV for the images. Beyond 4.63 Å the 43 far atoms' potentials differ from the model's by −0.304 V, with a scatter of 0.137 V. So E_corr = 0.164 − (−1)(−0.304) = −0.140 eV.

E_defect − E_perfect = −772.8343 − (−762.5301) = −10.304 eV.

With the second sampling of k the same atoms gave this.

```
   1 F= -.77280898E+03 E0= -.77280898E+03  d E =-.582091E-17
```

There the difference is −772.8090 − (−762.5034) = −10.306 eV. The error bar is √(0.001² + 0.137² + 0.006²), which is rounded to 0.14 eV.

Against the pure elements, with E_F = 0, E_f = −10.304 + (−0.140) − (−24.338) + (−7.321) + (−1)(0.896) = 5.68 ± 0.14 eV. It becomes 5.68 − (−1.65) + (−3.25) = 4.08 eV when F-rich and 5.68 − (0.00) + (−0.78) = 4.90 eV when F-poor.

##### Charge −1, another start

VASP printed this energy after each step of the relaxation, in eV, and then these last iterations.

```
   1 F= -.73479420E+03 E0= -.73479243E+03  d E =-.354246E-02
   1 F= -.75966436E+03 E0= -.75966436E+03  d E =-.759664E+03
   2 F= -.76422703E+03 E0= -.76422703E+03  d E =-.764227E+03
   3 F= -.76697303E+03 E0= -.76697303E+03  d E =-.766973E+03
   4 F= -.76900799E+03 E0= -.76900799E+03  d E =-.769008E+03
   5 F= -.77071480E+03 E0= -.77071480E+03  d E =-.770715E+03
   6 F= -.77146101E+03 E0= -.77146101E+03  d E =-.771461E+03
   7 F= -.77162981E+03 E0= -.77162981E+03  d E =-.771630E+03
   8 F= -.77118187E+03 E0= -.77118187E+03  d E =-.771182E+03
   9 F= -.77205411E+03 E0= -.77205411E+03  d E =-.772054E+03
  10 F= -.77132888E+03 E0= -.77132888E+03  d E =-.771329E+03
  11 F= -.77225765E+03 E0= -.77225765E+03  d E =-.772258E+03
  12 F= -.77216417E+03 E0= -.77216417E+03  d E =-.772164E+03
  13 F= -.77239442E+03 E0= -.77239442E+03  d E =-.772394E+03
  14 F= -.77222042E+03 E0= -.77222042E+03  d E =-.772220E+03
  15 F= -.77244667E+03 E0= -.77244667E+03  d E =-.772447E+03
  16 F= -.77238313E+03 E0= -.77238313E+03  d E =-.772383E+03
  17 F= -.77247814E+03 E0= -.77247814E+03  d E =-.772478E+03
  18 F= -.77241293E+03 E0= -.77241293E+03  d E =-.772413E+03
  19 F= -.77249945E+03 E0= -.77249945E+03  d E =-.772499E+03
  20 F= -.77244521E+03 E0= -.77244521E+03  d E =-.772445E+03
  21 F= -.77251692E+03 E0= -.77251692E+03  d E =-.772517E+03
  22 F= -.77247340E+03 E0= -.77247340E+03  d E =-.772473E+03
  23 F= -.77252086E+03 E0= -.77252086E+03  d E =-.772521E+03
  24 F= -.77250719E+03 E0= -.77250719E+03  d E =-.772507E+03
  25 F= -.77249800E+03 E0= -.77249800E+03  d E =-.772498E+03
  26 F= -.77247158E+03 E0= -.77247158E+03  d E =-.772472E+03
  27 F= -.77252348E+03 E0= -.77252348E+03  d E =-.772523E+03
  28 F= -.77249014E+03 E0= -.77249014E+03  d E =-.772490E+03
  29 F= -.77252770E+03 E0= -.77252770E+03  d E =-.772528E+03
  30 F= -.77251957E+03 E0= -.77251957E+03  d E =-.772520E+03
  31 F= -.77252303E+03 E0= -.77252303E+03  d E =-.772523E+03
  32 F= -.77250096E+03 E0= -.77250096E+03  d E =-.772501E+03
  33 F= -.77252530E+03 E0= -.77252530E+03  d E =-.772525E+03
  34 F= -.77252232E+03 E0= -.77252232E+03  d E =-.772522E+03
   1 F= -.77252230E+03 E0= -.77252230E+03  d E =-.105042E-15

       N       E                     dE             d eps       ncg     rms          rms(c)
DAV:   1    -0.772522312341E+03   -0.77252E+03   -0.36918E-04   400   0.126E-01    0.265E-02
DAV:   2    -0.772522299412E+03    0.12929E-04   -0.14309E-04   344   0.558E-02    0.197E-02
DAV:   3    -0.772522296520E+03    0.28921E-05   -0.15235E-04   352   0.513E-02    0.108E-02
DAV:   4    -0.772522296618E+03   -0.98691E-07   -0.34280E-05   320   0.289E-02
   1 F= -.77252230E+03 E0= -.77252230E+03  d E =-.105042E-15

  free  energy   TOTEN  =      -772.52229662 eV
  energy  without entropy=     -772.52229662  energy(sigma->0) =     -772.52229662
```

At this charge every ion could keep its nominal one. It started from the perfect crystal's positions, slightly shaken. In 36 steps F fell by 37.73 eV, E0 ended at −772.5223 eV, and the largest force ended at 0.285 eV/Å. Its electrons are even in number, and this run had no unpaired spins.

Its atoms are B 1 to 11, O 12 to 17, F 18 to 65 and Sn 66 to 78. These are the relaxed atoms nearest to the defect, and any others that moved far.

| Atom | From the defect (Å) | Offset x, y, z (Å) | Moved (Å) |
|---|---|---|---|
| Sn74 (the defect's) | 0.00 | 0.00 0.00 0.00 | 0.79 |
| F49 | 2.06 | −0.93 1.83 −0.19 | 0.19 |
| O16 | 2.13 | 0.91 0.76 1.76 | 0.35 |
| F62 | 2.19 | −1.96 −0.57 0.80 | 1.45 |
| F58 | 2.20 | 1.47 0.84 −1.40 | 0.73 |
| F59 | 2.85 | −1.25 −0.77 −2.44 | 0.10 |
| Sn69 | 3.22 | 1.75 −2.49 −1.04 | 0.26 |
| B5 | 3.25 | 1.20 2.08 2.18 | 0.13 |
| Sn75 | 3.30 | 1.28 −1.12 2.83 | 0.44 |
| F64 | 3.44 | 0.88 −1.37 −3.03 | 0.08 |
| F55 | 3.45 | −0.98 −3.10 1.16 | 0.06 |
| F39 | 3.47 | 1.15 3.05 1.18 | 0.19 |
| F53 | 3.48 | −1.14 −0.55 3.24 | 0.18 |
| F60 | 3.53 | −0.36 −3.16 −1.52 | 0.11 |
| Sn70 | 4.22 | −3.28 −1.12 2.41 | 0.31 |

VASP's levels round the last filled one were these, in eV.

```
 k-point     1 :       0.2300    0.2700   -0.2500
  band No.  band energies     occupation
    289       1.2444      2.00000
    290       1.4602      2.00000
    291       1.5229      2.00000
    292       1.6036      2.00000
    293       1.7234      2.00000
    294       2.6437      2.00000
    295       6.0795      0.00000
    296       6.3501      0.00000
    297       6.5068      0.00000
    298       6.5975      0.00000
    299       6.7090      0.00000
    300       6.7522      0.00000
```

The mean potential at the atoms differs from the perfect cell's so that −0.312 eV is added to each, and the perfect cell's highest filled level, 1.199 eV, is taken away. The shares are from VASP's projections on the atoms.

| Band | Level (eV) | Filling | Atoms spanned | Largest shares |
|---|---|---|---|---|
| 293 | 0.21 | 1.00 | 7.9 | Sn72 30%, Sn67 13%, Sn70 7% |
| 294 | 1.13 | 1.00 | 5.9 | Sn74 36%, Sn69 14%, F62 9% |
| 295 | 4.57 | 0.00 | 7.5 | Sn75 25%, Sn74 20%, Sn69 16% |
| 296 | 4.84 | 0.00 | 12.1 | Sn78 18%, Sn68 13%, Sn76 11% |

VASP's potentials at the atoms were these, in eV.

```
       1 -32.4238       2 -32.5241       3 -32.4080       4 -32.5021       5 -32.2607
       6 -32.2693       7 -32.3024       8 -32.4394       9 -32.5849      10 -32.5564
      11 -32.6546      12 -76.4635      13 -76.4865      14 -76.2088      15 -75.9498
      16 -75.7195      17 -76.4670      18 -81.2915      19 -81.3293      20 -81.2304
      21 -81.1021      22 -81.3479      23 -81.2670      24 -81.3281      25 -81.3784
      26 -81.2578      27 -81.0476      28 -81.1909      29 -81.2192      30 -81.1316
      31 -81.2236      32 -81.3440      33 -81.5617      34 -80.9446      35 -81.4290
      36 -80.9276      37 -80.8837      38 -81.1091      39 -81.0516      40 -81.3749
      41 -81.4625      42 -81.0845      43 -80.9001      44 -81.1396      45 -81.1272
      46 -81.2316      47 -81.2380      48 -81.5706      49 -80.9015      50 -81.3018
      51 -81.5947      52 -81.1558      53 -80.9900      54 -81.4557      55 -81.2577
      56 -81.4987      57 -81.4089      58 -80.3819      59 -81.5561      60 -81.0924
      61 -81.3572      62 -80.3661      63 -81.4165      64 -81.6388      65 -81.4394
      66-109.1444      67-109.3815      68-109.2263      69-109.2969      70-108.8367
      71-109.2347      72-108.9339      73-109.1078      74-108.6231      75-109.0510
      76-109.3631      77-109.1517      78-109.3902
```

The point-charge model gives +0.164 eV for the images. Beyond 4.63 Å the 44 far atoms' potentials differ from the model's by −0.319 V, with a scatter of 0.140 V. So E_corr = 0.164 − (−1)(−0.319) = −0.155 eV.

E_defect − E_perfect = −772.5223 − (−762.5301) = −9.992 eV.

With the second sampling of k the same atoms gave this.

```
   1 F= -.77248621E+03 E0= -.77248621E+03  d E =-.455178E-17
```

There the difference is −772.4862 − (−762.5034) = −9.983 eV. The error bar is √(0.009² + 0.140² + 0.011²), which is rounded to 0.14 eV.

Against the pure elements, with E_F = 0, E_f = −9.992 + (−0.155) − (−24.338) + (−7.321) + (−1)(0.896) = 5.98 ± 0.14 eV. It becomes 5.98 − (−1.65) + (−3.25) = 4.37 eV when F-rich and 5.98 − (0.00) + (−0.78) = 5.20 eV when F-poor. The first start shown for this charge has a formation energy lower by 0.297 eV, and that one counts.

##### Its transition levels

Its lowest states cross where E_F = (5.68 − (1.48))/2 = 2.10 eV, from +1 to −1.

#### The B vacancy, on site B3

##### Charge +1, started with one Sn oxidised by two

VASP printed this energy after each step of the relaxation, in eV, and then these last iterations.

```
   1 F= -.74459330E+03 E0= -.74459330E+03  d E =-.233438E-11
   1 F= -.74790823E+03 E0= -.74790823E+03  d E =-.747908E+03
   2 F= -.74851146E+03 E0= -.74851146E+03  d E =-.748511E+03
   3 F= -.74919068E+03 E0= -.74919068E+03  d E =-.749191E+03
   4 F= -.74942900E+03 E0= -.74942900E+03  d E =-.749429E+03
   5 F= -.74939329E+03 E0= -.74939329E+03  d E =-.749393E+03
   6 F= -.74999906E+03 E0= -.74999906E+03  d E =-.749999E+03
   7 F= -.75017512E+03 E0= -.75017512E+03  d E =-.750175E+03
   8 F= -.74914194E+03 E0= -.74914194E+03  d E =-.749142E+03
   9 F= -.75050111E+03 E0= -.75050111E+03  d E =-.750501E+03
  10 F= -.74986856E+03 E0= -.74986856E+03  d E =-.749869E+03
  11 F= -.75064960E+03 E0= -.75064960E+03  d E =-.750650E+03
  12 F= -.75003317E+03 E0= -.75003317E+03  d E =-.750033E+03
  13 F= -.75064914E+03 E0= -.75064914E+03  d E =-.750649E+03
  14 F= -.75055422E+03 E0= -.75055422E+03  d E =-.750554E+03
  15 F= -.75075818E+03 E0= -.75075818E+03  d E =-.750758E+03
  16 F= -.75084100E+03 E0= -.75084100E+03  d E =-.750841E+03
  17 F= -.75072846E+03 E0= -.75072846E+03  d E =-.750728E+03
  18 F= -.75087866E+03 E0= -.75087866E+03  d E =-.750879E+03
  19 F= -.75084923E+03 E0= -.75084923E+03  d E =-.750849E+03
  20 F= -.75090640E+03 E0= -.75090640E+03  d E =-.750906E+03
  21 F= -.75092239E+03 E0= -.75092239E+03  d E =-.750922E+03
  22 F= -.75088114E+03 E0= -.75088114E+03  d E =-.750881E+03
  23 F= -.75094370E+03 E0= -.75094370E+03  d E =-.750944E+03
  24 F= -.75096666E+03 E0= -.75096666E+03  d E =-.750967E+03
  25 F= -.75095255E+03 E0= -.75095255E+03  d E =-.750953E+03
  26 F= -.75102168E+03 E0= -.75102168E+03  d E =-.751022E+03
  27 F= -.75089179E+03 E0= -.75089179E+03  d E =-.750892E+03
  28 F= -.75106162E+03 E0= -.75106162E+03  d E =-.751062E+03
  29 F= -.75113111E+03 E0= -.75113111E+03  d E =-.751131E+03
  30 F= -.75117399E+03 E0= -.75117399E+03  d E =-.751174E+03
  31 F= -.75086028E+03 E0= -.75086028E+03  d E =-.750860E+03
  32 F= -.75118175E+03 E0= -.75118175E+03  d E =-.751182E+03
  33 F= -.75111130E+03 E0= -.75111130E+03  d E =-.751111E+03
  34 F= -.75121401E+03 E0= -.75121401E+03  d E =-.751214E+03
  35 F= -.75115724E+03 E0= -.75115724E+03  d E =-.751157E+03
  36 F= -.75123111E+03 E0= -.75123111E+03  d E =-.751231E+03
  37 F= -.75120072E+03 E0= -.75120072E+03  d E =-.751201E+03
  38 F= -.75123959E+03 E0= -.75123959E+03  d E =-.751240E+03
  39 F= -.75124026E+03 E0= -.75124026E+03  d E =-.751240E+03
  40 F= -.75123368E+03 E0= -.75123368E+03  d E =-.751234E+03
  41 F= -.75123933E+03 E0= -.75123933E+03  d E =-.751239E+03
  42 F= -.75122542E+03 E0= -.75122542E+03  d E =-.751225E+03
  43 F= -.75124375E+03 E0= -.75124375E+03  d E =-.751244E+03
  44 F= -.75119854E+03 E0= -.75119854E+03  d E =-.751199E+03
  45 F= -.75125860E+03 E0= -.75125860E+03  d E =-.751259E+03
  46 F= -.75125140E+03 E0= -.75125140E+03  d E =-.751251E+03
  47 F= -.75125988E+03 E0= -.75125988E+03  d E =-.751260E+03
  48 F= -.75123472E+03 E0= -.75123472E+03  d E =-.751235E+03
  49 F= -.75126944E+03 E0= -.75126944E+03  d E =-.751269E+03
  50 F= -.75125919E+03 E0= -.75125919E+03  d E =-.751259E+03
  51 F= -.75127267E+03 E0= -.75127267E+03  d E =-.751273E+03
  52 F= -.75125730E+03 E0= -.75125730E+03  d E =-.751257E+03
  53 F= -.75127638E+03 E0= -.75127638E+03  d E =-.751276E+03
  54 F= -.75125185E+03 E0= -.75125185E+03  d E =-.751252E+03
  55 F= -.75128524E+03 E0= -.75128524E+03  d E =-.751285E+03
  56 F= -.75129117E+03 E0= -.75129117E+03  d E =-.751291E+03
  57 F= -.75128881E+03 E0= -.75128881E+03  d E =-.751289E+03
  58 F= -.75129408E+03 E0= -.75129408E+03  d E =-.751294E+03
  59 F= -.75129010E+03 E0= -.75129010E+03  d E =-.751290E+03
   1 F= -.75129010E+03 E0= -.75129010E+03  d E =-.194960E-21

       N       E                     dE             d eps       ncg     rms          rms(c)
DAV:   1    -0.751290128628E+03   -0.75129E+03   -0.45458E-04   456   0.115E-01    0.311E-02
DAV:   2    -0.751290098000E+03    0.30628E-04   -0.12950E-04   336   0.546E-02    0.208E-02
DAV:   3    -0.751290109640E+03   -0.11640E-04   -0.30807E-04   424   0.607E-02    0.216E-02
DAV:   4    -0.751290103739E+03    0.59008E-05   -0.54684E-05   312   0.386E-02
   1 F= -.75129010E+03 E0= -.75129010E+03  d E =-.194960E-21

  free  energy   TOTEN  =      -751.29010374 eV
  energy  without entropy=     -751.29010374  energy(sigma->0) =     -751.29010374
```

It has 4 holes more than the nominal charges would give. It started from the atoms of charge −1, with that cation's neighbours drawn in. In 61 steps F fell by 6.70 eV, E0 ended at −751.2901 eV, and the largest force ended at 0.128 eV/Å. Its electrons are even in number, and this run had no unpaired spins.

Its atoms are B 1 to 11, O 12 to 17, F 18 to 65 and Sn 66 to 77. These are the relaxed atoms nearest to the defect, and any others that moved far.

| Atom | From the defect (Å) | Offset x, y, z (Å) | Moved (Å) |
|---|---|---|---|
| F64 | 1.58 | 1.33 −0.34 0.78 | 0.25 |
| F63 | 1.71 | 0.10 1.36 −1.04 | 0.36 |
| F59 | 1.94 | −0.93 0.96 1.41 | 0.71 |
| Sn72 | 1.96 | 0.81 1.62 0.75 | 1.87 |
| O17 | 2.25 | 0.24 −1.86 −1.24 | 1.05 |
| Sn76 | 2.35 | 0.15 −2.26 0.62 | 1.11 |
| F57 | 2.57 | −1.55 −0.44 −2.01 | 0.41 |
| F61 | 2.66 | −1.82 −1.78 0.78 | 1.02 |
| B10 | 2.84 | −0.85 −1.69 −2.12 | 0.41 |
| F60 | 3.03 | 0.15 −1.68 2.51 | 0.51 |
| F27 | 3.33 | 2.62 2.04 0.30 | 2.20 |
| F25 | 3.50 | 2.73 −0.39 −2.15 | 0.15 |
| F58 | 3.50 | 1.31 1.68 2.78 | 0.17 |
| F29 | 3.60 | 2.13 −2.71 1.04 | 0.20 |
| F48 | 3.61 | −3.53 0.21 0.74 | 0.58 |
| Sn75 | 3.66 | −1.32 1.71 −2.95 | 0.36 |
| Sn77 | 3.68 | −2.52 −0.82 2.55 | 0.37 |
| F50 | 3.86 | −0.27 −1.70 −3.46 | 0.55 |
| Sn69 | 4.21 | 2.53 −1.23 3.14 | 0.69 |
| F26 | 4.22 | −0.23 −4.07 1.10 | 1.82 |
| O15 | 4.70 | −4.47 −1.06 −1.01 | 0.59 |
| F47 | 5.00 | −4.76 1.30 −0.80 | 0.43 |
| F31 | 5.11 | 4.91 1.06 −0.92 | 0.31 |
| F32 | 5.17 | 5.04 0.14 1.17 | 1.04 |

VASP's levels round the last filled one were these, in eV.

```
 k-point     1 :       0.2300    0.2700   -0.2500
  band No.  band energies     occupation
    281       0.6477      2.00000
    282       0.7395      2.00000
    283       0.9048      2.00000
    284       1.0267      2.00000
    285       1.1151      2.00000
    286       1.2870      2.00000
    287       5.0826      0.00000
    288       5.6378      0.00000
    289       5.8798      0.00000
    290       6.1813      0.00000
    291       6.3646      0.00000
    292       6.4416      0.00000
```

The mean potential at the atoms differs from the perfect cell's so that +0.198 eV is added to each, and the perfect cell's highest filled level, 1.199 eV, is taken away. The shares are from VASP's projections on the atoms.

| Band | Level (eV) | Filling | Atoms spanned | Largest shares |
|---|---|---|---|---|
| 285 | 0.11 | 1.00 | 9 | Sn74 29%, Sn69 11%, Sn75 5% |
| 286 | 0.29 | 1.00 | 7.9 | Sn70 30%, Sn71 11%, Sn77 11% |
| 287 | 4.08 | 0.00 | 7.8 | Sn72 32%, Sn76 8%, F27 8% |
| 288 | 4.64 | 0.00 | 12.3 | Sn76 20%, Sn69 12%, Sn72 8% |

VASP's potentials at the atoms were these, in eV.

```
       1 -32.8083       2 -33.1417       3 -33.2872       4 -33.5692       5 -32.8525
       6 -32.1816       7 -32.5164       8 -33.1705       9 -32.9313      10 -32.4144
      11 -33.2045      12 -77.3846      13 -77.4543      14 -76.6532      15 -75.4279
      16 -76.8833      17 -75.8389      18 -82.0994      19 -81.5322      20 -81.3654
      21 -80.9775      22 -81.8818      23 -82.1250      24 -81.4896      25 -81.8297
      26 -80.3619      27 -80.8833      28 -81.5469      29 -82.2980      30 -83.0356
      31 -82.4607      32 -82.5155      33 -82.6088      34 -81.5441      35 -81.6146
      36 -81.2192      37 -81.0889      38 -80.9535      39 -81.7728      40 -81.7469
      41 -81.5548      42 -82.0235      43 -81.9372      44 -81.2196      45 -82.1459
      46 -82.0519      47 -81.5662      48 -82.1674      49 -82.2165      50 -81.7491
      51 -81.9250      52 -81.5585      53 -81.3804      54 -81.0991      55 -81.5796
      56 -81.5795      57 -81.6033      58 -82.7889      59 -81.4330      60 -81.4603
      61 -81.7441      62 -81.9109      63 -81.3458      64 -82.0417      65 -82.9918
      66-109.5210      67-109.4583      68-109.8906      69-110.0484      70-109.2558
      71-109.3247      72-110.4686      73-109.7364      74-109.4951      75-109.5125
      76-110.0680      77-109.6410
```

The point-charge model gives +0.164 eV for the images. Beyond 4.63 Å the 46 far atoms' potentials differ from the model's by +0.266 V, with a scatter of 0.482 V. So E_corr = 0.164 − (+1)(0.266) = −0.102 eV.

E_defect − E_perfect = −751.2901 − (−762.5301) = 11.240 eV.

With the second sampling of k the same atoms gave this.

```
   1 F= -.75128330E+03 E0= -.75128330E+03  d E =-.127922E-32
```

There the difference is −751.2833 − (−762.5034) = 11.220 eV. The error bar is √(0.020² + 0.482² + 0.042²), which is rounded to 0.49 eV.

Against the pure elements, with E_F = 0, E_f = 11.240 + (−0.102) + (−7.321) + (+1)(0.896) = 4.71 ± 0.49 eV. It becomes 4.71 + (−3.25) = 1.46 eV when F-rich and 4.71 + (−0.78) = 3.94 eV when F-poor.

##### Charge 0

VASP printed this energy after each step of the relaxation, in eV, and then these last iterations.

```
   1 F= -.74570407E+03 E0= -.74570281E+03  d E =-.251915E-02  mag=     1.0000
   1 F= -.74761188E+03 E0= -.74761188E+03  d E =-.747612E+03  mag=     1.0000
   2 F= -.74712906E+03 E0= -.74712906E+03  d E =-.747129E+03  mag=     1.0000
   3 F= -.74795226E+03 E0= -.74795226E+03  d E =-.747952E+03  mag=     1.0000
   4 F= -.74797500E+03 E0= -.74797500E+03  d E =-.747975E+03  mag=     1.0000
   5 F= -.74788173E+03 E0= -.74788173E+03  d E =-.747882E+03  mag=     1.0000
   6 F= -.74816396E+03 E0= -.74816396E+03  d E =-.748164E+03  mag=     1.0000
   7 F= -.74808513E+03 E0= -.74808513E+03  d E =-.748085E+03  mag=     1.0000
   8 F= -.74826616E+03 E0= -.74826616E+03  d E =-.748266E+03  mag=     1.0000
   9 F= -.74821256E+03 E0= -.74821256E+03  d E =-.748213E+03  mag=     1.0000
  10 F= -.74831785E+03 E0= -.74831785E+03  d E =-.748318E+03  mag=     1.0000
  11 F= -.74828699E+03 E0= -.74828699E+03  d E =-.748287E+03  mag=     1.0000
  12 F= -.74835233E+03 E0= -.74835233E+03  d E =-.748352E+03  mag=     1.0000
  13 F= -.74834051E+03 E0= -.74834051E+03  d E =-.748341E+03  mag=     1.0000
  14 F= -.74829421E+03 E0= -.74829421E+03  d E =-.748294E+03  mag=     1.0000
  15 F= -.74837051E+03 E0= -.74837051E+03  d E =-.748371E+03  mag=     1.0000
  16 F= -.74833736E+03 E0= -.74833736E+03  d E =-.748337E+03  mag=     1.0000
  17 F= -.74838710E+03 E0= -.74838710E+03  d E =-.748387E+03  mag=     1.0000
  18 F= -.74837772E+03 E0= -.74837772E+03  d E =-.748378E+03  mag=     1.0000
  19 F= -.74838341E+03 E0= -.74838341E+03  d E =-.748383E+03  mag=     1.0000
  20 F= -.74835905E+03 E0= -.74835905E+03  d E =-.748359E+03  mag=     1.0000
  21 F= -.74839299E+03 E0= -.74839299E+03  d E =-.748393E+03  mag=     1.0000
  22 F= -.74839258E+03 E0= -.74839258E+03  d E =-.748393E+03  mag=     1.0000
  23 F= -.74838688E+03 E0= -.74838688E+03  d E =-.748387E+03  mag=     1.0000
  24 F= -.74839109E+03 E0= -.74839109E+03  d E =-.748391E+03  mag=     1.0000
   1 F= -.74839114E+03 E0= -.74839114E+03  d E =-.142068E-25  mag=     1.0000

       N       E                     dE             d eps       ncg     rms          rms(c)
DAV:   1    -0.748391137353E+03   -0.74839E+03   -0.31342E-07   672   0.167E-03    0.315E-04
DAV:   2    -0.748391137293E+03    0.59648E-07   -0.73101E-08   672   0.914E-04    0.365E-04
DAV:   3    -0.748391137301E+03   -0.77634E-08   -0.27047E-08   664   0.524E-04    0.448E-04
DAV:   4    -0.748391137297E+03    0.31723E-08   -0.12468E-08   624   0.414E-04
   1 F= -.74839114E+03 E0= -.74839114E+03  d E =-.142068E-25  mag=     1.0000

  free  energy   TOTEN  =      -748.39113730 eV
  energy  without entropy=     -748.39113730  energy(sigma->0) =     -748.39113730
```

It has 3 holes more than the nominal charges would give. It started from PET-MAD's structure, with the bonds round one or two ions bent to hold the extra charge, slightly shaken. In 26 steps F fell by 2.69 eV, E0 ended at −748.3911 eV, and the largest force ended at 0.348 eV/Å. The cell's moment is 1.00 μB.

Its atoms are B 1 to 11, O 12 to 17, F 18 to 65 and Sn 66 to 77. These are the relaxed atoms nearest to the defect, and any others that moved far or hold much spin, with the moments that VASP found in their spheres.

| Atom | From the defect (Å) | Offset x, y, z (Å) | Moved (Å) | Moment (μB) |
|---|---|---|---|---|
| F59 | 1.63 | −0.94 −0.02 1.33 | 0.46 | 0.00 |
| Sn76 | 1.70 | 0.16 −1.55 0.67 | 1.79 | 0.00 |
| F63 | 1.79 | −0.14 1.54 −0.92 | 0.52 | 0.00 |
| O17 | 1.98 | 0.12 −1.55 −1.24 | 0.84 | 0.00 |
| F64 | 2.05 | 1.73 −0.33 1.05 | 0.68 | 0.02 |
| F57 | 2.79 | −1.74 −0.33 −2.15 | 0.22 | 0.00 |
| B10 | 2.79 | −0.92 −1.53 −2.15 | 0.31 | 0.00 |
| Sn72 | 3.04 | 1.44 2.67 0.08 | 0.72 | 0.00 |
| F61 | 3.18 | −1.55 −2.54 1.12 | 0.74 | 0.00 |
| F60 | 3.21 | 0.51 −1.73 2.65 | 0.81 | 0.03 |
| F48 | 3.24 | −3.18 −0.49 0.39 | 0.31 | 0.00 |
| F25 | 3.38 | 2.61 −0.33 −2.12 | 0.04 | 0.00 |
| F29 | 3.45 | 1.63 −2.97 0.66 | 0.81 | 0.00 |
| F58 | 3.53 | 1.32 1.63 2.84 | 0.22 | 0.03 |
| Sn75 | 3.58 | −1.35 1.85 −2.75 | 0.53 | 0.00 |
| F50 | 3.83 | −0.30 −1.56 −3.49 | 0.52 | 0.02 |
| Sn69 | 4.02 | 2.37 −0.71 3.17 | 0.80 | 0.25 |
| F27 | 4.19 | 3.96 0.57 1.25 | 0.36 | 0.00 |
| Sn68 | 4.32 | −3.01 3.07 0.36 | 0.48 | 0.01 |
| F28 | 4.75 | 3.76 −1.87 2.21 | 0.77 | 0.04 |
| Sn74 | 5.32 | 0.27 −0.15 −5.31 | 0.19 | 0.28 |
| Sn73 | 5.77 | 0.13 5.27 2.35 | 0.41 | 0.00 |

VASP's levels round the last filled one were these, in eV.

```
 spin component 1
 k-point     1 :       0.2300    0.2700   -0.2500
  band No.  band energies     occupation
    282       0.5799      1.00000
    283       0.7841      1.00000
    284       0.9144      1.00000
    285       0.9659      1.00000
    286       1.1884      1.00000
    287       1.2544      1.00000
    288       5.5343      0.00000
    289       5.8301      0.00000
    290       5.9995      0.00000
    291       6.1043      0.00000
    292       6.2602      0.00000
    293       6.3690      0.00000
 spin component 2
 k-point     1 :       0.2300    0.2700   -0.2500
  band No.  band energies     occupation
    281       0.4579      1.00000
    282       0.5954      1.00000
    283       0.8204      1.00000
    284       0.9404      1.00000
    285       0.9880      1.00000
    286       1.2058      1.00000
    287       1.8747      0.00000
    288       5.5580      0.00000
    289       5.8662      0.00000
    290       6.0597      0.00000
    291       6.1849      0.00000
    292       6.3215      0.00000
```

The mean potential at the atoms differs from the perfect cell's so that +0.133 eV is added to each, and the perfect cell's highest filled level, 1.199 eV, is taken away. The shares are from VASP's projections on the atoms.

| Spin | Band | Level (eV) | Filling | Atoms spanned | Largest shares |
|---|---|---|---|---|---|
| up | 286 | 0.12 | 1.00 | 13 | Sn70 21%, Sn77 9%, Sn72 8% |
| up | 287 | 0.19 | 1.00 | 9.4 | Sn69 22%, Sn74 20%, Sn70 7% |
| up | 288 | 4.47 | 0.00 | 6.5 | Sn76 35%, O17 10%, Sn68 9% |
| up | 289 | 4.76 | 0.00 | 7 | Sn72 32%, Sn67 15%, Sn75 8% |
| down | 286 | 0.14 | 1.00 | 9.2 | Sn70 28%, Sn77 11%, Sn72 6% |
| down | 287 | 0.81 | 0.00 | 5.4 | Sn74 32%, Sn69 28%, F28 4% |
| down | 288 | 4.49 | 0.00 | 6.3 | Sn76 35%, O17 10%, Sn68 9% |
| down | 289 | 4.80 | 0.00 | 5.7 | Sn72 37%, Sn67 16%, Sn75 7% |

An extra carrier sits on Sn74, 5.3 Å away, so this state is a polaron at a distance from the defect, and a nearer ion might bind it more strongly.

E_defect − E_perfect = −748.3911 − (−762.5301) = 14.139 eV.

With the second sampling of k the same atoms gave this.

```
   1 F= -.74838636E+03 E0= -.74838636E+03  d E =-.195984E-19  mag=     1.0000
```

There the difference is −748.3864 − (−762.5034) = 14.117 eV. The error bar is √(0.022² + 0.008²), which is rounded to 0.03 eV.

Against the pure elements, with E_F = 0, E_f = 14.139 + (−7.321) = 6.82 ± 0.03 eV. It becomes 6.82 + (−3.25) = 3.57 eV when F-rich and 6.82 + (−0.78) = 6.04 eV when F-poor.

##### Charge −1, started with one Sn oxidised by two

VASP printed this energy after each step of the relaxation, in eV, and then these last iterations.

```
   1 F= -.73799339E+03 E0= -.73799339E+03  d E =-.833258E-40
   1 F= -.74264759E+03 E0= -.74264759E+03  d E =-.742648E+03
   2 F= -.74304518E+03 E0= -.74304518E+03  d E =-.743045E+03
   3 F= -.74383575E+03 E0= -.74383575E+03  d E =-.743836E+03
   4 F= -.74402332E+03 E0= -.74402332E+03  d E =-.744023E+03
   5 F= -.74377296E+03 E0= -.74377296E+03  d E =-.743773E+03
   6 F= -.74457496E+03 E0= -.74457496E+03  d E =-.744575E+03
   7 F= -.74465836E+03 E0= -.74465836E+03  d E =-.744658E+03
   8 F= -.74425865E+03 E0= -.74425865E+03  d E =-.744259E+03
   9 F= -.74499719E+03 E0= -.74499719E+03  d E =-.744997E+03
  10 F= -.74469054E+03 E0= -.74469054E+03  d E =-.744691E+03
  11 F= -.74512738E+03 E0= -.74512738E+03  d E =-.745127E+03
  12 F= -.74498674E+03 E0= -.74498674E+03  d E =-.744987E+03
  13 F= -.74525749E+03 E0= -.74525749E+03  d E =-.745257E+03
  14 F= -.74536835E+03 E0= -.74536835E+03  d E =-.745368E+03
  15 F= -.74524007E+03 E0= -.74524007E+03  d E =-.745240E+03
  16 F= -.74548043E+03 E0= -.74548043E+03  d E =-.745480E+03
  17 F= -.74557789E+03 E0= -.74557789E+03  d E =-.745578E+03
  18 F= -.74553507E+03 E0= -.74553507E+03  d E =-.745535E+03
  19 F= -.74564038E+03 E0= -.74564038E+03  d E =-.745640E+03
  20 F= -.74568602E+03 E0= -.74568602E+03  d E =-.745686E+03
  21 F= -.74555298E+03 E0= -.74555298E+03  d E =-.745553E+03
  22 F= -.74573348E+03 E0= -.74573348E+03  d E =-.745733E+03
  23 F= -.74569925E+03 E0= -.74569925E+03  d E =-.745699E+03
  24 F= -.74577666E+03 E0= -.74577666E+03  d E =-.745777E+03
  25 F= -.74582667E+03 E0= -.74582667E+03  d E =-.745827E+03
  26 F= -.74576224E+03 E0= -.74576224E+03  d E =-.745762E+03
  27 F= -.74584108E+03 E0= -.74584108E+03  d E =-.745841E+03
  28 F= -.74583055E+03 E0= -.74583055E+03  d E =-.745831E+03
  29 F= -.74579742E+03 E0= -.74579742E+03  d E =-.745797E+03
  30 F= -.74590589E+03 E0= -.74590589E+03  d E =-.745906E+03
  31 F= -.74567509E+03 E0= -.74567509E+03  d E =-.745675E+03
  32 F= -.74595659E+03 E0= -.74595659E+03  d E =-.745957E+03
  33 F= -.74593473E+03 E0= -.74593473E+03  d E =-.745935E+03
  34 F= -.74597667E+03 E0= -.74597667E+03  d E =-.745977E+03
  35 F= -.74596354E+03 E0= -.74596354E+03  d E =-.745964E+03
  36 F= -.74596694E+03 E0= -.74596694E+03  d E =-.745967E+03
  37 F= -.74596582E+03 E0= -.74596582E+03  d E =-.745966E+03
  38 F= -.74594996E+03 E0= -.74594996E+03  d E =-.745950E+03
  39 F= -.74593538E+03 E0= -.74593538E+03  d E =-.745935E+03
  40 F= -.74594239E+03 E0= -.74594239E+03  d E =-.745942E+03
  41 F= -.74592060E+03 E0= -.74592060E+03  d E =-.745921E+03
   1 F= -.74594241E+03 E0= -.74594241E+03  d E =-.337517E-14
   1 F= -.74597669E+03 E0= -.74597669E+03  d E =-.232344E-17

       N       E                     dE             d eps       ncg     rms          rms(c)
...
DAV:   8    -0.745978315784E+03   -0.47432E-02   -0.81907E-02   736   0.923E-01    0.433E-01
DAV:   9    -0.745977426912E+03    0.88887E-03   -0.10981E-02   688   0.360E-01    0.266E-01
DAV:  10    -0.745976871690E+03    0.55522E-03   -0.71826E-03   640   0.350E-01    0.129E-01
DAV:  11    -0.745977069883E+03   -0.19819E-03   -0.26403E-03   752   0.264E-01    0.172E-01
DAV:  12    -0.745976585429E+03    0.48445E-03   -0.48714E-03   624   0.292E-01    0.523E-02
DAV:  13    -0.745976688392E+03   -0.10296E-03   -0.11642E-03   600   0.959E-02
   1 F= -.74597669E+03 E0= -.74597669E+03  d E =-.232344E-17

  free  energy   TOTEN  =      -745.97668839 eV
  energy  without entropy=     -745.97668839  energy(sigma->0) =     -745.97668839
```

It has 2 holes more than the nominal charges would give. It started from the atoms of charge −2, with that cation's neighbours drawn in. In 44 steps F fell by 7.98 eV, E0 ended at −745.9767 eV, and the largest force ended at 0.255 eV/Å. Its electrons are even in number, and this run had no unpaired spins.

Its atoms are B 1 to 11, O 12 to 17, F 18 to 65 and Sn 66 to 77. These are the relaxed atoms nearest to the defect, and any others that moved far.

| Atom | From the defect (Å) | Offset x, y, z (Å) | Moved (Å) |
|---|---|---|---|
| F64 | 1.39 | 1.12 −0.28 0.78 | 0.28 |
| F63 | 1.67 | −0.19 1.43 −0.84 | 0.45 |
| F59 | 2.23 | −1.20 0.99 1.60 | 0.89 |
| Sn76 | 2.25 | 0.13 −2.15 0.65 | 1.20 |
| O17 | 2.31 | 0.17 −1.93 −1.26 | 1.10 |
| Sn72 | 2.48 | 1.46 1.98 0.33 | 1.17 |
| F57 | 2.61 | −1.61 −0.47 −2.00 | 0.38 |
| F61 | 2.65 | −1.86 −1.73 0.75 | 1.06 |
| B10 | 2.89 | −0.91 −1.73 −2.13 | 0.44 |
| F60 | 3.01 | −0.12 −1.58 2.56 | 0.59 |
| F48 | 3.31 | −3.29 0.21 0.38 | 0.44 |
| F25 | 3.43 | 2.64 −0.45 −2.15 | 0.16 |
| Sn77 | 3.47 | −2.32 −0.59 2.51 | 0.60 |
| F29 | 3.50 | 2.06 −2.59 1.15 | 0.25 |
| Sn68 | 3.51 | −2.23 2.67 0.47 | 0.46 |
| Sn75 | 3.61 | −1.34 1.71 −2.88 | 0.41 |
| F50 | 3.89 | −0.36 −1.72 −3.47 | 0.60 |
| F54 | 3.92 | −1.89 −2.74 −2.06 | 0.30 |
| Sn69 | 3.95 | 2.64 −1.08 2.74 | 0.58 |
| F26 | 4.14 | −0.34 −3.97 1.11 | 1.82 |
| F47 | 5.08 | −4.84 1.25 −0.94 | 0.41 |
| Sn73 | 5.73 | 0.29 5.16 2.45 | 0.53 |
| B4 | 6.24 | −1.95 −4.34 4.04 | 0.31 |
| F46 | 6.46 | −5.02 0.80 3.99 | 0.39 |

VASP's levels round the last filled one were these, in eV.

```
 k-point     1 :       0.2300    0.2700   -0.2500
  band No.  band energies     occupation
    282       0.6979      2.00000
    283       0.8495      2.00000
    284       0.9782      2.00000
    285       1.0730      2.00000
    286       1.1721      2.00000
    287       1.3700      2.00000
    288       5.6866      0.00000
    289       5.8903      0.00000
    290       6.1531      0.00000
    291       6.3072      0.00000
    292       6.3697      0.00000
    293       6.4549      0.00000
```

The mean potential at the atoms differs from the perfect cell's so that +0.085 eV is added to each, and the perfect cell's highest filled level, 1.199 eV, is taken away. The shares are from VASP's projections on the atoms.

| Band | Level (eV) | Filling | Atoms spanned | Largest shares |
|---|---|---|---|---|
| 287 | 0.26 | 1.00 | 9.5 | Sn68 26%, Sn77 12%, F59 7% |
| 288 | 4.57 | 0.00 | 7.4 | Sn76 32%, O17 9%, Sn72 8% |
| 289 | 4.78 | 0.00 | 6.1 | Sn72 36%, Sn67 16%, Sn68 6% |

VASP's potentials at the atoms were these, in eV.

```
       1 -32.7931       2 -32.7314       3 -32.5916       4 -33.5896       5 -32.8730
       6 -32.4288       7 -32.6128       8 -32.9983       9 -33.0959      10 -32.6159
      11 -32.9397      12 -77.3987      13 -76.1964      14 -76.7550      15 -75.7415
      16 -76.7365      17 -75.8385      18 -82.0143      19 -81.5701      20 -81.7278
      21 -81.2855      22 -81.4685      23 -81.7845      24 -81.4527      25 -81.7413
      26 -80.2420      27 -81.8442      28 -81.4287      29 -81.8889      30 -83.0979
      31 -81.3781      32 -81.4734      33 -81.9917      34 -81.3762      35 -81.7151
      36 -81.4174      37 -81.2053      38 -81.4550      39 -81.7030      40 -81.8041
      41 -81.6156      42 -81.9303      43 -81.8026      44 -80.2740      45 -81.7748
      46 -81.7555      47 -81.7566      48 -81.8774      49 -81.7505      50 -81.8119
      51 -82.1522      52 -81.5532      53 -81.3191      54 -81.4474      55 -81.7648
      56 -81.6792      57 -81.8067      58 -81.9178      59 -80.7909      60 -81.3581
      61 -81.5936      62 -81.7931      63 -80.9989      64 -81.3281      65 -82.8708
      66-109.7772      67-109.7124      68-109.4897      69-109.8149      70-109.5225
      71-109.6312      72-109.7286      73-109.3412      74-109.6051      75-109.6465
      76-109.9964      77-109.4515
```

F30, 5.9 Å away, lies 1.5 V from the far atoms' median. So the alignment leaves out B4 and F30.

The point-charge model gives +0.164 eV for the images. Beyond 4.63 Å the 45 remaining far atoms' potentials differ from the model's by +0.038 V, with a scatter of 0.352 V. So E_corr = 0.164 − (−1)(0.038) = +0.202 eV.

E_defect − E_perfect = −745.9767 − (−762.5301) = 16.553 eV.

With the second sampling of k the same atoms gave this.

```
   1 F= -.74596387E+03 E0= -.74596387E+03  d E =-.484822E-19
```

There the difference is −745.9639 − (−762.5034) = 16.539 eV. The error bar is √(0.014² + 0.352² + 0.006²), which is rounded to 0.35 eV.

Against the pure elements, with E_F = 0, E_f = 16.553 + (0.202) + (−7.321) + (−1)(0.896) = 8.54 ± 0.35 eV. It becomes 8.54 + (−3.25) = 5.29 eV when F-rich and 8.54 + (−0.78) = 7.76 eV when F-poor.

##### Charge −1, another start

VASP printed this energy after each step of the relaxation, in eV, and then these last iterations.

```
   1 F= -.73873544E+03 E0= -.73873544E+03  d E =-.341158E-31  mag=     2.0000
   1 F= -.74110845E+03 E0= -.74110845E+03  d E =-.741108E+03  mag=     2.0000
   2 F= -.74141905E+03 E0= -.74141890E+03  d E =-.741419E+03  mag=     2.0000
   3 F= -.74117019E+03 E0= -.74117019E+03  d E =-.741170E+03  mag=     2.0000
   4 F= -.74192044E+03 E0= -.74192044E+03  d E =-.741920E+03  mag=     2.0000
   5 F= -.74239203E+03 E0= -.74239203E+03  d E =-.742392E+03  mag=     2.0000
   6 F= -.74260362E+03 E0= -.74260362E+03  d E =-.742604E+03  mag=     2.0000
   7 F= -.74161859E+03 E0= -.74161859E+03  d E =-.741619E+03  mag=     2.0000
   8 F= -.74313242E+03 E0= -.74313242E+03  d E =-.743132E+03  mag=     2.0000
   9 F= -.74358294E+03 E0= -.74358294E+03  d E =-.743583E+03  mag=     2.0000
  10 F= -.74291031E+03 E0= -.74291031E+03  d E =-.742910E+03  mag=     2.0000
  11 F= -.74388237E+03 E0= -.74388237E+03  d E =-.743882E+03  mag=     2.0000
  12 F= -.74377121E+03 E0= -.74377121E+03  d E =-.743771E+03  mag=     2.0000
  13 F= -.74406907E+03 E0= -.74406907E+03  d E =-.744069E+03  mag=     2.0000
  14 F= -.74422247E+03 E0= -.74422247E+03  d E =-.744222E+03  mag=     2.0000
  15 F= -.74389538E+03 E0= -.74389538E+03  d E =-.743895E+03  mag=     2.0000
  16 F= -.74429317E+03 E0= -.74429317E+03  d E =-.744293E+03  mag=     2.0000
  17 F= -.74421744E+03 E0= -.74421744E+03  d E =-.744217E+03  mag=     2.0000
  18 F= -.74435475E+03 E0= -.74435475E+03  d E =-.744355E+03  mag=     2.0000
  19 F= -.74430862E+03 E0= -.74430862E+03  d E =-.744309E+03  mag=     2.0000
  20 F= -.74440187E+03 E0= -.74440187E+03  d E =-.744402E+03  mag=     2.0000
  21 F= -.74438646E+03 E0= -.74438646E+03  d E =-.744386E+03  mag=     2.0000
  22 F= -.74438920E+03 E0= -.74438920E+03  d E =-.744389E+03  mag=     2.0000
  23 F= -.74426802E+03 E0= -.74426802E+03  d E =-.744268E+03  mag=     2.0000
  24 F= -.74442735E+03 E0= -.74442735E+03  d E =-.744427E+03  mag=     2.0000
  25 F= -.74432623E+03 E0= -.74432623E+03  d E =-.744326E+03  mag=     2.0000
  26 F= -.74447047E+03 E0= -.74447047E+03  d E =-.744470E+03  mag=     2.0000
  27 F= -.74443027E+03 E0= -.74443027E+03  d E =-.744430E+03  mag=     2.0000
  28 F= -.74448798E+03 E0= -.74448798E+03  d E =-.744488E+03  mag=     2.0000
  29 F= -.74443775E+03 E0= -.74443775E+03  d E =-.744438E+03  mag=     2.0000
  30 F= -.74449973E+03 E0= -.74449973E+03  d E =-.744500E+03  mag=     2.0000
  31 F= -.74449958E+03 E0= -.74449958E+03  d E =-.744500E+03  mag=     2.0000
  32 F= -.74450581E+03 E0= -.74450581E+03  d E =-.744506E+03  mag=     2.0000
  33 F= -.74448890E+03 E0= -.74448890E+03  d E =-.744489E+03  mag=     2.0000
  34 F= -.74449972E+03 E0= -.74449972E+03  d E =-.744500E+03  mag=     2.0000
  35 F= -.74445179E+03 E0= -.74445179E+03  d E =-.744452E+03  mag=     2.0000
  36 F= -.74451512E+03 E0= -.74451512E+03  d E =-.744515E+03  mag=     2.0000
  37 F= -.74449601E+03 E0= -.74449601E+03  d E =-.744496E+03  mag=     2.0000
  38 F= -.74451988E+03 E0= -.74451988E+03  d E =-.744520E+03  mag=     2.0000
  39 F= -.74450320E+03 E0= -.74450320E+03  d E =-.744503E+03  mag=     2.0000
  40 F= -.74452509E+03 E0= -.74452509E+03  d E =-.744525E+03  mag=     2.0000
  41 F= -.74450502E+03 E0= -.74450502E+03  d E =-.744505E+03  mag=     2.0000
  42 F= -.74452821E+03 E0= -.74452821E+03  d E =-.744528E+03  mag=     2.0000
  43 F= -.74452568E+03 E0= -.74452568E+03  d E =-.744526E+03  mag=     2.0000
  44 F= -.74452986E+03 E0= -.74452986E+03  d E =-.744530E+03  mag=     2.0000
  45 F= -.74451941E+03 E0= -.74451941E+03  d E =-.744519E+03  mag=     2.0000
  46 F= -.74452985E+03 E0= -.74452985E+03  d E =-.744530E+03  mag=     2.0000
  47 F= -.74451436E+03 E0= -.74451436E+03  d E =-.744514E+03  mag=     2.0000
   1 F= -.74451439E+03 E0= -.74451439E+03  d E =-.332083E-27  mag=     2.0000

       N       E                     dE             d eps       ncg     rms          rms(c)
DAV:   1    -0.744514388364E+03   -0.74451E+03   -0.56662E-07   672   0.195E-03    0.712E-04
DAV:   2    -0.744514388400E+03   -0.36089E-07   -0.10871E-07   672   0.982E-04    0.710E-04
DAV:   3    -0.744514388414E+03   -0.14377E-07   -0.33583E-08   640   0.574E-04    0.724E-04
DAV:   4    -0.744514388409E+03    0.49622E-08   -0.15867E-08   624   0.388E-04
   1 F= -.74451439E+03 E0= -.74451439E+03  d E =-.332083E-27  mag=     2.0000

  free  energy   TOTEN  =      -744.51438841 eV
  energy  without entropy=     -744.51438841  energy(sigma->0) =     -744.51438841
```

It has 2 holes more than the nominal charges would give. It started from the perfect crystal's positions, with the bonds round one or two ions bent to hold the extra charge, slightly shaken. In 49 steps F fell by 5.78 eV, E0 ended at −744.5144 eV, and the largest force ended at 0.231 eV/Å. The cell's moment is 2.00 μB.

Its atoms are B 1 to 11, O 12 to 17, F 18 to 65 and Sn 66 to 77. These are the relaxed atoms nearest to the defect, and any others that moved far or hold much spin, with the moments that VASP found in their spheres.

| Atom | From the defect (Å) | Offset x, y, z (Å) | Moved (Å) | Moment (μB) |
|---|---|---|---|---|
| F64 | 1.72 | 1.55 0.04 0.74 | 0.36 | 0.11 |
| F63 | 1.79 | −0.10 1.67 −0.63 | 0.66 | 0.00 |
| O17 | 1.85 | −0.15 −1.64 −0.84 | 0.53 | 0.18 |
| F59 | 2.10 | −1.16 0.71 1.60 | 0.69 | 0.00 |
| F57 | 2.61 | −1.67 −0.25 −1.98 | 0.34 | 0.01 |
| B10 | 2.67 | −1.00 −1.52 −1.96 | 0.17 | 0.00 |
| F60 | 2.74 | −0.13 −1.72 2.13 | 0.25 | 0.04 |
| Sn68 | 3.01 | −1.97 2.24 0.40 | 0.98 | 0.01 |
| Sn72 | 3.02 | 1.69 2.47 0.37 | 0.65 | 0.01 |
| Sn76 | 3.09 | −0.20 −3.04 0.53 | 0.24 | 0.41 |
| F48 | 3.27 | −3.24 −0.19 0.43 | 0.07 | 0.00 |
| F25 | 3.38 | 2.58 −0.25 −2.17 | 0.10 | 0.00 |
| Sn69 | 3.44 | 2.54 −1.13 2.03 | 0.73 | 0.44 |
| F29 | 3.46 | 1.91 −2.73 0.91 | 0.40 | 0.07 |
| F27 | 4.21 | 3.99 0.40 1.28 | 0.34 | 0.02 |
| Sn73 | 5.75 | 0.16 5.18 2.50 | 0.41 | 0.00 |
| F32 | 6.00 | −0.87 5.93 0.31 | 0.31 | 0.00 |
| F46 | 6.43 | −5.03 0.84 3.92 | 0.38 | 0.00 |

VASP's levels round the last filled one were these, in eV.

```
 spin component 1
 k-point     1 :       0.2300    0.2700   -0.2500
  band No.  band energies     occupation
    283       0.8222      1.00000
    284       0.9055      1.00000
    285       1.0218      1.00000
    286       1.0585      1.00000
    287       1.2940      1.00000
    288       1.3764      1.00000
    289       5.8653      0.00000
    290       6.0470      0.00000
    291       6.1919      0.00000
    292       6.3033      0.00000
    293       6.3141      0.00000
    294       6.5586      0.00000
 spin component 2
 k-point     1 :       0.2300    0.2700   -0.2500
  band No.  band energies     occupation
    281       0.5921      1.00000
    282       0.7088      1.00000
    283       0.9038      1.00000
    284       0.9440      1.00000
    285       1.0631      1.00000
    286       1.2023      1.00000
    287       2.4159      0.00000
    288       2.8523      0.00000
    289       5.8782      0.00000
    290       6.0716      0.00000
    291       6.2191      0.00000
    292       6.3213      0.00000
```

The mean potential at the atoms differs from the perfect cell's so that +0.061 eV is added to each, and the perfect cell's highest filled level, 1.199 eV, is taken away. The shares are from VASP's projections on the atoms.

| Spin | Band | Level (eV) | Filling | Atoms spanned | Largest shares |
|---|---|---|---|---|---|
| up | 287 | 0.16 | 1.00 | 14.3 | Sn68 19%, Sn69 9%, Sn77 7% |
| up | 288 | 0.24 | 1.00 | 6.3 | Sn76 33%, O17 14%, Sn69 14% |
| up | 289 | 4.73 | 0.00 | 5.1 | Sn72 38%, Sn67 20%, Sn68 8% |
| down | 286 | 0.06 | 1.00 | 10.1 | Sn68 26%, Sn75 10%, Sn77 8% |
| down | 287 | 1.28 | 0.00 | 5.7 | Sn69 35%, Sn76 18%, F64 8% |
| down | 288 | 1.71 | 0.00 | 5.3 | Sn76 34%, Sn69 22%, O17 12% |
| down | 289 | 4.74 | 0.00 | 5 | Sn72 38%, Sn67 21%, Sn68 7% |

VASP's potentials at the atoms were these, in eV.

```
       1 -32.8118       2 -32.3409       3 -32.7300       4 -32.8310       5 -32.9692
       6 -32.5670       7 -32.7608       8 -32.8573       9 -32.9158      10 -32.4178
      11 -32.9074      12 -76.8382      13 -76.0282      14 -76.7288      15 -76.0875
      16 -76.7626      17 -75.7493      18 -81.1698      19 -81.7728      20 -81.5075
      21 -81.4759      22 -81.0261      23 -81.4771      24 -81.6916      25 -81.4090
      26 -81.6545      27 -82.1430      28 -81.3448      29 -82.0667      30 -81.6410
      31 -81.7243      32 -81.7024      33 -81.7363      34 -81.4993      35 -81.9026
      36 -81.5892      37 -81.4666      38 -81.5138      39 -81.8252      40 -81.8928
      41 -81.5748      42 -81.5896      43 -81.8440      44 -80.8452      45 -82.0622
      46 -81.6296      47 -81.6032      48 -82.0507      49 -81.7814      50 -81.5513
      51 -81.9259      52 -81.5439      53 -81.5245      54 -81.3435      55 -81.6021
      56 -81.8007      57 -81.5309      58 -81.8283      59 -80.9595      60 -81.7459
      61 -81.4971      62 -81.6483      63 -80.8218      64 -81.0975      65 -81.4935
      66-109.5568      67-109.7717      68-109.4837      69-110.4923      70-109.6640
      71-109.7435      72-109.7762      73-109.7013      74-109.5626      75-109.7158
      76-110.0919      77-109.6368
```

The point-charge model gives +0.164 eV for the images. Beyond 4.63 Å the 46 far atoms' potentials differ from the model's by +0.028 V, with a scatter of 0.173 V. So E_corr = 0.164 − (−1)(0.028) = +0.192 eV.

E_defect − E_perfect = −744.5144 − (−762.5301) = 18.016 eV.

With the second sampling of k the same atoms gave this.

```
   1 F= -.74449926E+03 E0= -.74449926E+03  d E =-.188514E-16  mag=     2.0000
```

There the difference is −744.4993 − (−762.5034) = 18.004 eV. The error bar is √(0.012² + 0.173² + 0.021²), which is rounded to 0.18 eV.

Against the pure elements, with E_F = 0, E_f = 18.016 + (0.192) + (−7.321) + (−1)(0.896) = 9.99 ± 0.18 eV. It becomes 9.99 + (−3.25) = 6.74 eV when F-rich and 9.99 + (−0.78) = 9.22 eV when F-poor. The first start shown for this charge has a formation energy lower by 1.452 eV, and that one counts.

##### Charge −2

VASP printed this energy after each step of the relaxation, in eV, and then these last iterations.

```
   1 F= -.73548181E+03 E0= -.73548181E+03  d E =-.558071E-11  mag=     1.0000
   1 F= -.73887369E+03 E0= -.73887369E+03  d E =-.738874E+03  mag=     1.0000
   2 F= -.73920528E+03 E0= -.73920528E+03  d E =-.739205E+03  mag=     1.0000
   3 F= -.73992960E+03 E0= -.73992960E+03  d E =-.739930E+03  mag=     1.0000
   4 F= -.74039229E+03 E0= -.74039229E+03  d E =-.740392E+03  mag=     1.0000
   5 F= -.73982629E+03 E0= -.73982629E+03  d E =-.739826E+03  mag=     1.0000
   6 F= -.74112500E+03 E0= -.74112500E+03  d E =-.741125E+03  mag=     1.0000
   7 F= -.74156961E+03 E0= -.74156961E+03  d E =-.741570E+03  mag=     1.0000
   8 F= -.74157798E+03 E0= -.74157798E+03  d E =-.741578E+03  mag=     1.0000
   9 F= -.74157326E+03 E0= -.74157326E+03  d E =-.741573E+03  mag=     1.0000
  10 F= -.74149795E+03 E0= -.74149795E+03  d E =-.741498E+03  mag=     1.0000
  11 F= -.74207522E+03 E0= -.74207522E+03  d E =-.742075E+03  mag=     1.0000
  12 F= -.74233957E+03 E0= -.74233957E+03  d E =-.742340E+03  mag=     1.0000
  13 F= -.73945554E+03 E0= -.73945554E+03  d E =-.739456E+03  mag=     1.0000
  14 F= -.74249958E+03 E0= -.74249958E+03  d E =-.742500E+03  mag=     1.0000
  15 F= -.74223195E+03 E0= -.74223195E+03  d E =-.742232E+03  mag=     1.0000
  16 F= -.74253930E+03 E0= -.74253930E+03  d E =-.742539E+03  mag=     1.0000
  17 F= -.74238558E+03 E0= -.74238558E+03  d E =-.742386E+03  mag=     1.0000
  18 F= -.74266708E+03 E0= -.74266708E+03  d E =-.742667E+03  mag=     1.0000
  19 F= -.74274182E+03 E0= -.74274182E+03  d E =-.742742E+03  mag=     1.0000
  20 F= -.74250328E+03 E0= -.74250328E+03  d E =-.742503E+03  mag=     1.0000
  21 F= -.74279947E+03 E0= -.74279947E+03  d E =-.742799E+03  mag=     1.0000
  22 F= -.74272069E+03 E0= -.74272069E+03  d E =-.742721E+03  mag=     1.0000
  23 F= -.74282102E+03 E0= -.74282102E+03  d E =-.742821E+03  mag=     1.0000
  24 F= -.74284334E+03 E0= -.74284334E+03  d E =-.742843E+03  mag=     1.0000
  25 F= -.74282595E+03 E0= -.74282595E+03  d E =-.742826E+03  mag=     1.0000
  26 F= -.74284782E+03 E0= -.74284782E+03  d E =-.742848E+03  mag=     1.0000
  27 F= -.74277156E+03 E0= -.74277156E+03  d E =-.742772E+03  mag=     1.0000
  28 F= -.74286180E+03 E0= -.74286180E+03  d E =-.742862E+03  mag=     1.0000
  29 F= -.74284886E+03 E0= -.74284886E+03  d E =-.742849E+03  mag=     1.0000
  30 F= -.74285955E+03 E0= -.74285955E+03  d E =-.742860E+03  mag=     1.0000
  31 F= -.74284275E+03 E0= -.74284275E+03  d E =-.742843E+03  mag=     1.0000
  32 F= -.74286544E+03 E0= -.74286544E+03  d E =-.742865E+03  mag=     1.0000
  33 F= -.74282543E+03 E0= -.74282543E+03  d E =-.742825E+03  mag=     1.0000
  34 F= -.74287787E+03 E0= -.74287787E+03  d E =-.742878E+03  mag=     1.0000
  35 F= -.74286462E+03 E0= -.74286462E+03  d E =-.742865E+03  mag=     1.0000
  36 F= -.74288078E+03 E0= -.74288078E+03  d E =-.742881E+03  mag=     1.0000
  37 F= -.74285796E+03 E0= -.74285796E+03  d E =-.742858E+03  mag=     1.0000
  38 F= -.74288228E+03 E0= -.74288228E+03  d E =-.742882E+03  mag=     1.0000
  39 F= -.74287928E+03 E0= -.74287928E+03  d E =-.742879E+03  mag=     1.0000
  40 F= -.74288345E+03 E0= -.74288345E+03  d E =-.742883E+03  mag=     1.0000
  41 F= -.74287573E+03 E0= -.74287573E+03  d E =-.742876E+03  mag=     1.0000
   1 F= -.74287575E+03 E0= -.74287575E+03  d E =-.810463E-11  mag=     1.0000

       N       E                     dE             d eps       ncg     rms          rms(c)
DAV:   1    -0.742875748734E+03   -0.74288E+03   -0.63139E-07   672   0.213E-03    0.109E-03
DAV:   2    -0.742875748579E+03    0.15437E-06   -0.10468E-07   672   0.116E-03    0.114E-03
DAV:   3    -0.742875748598E+03   -0.18808E-07   -0.46552E-08   624   0.742E-04    0.145E-03
DAV:   4    -0.742875748596E+03    0.16516E-08   -0.69053E-08   624   0.184E-03
   1 F= -.74287575E+03 E0= -.74287575E+03  d E =-.810463E-11  mag=     1.0000

  free  energy   TOTEN  =      -742.87574860 eV
  energy  without entropy=     -742.87574860  energy(sigma->0) =     -742.87574860
```

It has 1 hole more than the nominal charges would give. It started from the perfect crystal's positions, with the bonds round one or two ions bent to hold the extra charge, slightly shaken. In 43 steps F fell by 7.39 eV, E0 ended at −742.8758 eV, and the largest force ended at 0.259 eV/Å. The cell's moment is 1.00 μB.

Its atoms are B 1 to 11, O 12 to 17, F 18 to 65 and Sn 66 to 77. These are the relaxed atoms nearest to the defect, and any others that moved far or hold much spin, with the moments that VASP found in their spheres.

| Atom | From the defect (Å) | Offset x, y, z (Å) | Moved (Å) | Moment (μB) |
|---|---|---|---|---|
| F64 | 1.65 | 1.44 0.08 0.81 | 0.37 | 0.00 |
| F63 | 1.76 | −0.11 1.51 −0.91 | 0.46 | 0.00 |
| O17 | 1.87 | −0.09 −1.66 −0.86 | 0.57 | 0.16 |
| F59 | 2.21 | −1.27 0.89 1.57 | 0.84 | 0.00 |
| Sn72 | 2.64 | 1.56 2.11 0.23 | 1.04 | 0.00 |
| F57 | 2.65 | −1.69 −0.36 −2.01 | 0.30 | 0.01 |
| B10 | 2.69 | −0.92 −1.59 −1.97 | 0.26 | 0.00 |
| F60 | 2.71 | −0.18 −1.64 2.14 | 0.35 | 0.02 |
| Sn76 | 3.04 | −0.13 −2.98 0.59 | 0.34 | 0.41 |
| F48 | 3.25 | −3.23 −0.13 0.34 | 0.15 | 0.00 |
| F25 | 3.38 | 2.63 −0.23 −2.10 | 0.09 | 0.00 |
| F29 | 3.42 | 1.91 −2.63 1.07 | 0.38 | 0.06 |
| F61 | 3.45 | −2.15 −2.53 0.94 | 0.17 | 0.05 |
| Sn68 | 3.46 | −2.25 2.56 0.59 | 0.60 | 0.00 |
| F45 | 3.52 | −0.17 3.36 1.02 | 0.33 | 0.00 |
| Sn69 | 3.59 | 2.43 −0.96 2.46 | 0.42 | 0.01 |
| Sn75 | 3.64 | −1.33 1.83 −2.85 | 0.44 | 0.00 |
| Sn73 | 5.69 | 0.21 5.14 2.43 | 0.46 | 0.00 |

VASP's levels round the last filled one were these, in eV.

```
 spin component 1
 k-point     1 :       0.2300    0.2700   -0.2500
  band No.  band energies     occupation
    283       0.8446      1.00000
    284       0.9114      1.00000
    285       1.0889      1.00000
    286       1.1732      1.00000
    287       1.3821      1.00000
    288       1.5262      1.00000
    289       5.8537      0.00000
    290       6.1357      0.00000
    291       6.2415      0.00000
    292       6.2806      0.00000
    293       6.3580      0.00000
    294       6.4587      0.00000
 spin component 2
 k-point     1 :       0.2300    0.2700   -0.2500
  band No.  band energies     occupation
    282       0.6808      1.00000
    283       0.8617      1.00000
    284       0.9364      1.00000
    285       1.1074      1.00000
    286       1.1880      1.00000
    287       1.3940      1.00000
    288       2.8868      0.00000
    289       5.8551      0.00000
    290       6.1423      0.00000
    291       6.2501      0.00000
    292       6.2946      0.00000
    293       6.3689      0.00000
```

The mean potential at the atoms differs from the perfect cell's so that +0.034 eV is added to each, and the perfect cell's highest filled level, 1.199 eV, is taken away. The shares are from VASP's projections on the atoms.

| Spin | Band | Level (eV) | Filling | Atoms spanned | Largest shares |
|---|---|---|---|---|---|
| up | 287 | 0.22 | 1.00 | 9.7 | Sn68 27%, Sn69 8%, F59 8% |
| up | 288 | 0.36 | 1.00 | 4.9 | Sn76 40%, O17 16%, F29 7% |
| up | 289 | 4.69 | 0.00 | 4.4 | Sn72 42%, Sn67 22%, Sn68 3% |
| down | 287 | 0.23 | 1.00 | 9.5 | Sn68 27%, Sn77 9%, F59 8% |
| down | 288 | 1.72 | 0.00 | 3.1 | Sn76 53%, O17 17%, F29 7% |
| down | 289 | 4.69 | 0.00 | 4.3 | Sn72 42%, Sn67 22%, Sn68 3% |

VASP's potentials at the atoms were these, in eV.

```
       1 -32.8105       2 -32.4293       3 -32.5873       4 -32.8552       5 -32.9328
       6 -32.5680       7 -32.7614       8 -33.0019       9 -32.9722      10 -32.5349
      11 -32.9635      12 -76.8030      13 -75.9195      14 -76.8497      15 -75.8999
      16 -76.8431      17 -75.7309      18 -81.3393      19 -81.7926      20 -81.6063
      21 -81.5247      22 -81.1469      23 -81.5798      24 -81.4042      25 -81.5901
      26 -81.7322      27 -81.7689      28 -81.0405      29 -81.5445      30 -81.7196
      31 -81.5028      32 -81.6466      33 -81.7114      34 -81.5092      35 -81.6789
      36 -81.4938      37 -81.4159      38 -81.5723      39 -81.7837      40 -81.8623
      41 -81.6697      42 -81.9570      43 -81.8778      44 -80.5872      45 -81.7885
      46 -81.8114      47 -81.7147      48 -82.1240      49 -81.8385      50 -81.6747
      51 -82.0394      52 -81.7855      53 -81.2385      54 -81.4647      55 -81.6636
      56 -81.8652      57 -81.7694      58 -81.7812      59 -80.5911      60 -81.6186
      61 -81.3631      62 -81.7346      63 -80.9413      64 -80.8638      65 -81.4730
      66-109.6998      67-109.8294      68-109.4248      69-109.5156      70-109.6441
      71-109.7486      72-109.5221      73-109.5700      74-109.6336      75-109.7225
      76-109.9867      77-109.5533
```

The point-charge model gives +0.656 eV for the images. Beyond 4.63 Å the 47 far atoms' potentials differ from the model's by −0.036 V, with a scatter of 0.232 V. So E_corr = 0.656 − (−2)(−0.036) = +0.584 eV.

E_defect − E_perfect = −742.8758 − (−762.5301) = 19.654 eV.

With the second sampling of k the same atoms gave this.

```
   1 F= -.74285413E+03 E0= -.74285413E+03  d E =-.313241E-11  mag=     1.0000
```

There the difference is −742.8541 − (−762.5034) = 19.649 eV. The error bar is √(0.005² + 0.464² + 0.014²), which is rounded to 0.47 eV.

Against the pure elements, with E_F = 0, E_f = 19.654 + (0.584) + (−7.321) + (−2)(0.896) = 11.13 ± 0.47 eV. It becomes 11.13 + (−3.25) = 7.88 eV when F-rich and 11.13 + (−0.78) = 10.35 eV when F-poor.

##### Charge −3

VASP printed this energy after each step of the relaxation, in eV, and then these last iterations.

```
   1 F= -.73211969E+03 E0= -.73211969E+03  d E =-.197730E-22
   1 F= -.73682508E+03 E0= -.73682508E+03  d E =-.736825E+03
   2 F= -.73842887E+03 E0= -.73842887E+03  d E =-.738429E+03
   3 F= -.73910208E+03 E0= -.73910208E+03  d E =-.739102E+03
   4 F= -.73925757E+03 E0= -.73925757E+03  d E =-.739258E+03
   5 F= -.73920862E+03 E0= -.73920862E+03  d E =-.739209E+03
   6 F= -.73971782E+03 E0= -.73971782E+03  d E =-.739718E+03
   7 F= -.73986680E+03 E0= -.73986680E+03  d E =-.739867E+03
   8 F= -.73963616E+03 E0= -.73963616E+03  d E =-.739636E+03
   9 F= -.74017598E+03 E0= -.74017598E+03  d E =-.740176E+03
  10 F= -.73943568E+03 E0= -.73943568E+03  d E =-.739436E+03
  11 F= -.74028979E+03 E0= -.74028979E+03  d E =-.740290E+03
  12 F= -.74016010E+03 E0= -.74016010E+03  d E =-.740160E+03
  13 F= -.74039874E+03 E0= -.74039874E+03  d E =-.740399E+03
  14 F= -.74045457E+03 E0= -.74045457E+03  d E =-.740455E+03
  15 F= -.74034741E+03 E0= -.74034741E+03  d E =-.740347E+03
  16 F= -.74049402E+03 E0= -.74049402E+03  d E =-.740494E+03
  17 F= -.74042711E+03 E0= -.74042711E+03  d E =-.740427E+03
  18 F= -.74050801E+03 E0= -.74050801E+03  d E =-.740508E+03
  19 F= -.74047704E+03 E0= -.74047704E+03  d E =-.740477E+03
  20 F= -.74052195E+03 E0= -.74052195E+03  d E =-.740522E+03
  21 F= -.74051329E+03 E0= -.74051329E+03  d E =-.740513E+03
  22 F= -.74051245E+03 E0= -.74051245E+03  d E =-.740512E+03
  23 F= -.74048042E+03 E0= -.74048042E+03  d E =-.740480E+03
  24 F= -.74052646E+03 E0= -.74052646E+03  d E =-.740526E+03
  25 F= -.74051641E+03 E0= -.74051641E+03  d E =-.740516E+03
  26 F= -.74051890E+03 E0= -.74051890E+03  d E =-.740519E+03
  27 F= -.74049796E+03 E0= -.74049796E+03  d E =-.740498E+03
   1 F= -.74051889E+03 E0= -.74051889E+03  d E =-.921222E-21

       N       E                     dE             d eps       ncg     rms          rms(c)
...
DAV:   4    -0.740547611508E+03   -0.78195E-01   -0.84328E-01   640   0.240E+00    0.147E+00
DAV:   5    -0.740524748514E+03    0.22863E-01   -0.27707E-01   728   0.199E+00    0.609E-01
DAV:   6    -0.740521030636E+03    0.37179E-02   -0.34559E-02   640   0.658E-01    0.445E-01
DAV:   7    -0.740518871343E+03    0.21593E-02   -0.35257E-02   760   0.728E-01    0.134E-01
DAV:   8    -0.740519019269E+03   -0.14793E-03   -0.61613E-03   624   0.235E-01    0.117E-01
DAV:   9    -0.740518886594E+03    0.13268E-03   -0.11667E-03   528   0.109E-01
   1 F= -.74051889E+03 E0= -.74051889E+03  d E =-.921222E-21

  free  energy   TOTEN  =      -740.51888659 eV
  energy  without entropy=     -740.51888659  energy(sigma->0) =     -740.51888659
```

At this charge every ion could keep its nominal one. It started from the perfect crystal's positions, slightly shaken. In 29 steps F fell by 8.40 eV, E0 ended at −740.5189 eV, and the largest force ended at 0.389 eV/Å. Its electrons are even in number, and this run had no unpaired spins.

Its atoms are B 1 to 11, O 12 to 17, F 18 to 65 and Sn 66 to 77. These are the relaxed atoms nearest to the defect, and any others that moved far.

| Atom | From the defect (Å) | Offset x, y, z (Å) | Moved (Å) |
|---|---|---|---|
| F64 | 1.69 | 1.46 0.19 0.83 | 0.48 |
| O17 | 1.81 | −0.13 −1.59 −0.86 | 0.49 |
| F63 | 1.82 | 0.02 1.53 −0.99 | 0.48 |
| F59 | 2.12 | −1.24 0.90 1.48 | 0.77 |
| B10 | 2.65 | −0.92 −1.52 −1.96 | 0.21 |
| F60 | 2.65 | −0.02 −1.65 2.07 | 0.31 |
| F57 | 2.71 | −1.73 −0.29 −2.07 | 0.26 |
| Sn72 | 2.83 | 1.61 2.30 0.33 | 0.82 |
| F48 | 3.19 | −3.18 −0.22 0.26 | 0.25 |
| Sn76 | 3.20 | −0.10 −3.17 0.40 | 0.17 |
| Sn77 | 3.24 | −2.11 −0.86 2.30 | 0.51 |
| F25 | 3.34 | 2.63 −0.26 −2.04 | 0.09 |
| F61 | 3.42 | −2.12 −2.52 0.94 | 0.22 |
| Sn69 | 3.45 | 2.22 −0.92 2.48 | 0.29 |
| Sn75 | 3.49 | −1.28 1.85 −2.67 | 0.62 |
| Sn68 | 3.73 | −2.43 2.77 0.59 | 0.36 |
| Sn73 | 5.67 | 0.16 5.14 2.39 | 0.43 |

VASP's levels round the last filled one were these, in eV.

```
 k-point     1 :       0.2300    0.2700   -0.2500
  band No.  band energies     occupation
    283       0.8857      2.00000
    284       1.0803      2.00000
    285       1.2320      2.00000
    286       1.2668      2.00000
    287       1.4939      2.00000
    288       1.9840      2.00000
    289       5.8510      0.00000
    290       6.0414      0.00000
    291       6.1941      0.00000
    292       6.2961      0.00000
    293       6.3457      0.00000
    294       6.4989      0.00000
```

The mean potential at the atoms differs from the perfect cell's so that +0.021 eV is added to each, and the perfect cell's highest filled level, 1.199 eV, is taken away. The shares are from VASP's projections on the atoms.

| Band | Level (eV) | Filling | Atoms spanned | Largest shares |
|---|---|---|---|---|
| 287 | 0.32 | 1.00 | 9.7 | Sn68 24%, Sn77 15%, F59 10% |
| 288 | 0.81 | 1.00 | 3.7 | Sn76 44%, O17 26%, F61 5% |
| 289 | 4.67 | 0.00 | 5.8 | Sn72 33%, Sn67 23%, Sn75 9% |

VASP's potentials at the atoms were these, in eV.

```
       1 -32.9027       2 -32.6499       3 -32.7543       4 -32.6998       5 -32.9227
       6 -32.7862       7 -32.7598       8 -33.0698       9 -33.1349      10 -32.2081
      11 -33.1422      12 -76.8997      13 -76.2008      14 -76.9968      15 -76.0913
      16 -76.8666      17 -74.7408      18 -81.4850      19 -81.9645      20 -81.6831
      21 -81.5782      22 -81.3810      23 -81.5813      24 -81.4481      25 -81.7093
      26 -81.3670      27 -81.6905      28 -80.8631      29 -81.0278      30 -81.6152
      31 -81.6133      32 -81.8448      33 -81.7596      34 -81.7155      35 -81.5722
      36 -81.6386      37 -81.2841      38 -81.8172      39 -81.6646      40 -81.8998
      41 -81.9169      42 -82.0264      43 -81.8192      44 -80.4303      45 -81.8559
      46 -81.7547      47 -81.6732      48 -81.8614      49 -81.9760      50 -81.6733
      51 -82.1841      52 -81.9412      53 -81.2878      54 -81.3341      55 -81.8963
      56 -81.9996      57 -81.9230      58 -82.0044      59 -80.1947      60 -81.3515
      61 -80.7267      62 -82.0400      63 -80.9238      64 -80.7881      65 -81.2975
      66-109.7037      67-110.0587      68-109.4193      69-109.4080      70-109.7200
      71-109.7700      72-109.6238      73-109.5641      74-109.7166      75-109.7308
      76-108.6644      77-109.2436
```

The point-charge model gives +1.476 eV for the images. Beyond 4.63 Å the 47 far atoms' potentials differ from the model's by −0.054 V, with a scatter of 0.268 V. So E_corr = 1.476 − (−3)(−0.054) = +1.313 eV.

E_defect − E_perfect = −740.5189 − (−762.5301) = 22.011 eV.

With the second sampling of k the same atoms gave this.

```
   1 F= -.74049714E+03 E0= -.74049714E+03  d E =-.350200E-18
```

There the difference is −740.4971 − (−762.5034) = 22.006 eV. The error bar is √(0.005² + 0.803² + 0.014²), which is rounded to 0.80 eV.

Against the pure elements, with E_F = 0, E_f = 22.011 + (1.313) + (−7.321) + (−3)(0.896) = 13.32 ± 0.80 eV. It becomes 13.32 + (−3.25) = 10.07 eV when F-rich and 13.32 + (−0.78) = 12.54 eV when F-poor.

##### Its transition levels

Its lowest states cross where E_F = (8.54 − (4.71))/2 = 1.91 eV, from +1 to −1 and E_F = (13.32 − (8.54))/2 = 2.39 eV, from −1 to −3.

#### The B interstitial, from void 4

##### Charge +3

VASP printed this energy after each step of the relaxation, in eV, and then these last iterations.

```
   1 F= -.77298054E+03 E0= -.77297144E+03  d E =-.181871E-01
   1 F= -.77450646E+03 E0= -.77450555E+03  d E =-.774506E+03
   2 F= -.77560392E+03 E0= -.77560392E+03  d E =-.775604E+03
   3 F= -.77576718E+03 E0= -.77576718E+03  d E =-.775767E+03
   4 F= -.77616737E+03 E0= -.77616737E+03  d E =-.776167E+03
   5 F= -.77659072E+03 E0= -.77659072E+03  d E =-.776591E+03
   6 F= -.77643833E+03 E0= -.77643833E+03  d E =-.776438E+03
   7 F= -.77718916E+03 E0= -.77718916E+03  d E =-.777189E+03
   8 F= -.77741184E+03 E0= -.77741184E+03  d E =-.777412E+03
   9 F= -.77576888E+03 E0= -.77576888E+03  d E =-.775769E+03
  10 F= -.77765925E+03 E0= -.77765925E+03  d E =-.777659E+03
  11 F= -.77781989E+03 E0= -.77781989E+03  d E =-.777820E+03
  12 F= -.77737992E+03 E0= -.77737992E+03  d E =-.777380E+03
  13 F= -.77813279E+03 E0= -.77813279E+03  d E =-.778133E+03
  14 F= -.77764915E+03 E0= -.77764915E+03  d E =-.777649E+03
  15 F= -.77827158E+03 E0= -.77827158E+03  d E =-.778272E+03
  16 F= -.77826708E+03 E0= -.77826708E+03  d E =-.778267E+03
  17 F= -.77824985E+03 E0= -.77824985E+03  d E =-.778250E+03
  18 F= -.77811171E+03 E0= -.77811171E+03  d E =-.778112E+03
  19 F= -.77842261E+03 E0= -.77842261E+03  d E =-.778423E+03
  20 F= -.77798074E+03 E0= -.77798074E+03  d E =-.777981E+03
  21 F= -.77851137E+03 E0= -.77851137E+03  d E =-.778511E+03
  22 F= -.77855885E+03 E0= -.77855885E+03  d E =-.778559E+03
  23 F= -.77845601E+03 E0= -.77845601E+03  d E =-.778456E+03
  24 F= -.77869258E+03 E0= -.77869258E+03  d E =-.778693E+03
  25 F= -.77873866E+03 E0= -.77873866E+03  d E =-.778739E+03
  26 F= -.77865245E+03 E0= -.77865245E+03  d E =-.778652E+03
  27 F= -.77882226E+03 E0= -.77882226E+03  d E =-.778822E+03
  28 F= -.77887976E+03 E0= -.77887976E+03  d E =-.778880E+03
  29 F= -.77880994E+03 E0= -.77880994E+03  d E =-.778810E+03
  30 F= -.77892364E+03 E0= -.77892364E+03  d E =-.778924E+03
  31 F= -.77884033E+03 E0= -.77884033E+03  d E =-.778840E+03
  32 F= -.77896555E+03 E0= -.77896555E+03  d E =-.778966E+03
  33 F= -.77893238E+03 E0= -.77893238E+03  d E =-.778932E+03
  34 F= -.77898846E+03 E0= -.77898846E+03  d E =-.778988E+03
  35 F= -.77898277E+03 E0= -.77898277E+03  d E =-.778983E+03
  36 F= -.77898746E+03 E0= -.77898746E+03  d E =-.778987E+03
  37 F= -.77898064E+03 E0= -.77898064E+03  d E =-.778981E+03
  38 F= -.77898779E+03 E0= -.77898779E+03  d E =-.778988E+03
  39 F= -.77897409E+03 E0= -.77897409E+03  d E =-.778974E+03
  40 F= -.77899364E+03 E0= -.77899364E+03  d E =-.778994E+03
  41 F= -.77897431E+03 E0= -.77897431E+03  d E =-.778974E+03
   1 F= -.77897431E+03 E0= -.77897431E+03  d E =-.361183E-38

       N       E                     dE             d eps       ncg     rms          rms(c)
DAV:   1    -0.778974316421E+03   -0.77897E+03   -0.13664E-04   336   0.844E-02    0.140E-02
DAV:   2    -0.778974312696E+03    0.37258E-05   -0.69240E-05   312   0.297E-02    0.134E-02
DAV:   3    -0.778974308764E+03    0.39318E-05   -0.13620E-05   312   0.163E-02    0.799E-03
DAV:   4    -0.778974308437E+03    0.32730E-06   -0.11550E-05   312   0.188E-02
   1 F= -.77897431E+03 E0= -.77897431E+03  d E =-.361183E-38

  free  energy   TOTEN  =      -778.97430844 eV
  energy  without entropy=     -778.97430844  energy(sigma->0) =     -778.97430844
```

At this charge every ion could keep its nominal one. It started from PET-MAD's structure, slightly shaken. In 43 steps F fell by 5.99 eV, E0 ended at −778.9743 eV, and the largest force ended at 0.464 eV/Å. Its electrons are even in number, and this run had no unpaired spins.

Its atoms are B 1 to 13, O 14 to 19, F 20 to 67 and Sn 68 to 79. These are the relaxed atoms nearest to the defect, and any others that moved far.

| Atom | From the defect (Å) | Offset x, y, z (Å) | Moved (Å) |
|---|---|---|---|
| B13 (the defect's) | 0.00 | 0.00 0.00 0.00 |  |
| F57 | 1.30 | −0.11 −0.69 1.10 | 0.27 |
| F64 | 1.32 | −0.03 1.32 0.11 | 0.46 |
| F62 | 1.33 | 0.19 −0.62 −1.16 | 0.46 |
| Sn79 | 2.88 | −2.61 0.01 −1.21 | 0.44 |
| F61 | 2.99 | −0.66 1.46 −2.53 | 0.10 |
| Sn71 | 3.12 | 2.94 0.10 −1.03 | 0.61 |
| F35 | 3.17 | 2.24 −2.24 0.03 | 0.06 |
| F67 | 3.17 | −2.24 −2.24 0.26 | 0.31 |
| F28 | 3.42 | −0.44 −3.32 −0.71 | 0.21 |
| Sn76 | 3.46 | 1.77 0.88 2.84 | 0.40 |
| F66 | 3.46 | 1.54 1.01 −2.93 | 0.18 |
| F60 | 3.51 | 1.81 2.88 −0.85 | 0.13 |
| F55 | 3.53 | −0.28 1.68 3.09 | 0.15 |
| B12 | 3.55 | 1.15 3.35 0.21 | 0.53 |
| B9 | 3.81 | −0.32 −2.59 2.78 | 0.95 |
| F22 | 5.35 | −0.35 −3.62 3.93 | 0.40 |
| Sn74 | 5.69 | 2.01 4.06 −3.43 | 0.34 |
| Sn68 | 6.09 | −0.66 −5.49 2.55 | 0.30 |
| Sn69 | 6.36 | −2.86 −3.11 4.76 | 0.35 |

VASP's levels round the last filled one were these, in eV.

```
 k-point     1 :       0.2300    0.2700   -0.2500
  band No.  band energies     occupation
    283       0.8480      2.00000
    284       1.0277      2.00000
    285       1.1095      2.00000
    286       1.1920      2.00000
    287       1.2811      2.00000
    288       1.3810      2.00000
    289       5.9370      0.00000
    290       6.0460      0.00000
    291       6.2733      0.00000
    292       6.3209      0.00000
    293       6.4011      0.00000
    294       6.5285      0.00000
```

The mean potential at the atoms differs from the perfect cell's so that +0.024 eV is added to each, and the perfect cell's highest filled level, 1.199 eV, is taken away. The shares are from VASP's projections on the atoms.

| Band | Level (eV) | Filling | Atoms spanned | Largest shares |
|---|---|---|---|---|
| 287 | 0.11 | 1.00 | 18.7 | Sn74 12%, Sn69 11%, Sn70 10% |
| 288 | 0.21 | 1.00 | 11.6 | Sn72 20%, Sn70 14%, Sn77 12% |
| 289 | 4.76 | 0.00 | 7.1 | Sn74 25%, Sn69 24%, Sn79 11% |

VASP's potentials at the atoms were these, in eV.

```
       1 -32.5256       2 -32.5754       3 -32.7665       4 -32.3641       5 -32.7178
       6 -32.5232       7 -32.8540       8 -32.3246       9 -32.7326      10 -32.7919
      11 -32.4017      12 -33.0214      13 -34.4758      14 -76.3676      15 -76.4761
      16 -76.2690      17 -76.5562      18 -76.6607      19 -76.5949      20 -81.4246
      21 -81.5906      22 -82.1571      23 -81.3019      24 -81.4796      25 -81.4861
      26 -81.5749      27 -81.6121      28 -80.9604      29 -81.8875      30 -81.6886
      31 -80.9030      32 -81.2679      33 -81.6212      34 -82.0622      35 -81.1004
      36 -81.2794      37 -81.5318      38 -81.3215      39 -81.0821      40 -81.5220
      41 -81.5278      42 -81.8043      43 -81.4431      44 -81.1769      45 -81.8190
      46 -81.8565      47 -81.2648      48 -81.3775      49 -81.7087      50 -82.3312
      51 -82.2490      52 -81.8472      53 -81.4341      54 -81.4972      55 -80.9433
      56 -81.8071      57 -83.1693      58 -81.7281      59 -81.6008      60 -82.4737
      61 -81.0814      62 -83.7185      63 -81.3292      64 -83.3610      65 -81.3375
      66 -81.2822      67 -81.1521      68-109.3499      69-109.4276      70-109.1170
      71-109.2642      72-109.0316      73-109.2450      74-109.3446      75-109.4186
      76-109.3510      77-109.1847      78-109.5255      79-109.5783
```

The point-charge model gives +1.476 eV for the images. Beyond 4.63 Å the 46 far atoms' potentials differ from the model's by +0.204 V, with a scatter of 0.246 V. So E_corr = 1.476 − (+3)(0.204) = +0.863 eV.

E_defect − E_perfect = −778.9743 − (−762.5301) = −16.444 eV.

With the second sampling of k the same atoms gave this.

```
   1 F= -.77895652E+03 E0= -.77895652E+03  d E =-.121760E-41
```

There the difference is −778.9565 − (−762.5034) = −16.453 eV. The error bar is √(0.009² + 0.737² + 0.025²), which is rounded to 0.74 eV.

Against the pure elements, with E_F = 0, E_f = −16.444 + (0.863) − (−7.321) + (+3)(0.896) = −5.57 ± 0.74 eV. It becomes −5.57 − (−3.25) = −2.32 eV when F-rich and −5.57 − (−0.78) = −4.80 eV when F-poor.

##### Charge +2

VASP printed this energy after each step of the relaxation, in eV, and then these last iterations.

```
   1 F= -.77085268E+03 E0= -.77085268E+03  d E =-.251722E-18  mag=     1.0000
   1 F= -.77259625E+03 E0= -.77259625E+03  d E =-.772596E+03  mag=     1.0000
   2 F= -.77334792E+03 E0= -.77334792E+03  d E =-.773348E+03  mag=     1.0000
   3 F= -.77256845E+03 E0= -.77256845E+03  d E =-.772568E+03  mag=     1.0000
   4 F= -.77367961E+03 E0= -.77367961E+03  d E =-.773680E+03  mag=     1.0000
   5 F= -.77341756E+03 E0= -.77341756E+03  d E =-.773418E+03  mag=     1.0000
   6 F= -.77381215E+03 E0= -.77381215E+03  d E =-.773812E+03  mag=     1.0000
   7 F= -.77376481E+03 E0= -.77376481E+03  d E =-.773765E+03  mag=     1.0000
   8 F= -.77391653E+03 E0= -.77391653E+03  d E =-.773917E+03  mag=     1.0000
   9 F= -.77376532E+03 E0= -.77376532E+03  d E =-.773765E+03  mag=     1.0000
  10 F= -.77397896E+03 E0= -.77397896E+03  d E =-.773979E+03  mag=     1.0000
  11 F= -.77391169E+03 E0= -.77391169E+03  d E =-.773912E+03  mag=     1.0000
  12 F= -.77401366E+03 E0= -.77401366E+03  d E =-.774014E+03  mag=     1.0000
  13 F= -.77401647E+03 E0= -.77401647E+03  d E =-.774016E+03  mag=     1.0000
  14 F= -.77401019E+03 E0= -.77401019E+03  d E =-.774010E+03  mag=     1.0000
  15 F= -.77402452E+03 E0= -.77402452E+03  d E =-.774025E+03  mag=     1.0000
  16 F= -.77399519E+03 E0= -.77399519E+03  d E =-.773995E+03  mag=     1.0000
  17 F= -.77405160E+03 E0= -.77405160E+03  d E =-.774052E+03  mag=     1.0000
  18 F= -.77408204E+03 E0= -.77408204E+03  d E =-.774082E+03  mag=     1.0000
  19 F= -.77411716E+03 E0= -.77411716E+03  d E =-.774117E+03  mag=     1.0000
  20 F= -.77419806E+03 E0= -.77419806E+03  d E =-.774198E+03  mag=     1.0000
  21 F= -.77408507E+03 E0= -.77408507E+03  d E =-.774085E+03  mag=     1.0000
  22 F= -.77420857E+03 E0= -.77420857E+03  d E =-.774209E+03  mag=     1.0000
  23 F= -.77423980E+03 E0= -.77423980E+03  d E =-.774240E+03  mag=     1.0000
  24 F= -.77422605E+03 E0= -.77422605E+03  d E =-.774226E+03  mag=     1.0000
  25 F= -.77420458E+03 E0= -.77420458E+03  d E =-.774205E+03  mag=     1.0000
  26 F= -.77429466E+03 E0= -.77429466E+03  d E =-.774295E+03  mag=     1.0000
  27 F= -.77432339E+03 E0= -.77432339E+03  d E =-.774323E+03  mag=     1.0000
  28 F= -.77430862E+03 E0= -.77430862E+03  d E =-.774309E+03  mag=     1.0000
  29 F= -.77433673E+03 E0= -.77433673E+03  d E =-.774337E+03  mag=     1.0000
  30 F= -.77433945E+03 E0= -.77433945E+03  d E =-.774339E+03  mag=     1.0000
  31 F= -.77437772E+03 E0= -.77437772E+03  d E =-.774378E+03  mag=     1.0000
  32 F= -.77423603E+03 E0= -.77423603E+03  d E =-.774236E+03  mag=     1.0000
  33 F= -.77445843E+03 E0= -.77445843E+03  d E =-.774458E+03  mag=     1.0000
  34 F= -.77440633E+03 E0= -.77440633E+03  d E =-.774406E+03  mag=     1.0000
  35 F= -.77450276E+03 E0= -.77450276E+03  d E =-.774503E+03  mag=     1.0000
  36 F= -.77448954E+03 E0= -.77448954E+03  d E =-.774490E+03  mag=     1.0000
  37 F= -.77449779E+03 E0= -.77449779E+03  d E =-.774498E+03  mag=     1.0000
  38 F= -.77444756E+03 E0= -.77444756E+03  d E =-.774448E+03  mag=     1.0000
  39 F= -.77453402E+03 E0= -.77453402E+03  d E =-.774534E+03  mag=     1.0000
  40 F= -.77453450E+03 E0= -.77453450E+03  d E =-.774534E+03  mag=     1.0000
  41 F= -.77453573E+03 E0= -.77453573E+03  d E =-.774536E+03  mag=     1.0000
  42 F= -.77451940E+03 E0= -.77451940E+03  d E =-.774519E+03  mag=     1.0000
  43 F= -.77452890E+03 E0= -.77452890E+03  d E =-.774529E+03  mag=     1.0000
  44 F= -.77453329E+03 E0= -.77453329E+03  d E =-.774533E+03  mag=     1.0000
  45 F= -.77456014E+03 E0= -.77456014E+03  d E =-.774560E+03  mag=     1.0000
  46 F= -.77456118E+03 E0= -.77456118E+03  d E =-.774561E+03  mag=     1.0000
  47 F= -.77457427E+03 E0= -.77457427E+03  d E =-.774574E+03  mag=     1.0000
  48 F= -.77457582E+03 E0= -.77457582E+03  d E =-.774576E+03  mag=     1.0000
  49 F= -.77458947E+03 E0= -.77458947E+03  d E =-.774589E+03  mag=     1.0000
  50 F= -.77458224E+03 E0= -.77458224E+03  d E =-.774582E+03  mag=     1.0000
  51 F= -.77460101E+03 E0= -.77460101E+03  d E =-.774601E+03  mag=     1.0000
  52 F= -.77459011E+03 E0= -.77459011E+03  d E =-.774590E+03  mag=     1.0000
  53 F= -.77461216E+03 E0= -.77461216E+03  d E =-.774612E+03  mag=     1.0000
  54 F= -.77460791E+03 E0= -.77460791E+03  d E =-.774608E+03  mag=     1.0000
  55 F= -.77462491E+03 E0= -.77462491E+03  d E =-.774625E+03  mag=     1.0000
  56 F= -.77462179E+03 E0= -.77462179E+03  d E =-.774622E+03  mag=     1.0000
  57 F= -.77463890E+03 E0= -.77463890E+03  d E =-.774639E+03  mag=     1.0000
  58 F= -.77463268E+03 E0= -.77463268E+03  d E =-.774633E+03  mag=     1.0000
  59 F= -.77464738E+03 E0= -.77464738E+03  d E =-.774647E+03  mag=     1.0000
   1 F= -.77464744E+03 E0= -.77464744E+03  d E =-.406663E-39  mag=     1.0000

       N       E                     dE             d eps       ncg     rms          rms(c)
DAV:   1    -0.774647439069E+03   -0.77465E+03   -0.16565E-06   688   0.271E-03    0.762E-04
DAV:   2    -0.774647439125E+03   -0.56134E-07   -0.29502E-07   656   0.161E-03    0.778E-04
DAV:   3    -0.774647439143E+03   -0.18154E-07   -0.98165E-08   656   0.901E-04    0.873E-04
DAV:   4    -0.774647439148E+03   -0.45256E-08   -0.47708E-08   656   0.603E-04
   1 F= -.77464744E+03 E0= -.77464744E+03  d E =-.406663E-39  mag=     1.0000

  free  energy   TOTEN  =      -774.64743915 eV
  energy  without entropy=     -774.64743915  energy(sigma->0) =     -774.64743915
```

It has 1 electron more than the nominal charges would give. It started from PET-MAD's structure, with the bonds round one or two ions bent to hold the extra charge, slightly shaken. In 61 steps F fell by 3.79 eV, E0 ended at −774.6474 eV, and the largest force ended at 0.242 eV/Å. The relaxation hadn't ended, with about 0.07 eV still to gain, so the energy is an upper bound. The cell's moment is 1.00 μB.

Its atoms are B 1 to 13, O 14 to 19, F 20 to 67 and Sn 68 to 79. These are the relaxed atoms nearest to the defect, and any others that moved far or hold much spin, with the moments that VASP found in their spheres.

| Atom | From the defect (Å) | Offset x, y, z (Å) | Moved (Å) | Moment (μB) |
|---|---|---|---|---|
| B13 (the defect's) | 0.00 | 0.00 0.00 0.00 |  | 0.22 |
| F57 | 1.37 | −0.82 0.45 1.00 | 0.68 | 0.03 |
| F35 | 1.38 | 0.55 −1.24 0.21 | 0.66 | 0.04 |
| F62 | 1.44 | −0.76 0.07 −1.23 | 0.26 | 0.03 |
| Sn71 | 2.52 | 1.80 1.53 −0.88 | 0.60 | 0.28 |
| F31 | 2.86 | 1.69 −0.22 −2.29 | 0.21 | 0.00 |
| F28 | 2.96 | −1.79 −2.31 −0.52 | 0.28 | 0.00 |
| F58 | 3.16 | −0.03 −0.97 3.01 | 0.12 | 0.00 |
| O14 | 3.30 | −1.72 −2.14 1.83 | 0.17 | 0.00 |
| F64 | 3.31 | −1.05 3.09 0.57 | 0.23 | 0.00 |
| B8 | 3.34 | 2.30 −2.32 0.66 | 0.30 | 0.00 |
| B4 | 3.39 | −2.54 −2.14 0.65 | 0.19 | 0.00 |
| F25 | 3.48 | 3.09 0.36 1.56 | 0.14 | 0.00 |
| B9 | 3.51 | −1.39 −1.33 2.94 | 0.83 | 0.00 |
| F44 | 3.52 | 2.95 −1.86 −0.42 | 0.37 | 0.00 |
| Sn78 | 3.58 | −1.10 −1.09 −3.23 | 0.34 | 0.00 |
| F32 | 4.61 | 3.39 3.01 0.83 | 0.35 | 0.01 |
| F22 | 4.95 | −1.51 −2.30 4.12 | 0.52 | 0.00 |
| F29 | 5.01 | 3.13 2.93 −2.59 | 0.49 | 0.03 |
| Sn72 | 5.35 | −3.97 1.98 2.98 | 0.41 | 0.00 |
| Sn68 | 5.38 | −1.81 −4.25 2.75 | 0.35 | 0.00 |
| B3 | 5.83 | 3.99 2.33 −3.55 | 0.31 | 0.00 |
| F33 | 6.15 | −2.62 −3.06 −4.65 | 0.50 | 0.00 |
| Sn69 | 6.79 | −4.05 −2.03 5.06 | 0.56 | 0.00 |

These pairs are much closer than any of their kind in the perfect crystal: Sn–B at 2.52 Å.

VASP's levels round the last filled one were these, in eV.

```
 spin component 1
 k-point     1 :       0.2300    0.2700   -0.2500
  band No.  band energies     occupation
    284       0.9856      1.00000
    285       1.0593      1.00000
    286       1.1525      1.00000
    287       1.2708      1.00000
    288       1.3277      1.00000
    289       3.5518      1.00000
    290       6.1256      0.00000
    291       6.2122      0.00000
    292       6.2800      0.00000
    293       6.3445      0.00000
    294       6.4403      0.00000
    295       6.5493      0.00000
 spin component 2
 k-point     1 :       0.2300    0.2700   -0.2500
  band No.  band energies     occupation
    283       0.8269      1.00000
    284       1.0071      1.00000
    285       1.0730      1.00000
    286       1.1671      1.00000
    287       1.2813      1.00000
    288       1.3334      1.00000
    289       5.3355      0.00000
    290       6.1461      0.00000
    291       6.2222      0.00000
    292       6.3030      0.00000
    293       6.3650      0.00000
    294       6.4529      0.00000
```

The mean potential at the atoms differs from the perfect cell's so that −0.013 eV is added to each, and the perfect cell's highest filled level, 1.199 eV, is taken away. The shares are from VASP's projections on the atoms.

| Spin | Band | Level (eV) | Filling | Atoms spanned | Largest shares |
|---|---|---|---|---|---|
| up | 288 | 0.12 | 1.00 | 14.6 | Sn74 19%, Sn70 10%, Sn75 7% |
| up | 289 | 2.34 | 1.00 | 3.9 | Sn71 44%, B13 23%, F35 6% |
| up | 290 | 4.91 | 0.00 | 8.7 | Sn68 24%, Sn78 16%, Sn75 12% |
| down | 288 | 0.12 | 1.00 | 14.4 | Sn74 19%, Sn70 11%, Sn75 7% |
| down | 289 | 4.12 | 0.00 | 3.6 | Sn71 48%, B13 18%, F35 4% |

VASP's potentials at the atoms were these, in eV.

```
       1 -32.8305       2 -32.7814       3 -32.5735       4 -32.5509       5 -32.5571
       6 -32.6892       7 -32.5938       8 -33.1844       9 -32.7892      10 -32.6199
      11 -32.5172      12 -32.3823      13 -32.6138      14 -76.5114      15 -76.6156
      16 -76.9561      17 -76.5134      18 -76.4022      19 -76.5653      20 -81.6768
      21 -81.7418      22 -82.0912      23 -81.3453      24 -81.6461      25 -81.6707
      26 -81.6866      27 -81.8494      28 -81.1305      29 -81.3751      30 -81.2999
      31 -80.7620      32 -81.4510      33 -81.3895      34 -81.6497      35 -82.1162
      36 -81.8192      37 -81.4299      38 -81.4807      39 -81.0328      40 -81.5522
      41 -81.3524      42 -81.7561      43 -81.5344      44 -82.3921      45 -81.4297
      46 -81.3553      47 -81.3374      48 -82.4688      49 -81.3725      50 -81.7665
      51 -81.3836      52 -81.2980      53 -81.4798      54 -81.5846      55 -81.3269
      56 -81.5639      57 -81.9441      58 -81.7380      59 -81.6382      60 -81.2332
      61 -81.2277      62 -82.7735      63 -81.4979      64 -81.0695      65 -81.3178
      66 -81.6443      67 -81.4915      68-109.5004      69-109.4722      70-109.0597
      71-109.0263      72-109.4077      73-109.4006      74-109.1667      75-109.3400
      76-109.2172      77-109.4227      78-109.4955      79-109.3749
```

The point-charge model gives +0.656 eV for the images. Beyond 4.63 Å the 45 far atoms' potentials differ from the model's by +0.094 V, with a scatter of 0.228 V. So E_corr = 0.656 − (+2)(0.094) = +0.469 eV.

E_defect − E_perfect = −774.6474 − (−762.5301) = −12.117 eV.

With the second sampling of k the same atoms gave this.

```
   1 F= -.77463366E+03 E0= -.77463366E+03  d E =-.313055E-18  mag=     1.0000
```

There the difference is −774.6337 − (−762.5034) = −12.130 eV. The error bar is √(0.013² + 0.456² + 0.066²), which is rounded to 0.46 eV.

Against the pure elements, with E_F = 0, E_f = −12.117 + (0.469) − (−7.321) + (+2)(0.896) = −2.54 ± 0.46 eV. It becomes −2.54 − (−3.25) = 0.71 eV when F-rich and −2.54 − (−0.78) = −1.76 eV when F-poor.

##### Charge +1

VASP printed this energy after each step of the relaxation, in eV, and then these last iterations.

```
   1 F= -.76939232E+03 E0= -.76939232E+03  d E =-.404473E-32
   1 F= -.76908287E+03 E0= -.76908287E+03  d E =-.769083E+03
   2 F= -.76977497E+03 E0= -.76977497E+03  d E =-.769775E+03
   3 F= -.76995571E+03 E0= -.76995571E+03  d E =-.769956E+03
   4 F= -.76972282E+03 E0= -.76972282E+03  d E =-.769723E+03
   5 F= -.77013218E+03 E0= -.77013218E+03  d E =-.770132E+03
   6 F= -.76982973E+03 E0= -.76982973E+03  d E =-.769830E+03
   7 F= -.77021564E+03 E0= -.77021564E+03  d E =-.770216E+03
   8 F= -.77019678E+03 E0= -.77019678E+03  d E =-.770197E+03
   9 F= -.77015890E+03 E0= -.77015890E+03  d E =-.770159E+03
  10 F= -.77027664E+03 E0= -.77027664E+03  d E =-.770277E+03
  11 F= -.77026066E+03 E0= -.77026066E+03  d E =-.770261E+03
  12 F= -.77024505E+03 E0= -.77024505E+03  d E =-.770245E+03
  13 F= -.77021738E+03 E0= -.77021738E+03  d E =-.770217E+03
  14 F= -.77029311E+03 E0= -.77029311E+03  d E =-.770293E+03
  15 F= -.77026824E+03 E0= -.77026824E+03  d E =-.770268E+03
  16 F= -.77032650E+03 E0= -.77032650E+03  d E =-.770326E+03
  17 F= -.77029366E+03 E0= -.77029366E+03  d E =-.770294E+03
  18 F= -.77034116E+03 E0= -.77034116E+03  d E =-.770341E+03
  19 F= -.77034109E+03 E0= -.77034109E+03  d E =-.770341E+03
  20 F= -.77033432E+03 E0= -.77033432E+03  d E =-.770334E+03
  21 F= -.77033798E+03 E0= -.77033798E+03  d E =-.770338E+03
  22 F= -.77032645E+03 E0= -.77032645E+03  d E =-.770326E+03
  23 F= -.77032239E+03 E0= -.77032239E+03  d E =-.770322E+03
  24 F= -.77028231E+03 E0= -.77028231E+03  d E =-.770282E+03
  25 F= -.77035340E+03 E0= -.77035340E+03  d E =-.770353E+03
  26 F= -.77035321E+03 E0= -.77035321E+03  d E =-.770353E+03
  27 F= -.77034916E+03 E0= -.77034916E+03  d E =-.770349E+03
  28 F= -.77035021E+03 E0= -.77035021E+03  d E =-.770350E+03
  29 F= -.77035457E+03 E0= -.77035457E+03  d E =-.770355E+03
  30 F= -.77033666E+03 E0= -.77033666E+03  d E =-.770337E+03
  31 F= -.77033790E+03 E0= -.77033790E+03  d E =-.770338E+03
  32 F= -.77029182E+03 E0= -.77029182E+03  d E =-.770292E+03
   1 F= -.77033787E+03 E0= -.77033787E+03  d E =-.119691E-17

       N       E                     dE             d eps       ncg     rms          rms(c)
...
DAV:   8    -0.770338887269E+03   -0.15816E-02   -0.23992E-02   712   0.479E-01    0.218E-01
DAV:   9    -0.770338236816E+03    0.65045E-03   -0.21104E-03   672   0.185E-01    0.135E-01
DAV:  10    -0.770338321154E+03   -0.84337E-04   -0.89609E-03   640   0.335E-01    0.161E-01
DAV:  11    -0.770337920055E+03    0.40110E-03   -0.16522E-03   688   0.186E-01    0.954E-02
DAV:  12    -0.770337858936E+03    0.61119E-04   -0.17650E-03   560   0.141E-01    0.235E-02
DAV:  13    -0.770337867336E+03   -0.84006E-05   -0.21256E-04   336   0.668E-02
   1 F= -.77033787E+03 E0= -.77033787E+03  d E =-.119691E-17

  free  energy   TOTEN  =      -770.33786734 eV
  energy  without entropy=     -770.33786734  energy(sigma->0) =     -770.33786734
```

It has 2 electrons more than the nominal charges would give. It started from PET-MAD's structure, slightly shaken. In 34 steps F fell by 0.95 eV, E0 ended at −770.3379 eV, and the largest force ended at 0.319 eV/Å. Its electrons are even in number, and this run had no unpaired spins.

Its atoms are B 1 to 13, O 14 to 19, F 20 to 67 and Sn 68 to 79. These are the relaxed atoms nearest to the defect, and any others that moved far.

| Atom | From the defect (Å) | Offset x, y, z (Å) | Moved (Å) |
|---|---|---|---|
| B13 (the defect's) | 0.00 | 0.00 0.00 0.00 |  |
| F57 | 1.33 | −0.70 −0.14 1.13 | 0.57 |
| F62 | 1.39 | −0.74 −0.57 −1.03 | 0.38 |
| F35 | 2.33 | 1.30 −1.89 0.44 | 0.20 |
| Sn71 | 2.37 | 1.97 1.01 −0.85 | 0.75 |
| F64 | 2.72 | −1.05 2.41 0.70 | 0.51 |
| F31 | 2.93 | 1.73 −0.93 −2.17 | 0.28 |
| F61 | 3.09 | −1.37 1.78 −2.12 | 0.21 |
| F66 | 3.24 | 0.78 1.47 −2.77 | 0.15 |
| Sn76 | 3.34 | 0.84 1.50 2.86 | 0.10 |
| F28 | 3.35 | −1.32 −3.04 −0.51 | 0.14 |
| F60 | 3.37 | 0.69 3.26 −0.54 | 0.27 |
| Sn79 | 3.40 | −3.26 0.44 −0.84 | 0.33 |
| F58 | 3.48 | 0.26 −1.53 3.11 | 0.27 |
| F67 | 3.54 | −2.98 −1.83 0.51 | 0.32 |
| B9 | 3.75 | −1.05 −2.02 2.98 | 0.83 |
| F32 | 4.60 | 3.95 2.18 0.87 | 0.31 |
| F29 | 5.14 | 3.52 2.44 −2.84 | 0.88 |
| F22 | 5.25 | −1.16 −3.02 4.13 | 0.54 |
| B3 | 5.83 | 4.25 1.56 −3.67 | 0.40 |
| F33 | 6.69 | −2.21 −4.01 −4.87 | 0.79 |
| Sn69 | 6.78 | −3.68 −2.69 5.02 | 0.41 |

These pairs are much closer than any of their kind in the perfect crystal: Sn–B at 2.37 Å.

VASP's levels round the last filled one were these, in eV.

```
 k-point     1 :       0.2300    0.2700   -0.2500
  band No.  band energies     occupation
    284       0.9073      2.00000
    285       0.9835      2.00000
    286       1.1491      2.00000
    287       1.2717      2.00000
    288       1.4519      2.00000
    289       3.1769      2.00000
    290       6.0456      0.00000
    291       6.0912      0.00000
    292       6.1929      0.00000
    293       6.2821      0.00000
    294       6.3410      0.00000
    295       6.5010      0.00000
```

The mean potential at the atoms differs from the perfect cell's so that −0.046 eV is added to each, and the perfect cell's highest filled level, 1.199 eV, is taken away. The shares are from VASP's projections on the atoms.

| Band | Level (eV) | Filling | Atoms spanned | Largest shares |
|---|---|---|---|---|
| 288 | 0.21 | 1.00 | 5.7 | Sn70 38%, Sn75 12%, F30 7% |
| 289 | 1.93 | 1.00 | 3.2 | Sn71 50%, B13 24%, F62 4% |
| 290 | 4.80 | 0.00 | 12.6 | Sn68 17%, Sn74 13%, Sn69 12% |

VASP's potentials at the atoms were these, in eV.

```
       1 -32.6168       2 -32.6050       3 -32.3964       4 -32.5855       5 -32.5574
       6 -32.6999       7 -32.7890       8 -32.4206       9 -32.7921      10 -32.8051
      11 -32.7299      12 -32.5339      13 -32.1108      14 -76.5547      15 -76.3770
      16 -76.3865      17 -76.6647      18 -76.3915      19 -76.7569      20 -81.3756
      21 -81.5756      22 -82.1029      23 -81.2373      24 -81.6166      25 -81.4876
      26 -81.6381      27 -81.6609      28 -81.1666      29 -81.0579      30 -81.1748
      31 -80.6774      32 -81.5558      33 -81.1650      34 -81.5930      35 -81.1700
      36 -81.4348      37 -81.3286      38 -81.5478      39 -81.0582      40 -81.6838
      41 -81.3569      42 -81.7282      43 -81.5895      44 -81.3081      45 -81.4734
      46 -81.6670      47 -81.4081      48 -81.3329      49 -81.6862      50 -82.0361
      51 -81.6061      52 -81.4438      53 -81.4939      54 -81.4678      55 -81.4287
      56 -81.7851      57 -82.6151      58 -81.7457      59 -81.7200      60 -81.5151
      61 -81.3676      62 -83.1418      63 -81.4130      64 -81.1916      65 -81.5140
      66 -81.8918      67 -81.4044      68-109.5772      69-109.5508      70-108.8776
      71-108.3016      72-109.3190      73-109.5074      74-109.3258      75-109.2264
      76-109.3504      77-109.5589      78-109.6681      79-109.5468
```

The point-charge model gives +0.164 eV for the images. Beyond 4.63 Å the 44 far atoms' potentials differ from the model's by +0.044 V, with a scatter of 0.229 V. So E_corr = 0.164 − (+1)(0.044) = +0.120 eV.

E_defect − E_perfect = −770.3379 − (−762.5301) = −7.808 eV.

With the second sampling of k the same atoms gave this.

```
   1 F= -.77032742E+03 E0= -.77032742E+03  d E =-.523854E-26
```

There the difference is −770.3274 − (−762.5034) = −7.824 eV. The error bar is √(0.016² + 0.229² + 0.023²), which is rounded to 0.23 eV.

Against the pure elements, with E_F = 0, E_f = −7.808 + (0.120) − (−7.321) + (+1)(0.896) = 0.53 ± 0.23 eV. It becomes 0.53 − (−3.25) = 3.78 eV when F-rich and 0.53 − (−0.78) = 1.30 eV when F-poor.

##### Its transition levels

Its lowest states cross where E_F = (−2.54 − (−5.57))/1 = 3.04 eV, from +3 to +2 and E_F = (0.53 − (−2.54))/1 = 3.07 eV, from +2 to +1.

#### The B-on-Sn antisite, on site Sn1

##### Charge 0

VASP printed this energy after each step of the relaxation, in eV, and then these last iterations.

```
   1 F= -.74243777E+03 E0= -.74243777E+03  d E =-.773886E-36  mag=     1.0000
   1 F= -.74294546E+03 E0= -.74294546E+03  d E =-.742945E+03  mag=     1.0000
   2 F= -.74296434E+03 E0= -.74296434E+03  d E =-.742964E+03  mag=     1.0000
   3 F= -.74321244E+03 E0= -.74321244E+03  d E =-.743212E+03  mag=     1.0000
   4 F= -.74287876E+03 E0= -.74287876E+03  d E =-.742879E+03  mag=     1.0000
   5 F= -.74368323E+03 E0= -.74368323E+03  d E =-.743683E+03  mag=     1.0000
   6 F= -.74357534E+03 E0= -.74357534E+03  d E =-.743575E+03  mag=     1.0000
   7 F= -.74389234E+03 E0= -.74389234E+03  d E =-.743892E+03  mag=     1.0000
   8 F= -.74380143E+03 E0= -.74380143E+03  d E =-.743801E+03  mag=     1.0000
   9 F= -.74398498E+03 E0= -.74398498E+03  d E =-.743985E+03  mag=     1.0000
  10 F= -.74396367E+03 E0= -.74396367E+03  d E =-.743964E+03  mag=     1.0000
  11 F= -.74402248E+03 E0= -.74402248E+03  d E =-.744022E+03  mag=     1.0000
  12 F= -.74402380E+03 E0= -.74402380E+03  d E =-.744024E+03  mag=     1.0000
  13 F= -.74400537E+03 E0= -.74400537E+03  d E =-.744005E+03  mag=     1.0000
  14 F= -.74399531E+03 E0= -.74399531E+03  d E =-.743995E+03  mag=     1.0000
  15 F= -.74400102E+03 E0= -.74400102E+03  d E =-.744001E+03  mag=     1.0000
  16 F= -.74394843E+03 E0= -.74394843E+03  d E =-.743948E+03  mag=     1.0000
  17 F= -.74408097E+03 E0= -.74408097E+03  d E =-.744081E+03  mag=     1.0000
  18 F= -.74409289E+03 E0= -.74409289E+03  d E =-.744093E+03  mag=     1.0000
  19 F= -.74407179E+03 E0= -.74407179E+03  d E =-.744072E+03  mag=     1.0000
  20 F= -.74413670E+03 E0= -.74413670E+03  d E =-.744137E+03  mag=     1.0000
  21 F= -.74415395E+03 E0= -.74415395E+03  d E =-.744154E+03  mag=     1.0000
  22 F= -.74413367E+03 E0= -.74413367E+03  d E =-.744134E+03  mag=     1.0000
  23 F= -.74417140E+03 E0= -.74417140E+03  d E =-.744171E+03  mag=     1.0000
  24 F= -.74416192E+03 E0= -.74416192E+03  d E =-.744162E+03  mag=     1.0000
  25 F= -.74417622E+03 E0= -.74417622E+03  d E =-.744176E+03  mag=     1.0000
  26 F= -.74416426E+03 E0= -.74416426E+03  d E =-.744164E+03  mag=     1.0000
  27 F= -.74417639E+03 E0= -.74417639E+03  d E =-.744176E+03  mag=     1.0000
  28 F= -.74413867E+03 E0= -.74413867E+03  d E =-.744139E+03  mag=     1.0000
  29 F= -.74417904E+03 E0= -.74417904E+03  d E =-.744179E+03  mag=     1.0000
  30 F= -.74417843E+03 E0= -.74417843E+03  d E =-.744178E+03  mag=     1.0000
  31 F= -.74418318E+03 E0= -.74418318E+03  d E =-.744183E+03  mag=     1.0000
  32 F= -.74417947E+03 E0= -.74417947E+03  d E =-.744179E+03  mag=     1.0000
  33 F= -.74418582E+03 E0= -.74418582E+03  d E =-.744186E+03  mag=     1.0000
  34 F= -.74417923E+03 E0= -.74417923E+03  d E =-.744179E+03  mag=     1.0000
  35 F= -.74418754E+03 E0= -.74418754E+03  d E =-.744188E+03  mag=     1.0000
  36 F= -.74418252E+03 E0= -.74418252E+03  d E =-.744183E+03  mag=     1.0000
  37 F= -.74418854E+03 E0= -.74418854E+03  d E =-.744189E+03  mag=     1.0000
  38 F= -.74418458E+03 E0= -.74418458E+03  d E =-.744185E+03  mag=     1.0000
   1 F= -.74418459E+03 E0= -.74418459E+03  d E =-.116278E-28  mag=     1.0000

       N       E                     dE             d eps       ncg     rms          rms(c)
DAV:   1    -0.744184593457E+03   -0.74418E+03   -0.39931E-07   640   0.141E-03    0.477E-04
DAV:   2    -0.744184593445E+03    0.11409E-07   -0.80075E-08   640   0.878E-04    0.499E-04
DAV:   3    -0.744184593437E+03    0.84037E-08   -0.26964E-08   640   0.474E-04    0.571E-04
DAV:   4    -0.744184593444E+03   -0.67303E-08   -0.13466E-08   640   0.327E-04
   1 F= -.74418459E+03 E0= -.74418459E+03  d E =-.116278E-28  mag=     1.0000

  free  energy   TOTEN  =      -744.18459344 eV
  energy  without entropy=     -744.18459344  energy(sigma->0) =     -744.18459344
```

It has 1 electron more than the nominal charges would give. It started from PET-MAD's structure, with the bonds round one or two ions bent to hold the extra charge, slightly shaken. In 40 steps F fell by 1.75 eV, E0 ended at −744.1846 eV, and the largest force ended at 0.124 eV/Å. The cell's moment is 1.00 μB.

Its atoms are B 1 to 13, O 14 to 19, F 20 to 67 and Sn 68 to 78. These are the relaxed atoms nearest to the defect, and any others that moved far or hold much spin, with the moments that VASP found in their spheres.

| Atom | From the defect (Å) | Offset x, y, z (Å) | Moved (Å) | Moment (μB) |
|---|---|---|---|---|
| B13 (the defect's) | 0.00 | 0.00 0.00 0.00 | 1.46 | 0.12 |
| F55 | 1.35 | −0.75 −1.10 −0.22 | 0.83 | 0.04 |
| F54 | 1.37 | 1.07 −0.16 0.83 | 0.56 | 0.05 |
| O18 | 1.45 | 0.23 0.88 −1.12 | 0.56 | 0.03 |
| B5 | 2.50 | 0.99 2.16 −0.78 | 0.14 | 0.00 |
| Sn76 | 2.61 | −1.45 1.10 1.87 | 0.39 | 0.28 |
| B12 | 2.69 | −0.28 0.69 −2.59 | 0.30 | 0.00 |
| F37 | 2.79 | 0.37 2.74 0.33 | 0.32 | 0.00 |
| F64 | 2.87 | −1.01 −0.47 −2.65 | 0.30 | 0.00 |
| F42 | 2.97 | 2.31 1.82 −0.45 | 0.21 | 0.00 |
| F26 | 3.02 | −2.17 2.07 −0.31 | 0.12 | 0.01 |
| F52 | 3.24 | 0.27 −2.54 1.99 | 0.19 | 0.00 |
| F59 | 3.27 | −1.52 −1.24 2.62 | 0.11 | 0.00 |
| F38 | 3.50 | −3.30 0.16 1.14 | 0.31 | 0.01 |
| F60 | 3.58 | 0.83 0.63 −3.42 | 0.43 | 0.00 |

These pairs are much closer than any of their kind in the perfect crystal: B–Sn at 2.61 Å.

VASP's levels round the last filled one were these, in eV.

```
 spin component 1
 k-point     1 :       0.2300    0.2700   -0.2500
  band No.  band energies     occupation
    278       0.5301      1.00000
    279       0.6152      1.00000
    280       0.7526      1.00000
    281       0.8150      1.00000
    282       0.9102      1.00000
    283       2.9299      1.00000
    284       5.7622      0.00000
    285       5.9228      0.00000
    286       6.0093      0.00000
    287       6.1190      0.00000
    288       6.2780      0.00000
    289       6.3296      0.00000
 spin component 2
 k-point     1 :       0.2300    0.2700   -0.2500
  band No.  band energies     occupation
    277       0.2578      1.00000
    278       0.5507      1.00000
    279       0.6445      1.00000
    280       0.7793      1.00000
    281       0.8201      1.00000
    282       0.9142      1.00000
    283       4.5060      0.00000
    284       5.7956      0.00000
    285       5.9455      0.00000
    286       6.0175      0.00000
    287       6.1288      0.00000
    288       6.3045      0.00000
```

The mean potential at the atoms differs from the perfect cell's so that +0.326 eV is added to each, and the perfect cell's highest filled level, 1.199 eV, is taken away. The shares are from VASP's projections on the atoms.

| Spin | Band | Level (eV) | Filling | Atoms spanned | Largest shares |
|---|---|---|---|---|---|
| up | 283 | 2.06 | 1.00 | 4.1 | Sn76 45%, B13 15%, Sn70 8% |
| up | 284 | 4.89 | 0.00 | 16.6 | Sn72 11%, Sn76 10%, Sn73 9% |
| down | 282 | 0.04 | 1.00 | 13.4 | Sn68 16%, Sn77 15%, Sn73 10% |
| down | 283 | 3.63 | 0.00 | 3.5 | Sn76 50%, B13 12%, Sn70 11% |

E_defect − E_perfect = −744.1846 − (−762.5301) = 18.346 eV.

With the second sampling of k the same atoms gave this.

```
   1 F= -.74416337E+03 E0= -.74416337E+03  d E =-.558933E-13  mag=     1.0000
```

There the difference is −744.1634 − (−762.5034) = 18.340 eV. The error bar is √(0.006² + 0.010²), which is rounded to 0.01 eV.

Against the pure elements, with E_F = 0, E_f = 18.346 + (−24.338) − (−7.321) = 1.33 ± 0.01 eV. It becomes 1.33 + (−1.65) − (−3.25) = 2.93 eV when F-rich and 1.33 + (0.00) − (−0.78) = 2.10 eV when F-poor.

##### Charge −1

VASP printed this energy after each step of the relaxation, in eV, and then these last iterations.

```
   1 F= -.73615524E+03 E0= -.73615524E+03  d E =-.113301E-15
   1 F= -.73670618E+03 E0= -.73670618E+03  d E =-.736706E+03
   2 F= -.73701019E+03 E0= -.73701019E+03  d E =-.737010E+03
   3 F= -.73749263E+03 E0= -.73749263E+03  d E =-.737493E+03
   4 F= -.73745891E+03 E0= -.73745891E+03  d E =-.737459E+03
   5 F= -.73773682E+03 E0= -.73773682E+03  d E =-.737737E+03
   6 F= -.73815070E+03 E0= -.73815070E+03  d E =-.738151E+03
   7 F= -.73833082E+03 E0= -.73833082E+03  d E =-.738331E+03
   8 F= -.73870733E+03 E0= -.73870733E+03  d E =-.738707E+03
   9 F= -.73894779E+03 E0= -.73894779E+03  d E =-.738948E+03
  10 F= -.73884750E+03 E0= -.73884750E+03  d E =-.738847E+03
  11 F= -.73922264E+03 E0= -.73922264E+03  d E =-.739223E+03
  12 F= -.73899469E+03 E0= -.73899469E+03  d E =-.738995E+03
  13 F= -.73936367E+03 E0= -.73936367E+03  d E =-.739364E+03
  14 F= -.73888478E+03 E0= -.73888478E+03  d E =-.738885E+03
  15 F= -.73944498E+03 E0= -.73944498E+03  d E =-.739445E+03
  16 F= -.73927115E+03 E0= -.73927115E+03  d E =-.739271E+03
  17 F= -.73950043E+03 E0= -.73950043E+03  d E =-.739500E+03
  18 F= -.73940983E+03 E0= -.73940983E+03  d E =-.739410E+03
  19 F= -.73951264E+03 E0= -.73951264E+03  d E =-.739513E+03
  20 F= -.73946134E+03 E0= -.73946134E+03  d E =-.739461E+03
  21 F= -.73953242E+03 E0= -.73953242E+03  d E =-.739532E+03
  22 F= -.73950812E+03 E0= -.73950812E+03  d E =-.739508E+03
  23 F= -.73954044E+03 E0= -.73954044E+03  d E =-.739540E+03
  24 F= -.73953028E+03 E0= -.73953028E+03  d E =-.739530E+03
  25 F= -.73953566E+03 E0= -.73953566E+03  d E =-.739536E+03
  26 F= -.73952132E+03 E0= -.73952132E+03  d E =-.739521E+03
  27 F= -.73952872E+03 E0= -.73952872E+03  d E =-.739529E+03
  28 F= -.73946331E+03 E0= -.73946331E+03  d E =-.739463E+03
  29 F= -.73954007E+03 E0= -.73954007E+03  d E =-.739540E+03
  30 F= -.73950071E+03 E0= -.73950071E+03  d E =-.739501E+03
   1 F= -.73954006E+03 E0= -.73954006E+03  d E =-.100039E-41

       N       E                     dE             d eps       ncg     rms          rms(c)
...
DAV:   6    -0.739543456547E+03    0.46309E-03   -0.55698E-02   624   0.717E-01    0.485E-01
DAV:   7    -0.739539936534E+03    0.35200E-02   -0.32537E-02   712   0.655E-01    0.107E-01
DAV:   8    -0.739540443422E+03   -0.50689E-03   -0.84210E-03   728   0.267E-01    0.151E-01
DAV:   9    -0.739540133428E+03    0.30999E-03   -0.92413E-04   608   0.130E-01    0.846E-02
DAV:  10    -0.739540114816E+03    0.18611E-04   -0.21882E-03   584   0.145E-01    0.599E-02
DAV:  11    -0.739540061519E+03    0.53298E-04   -0.28662E-04   376   0.896E-02
   1 F= -.73954006E+03 E0= -.73954006E+03  d E =-.100039E-41

  free  energy   TOTEN  =      -739.54006152 eV
  energy  without entropy=     -739.54006152  energy(sigma->0) =     -739.54006152
```

It has 2 electrons more than the nominal charges would give. It started from the perfect crystal's positions, slightly shaken. In 32 steps F fell by 3.38 eV, E0 ended at −739.5401 eV, and the largest force ended at 0.312 eV/Å. Its electrons are even in number, and this run had no unpaired spins.

Its atoms are B 1 to 13, O 14 to 19, F 20 to 67 and Sn 68 to 78. These are the relaxed atoms nearest to the defect, and any others that moved far.

| Atom | From the defect (Å) | Offset x, y, z (Å) | Moved (Å) |
|---|---|---|---|
| B13 (the defect's) | 0.00 | 0.00 0.00 0.00 | 0.85 |
| F54 | 1.33 | 0.10 −0.06 1.33 | 1.32 |
| O18 | 1.46 | −0.48 1.31 −0.42 | 0.23 |
| Sn71 | 2.47 | 0.63 −1.35 −1.97 | 1.03 |
| B12 | 2.49 | −1.20 1.28 −1.76 | 0.19 |
| B5 | 2.58 | 0.02 2.56 0.30 | 0.21 |
| F64 | 2.66 | −2.00 0.14 −1.75 | 0.31 |
| F42 | 2.74 | 1.34 2.30 0.67 | 0.30 |
| F55 | 2.80 | −2.55 0.07 1.16 | 0.30 |
| F23 | 2.93 | 2.62 0.03 1.30 | 0.35 |
| F60 | 2.99 | −0.21 1.16 −2.75 | 0.13 |
| F32 | 3.16 | 2.79 0.11 −1.47 | 0.09 |
| F37 | 3.22 | −0.74 2.78 1.44 | 0.38 |
| F57 | 3.35 | −2.15 −2.48 −0.65 | 0.05 |
| Sn76 | 4.00 | −2.49 1.37 2.82 | 0.44 |

These pairs are much closer than any of their kind in the perfect crystal: Sn–B at 2.47 Å.

VASP's levels round the last filled one were these, in eV.

```
 k-point     1 :       0.2300    0.2700   -0.2500
  band No.  band energies     occupation
    278       0.6733      2.00000
    279       0.7922      2.00000
    280       1.0346      2.00000
    281       1.0997      2.00000
    282       1.2726      2.00000
    283       2.4520      2.00000
    284       5.5397      0.00000
    285       5.7914      0.00000
    286       5.9253      0.00000
    287       6.0880      0.00000
    288       6.1941      0.00000
    289       6.2504      0.00000
```

The mean potential at the atoms differs from the perfect cell's so that +0.314 eV is added to each, and the perfect cell's highest filled level, 1.199 eV, is taken away. The shares are from VASP's projections on the atoms.

| Band | Level (eV) | Filling | Atoms spanned | Largest shares |
|---|---|---|---|---|
| 280 | 0.15 | 1.00 | 10.2 | Sn74 24%, Sn78 15%, F63 6% |
| 281 | 0.22 | 1.00 | 16.1 | Sn75 14%, Sn70 10%, Sn77 10% |
| 282 | 0.39 | 1.00 | 7.4 | Sn77 25%, Sn70 24%, F31 9% |
| 283 | 1.57 | 1.00 | 3.2 | Sn71 47%, B13 29%, F54 6% |
| 284 | 4.66 | 0.00 | 3.7 | Sn71 50%, B13 14%, F32 3% |

VASP's potentials at the atoms were these, in eV.

```
       1 -33.3180       2 -32.9947       3 -32.8626       4 -33.2439       5 -33.5789
       6 -32.9306       7 -33.1019       8 -33.0412       9 -33.1677      10 -32.9181
      11 -32.5310      12 -33.6776      13 -32.2651      14 -77.0913      15 -76.7951
      16 -77.0692      17 -76.9570      18 -78.4649      19 -76.7439      20 -81.6275
      21 -82.0773      22 -82.0634      23 -81.4525      24 -81.9303      25 -82.3646
      26 -82.2140      27 -81.9960      28 -81.8767      29 -81.2898      30 -81.1937
      31 -80.9609      32 -82.1715      33 -81.8042      34 -82.0141      35 -81.8925
      36 -81.7279      37 -82.2455      38 -82.0468      39 -81.7145      40 -81.5068
      41 -82.0922      42 -82.2462      43 -81.8460      44 -81.7668      45 -81.9294
      46 -81.3626      47 -81.5241      48 -81.7679      49 -81.8894      50 -82.1580
      51 -82.4526      52 -81.3764      53 -82.0946      54 -82.6874      55 -81.3492
      56 -81.7724      57 -81.7828      58 -82.1224      59 -82.2124      60 -82.3725
      61 -81.3751      62 -81.2894      63 -81.3485      64 -82.1436      65 -81.4618
      66 -80.9628      67 -82.1332      68-109.8067      69-110.0034      70-109.2665
      71-109.3280      72-109.7745      73-109.9692      74-109.4819      75-109.6565
      76-110.0056      77-109.3623      78-109.6347
```

The point-charge model gives +0.164 eV for the images. Beyond 4.63 Å the 47 far atoms' potentials differ from the model's by +0.117 V, with a scatter of 0.316 V. So E_corr = 0.164 − (−1)(0.117) = +0.281 eV.

E_defect − E_perfect = −739.5401 − (−762.5301) = 22.990 eV.

With the second sampling of k the same atoms gave this.

```
   1 F= -.73951774E+03 E0= -.73951774E+03  d E =-.166989E-33
```

There the difference is −739.5177 − (−762.5034) = 22.986 eV. The error bar is √(0.004² + 0.316² + 0.006²), which is rounded to 0.32 eV.

Against the pure elements, with E_F = 0, E_f = 22.990 + (0.281) + (−24.338) − (−7.321) + (−1)(0.896) = 5.36 ± 0.32 eV. It becomes 5.36 + (−1.65) − (−3.25) = 6.96 eV when F-rich and 5.36 + (0.00) − (−0.78) = 6.13 eV when F-poor.

##### Its transition levels

Its lowest states cross where E_F = (5.36 − (1.33))/1 = 4.03 eV, from 0 to −1. This leaves out charge +1, for which no run reached a usable energy, and which could add a level or replace one.

#### The O vacancy, on site O1

##### Charge +2, from the atoms of charge +1

VASP printed this energy after each step of the relaxation, in eV, and then these last iterations.

```
   1 F= -.75532271E+03 E0= -.75532271E+03  d E =-.977460E-14
   1 F= -.75675921E+03 E0= -.75675921E+03  d E =-.756759E+03
   2 F= -.75695817E+03 E0= -.75695817E+03  d E =-.756958E+03
   3 F= -.75747630E+03 E0= -.75747630E+03  d E =-.757476E+03
   4 F= -.75731759E+03 E0= -.75731759E+03  d E =-.757318E+03
   5 F= -.75801728E+03 E0= -.75801728E+03  d E =-.758017E+03
   6 F= -.75791079E+03 E0= -.75791079E+03  d E =-.757911E+03
   7 F= -.75825461E+03 E0= -.75825461E+03  d E =-.758255E+03
   8 F= -.75814385E+03 E0= -.75814385E+03  d E =-.758144E+03
   9 F= -.75837450E+03 E0= -.75837450E+03  d E =-.758374E+03
  10 F= -.75845400E+03 E0= -.75845400E+03  d E =-.758454E+03
  11 F= -.75833505E+03 E0= -.75833505E+03  d E =-.758335E+03
  12 F= -.75850783E+03 E0= -.75850783E+03  d E =-.758508E+03
  13 F= -.75848748E+03 E0= -.75848748E+03  d E =-.758487E+03
  14 F= -.75854775E+03 E0= -.75854775E+03  d E =-.758548E+03
  15 F= -.75857876E+03 E0= -.75857876E+03  d E =-.758579E+03
  16 F= -.75854649E+03 E0= -.75854649E+03  d E =-.758546E+03
  17 F= -.75860748E+03 E0= -.75860748E+03  d E =-.758607E+03
  18 F= -.75861367E+03 E0= -.75861367E+03  d E =-.758614E+03
  19 F= -.75857814E+03 E0= -.75857814E+03  d E =-.758578E+03
  20 F= -.75864144E+03 E0= -.75864144E+03  d E =-.758641E+03
  21 F= -.75860797E+03 E0= -.75860797E+03  d E =-.758608E+03
  22 F= -.75866569E+03 E0= -.75866569E+03  d E =-.758666E+03
  23 F= -.75865864E+03 E0= -.75865864E+03  d E =-.758659E+03
  24 F= -.75866885E+03 E0= -.75866885E+03  d E =-.758669E+03
  25 F= -.75862527E+03 E0= -.75862527E+03  d E =-.758625E+03
  26 F= -.75868542E+03 E0= -.75868542E+03  d E =-.758685E+03
  27 F= -.75869355E+03 E0= -.75869355E+03  d E =-.758694E+03
  28 F= -.75866696E+03 E0= -.75866696E+03  d E =-.758667E+03
  29 F= -.75869713E+03 E0= -.75869713E+03  d E =-.758697E+03
  30 F= -.75868096E+03 E0= -.75868096E+03  d E =-.758681E+03
  31 F= -.75869600E+03 E0= -.75869600E+03  d E =-.758696E+03
  32 F= -.75866331E+03 E0= -.75866331E+03  d E =-.758663E+03
  33 F= -.75869340E+03 E0= -.75869340E+03  d E =-.758693E+03
  34 F= -.75869183E+03 E0= -.75869183E+03  d E =-.758692E+03
   1 F= -.75869180E+03 E0= -.75869180E+03  d E =-.929399E-11

       N       E                     dE             d eps       ncg     rms          rms(c)
DAV:   1    -0.758691815108E+03   -0.75869E+03   -0.34190E-04   400   0.958E-02    0.278E-02
DAV:   2    -0.758691798406E+03    0.16703E-04   -0.99196E-05   320   0.514E-02    0.168E-02
DAV:   3    -0.758691803442E+03   -0.50367E-05   -0.19442E-04   352   0.471E-02    0.165E-02
DAV:   4    -0.758691797445E+03    0.59975E-05   -0.36915E-05   320   0.311E-02
   1 F= -.75869180E+03 E0= -.75869180E+03  d E =-.929399E-11

  free  energy   TOTEN  =      -758.69179744 eV
  energy  without entropy=     -758.69179744  energy(sigma->0) =     -758.69179744
```

At this charge every ion could keep its nominal one. It started from an earlier relaxed structure of charge +1, whose atoms had ended in other places. In 36 steps F fell by 3.37 eV, E0 ended at −758.6918 eV, and the largest force ended at 0.368 eV/Å. Its electrons are even in number, and this run had no unpaired spins.

Its atoms are B 1 to 12, O 13 to 17, F 18 to 65 and Sn 66 to 77. These are the relaxed atoms nearest to the defect, and any others that moved far.

| Atom | From the defect (Å) | Offset x, y, z (Å) | Moved (Å) |
|---|---|---|---|
| F40 | 0.42 | 0.34 0.18 0.17 | 1.96 |
| B5 | 1.57 | 0.26 1.46 0.51 | 0.28 |
| B12 | 2.10 | −1.08 −0.35 −1.77 | 0.70 |
| F62 | 2.40 | −1.50 −1.45 −1.19 | 0.17 |
| F49 | 2.45 | −1.71 0.80 −1.56 | 0.19 |
| F39 | 2.46 | 0.50 2.38 −0.40 | 0.13 |
| F58 | 2.50 | 0.04 −0.35 −2.48 | 0.28 |
| F35 | 2.52 | −0.04 1.82 1.75 | 0.43 |
| Sn74 | 2.77 | 0.22 −2.33 1.49 | 0.53 |
| F52 | 2.87 | 0.28 −0.66 2.78 | 0.04 |
| F53 | 2.90 | −1.86 −1.48 1.66 | 0.12 |
| F24 | 3.15 | −2.71 1.12 1.16 | 0.11 |
| F65 | 3.38 | 2.94 0.81 −1.44 | 0.12 |
| F21 | 3.42 | 2.66 −1.31 1.70 | 0.06 |
| Sn69 | 4.20 | 1.19 −3.20 −2.44 | 0.32 |
| F51 | 4.20 | 3.60 1.48 1.58 | 0.57 |
| Sn73 | 4.51 | −1.20 3.34 −2.79 | 0.36 |
| F56 | 5.23 | −0.84 −4.95 1.44 | 0.48 |

F40 has moved to within 0.42 Å of the emptied site, so the defect has ended as F on the O site. Its own old place is the empty one.

VASP's levels round the last filled one were these, in eV.

```
 k-point     1 :       0.2300    0.2700   -0.2500
  band No.  band energies     occupation
    279       0.8032      2.00000
    280       0.9717      2.00000
    281       1.1225      2.00000
    282       1.2419      2.00000
    283       1.2748      2.00000
    284       1.3502      2.00000
    285       6.0279      0.00000
    286       6.1568      0.00000
    287       6.3112      0.00000
    288       6.3935      0.00000
    289       6.4826      0.00000
    290       6.5653      0.00000
```

The mean potential at the atoms differs from the perfect cell's so that +0.167 eV is added to each, and the perfect cell's highest filled level, 1.199 eV, is taken away. The shares are from VASP's projections on the atoms.

| Band | Level (eV) | Filling | Atoms spanned | Largest shares |
|---|---|---|---|---|
| 282 | 0.21 | 1.00 | 15.2 | Sn68 18%, Sn70 11%, Sn75 8% |
| 283 | 0.24 | 1.00 | 10.4 | Sn76 26%, Sn71 10%, Sn72 7% |
| 284 | 0.32 | 1.00 | 14.5 | Sn72 15%, Sn70 12%, Sn67 10% |
| 285 | 5.00 | 0.00 | 12.3 | Sn75 17%, Sn74 14%, Sn68 12% |

VASP's potentials at the atoms were these, in eV.

```
       1 -32.7147       2 -32.6515       3 -32.7417       4 -32.7133       5 -34.6529
       6 -32.6640       7 -32.8084       8 -32.6275       9 -32.6515      10 -33.0032
      11 -32.6307      12 -34.3027      13 -76.6081      14 -76.5522      15 -76.6526
      16 -76.7354      17 -76.6661      18 -81.2964      19 -81.6220      20 -81.3037
      21 -81.3774      22 -81.4917      23 -81.4250      24 -81.7049      25 -81.8969
      26 -81.5689      27 -81.4865      28 -81.2119      29 -81.2858      30 -81.5166
      31 -81.6627      32 -81.9552      33 -81.6560      34 -81.3299      35 -83.4126
      36 -81.4858      37 -81.2134      38 -81.4240      39 -83.5027      40 -83.7963
      41 -81.7825      42 -81.3907      43 -81.8904      44 -81.1189      45 -81.2955
      46 -81.3611      47 -81.6436      48 -81.6974      49 -83.2070      50 -82.2414
      51 -81.6279      52 -81.2507      53 -81.4031      54 -81.6537      55 -81.3689
      56 -81.6190      57 -82.1802      58 -83.2406      59 -81.5183      60 -80.9717
      61 -81.1457      62 -83.1728      63 -81.4828      64 -81.4342      65 -81.7312
      66-109.2255      67-109.4725      68-109.2630      69-109.3901      70-109.1859
      71-109.4391      72-109.2465      73-109.4741      74-109.6555      75-109.6157
      76-109.1136      77-109.3310
```

The point-charge model gives +0.656 eV for the images. Beyond 4.63 Å the 51 far atoms' potentials differ from the model's by +0.103 V, with a scatter of 0.242 V. So E_corr = 0.656 − (+2)(0.103) = +0.450 eV.

E_defect − E_perfect = −758.6918 − (−762.5301) = 3.838 eV.

With the second sampling of k the same atoms gave this.

```
   1 F= -.75866193E+03 E0= -.75866193E+03  d E =-.153000E-20
```

There the difference is −758.6619 − (−762.5034) = 3.841 eV. The error bar is √(0.003² + 0.483² + 0.011²), which is rounded to 0.49 eV.

Against the pure elements, with E_F = 0, E_f = 3.838 + (0.450) + (−5.676) + (+2)(0.896) = 0.40 ± 0.49 eV. It becomes 0.40 + (−2.21) = −1.80 eV when F-rich and 0.40 + (−3.86) = −3.45 eV when F-poor.

##### Charge +2, another start

VASP printed this energy after each step of the relaxation, in eV, and then these last iterations.

```
   1 F= -.75284110E+03 E0= -.75283894E+03  d E =-.432679E-02
   1 F= -.75527254E+03 E0= -.75527254E+03  d E =-.755273E+03
   2 F= -.75625430E+03 E0= -.75625430E+03  d E =-.756254E+03
   3 F= -.75485266E+03 E0= -.75485266E+03  d E =-.754853E+03
   4 F= -.75712597E+03 E0= -.75712597E+03  d E =-.757126E+03
   5 F= -.75709587E+03 E0= -.75709587E+03  d E =-.757096E+03
   6 F= -.75781585E+03 E0= -.75781585E+03  d E =-.757816E+03
   7 F= -.75749348E+03 E0= -.75749348E+03  d E =-.757493E+03
   8 F= -.75804227E+03 E0= -.75804227E+03  d E =-.758042E+03
   9 F= -.75814006E+03 E0= -.75814006E+03  d E =-.758140E+03
  10 F= -.75772742E+03 E0= -.75772742E+03  d E =-.757727E+03
  11 F= -.75828769E+03 E0= -.75828769E+03  d E =-.758288E+03
  12 F= -.75787020E+03 E0= -.75787020E+03  d E =-.757870E+03
  13 F= -.75835653E+03 E0= -.75835653E+03  d E =-.758357E+03
  14 F= -.75835513E+03 E0= -.75835513E+03  d E =-.758355E+03
  15 F= -.75832454E+03 E0= -.75832454E+03  d E =-.758325E+03
  16 F= -.75839806E+03 E0= -.75839806E+03  d E =-.758398E+03
  17 F= -.75840406E+03 E0= -.75840406E+03  d E =-.758404E+03
  18 F= -.75837455E+03 E0= -.75837455E+03  d E =-.758375E+03
  19 F= -.75842617E+03 E0= -.75842617E+03  d E =-.758426E+03
  20 F= -.75841064E+03 E0= -.75841064E+03  d E =-.758411E+03
  21 F= -.75842136E+03 E0= -.75842136E+03  d E =-.758421E+03
  22 F= -.75836842E+03 E0= -.75836842E+03  d E =-.758368E+03
  23 F= -.75843636E+03 E0= -.75843636E+03  d E =-.758436E+03
  24 F= -.75840751E+03 E0= -.75840751E+03  d E =-.758408E+03
  25 F= -.75844375E+03 E0= -.75844375E+03  d E =-.758444E+03
  26 F= -.75844283E+03 E0= -.75844283E+03  d E =-.758443E+03
  27 F= -.75844421E+03 E0= -.75844421E+03  d E =-.758444E+03
  28 F= -.75844349E+03 E0= -.75844349E+03  d E =-.758443E+03
  29 F= -.75843240E+03 E0= -.75843240E+03  d E =-.758432E+03
  30 F= -.75843194E+03 E0= -.75843194E+03  d E =-.758432E+03
  31 F= -.75842723E+03 E0= -.75842723E+03  d E =-.758427E+03
  32 F= -.75843182E+03 E0= -.75843182E+03  d E =-.758432E+03
   1 F= -.75843180E+03 E0= -.75843180E+03  d E =-.352631E-27

       N       E                     dE             d eps       ncg     rms          rms(c)
DAV:   1    -0.758431805881E+03   -0.75843E+03   -0.38282E-04   400   0.123E-01    0.230E-02
DAV:   2    -0.758431805736E+03    0.14558E-06   -0.15608E-04   320   0.503E-02    0.200E-02
DAV:   3    -0.758431795175E+03    0.10561E-04   -0.73931E-05   320   0.384E-02    0.615E-03
DAV:   4    -0.758431795733E+03   -0.55838E-06   -0.27320E-05   320   0.222E-02
   1 F= -.75843180E+03 E0= -.75843180E+03  d E =-.352631E-27

  free  energy   TOTEN  =      -758.43179573 eV
  energy  without entropy=     -758.43179573  energy(sigma->0) =     -758.43179573
```

At this charge every ion could keep its nominal one. It started from the perfect crystal's positions, slightly shaken. In 34 steps F fell by 5.59 eV, E0 ended at −758.4318 eV, and the largest force ended at 0.329 eV/Å. Its electrons are even in number, and this run had no unpaired spins.

Its atoms are B 1 to 12, O 13 to 17, F 18 to 65 and Sn 66 to 77. These are the relaxed atoms nearest to the defect, and any others that moved far.

| Atom | From the defect (Å) | Offset x, y, z (Å) | Moved (Å) |
|---|---|---|---|
| F40 | 1.69 | 1.35 0.69 0.75 | 0.71 |
| B5 | 1.84 | 0.45 1.64 0.70 | 0.40 |
| B12 | 2.15 | −1.15 −0.36 −1.78 | 0.74 |
| F39 | 2.28 | 0.18 2.23 −0.46 | 0.33 |
| F58 | 2.37 | 0.05 −0.29 −2.35 | 0.19 |
| F62 | 2.40 | −1.52 −1.46 −1.16 | 0.19 |
| F49 | 2.63 | −1.88 0.73 −1.68 | 0.39 |
| F35 | 2.67 | −0.21 1.98 1.79 | 0.42 |
| Sn74 | 2.78 | 0.21 −2.35 1.48 | 0.54 |
| F52 | 2.82 | 0.18 −0.65 2.74 | 0.11 |
| F53 | 2.95 | −1.92 −1.52 1.65 | 0.15 |
| F24 | 3.12 | −2.71 1.07 1.13 | 0.11 |
| F65 | 3.42 | 2.96 0.85 −1.47 | 0.08 |
| F21 | 3.46 | 2.66 −1.40 1.71 | 0.06 |
| F51 | 4.44 | 3.81 1.54 1.68 | 0.32 |
| F56 | 5.26 | −0.68 −5.03 1.36 | 0.30 |

VASP's levels round the last filled one were these, in eV.

```
 k-point     1 :       0.2300    0.2700   -0.2500
  band No.  band energies     occupation
    279       0.7714      2.00000
    280       0.9559      2.00000
    281       1.0741      2.00000
    282       1.2302      2.00000
    283       1.2479      2.00000
    284       1.3049      2.00000
    285       5.8375      0.00000
    286       6.0577      0.00000
    287       6.2201      0.00000
    288       6.3429      0.00000
    289       6.4406      0.00000
    290       6.5161      0.00000
```

The mean potential at the atoms differs from the perfect cell's so that +0.153 eV is added to each, and the perfect cell's highest filled level, 1.199 eV, is taken away. The shares are from VASP's projections on the atoms.

| Band | Level (eV) | Filling | Atoms spanned | Largest shares |
|---|---|---|---|---|
| 282 | 0.18 | 1.00 | 17.2 | Sn68 16%, Sn76 9%, Sn72 8% |
| 283 | 0.20 | 1.00 | 15.6 | Sn76 17%, Sn68 11%, Sn71 8% |
| 284 | 0.26 | 1.00 | 15.6 | Sn77 15%, Sn70 13%, Sn72 9% |
| 285 | 4.79 | 0.00 | 5.6 | Sn74 40%, Sn75 6%, Sn69 6% |

VASP's potentials at the atoms were these, in eV.

```
       1 -32.7126       2 -32.6356       3 -32.7884       4 -32.7094       5 -34.2952
       6 -32.7032       7 -32.7387       8 -32.6423       9 -32.6333      10 -32.9798
      11 -32.6508      12 -34.2644      13 -76.5859      14 -76.5900      15 -76.6917
      16 -76.6892      17 -76.6775      18 -81.3282      19 -81.5419      20 -81.4426
      21 -81.3051      22 -81.4171      23 -81.4092      24 -81.7743      25 -81.8343
      26 -81.5915      27 -81.3934      28 -81.2771      29 -81.4659      30 -81.4878
      31 -81.7779      32 -82.1591      33 -81.7099      34 -81.3851      35 -83.2740
      36 -81.4807      37 -81.3023      38 -81.4741      39 -83.2203      40 -83.1963
      41 -81.8775      42 -81.3258      43 -81.6755      44 -81.0694      45 -81.3056
      46 -81.3666      47 -81.5304      48 -81.7501      49 -83.1492      50 -82.1893
      51 -81.5645      52 -81.1407      53 -81.2852      54 -81.7279      55 -81.3151
      56 -81.7189      57 -82.0170      58 -83.2309      59 -81.4412      60 -80.9120
      61 -81.3346      62 -83.1784      63 -81.4402      64 -81.5931      65 -81.7273
      66-109.2529      67-109.5935      68-109.2191      69-109.4125      70-109.3010
      71-109.4164      72-109.2905      73-109.4687      74-109.7532      75-109.5745
      76-109.1480      77-109.2769
```

The point-charge model gives +0.656 eV for the images. Beyond 4.63 Å the 50 far atoms' potentials differ from the model's by +0.121 V, with a scatter of 0.220 V. So E_corr = 0.656 − (+2)(0.121) = +0.414 eV.

E_defect − E_perfect = −758.4318 − (−762.5301) = 4.098 eV.

With the second sampling of k the same atoms gave this.

```
   1 F= -.75840657E+03 E0= -.75840657E+03  d E =-.485498E-35
```

There the difference is −758.4066 − (−762.5034) = 4.097 eV. The error bar is √(0.002² + 0.440² + 0.018²), which is rounded to 0.44 eV.

Against the pure elements, with E_F = 0, E_f = 4.098 + (0.414) + (−5.676) + (+2)(0.896) = 0.63 ± 0.44 eV. It becomes 0.63 + (−2.21) = −1.58 eV when F-rich and 0.63 + (−3.86) = −3.23 eV when F-poor. The first start shown for this charge has a formation energy lower by 0.224 eV, and that one counts.

##### Charge +1

VASP printed this energy after each step of the relaxation, in eV, and then these last iterations.

```
   1 F= -.75193198E+03 E0= -.75193198E+03  d E =-.410492E-34  mag=     1.0000
   1 F= -.75265203E+03 E0= -.75265203E+03  d E =-.752652E+03  mag=     1.0000
   2 F= -.75146338E+03 E0= -.75146338E+03  d E =-.751463E+03  mag=     1.0000
   3 F= -.75324932E+03 E0= -.75324932E+03  d E =-.753249E+03  mag=     1.0000
   4 F= -.75263126E+03 E0= -.75263126E+03  d E =-.752631E+03  mag=     1.0000
   5 F= -.75345068E+03 E0= -.75345068E+03  d E =-.753451E+03  mag=     1.0000
   6 F= -.75357314E+03 E0= -.75357314E+03  d E =-.753573E+03  mag=     1.0000
   7 F= -.75328521E+03 E0= -.75328521E+03  d E =-.753285E+03  mag=     1.0000
   8 F= -.75367096E+03 E0= -.75367096E+03  d E =-.753671E+03  mag=     1.0000
   9 F= -.75356203E+03 E0= -.75356203E+03  d E =-.753562E+03  mag=     1.0000
  10 F= -.75371783E+03 E0= -.75371783E+03  d E =-.753718E+03  mag=     1.0000
  11 F= -.75376409E+03 E0= -.75376409E+03  d E =-.753764E+03  mag=     1.0000
  12 F= -.75371815E+03 E0= -.75371815E+03  d E =-.753718E+03  mag=     1.0000
  13 F= -.75378874E+03 E0= -.75378874E+03  d E =-.753789E+03  mag=     1.0000
  14 F= -.75378711E+03 E0= -.75378711E+03  d E =-.753787E+03  mag=     1.0000
  15 F= -.75376258E+03 E0= -.75376258E+03  d E =-.753763E+03  mag=     1.0000
  16 F= -.75380549E+03 E0= -.75380549E+03  d E =-.753805E+03  mag=     1.0000
  17 F= -.75378697E+03 E0= -.75378697E+03  d E =-.753787E+03  mag=     1.0000
  18 F= -.75380324E+03 E0= -.75380324E+03  d E =-.753803E+03  mag=     1.0000
  19 F= -.75369869E+03 E0= -.75369869E+03  d E =-.753699E+03  mag=     1.0000
  20 F= -.75382538E+03 E0= -.75382538E+03  d E =-.753825E+03  mag=     1.0000
  21 F= -.75380962E+03 E0= -.75380962E+03  d E =-.753810E+03  mag=     1.0000
  22 F= -.75381706E+03 E0= -.75381706E+03  d E =-.753817E+03  mag=     1.0000
  23 F= -.75378853E+03 E0= -.75378853E+03  d E =-.753789E+03  mag=     1.0000
  24 F= -.75383765E+03 E0= -.75383765E+03  d E =-.753838E+03  mag=     1.0000
  25 F= -.75383179E+03 E0= -.75383179E+03  d E =-.753832E+03  mag=     1.0000
  26 F= -.75382116E+03 E0= -.75382116E+03  d E =-.753821E+03  mag=     1.0000
  27 F= -.75381468E+03 E0= -.75381468E+03  d E =-.753815E+03  mag=     1.0000
  28 F= -.75381068E+03 E0= -.75381068E+03  d E =-.753811E+03  mag=     1.0000
  29 F= -.75381717E+03 E0= -.75381717E+03  d E =-.753817E+03  mag=     1.0000
  30 F= -.75378262E+03 E0= -.75378262E+03  d E =-.753783E+03  mag=     1.0000
  31 F= -.75384673E+03 E0= -.75384673E+03  d E =-.753847E+03  mag=     1.0000
  32 F= -.75385518E+03 E0= -.75385518E+03  d E =-.753855E+03  mag=     1.0000
  33 F= -.75383357E+03 E0= -.75383357E+03  d E =-.753834E+03  mag=     1.0000
  34 F= -.75385879E+03 E0= -.75385879E+03  d E =-.753859E+03  mag=     1.0000
  35 F= -.75385135E+03 E0= -.75385135E+03  d E =-.753851E+03  mag=     1.0000
  36 F= -.75385862E+03 E0= -.75385862E+03  d E =-.753859E+03  mag=     1.0000
  37 F= -.75384480E+03 E0= -.75384480E+03  d E =-.753845E+03  mag=     1.0000
  38 F= -.75385974E+03 E0= -.75385974E+03  d E =-.753860E+03  mag=     1.0000
  39 F= -.75384178E+03 E0= -.75384178E+03  d E =-.753842E+03  mag=     1.0000
   1 F= -.75384181E+03 E0= -.75384181E+03  d E =-.222701E-21  mag=     1.0000

       N       E                     dE             d eps       ncg     rms          rms(c)
DAV:   1    -0.753841812843E+03   -0.75384E+03   -0.10058E-06   672   0.214E-03    0.129E-03
DAV:   2    -0.753841812546E+03    0.29708E-06   -0.11886E-07   632   0.118E-03    0.129E-03
DAV:   3    -0.753841812552E+03   -0.57917E-08   -0.28575E-08   624   0.520E-04    0.134E-03
DAV:   4    -0.753841812571E+03   -0.19798E-07   -0.15760E-08   624   0.521E-04
   1 F= -.75384181E+03 E0= -.75384181E+03  d E =-.222701E-21  mag=     1.0000

  free  energy   TOTEN  =      -753.84181257 eV
  energy  without entropy=     -753.84181257  energy(sigma->0) =     -753.84181257
```

It has 1 electron more than the nominal charges would give. It started from the perfect crystal's positions, slightly shaken. In 41 steps F fell by 1.91 eV, E0 ended at −753.8418 eV, and the largest force ended at 0.428 eV/Å. The cell's moment is 1.00 μB.

Its atoms are B 1 to 12, O 13 to 17, F 18 to 65 and Sn 66 to 77. These are the relaxed atoms nearest to the defect, and any others that moved far or hold much spin, with the moments that VASP found in their spheres.

| Atom | From the defect (Å) | Offset x, y, z (Å) | Moved (Å) | Moment (μB) |
|---|---|---|---|---|
| B5 | 1.16 | 0.34 1.09 0.19 | 0.46 | 0.18 |
| F40 | 1.38 | 1.30 0.16 0.43 | 1.28 | 0.06 |
| B12 | 1.50 | −0.75 0.09 −1.29 | 0.23 | 0.18 |
| F62 | 1.79 | −1.18 −1.11 −0.77 | 0.53 | 0.04 |
| F35 | 1.93 | −0.44 1.36 1.30 | 0.49 | 0.04 |
| F58 | 2.30 | 0.18 −0.08 −2.30 | 0.14 | 0.04 |
| F39 | 2.40 | 0.77 2.24 −0.44 | 0.38 | 0.04 |
| F49 | 2.56 | −1.78 0.96 −1.57 | 0.19 | 0.05 |
| Sn74 | 2.71 | 0.20 −2.31 1.40 | 0.45 | 0.00 |
| F52 | 2.93 | 0.30 −0.72 2.82 | 0.10 | 0.00 |
| F53 | 2.94 | −1.87 −1.48 1.72 | 0.16 | 0.00 |
| F24 | 3.34 | −2.91 1.11 1.21 | 0.12 | 0.00 |
| F65 | 3.49 | 3.02 0.85 −1.53 | 0.16 | 0.00 |
| F21 | 3.57 | 2.71 −1.52 1.76 | 0.20 | 0.00 |
| F51 | 4.27 | 3.66 1.50 1.60 | 0.48 | 0.00 |
| F56 | 5.27 | −0.80 −5.01 1.42 | 0.41 | 0.00 |

These pairs are much closer than any of their kind in the perfect crystal: B–B at 2.10 Å.

VASP's levels round the last filled one were these, in eV.

```
 spin component 1
 k-point     1 :       0.2300    0.2700   -0.2500
  band No.  band energies     occupation
    280       0.8553      1.00000
    281       1.0070      1.00000
    282       1.1128      1.00000
    283       1.1520      1.00000
    284       1.1926      1.00000
    285       2.1908      1.00000
    286       6.0616      0.00000
    287       6.1866      0.00000
    288       6.2786      0.00000
    289       6.3578      0.00000
    290       6.3895      0.00000
    291       6.4244      0.00000
 spin component 2
 k-point     1 :       0.2300    0.2700   -0.2500
  band No.  band energies     occupation
    279       0.7021      1.00000
    280       0.8586      1.00000
    281       1.0120      1.00000
    282       1.1168      1.00000
    283       1.1547      1.00000
    284       1.2049      1.00000
    285       4.9481      0.00000
    286       6.0846      0.00000
    287       6.2083      0.00000
    288       6.2887      0.00000
    289       6.3676      0.00000
    290       6.3985      0.00000
```

The mean potential at the atoms differs from the perfect cell's so that +0.092 eV is added to each, and the perfect cell's highest filled level, 1.199 eV, is taken away. The shares are from VASP's projections on the atoms.

| Spin | Band | Level (eV) | Filling | Atoms spanned | Largest shares |
|---|---|---|---|---|---|
| up | 285 | 1.08 | 1.00 | 7.5 | B12 21%, B5 20%, F40 10% |
| up | 286 | 4.96 | 0.00 | 14.9 | Sn74 14%, Sn67 13%, Sn72 9% |
| down | 284 | 0.10 | 1.00 | 16.5 | Sn70 13%, Sn72 11%, Sn76 8% |
| down | 285 | 3.84 | 0.00 | 6.2 | B5 26%, B12 26%, F40 8% |

VASP's potentials at the atoms were these, in eV.

```
       1 -32.7140       2 -32.7360       3 -32.8250       4 -32.7750       5 -32.6443
       6 -32.7963       7 -32.8494       8 -32.6804       9 -32.7310      10 -33.0152
      11 -32.7847      12 -32.7287      13 -76.6776      14 -76.6423      15 -76.6201
      16 -76.7173      17 -76.7577      18 -81.3530      19 -81.7782      20 -81.3587
      21 -81.3487      22 -81.5929      23 -81.4311      24 -81.6528      25 -81.8924
      26 -81.6383      27 -81.5114      28 -81.2312      29 -81.5425      30 -81.5672
      31 -81.6892      32 -82.0990      33 -81.6515      34 -81.5128      35 -82.1000
      36 -81.4341      37 -81.4053      38 -81.5368      39 -81.9998      40 -82.1217
      41 -81.9238      42 -81.4747      43 -81.7175      44 -81.3451      45 -81.4371
      46 -81.4635      47 -81.6543      48 -81.8835      49 -82.1875      50 -82.1210
      51 -81.6848      52 -81.3013      53 -81.4693      54 -81.6593      55 -81.4212
      56 -81.6775      57 -82.0607      58 -82.1531      59 -81.5034      60 -81.1557
      61 -81.3864      62 -82.1965      63 -81.5558      64 -81.8840      65 -81.6989
      66-109.3984      67-109.5935      68-109.3188      69-109.5886      70-109.3374
      71-109.5684      72-109.3568      73-109.5862      74-109.7356      75-109.6161
      76-109.3271      77-109.5264
```

The point-charge model gives +0.164 eV for the images. Beyond 4.63 Å the 51 far atoms' potentials differ from the model's by +0.130 V, with a scatter of 0.162 V. So E_corr = 0.164 − (+1)(0.130) = +0.034 eV.

E_defect − E_perfect = −753.8418 − (−762.5301) = 8.688 eV.

With the second sampling of k the same atoms gave this.

```
   1 F= -.75381742E+03 E0= -.75381742E+03  d E =-.224585E-11  mag=     1.0000
```

There the difference is −753.8174 − (−762.5034) = 8.686 eV. The error bar is √(0.002² + 0.162² + 0.024²), which is rounded to 0.17 eV.

Against the pure elements, with E_F = 0, E_f = 8.688 + (0.034) + (−5.676) + (+1)(0.896) = 3.94 ± 0.17 eV. It becomes 3.94 + (−2.21) = 1.74 eV when F-rich and 3.94 + (−3.86) = 0.09 eV when F-poor.

Another start, from the atoms of charge +2, ended at nearly the same energy.

```
1 F= -.75383464E+03 E0= -.75383464E+03  d E =-.163473E-30  mag=     1.0000
```

##### Charge 0

VASP printed this energy after each step of the relaxation, in eV, and then these last iterations.

```
   1 F= -.75062377E+03 E0= -.75062377E+03  d E =-.611398E-14
   1 F= -.74997810E+03 E0= -.74997810E+03  d E =-.749978E+03
   2 F= -.75068040E+03 E0= -.75068040E+03  d E =-.750680E+03
   3 F= -.75040356E+03 E0= -.75040356E+03  d E =-.750404E+03
   4 F= -.75079058E+03 E0= -.75079058E+03  d E =-.750791E+03
   5 F= -.75058294E+03 E0= -.75058294E+03  d E =-.750583E+03
   6 F= -.75081021E+03 E0= -.75081021E+03  d E =-.750810E+03
   7 F= -.75075816E+03 E0= -.75075816E+03  d E =-.750758E+03
   8 F= -.75083800E+03 E0= -.75083800E+03  d E =-.750838E+03
   9 F= -.75076982E+03 E0= -.75076982E+03  d E =-.750770E+03
  10 F= -.75085003E+03 E0= -.75085003E+03  d E =-.750850E+03
  11 F= -.75082367E+03 E0= -.75082367E+03  d E =-.750824E+03
  12 F= -.75085528E+03 E0= -.75085528E+03  d E =-.750855E+03
  13 F= -.75084531E+03 E0= -.75084531E+03  d E =-.750845E+03
  14 F= -.75084941E+03 E0= -.75084941E+03  d E =-.750849E+03
  15 F= -.75082914E+03 E0= -.75082914E+03  d E =-.750829E+03
  16 F= -.75085396E+03 E0= -.75085396E+03  d E =-.750854E+03
  17 F= -.75083005E+03 E0= -.75083005E+03  d E =-.750830E+03
   1 F= -.75085400E+03 E0= -.75085400E+03  d E =-.127888E-16

       N       E                     dE             d eps       ncg     rms          rms(c)
...
DAV:   5    -0.750856669201E+03    0.31654E-01   -0.32084E-01   680   0.210E+00    0.518E-01
DAV:   6    -0.750856391466E+03    0.27774E-03   -0.47864E-02   640   0.712E-01    0.425E-01
DAV:   7    -0.750854096355E+03    0.22951E-02   -0.31187E-02   736   0.682E-01    0.117E-01
DAV:   8    -0.750854232924E+03   -0.13657E-03   -0.47103E-03   688   0.222E-01    0.118E-01
DAV:   9    -0.750854025368E+03    0.20756E-03   -0.82316E-04   536   0.115E-01    0.454E-02
DAV:  10    -0.750853995904E+03    0.29464E-04   -0.78248E-04   536   0.112E-01
   1 F= -.75085400E+03 E0= -.75085400E+03  d E =-.127888E-16

  free  energy   TOTEN  =      -750.85399590 eV
  energy  without entropy=     -750.85399590  energy(sigma->0) =     -750.85399590
```

It has 2 electrons more than the nominal charges would give. It started from PET-MAD's structure, slightly shaken. In 19 steps F fell by 0.23 eV, E0 ended at −750.8540 eV, and the largest force ended at 0.160 eV/Å. Its electrons are even in number, and this run had no unpaired spins.

Its atoms are B 1 to 12, O 13 to 17, F 18 to 65 and Sn 66 to 77. These are the relaxed atoms nearest to the defect, and any others that moved far.

| Atom | From the defect (Å) | Offset x, y, z (Å) | Moved (Å) |
|---|---|---|---|
| B12 | 1.17 | −0.40 0.20 −1.08 | 0.50 |
| B5 | 1.17 | 0.40 1.09 0.20 | 0.43 |
| F62 | 1.59 | −0.90 −1.11 −0.71 | 0.75 |
| F40 | 1.80 | 1.56 0.47 0.77 | 0.76 |
| F35 | 1.99 | −0.46 1.32 1.41 | 0.42 |
| F58 | 2.31 | 0.38 −0.07 −2.28 | 0.25 |
| F49 | 2.41 | −1.56 0.94 −1.57 | 0.09 |
| F39 | 2.53 | 0.75 2.41 −0.18 | 0.36 |
| Sn74 | 2.66 | 0.10 −2.34 1.26 | 0.39 |
| F53 | 2.90 | −1.88 −1.45 1.66 | 0.10 |
| F52 | 2.90 | 0.31 −0.80 2.78 | 0.14 |
| F24 | 3.31 | −2.91 1.10 1.12 | 0.07 |
| F65 | 3.48 | 2.99 0.93 −1.51 | 0.11 |
| Sn75 | 3.51 | −1.73 0.23 3.05 | 0.14 |

These pairs are much closer than any of their kind in the perfect crystal: B–B at 1.75 Å.

VASP's levels round the last filled one were these, in eV.

```
 k-point     1 :       0.2300    0.2700   -0.2500
  band No.  band energies     occupation
    280       0.8028      2.00000
    281       0.9362      2.00000
    282       1.0349      2.00000
    283       1.0868      2.00000
    284       1.1592      2.00000
    285       1.8604      2.00000
    286       6.0581      0.00000
    287       6.1676      0.00000
    288       6.2828      0.00000
    289       6.2939      0.00000
    290       6.3359      0.00000
    291       6.4348      0.00000
```

The mean potential at the atoms differs from the perfect cell's so that +0.020 eV is added to each, and the perfect cell's highest filled level, 1.199 eV, is taken away. The shares are from VASP's projections on the atoms.

| Band | Level (eV) | Filling | Atoms spanned | Largest shares |
|---|---|---|---|---|
| 285 | 0.68 | 1.00 | 7.1 | B12 23%, B5 23%, F39 9% |
| 286 | 4.88 | 0.00 | 18.6 | Sn73 10%, Sn66 10%, Sn71 7% |

E_defect − E_perfect = −750.8540 − (−762.5301) = 11.676 eV.

With the second sampling of k the same atoms gave this.

```
   1 F= -.75083260E+03 E0= -.75083260E+03  d E =-.143506E-14
```

There the difference is −750.8326 − (−762.5034) = 11.671 eV. The error bar is √(0.005² + 0.007²), which is rounded to 0.01 eV.

Against the pure elements, with E_F = 0, E_f = 11.676 + (−5.676) = 6.00 ± 0.01 eV. It becomes 6.00 + (−2.21) = 3.79 eV when F-rich and 6.00 + (−3.86) = 2.14 eV when F-poor.

##### Its transition levels

Its lowest states cross where E_F = (6.00 − (0.40))/2 = 2.80 eV, from +2 to 0.

#### The O interstitial, from void 6

##### Charge 0, started with one Sn oxidised by two

VASP printed this energy after each step of the relaxation, in eV, and then these last iterations.

```
   1 F= -.76183433E+03 E0= -.76183433E+03  d E =-.307839E-34
   1 F= -.76673095E+03 E0= -.76673095E+03  d E =-.766731E+03
   2 F= -.76726855E+03 E0= -.76726855E+03  d E =-.767269E+03
   3 F= -.76669069E+03 E0= -.76669069E+03  d E =-.766691E+03
   4 F= -.76775387E+03 E0= -.76775387E+03  d E =-.767754E+03
   5 F= -.76820908E+03 E0= -.76820908E+03  d E =-.768209E+03
   6 F= -.76754356E+03 E0= -.76754356E+03  d E =-.767544E+03
   7 F= -.76816367E+03 E0= -.76816367E+03  d E =-.768164E+03
   8 F= -.76830762E+03 E0= -.76830762E+03  d E =-.768308E+03
   9 F= -.76818789E+03 E0= -.76818789E+03  d E =-.768188E+03
  10 F= -.76834801E+03 E0= -.76834801E+03  d E =-.768348E+03
  11 F= -.76826309E+03 E0= -.76826309E+03  d E =-.768263E+03
  12 F= -.76836859E+03 E0= -.76836859E+03  d E =-.768369E+03
  13 F= -.76834427E+03 E0= -.76834427E+03  d E =-.768344E+03
  14 F= -.76838099E+03 E0= -.76838099E+03  d E =-.768381E+03
  15 F= -.76834975E+03 E0= -.76834975E+03  d E =-.768350E+03
  16 F= -.76838935E+03 E0= -.76838935E+03  d E =-.768389E+03
  17 F= -.76837924E+03 E0= -.76837924E+03  d E =-.768379E+03
  18 F= -.76838653E+03 E0= -.76838653E+03  d E =-.768387E+03
  19 F= -.76834504E+03 E0= -.76834504E+03  d E =-.768345E+03
  20 F= -.76839251E+03 E0= -.76839251E+03  d E =-.768393E+03
  21 F= -.76838084E+03 E0= -.76838084E+03  d E =-.768381E+03
  22 F= -.76838550E+03 E0= -.76838550E+03  d E =-.768385E+03
  23 F= -.76833864E+03 E0= -.76833864E+03  d E =-.768339E+03
   1 F= -.76838553E+03 E0= -.76838553E+03  d E =-.262340E-16

       N       E                     dE             d eps       ncg     rms          rms(c)
...
DAV:   4    -0.768425473463E+03   -0.60972E-01   -0.10896E+00   648   0.290E+00    0.184E+00
DAV:   5    -0.768392032248E+03    0.33441E-01   -0.45399E-01   712   0.231E+00    0.744E-01
DAV:   6    -0.768387295599E+03    0.47366E-02   -0.53824E-02   728   0.817E-01    0.447E-01
DAV:   7    -0.768385347124E+03    0.19485E-02   -0.27520E-02   784   0.721E-01    0.122E-01
DAV:   8    -0.768385642999E+03   -0.29587E-03   -0.60225E-03   672   0.233E-01    0.105E-01
DAV:   9    -0.768385534211E+03    0.10879E-03   -0.92037E-04   536   0.978E-02
   1 F= -.76838553E+03 E0= -.76838553E+03  d E =-.262340E-16

  free  energy   TOTEN  =      -768.38553421 eV
  energy  without entropy=     -768.38553421  energy(sigma->0) =     -768.38553421
```

It has 2 holes more than the nominal charges would give. It started from the atoms of charge −1, with that cation's neighbours drawn in. In 25 steps F fell by 6.55 eV, E0 ended at −768.3855 eV, and the largest force ended at 0.306 eV/Å. Its electrons are even in number, and this run had no unpaired spins.

Its atoms are B 1 to 12, O 13 to 19, F 20 to 67 and Sn 68 to 79. These are the relaxed atoms nearest to the defect, and any others that moved far.

| Atom | From the defect (Å) | Offset x, y, z (Å) | Moved (Å) |
|---|---|---|---|
| O19 (the defect's) | 0.00 | 0.00 0.00 0.00 |  |
| Sn70 | 1.88 | −0.24 1.05 1.54 | 0.44 |
| Sn77 | 2.00 | 0.57 −0.12 −1.91 | 0.52 |
| F49 | 2.75 | −2.47 −1.20 −0.14 | 0.22 |
| F65 | 2.79 | 2.49 −1.24 −0.20 | 0.27 |
| F24 | 2.82 | −2.16 1.62 −0.83 | 0.40 |
| F50 | 2.87 | −1.02 −2.39 1.21 | 0.12 |
| F61 | 2.92 | 1.46 −1.78 1.79 | 0.15 |
| O14 | 2.94 | −0.54 2.87 0.35 | 0.24 |
| F59 | 2.94 | 0.25 −2.62 −1.32 | 0.11 |
| F47 | 2.95 | 1.79 1.46 1.83 | 0.40 |
| F44 | 3.03 | −0.47 −0.29 2.98 | 0.68 |
| B2 | 3.10 | −1.25 2.67 −0.94 | 0.23 |
| F20 | 3.10 | −0.31 2.38 −1.97 | 0.36 |
| F30 | 3.90 | −0.22 2.40 3.07 | 0.36 |
| Sn79 | 4.43 | 0.10 −3.05 3.21 | 0.46 |
| Sn75 | 5.09 | 2.31 2.97 3.43 | 0.33 |
| Sn71 | 5.20 | −2.33 3.24 3.34 | 0.37 |
| Sn72 | 5.30 | −1.62 −2.62 −4.31 | 0.36 |
| B8 | 5.34 | −2.02 −0.29 4.93 | 0.41 |

VASP's levels round the last filled one were these, in eV.

```
 k-point     1 :       0.2300    0.2700   -0.2500
  band No.  band energies     occupation
    286       0.8914      2.00000
    287       1.0606      2.00000
    288       1.1754      2.00000
    289       1.3372      2.00000
    290       1.4333      2.00000
    291       1.8319      2.00000
    292       5.6390      0.00000
    293       6.0704      0.00000
    294       6.1643      0.00000
    295       6.3411      0.00000
    296       6.4241      0.00000
    297       6.4867      0.00000
```

The mean potential at the atoms differs from the perfect cell's so that −0.007 eV is added to each, and the perfect cell's highest filled level, 1.199 eV, is taken away. The shares are from VASP's projections on the atoms.

| Band | Level (eV) | Filling | Atoms spanned | Largest shares |
|---|---|---|---|---|
| 289 | 0.13 | 1.00 | 7.7 | Sn68 32%, Sn75 9%, F22 7% |
| 290 | 0.23 | 1.00 | 6.8 | Sn76 35%, O17 6%, F55 6% |
| 291 | 0.63 | 1.00 | 4 | Sn77 43%, O19 24%, F55 4% |
| 292 | 4.43 | 0.00 | 6.5 | Sn70 35%, O19 9%, F30 6% |

E_defect − E_perfect = −768.3855 − (−762.5301) = −5.855 eV.

With the second sampling of k the same atoms gave this.

```
   1 F= -.76836544E+03 E0= -.76836544E+03  d E =-.479623E-11
```

There the difference is −768.3654 − (−762.5034) = −5.862 eV. The error bar is √(0.007² + 0.013²), which is rounded to 0.02 eV.

Against the pure elements, with E_F = 0, E_f = −5.855 − (−5.676) = −0.18 ± 0.02 eV. It becomes −0.18 − (−2.21) = 2.03 eV when F-rich and −0.18 − (−3.86) = 3.68 eV when F-poor.

Another start ended at nearly the same energy.

```
1 F= -.76838109E+03 E0= -.76838109E+03  d E =-.752119E-42  mag=    -0.0000
```

##### Charge −1

VASP printed this energy after each step of the relaxation, in eV, and then these last iterations.

```
   1 F= -.76210040E+03 E0= -.76210040E+03  d E =-.505094E-28  mag=     1.0000
   1 F= -.76326096E+03 E0= -.76326096E+03  d E =-.763261E+03  mag=     1.0000
   2 F= -.76368175E+03 E0= -.76368175E+03  d E =-.763682E+03  mag=     1.0000
   3 F= -.76348059E+03 E0= -.76348059E+03  d E =-.763481E+03  mag=     1.0000
   4 F= -.76414922E+03 E0= -.76414922E+03  d E =-.764149E+03  mag=     1.0000
   5 F= -.76360829E+03 E0= -.76360829E+03  d E =-.763608E+03  mag=     1.0000
   6 F= -.76431712E+03 E0= -.76431712E+03  d E =-.764317E+03  mag=     1.0000
   7 F= -.76411604E+03 E0= -.76411604E+03  d E =-.764116E+03  mag=     1.0000
   8 F= -.76442766E+03 E0= -.76442766E+03  d E =-.764428E+03  mag=     1.0000
   9 F= -.76436868E+03 E0= -.76436868E+03  d E =-.764369E+03  mag=     1.0000
  10 F= -.76447823E+03 E0= -.76447823E+03  d E =-.764478E+03  mag=     1.0000
  11 F= -.76439416E+03 E0= -.76439416E+03  d E =-.764394E+03  mag=     1.0000
  12 F= -.76450767E+03 E0= -.76450767E+03  d E =-.764508E+03  mag=     1.0000
  13 F= -.76445139E+03 E0= -.76445139E+03  d E =-.764451E+03  mag=     1.0000
  14 F= -.76452461E+03 E0= -.76452461E+03  d E =-.764525E+03  mag=     1.0000
  15 F= -.76448626E+03 E0= -.76448626E+03  d E =-.764486E+03  mag=     1.0000
  16 F= -.76453597E+03 E0= -.76453597E+03  d E =-.764536E+03  mag=     1.0000
  17 F= -.76452234E+03 E0= -.76452234E+03  d E =-.764522E+03  mag=     1.0000
  18 F= -.76453226E+03 E0= -.76453226E+03  d E =-.764532E+03  mag=     1.0000
  19 F= -.76449898E+03 E0= -.76449898E+03  d E =-.764499E+03  mag=     1.0000
  20 F= -.76453455E+03 E0= -.76453455E+03  d E =-.764535E+03  mag=     1.0000
  21 F= -.76453252E+03 E0= -.76453252E+03  d E =-.764533E+03  mag=     1.0000
  22 F= -.76452443E+03 E0= -.76452443E+03  d E =-.764524E+03  mag=     1.0000
  23 F= -.76452811E+03 E0= -.76452811E+03  d E =-.764528E+03  mag=     1.0000
   1 F= -.76452816E+03 E0= -.76452816E+03  d E =-.760959E-25  mag=     1.0000

       N       E                     dE             d eps       ncg     rms          rms(c)
DAV:   1    -0.764528156096E+03   -0.76453E+03   -0.89708E-07   696   0.230E-03    0.101E-03
DAV:   2    -0.764528156171E+03   -0.74855E-07   -0.15677E-07   656   0.117E-03    0.101E-03
DAV:   3    -0.764528156196E+03   -0.24374E-07   -0.43064E-08   656   0.689E-04    0.102E-03
DAV:   4    -0.764528156203E+03   -0.70213E-08   -0.23769E-08   656   0.467E-04
   1 F= -.76452816E+03 E0= -.76452816E+03  d E =-.760959E-25  mag=     1.0000

  free  energy   TOTEN  =      -764.52815620 eV
  energy  without entropy=     -764.52815620  energy(sigma->0) =     -764.52815620
```

It has 1 hole more than the nominal charges would give. It started from PET-MAD's structure, with the bonds round one or two ions bent to hold the extra charge, slightly shaken. In 25 steps F fell by 2.43 eV, E0 ended at −764.5282 eV, and the largest force ended at 0.293 eV/Å. The cell's moment is 1.00 μB.

Its atoms are B 1 to 12, O 13 to 19, F 20 to 67 and Sn 68 to 79. These are the relaxed atoms nearest to the defect, and any others that moved far or hold much spin, with the moments that VASP found in their spheres.

| Atom | From the defect (Å) | Offset x, y, z (Å) | Moved (Å) | Moment (μB) |
|---|---|---|---|---|
| O19 (the defect's) | 0.00 | 0.00 0.00 0.00 |  | 0.19 |
| Sn70 | 1.92 | −0.22 0.82 1.73 | 0.26 | 0.36 |
| Sn77 | 1.96 | 0.59 −0.25 −1.85 | 0.27 | 0.09 |
| F24 | 2.76 | −2.19 1.58 −0.57 | 0.42 | 0.00 |
| F49 | 2.78 | −2.48 −1.24 0.20 | 0.23 | 0.00 |
| F65 | 2.80 | 2.48 −1.29 0.16 | 0.22 | 0.00 |
| O14 | 2.88 | −0.55 2.76 0.60 | 0.17 | 0.01 |
| F59 | 2.89 | 0.28 −2.69 −1.03 | 0.08 | 0.00 |
| F20 | 2.95 | −0.35 2.37 −1.73 | 0.26 | 0.00 |
| B2 | 2.98 | −1.26 2.62 −0.67 | 0.19 | 0.00 |
| F50 | 3.04 | −1.03 −2.38 1.59 | 0.11 | 0.00 |
| F40 | 3.13 | 2.75 1.32 −0.71 | 0.12 | 0.00 |
| F61 | 3.17 | 1.42 −1.88 2.12 | 0.12 | 0.00 |
| F38 | 3.25 | −1.71 −1.20 −2.49 | 0.06 | 0.00 |
| F30 | 4.10 | −0.20 2.29 3.40 | 0.35 | 0.07 |
| F55 | 4.34 | 0.51 −2.16 −3.73 | 0.30 | 0.01 |
| Sn75 | 5.30 | 2.30 2.97 3.73 | 0.33 | 0.00 |

VASP's levels round the last filled one were these, in eV.

```
 spin component 1
 k-point     1 :       0.2300    0.2700   -0.2500
  band No.  band energies     occupation
    287       0.9914      1.00000
    288       1.1676      1.00000
    289       1.2647      1.00000
    290       1.3900      1.00000
    291       1.5347      1.00000
    292       2.8637      1.00000
    293       6.2092      0.00000
    294       6.2845      0.00000
    295       6.4051      0.00000
    296       6.4172      0.00000
    297       6.4942      0.00000
    298       6.6117      0.00000
 spin component 2
 k-point     1 :       0.2300    0.2700   -0.2500
  band No.  band energies     occupation
    286       0.9875      1.00000
    287       1.0992      1.00000
    288       1.1816      1.00000
    289       1.2756      1.00000
    290       1.4132      1.00000
    291       1.7917      1.00000
    292       3.8685      0.00000
    293       6.2228      0.00000
    294       6.3020      0.00000
    295       6.4138      0.00000
    296       6.4349      0.00000
    297       6.5098      0.00000
```

The mean potential at the atoms differs from the perfect cell's so that −0.050 eV is added to each, and the perfect cell's highest filled level, 1.199 eV, is taken away. The shares are from VASP's projections on the atoms.

| Spin | Band | Level (eV) | Filling | Atoms spanned | Largest shares |
|---|---|---|---|---|---|
| up | 290 | 0.14 | 1.00 | 10.5 | Sn72 22%, Sn76 17%, F55 7% |
| up | 291 | 0.29 | 1.00 | 9.3 | Sn77 23%, Sn76 14%, O19 11% |
| up | 292 | 1.61 | 1.00 | 4.8 | Sn70 37%, O19 19%, Sn77 16% |
| up | 293 | 4.96 | 0.00 | 8.7 | Sn68 22%, Sn75 22%, Sn74 6% |
| down | 290 | 0.16 | 1.00 | 8.7 | Sn76 27%, Sn72 16%, Sn71 8% |
| down | 291 | 0.54 | 1.00 | 5.7 | Sn77 36%, O19 15%, Sn70 11% |
| down | 292 | 2.62 | 0.00 | 4.2 | Sn70 42%, O19 19%, Sn77 13% |

VASP's potentials at the atoms were these, in eV.

```
       1 -32.6489       2 -32.6840       3 -32.7503       4 -32.7901       5 -32.5731
       6 -32.7492       7 -32.8382       8 -32.7135       9 -32.7184      10 -32.6656
      11 -32.7163      12 -32.7018      13 -76.6809      14 -76.6508      15 -76.5894
      16 -76.7345      17 -76.5568      18 -76.7089      19 -74.9031      20 -81.3970
      21 -81.6056      22 -81.0177      23 -81.3686      24 -81.2055      25 -81.4733
      26 -81.3594      27 -81.7654      28 -81.5520      29 -81.5963      30 -81.3330
      31 -81.3294      32 -81.5137      33 -81.4190      34 -81.7375      35 -81.6576
      36 -81.4517      37 -81.1658      38 -81.3254      39 -81.1594      40 -81.5883
      41 -81.3582      42 -81.6137      43 -81.5848      44 -81.4868      45 -81.8715
      46 -81.4620      47 -81.4759      48 -81.5028      49 -81.4725      50 -81.7519
      51 -81.6608      52 -81.4551      53 -81.4366      54 -81.1192      55 -80.9437
      56 -81.4166      57 -81.4939      58 -81.6881      59 -81.4793      60 -81.4585
      61 -81.5724      62 -81.3426      63 -81.4868      64 -81.5022      65 -81.4003
      66 -81.6476      67 -81.7652      68-109.3316      69-109.3434      70-109.3359
      71-109.6060      72-109.2750      73-109.5298      74-109.4870      75-109.7308
      76-109.1628      77-108.8356      78-109.4825      79-109.6823
```

The point-charge model gives +0.164 eV for the images. Beyond 4.63 Å the 43 far atoms' potentials differ from the model's by −0.106 V, with a scatter of 0.104 V. So E_corr = 0.164 − (−1)(−0.106) = +0.058 eV.

E_defect − E_perfect = −764.5282 − (−762.5301) = −1.998 eV.

With the second sampling of k the same atoms gave this.

```
   1 F= -.76450788E+03 E0= -.76450788E+03  d E =-.380389E-27  mag=     1.0000
```

There the difference is −764.5079 − (−762.5034) = −2.005 eV. The error bar is √(0.006² + 0.104² + 0.014²), which is rounded to 0.11 eV.

Against the pure elements, with E_F = 0, E_f = −1.998 + (0.058) − (−5.676) + (−1)(0.896) = 2.84 ± 0.11 eV. It becomes 2.84 − (−2.21) = 5.05 eV when F-rich and 2.84 − (−3.86) = 6.70 eV when F-poor.

##### Charge −2

VASP printed this energy after each step of the relaxation, in eV, and then these last iterations.

```
   1 F= -.75688241E+03 E0= -.75688241E+03  d E =-.208681E-08
   1 F= -.75911546E+03 E0= -.75911546E+03  d E =-.759115E+03
   2 F= -.75986405E+03 E0= -.75986405E+03  d E =-.759864E+03
   3 F= -.76037083E+03 E0= -.76037083E+03  d E =-.760371E+03
   4 F= -.75921545E+03 E0= -.75921545E+03  d E =-.759215E+03
   5 F= -.76073581E+03 E0= -.76073581E+03  d E =-.760736E+03
   6 F= -.76082449E+03 E0= -.76082449E+03  d E =-.760824E+03
   7 F= -.76031497E+03 E0= -.76031497E+03  d E =-.760315E+03
   8 F= -.76114325E+03 E0= -.76114325E+03  d E =-.761143E+03
   9 F= -.76047992E+03 E0= -.76047992E+03  d E =-.760480E+03
  10 F= -.76120100E+03 E0= -.76120100E+03  d E =-.761201E+03
  11 F= -.76080138E+03 E0= -.76080138E+03  d E =-.760801E+03
  12 F= -.76123784E+03 E0= -.76123784E+03  d E =-.761238E+03
  13 F= -.76103569E+03 E0= -.76103569E+03  d E =-.761036E+03
  14 F= -.76132802E+03 E0= -.76132802E+03  d E =-.761328E+03
  15 F= -.76110327E+03 E0= -.76110327E+03  d E =-.761103E+03
  16 F= -.76136082E+03 E0= -.76136082E+03  d E =-.761361E+03
  17 F= -.76136276E+03 E0= -.76136276E+03  d E =-.761363E+03
  18 F= -.76133124E+03 E0= -.76133124E+03  d E =-.761331E+03
  19 F= -.76139124E+03 E0= -.76139124E+03  d E =-.761391E+03
  20 F= -.76136759E+03 E0= -.76136759E+03  d E =-.761368E+03
  21 F= -.76140249E+03 E0= -.76140249E+03  d E =-.761402E+03
  22 F= -.76138496E+03 E0= -.76138496E+03  d E =-.761385E+03
  23 F= -.76139514E+03 E0= -.76139514E+03  d E =-.761395E+03
  24 F= -.76135662E+03 E0= -.76135662E+03  d E =-.761357E+03
  25 F= -.76140348E+03 E0= -.76140348E+03  d E =-.761403E+03
  26 F= -.76139560E+03 E0= -.76139560E+03  d E =-.761396E+03
  27 F= -.76140395E+03 E0= -.76140395E+03  d E =-.761404E+03
  28 F= -.76138939E+03 E0= -.76138939E+03  d E =-.761389E+03
   1 F= -.76138934E+03 E0= -.76138934E+03  d E =-.101232E-29

       N       E                     dE             d eps       ncg     rms          rms(c)
DAV:   1    -0.761389394736E+03   -0.76139E+03   -0.78505E-04   496   0.166E-01    0.419E-02
DAV:   2    -0.761389336625E+03    0.58110E-04   -0.20633E-04   328   0.703E-02    0.270E-02
DAV:   3    -0.761389363946E+03   -0.27320E-04   -0.65154E-04   480   0.844E-02    0.338E-02
DAV:   4    -0.761389341816E+03    0.22129E-04   -0.11611E-04   328   0.557E-02
   1 F= -.76138934E+03 E0= -.76138934E+03  d E =-.101232E-29

  free  energy   TOTEN  =      -761.38934182 eV
  energy  without entropy=     -761.38934182  energy(sigma->0) =     -761.38934182
```

At this charge every ion could keep its nominal one. It started from PET-MAD's structure, slightly shaken. In 30 steps F fell by 4.51 eV, E0 ended at −761.3893 eV, and the largest force ended at 0.340 eV/Å. Its electrons are even in number, and this run had no unpaired spins.

Its atoms are B 1 to 12, O 13 to 19, F 20 to 67 and Sn 68 to 79. These are the relaxed atoms nearest to the defect, and any others that moved far.

| Atom | From the defect (Å) | Offset x, y, z (Å) | Moved (Å) |
|---|---|---|---|
| O19 (the defect's) | 0.00 | 0.00 0.00 0.00 |  |
| Sn77 | 1.94 | 0.87 −0.21 −1.71 | 0.25 |
| Sn70 | 1.94 | 0.10 0.47 1.87 | 0.36 |
| F49 | 2.66 | −2.33 −1.22 0.40 | 0.33 |
| F24 | 2.66 | −2.04 1.66 −0.43 | 0.52 |
| F20 | 2.87 | −0.17 2.38 −1.60 | 0.27 |
| B2 | 2.88 | −1.04 2.63 −0.50 | 0.21 |
| F59 | 2.89 | 0.54 −2.71 −0.86 | 0.11 |
| O14 | 2.90 | −0.33 2.79 0.73 | 0.16 |
| F65 | 2.97 | 2.68 −1.25 0.27 | 0.22 |
| F38 | 2.99 | −1.46 −1.22 −2.31 | 0.07 |
| F50 | 2.99 | −0.79 −2.29 1.76 | 0.19 |
| F40 | 3.33 | 3.02 1.32 −0.52 | 0.13 |
| F61 | 3.34 | 1.66 −1.86 2.22 | 0.19 |
| F55 | 4.30 | 0.73 −2.20 −3.62 | 0.39 |
| F44 | 4.36 | −0.86 −0.73 4.22 | 0.40 |
| F30 | 4.41 | 0.09 2.39 3.70 | 0.49 |
| F37 | 4.51 | 2.56 1.34 −3.47 | 0.35 |
| Sn71 | 5.20 | −1.99 2.92 3.81 | 0.30 |
| F25 | 5.84 | −1.64 1.86 −5.29 | 0.32 |
| F48 | 6.22 | −2.57 −1.56 5.44 | 0.46 |
| F41 | 6.71 | 3.34 1.70 −5.56 | 0.31 |

VASP's levels round the last filled one were these, in eV.

```
 k-point     1 :       0.2300    0.2700   -0.2500
  band No.  band energies     occupation
    287       1.2078      2.00000
    288       1.3036      2.00000
    289       1.3648      2.00000
    290       1.4391      2.00000
    291       1.8086      2.00000
    292       2.6527      2.00000
    293       6.1268      0.00000
    294       6.2524      0.00000
    295       6.3826      0.00000
    296       6.4452      0.00000
    297       6.5018      0.00000
    298       6.6768      0.00000
```

The mean potential at the atoms differs from the perfect cell's so that −0.078 eV is added to each, and the perfect cell's highest filled level, 1.199 eV, is taken away. The shares are from VASP's projections on the atoms.

| Band | Level (eV) | Filling | Atoms spanned | Largest shares |
|---|---|---|---|---|
| 290 | 0.16 | 1.00 | 10.7 | Sn76 23%, Sn71 14%, Sn72 9% |
| 291 | 0.53 | 1.00 | 5.2 | O19 35%, Sn77 19%, Sn70 16% |
| 292 | 1.38 | 1.00 | 4.7 | Sn70 29%, Sn77 26%, O19 23% |
| 293 | 4.85 | 0.00 | 7.1 | Sn68 28%, Sn75 23%, Sn74 5% |

VASP's potentials at the atoms were these, in eV.

```
       1 -32.7412       2 -32.4699       3 -32.6070       4 -32.9351       5 -32.5604
       6 -32.8219       7 -32.8541       8 -32.6600       9 -32.8157      10 -32.6929
      11 -32.7981      12 -32.7569      13 -76.7589      14 -76.0273      15 -76.6297
      16 -76.7509      17 -76.5259      18 -76.7515      19 -74.3263      20 -81.2724
      21 -81.7661      22 -80.9709      23 -81.1976      24 -81.0981      25 -81.5588
      26 -81.4298      27 -81.6718      28 -81.6722      29 -81.6048      30 -81.0423
      31 -81.2288      32 -81.6340      33 -81.3067      34 -81.8897      35 -81.6416
      36 -81.5351      37 -81.2101      38 -81.3249      39 -81.2484      40 -81.6598
      41 -81.2950      42 -81.5970      43 -81.6309      44 -81.3606      45 -81.6756
      46 -81.1106      47 -81.3538      48 -81.3810      49 -81.6021      50 -81.7723
      51 -81.7809      52 -81.5192      53 -81.4930      54 -81.0286      55 -80.8163
      56 -81.4037      57 -81.5950      58 -81.7987      59 -81.4065      60 -81.5270
      61 -81.6482      62 -81.2351      63 -81.2390      64 -81.5397      65 -81.5342
      66 -81.7198      67 -82.0136      68-109.4517      69-109.3641      70-108.4000
      71-109.4548      72-109.3910      73-109.6630      74-109.3777      75-109.6105
      76-109.2712      77-108.4040      78-109.4272      79-109.5812
```

The point-charge model gives +0.656 eV for the images. Beyond 4.63 Å the 44 far atoms' potentials differ from the model's by −0.160 V, with a scatter of 0.136 V. So E_corr = 0.656 − (−2)(−0.160) = +0.337 eV.

E_defect − E_perfect = −761.3893 − (−762.5301) = 1.141 eV.

With the second sampling of k the same atoms gave this.

```
   1 F= -.76136544E+03 E0= -.76136544E+03  d E =-.108233E-25
```

There the difference is −761.3654 − (−762.5034) = 1.138 eV. The error bar is √(0.003² + 0.272² + 0.021²), which is rounded to 0.27 eV.

Against the pure elements, with E_F = 0, E_f = 1.141 + (0.337) − (−5.676) + (−2)(0.896) = 5.36 ± 0.27 eV. It becomes 5.36 − (−2.21) = 7.57 eV when F-rich and 5.36 − (−3.86) = 9.22 eV when F-poor.

##### Its transition levels

Its lowest states cross where E_F = (5.36 − (−0.18))/2 = 2.77 eV, from 0 to −2.

#### The O-on-F antisite, on site F12

##### Charge +1, started with one Sn oxidised by two

VASP printed this energy after each step of the relaxation, in eV, and then these last iterations.

```
   1 F= -.75982309E+03 E0= -.75982309E+03  d E =-.105594E-33
   1 F= -.76349753E+03 E0= -.76349753E+03  d E =-.763498E+03
   2 F= -.76356530E+03 E0= -.76356530E+03  d E =-.763565E+03
   3 F= -.76412210E+03 E0= -.76412210E+03  d E =-.764122E+03
   4 F= -.76349678E+03 E0= -.76349678E+03  d E =-.763497E+03
   5 F= -.76467676E+03 E0= -.76467676E+03  d E =-.764677E+03
   6 F= -.76474111E+03 E0= -.76474111E+03  d E =-.764741E+03
   7 F= -.76437300E+03 E0= -.76437300E+03  d E =-.764373E+03
   8 F= -.76512158E+03 E0= -.76512158E+03  d E =-.765122E+03
   9 F= -.76486968E+03 E0= -.76486968E+03  d E =-.764870E+03
  10 F= -.76528093E+03 E0= -.76528093E+03  d E =-.765281E+03
  11 F= -.76471692E+03 E0= -.76471692E+03  d E =-.764717E+03
  12 F= -.76536785E+03 E0= -.76536785E+03  d E =-.765368E+03
  13 F= -.76502999E+03 E0= -.76502999E+03  d E =-.765030E+03
  14 F= -.76541290E+03 E0= -.76541290E+03  d E =-.765413E+03
  15 F= -.76529998E+03 E0= -.76529998E+03  d E =-.765300E+03
  16 F= -.76544203E+03 E0= -.76544203E+03  d E =-.765442E+03
  17 F= -.76539265E+03 E0= -.76539265E+03  d E =-.765393E+03
  18 F= -.76545568E+03 E0= -.76545568E+03  d E =-.765456E+03
  19 F= -.76544121E+03 E0= -.76544121E+03  d E =-.765441E+03
  20 F= -.76544605E+03 E0= -.76544605E+03  d E =-.765446E+03
  21 F= -.76538333E+03 E0= -.76538333E+03  d E =-.765383E+03
  22 F= -.76545804E+03 E0= -.76545804E+03  d E =-.765458E+03
  23 F= -.76543973E+03 E0= -.76543973E+03  d E =-.765440E+03
  24 F= -.76544777E+03 E0= -.76544777E+03  d E =-.765448E+03
  25 F= -.76539546E+03 E0= -.76539546E+03  d E =-.765395E+03
   1 F= -.76544786E+03 E0= -.76544786E+03  d E =-.836405E-32

       N       E                     dE             d eps       ncg     rms          rms(c)
...
DAV:   4    -0.765498601982E+03   -0.12117E+00   -0.15992E+00   648   0.351E+00    0.213E+00
DAV:   5    -0.765456053476E+03    0.42549E-01   -0.49122E-01   712   0.263E+00    0.872E-01
DAV:   6    -0.765450271169E+03    0.57823E-02   -0.62395E-02   680   0.875E-01    0.558E-01
DAV:   7    -0.765447687206E+03    0.25840E-02   -0.36476E-02   760   0.841E-01    0.153E-01
DAV:   8    -0.765447996786E+03   -0.30958E-03   -0.76796E-03   632   0.282E-01    0.121E-01
DAV:   9    -0.765447861748E+03    0.13504E-03   -0.15534E-03   560   0.122E-01
   1 F= -.76544786E+03 E0= -.76544786E+03  d E =-.836405E-32

  free  energy   TOTEN  =      -765.44786175 eV
  energy  without entropy=     -765.44786175  energy(sigma->0) =     -765.44786175
```

It has 2 holes more than the nominal charges would give. It started from the atoms of charge 0, with that cation's neighbours drawn in. In 27 steps F fell by 5.62 eV, E0 ended at −765.4479 eV, and the largest force ended at 0.490 eV/Å. Its electrons are even in number, and this run had no unpaired spins.

Its atoms are B 1 to 12, O 13 to 19, F 20 to 66 and Sn 67 to 78. These are the relaxed atoms nearest to the defect, and any others that moved far.

| Atom | From the defect (Å) | Offset x, y, z (Å) | Moved (Å) |
|---|---|---|---|
| O19 (the defect's) | 0.00 | 0.00 0.00 0.00 | 0.35 |
| Sn73 | 1.99 | −1.97 −0.22 −0.15 | 0.70 |
| Sn77 | 2.17 | 1.92 −0.73 −0.69 | 0.46 |
| Sn78 | 2.18 | 0.38 1.50 1.54 | 0.25 |
| F46 | 2.67 | −2.01 1.03 1.42 | 0.55 |
| F62 | 2.72 | 2.46 0.61 1.00 | 0.17 |
| F66 | 2.79 | −0.06 −0.67 2.71 | 0.14 |
| O16 | 2.94 | −2.12 1.44 −1.45 | 0.34 |
| O18 | 2.95 | 2.01 1.32 −1.71 | 0.21 |
| F50 | 3.00 | −0.69 2.89 −0.39 | 0.49 |
| F28 | 3.01 | 1.63 −1.86 1.71 | 0.16 |
| F56 | 3.06 | 0.72 −0.06 −2.97 | 0.17 |
| F60 | 3.14 | −2.44 −1.80 0.83 | 0.92 |
| F33 | 3.27 | 0.19 −2.62 −1.96 | 0.24 |
| F40 | 3.40 | −2.56 −0.65 −2.15 | 1.52 |
| B6 | 3.88 | −2.70 0.86 −2.64 | 0.56 |
| F47 | 4.00 | −4.00 0.20 −0.01 | 0.34 |
| F36 | 4.34 | −1.93 0.93 −3.78 | 0.36 |
| F43 | 5.05 | −4.01 1.12 −2.86 | 1.20 |
| Sn74 | 5.05 | −4.50 1.85 1.38 | 0.42 |
| B12 | 5.29 | −3.92 −1.66 3.13 | 0.47 |

VASP's levels round the last filled one were these, in eV.

```
 k-point     1 :       0.2300    0.2700   -0.2500
  band No.  band energies     occupation
    282       0.7964      2.00000
    283       0.9494      2.00000
    284       1.1187      2.00000
    285       1.1715      2.00000
    286       1.3133      2.00000
    287       1.4530      2.00000
    288       4.9766      0.00000
    289       6.2036      0.00000
    290       6.2713      0.00000
    291       6.3434      0.00000
    292       6.3874      0.00000
    293       6.5663      0.00000
```

The mean potential at the atoms differs from the perfect cell's so that +0.067 eV is added to each, and the perfect cell's highest filled level, 1.199 eV, is taken away. The shares are from VASP's projections on the atoms.

| Band | Level (eV) | Filling | Atoms spanned | Largest shares |
|---|---|---|---|---|
| 286 | 0.18 | 1.00 | 12.6 | Sn68 18%, Sn67 14%, Sn69 11% |
| 287 | 0.32 | 1.00 | 8 | Sn77 23%, Sn78 21%, O19 12% |
| 288 | 3.85 | 0.00 | 4.4 | Sn73 44%, F60 10%, O19 10% |

VASP's potentials at the atoms were these, in eV.

```
       1 -32.7868       2 -32.5509       3 -32.8125       4 -32.6691       5 -32.8321
       6 -33.1571       7 -32.9834       8 -32.5219       9 -32.6496      10 -32.8253
      11 -32.5898      12 -33.3430      13 -76.5512      14 -76.5256      15 -76.5687
      16 -77.3824      17 -77.2776      18 -76.5816      19 -76.1693      20 -81.2894
      21 -81.9876      22 -81.1428      23 -81.2769      24 -81.4264      25 -81.5107
      26 -81.7804      27 -81.4428      28 -81.6261      29 -81.5852      30 -81.1904
      31 -81.3148      32 -81.3679      33 -81.7771      34 -82.0896      35 -81.4984
      36 -81.7656      37 -81.6522      38 -81.2473      39 -81.2906      40 -82.7003
      41 -81.4644      42 -81.6747      43 -81.4964      44 -81.2759      45 -81.8322
      46 -81.5404      47 -81.7423      48 -81.2964      49 -81.7114      50 -81.7993
      51 -82.7931      52 -81.7842      53 -81.4300      54 -81.0275      55 -81.0302
      56 -81.7141      57 -81.4048      58 -81.7633      59 -81.7961      60 -81.0978
      61 -81.4784      62 -81.4152      63 -82.6836      64 -81.2857      65 -81.7022
      66 -81.6445      67-109.3217      68-109.1967      69-109.2180      70-109.4948
      71-109.3311      72-109.6682      73-110.4667      74-109.6540      75-109.5818
      76-109.4515      77-109.1232      78-109.3043
```

The point-charge model gives +0.164 eV for the images. Beyond 4.63 Å the 47 far atoms' potentials differ from the model's by +0.079 V, with a scatter of 0.312 V. So E_corr = 0.164 − (+1)(0.079) = +0.085 eV.

E_defect − E_perfect = −765.4479 − (−762.5301) = −2.918 eV.

With the second sampling of k the same atoms gave this.

```
   1 F= -.76542897E+03 E0= -.76542897E+03  d E =-.269626E-39
```

There the difference is −765.4290 − (−762.5034) = −2.926 eV. The error bar is √(0.008² + 0.312² + 0.016²), which is rounded to 0.31 eV.

Against the pure elements, with E_F = 0, E_f = −2.918 + (0.085) − (−5.676) + (−2.857) + (+1)(0.896) = 0.88 ± 0.31 eV. It becomes 0.88 − (−2.21) + (−2.90) = 0.18 eV when F-rich and 0.88 − (−3.86) + (−3.73) = 1.01 eV when F-poor.

##### Charge +1, another start

VASP printed this energy after each step of the relaxation, in eV, and then these last iterations.

```
   1 F= -.76224539E+03 E0= -.76224254E+03  d E =-.569988E-02  mag=     2.0000
   1 F= -.76353553E+03 E0= -.76353553E+03  d E =-.763536E+03  mag=     2.0000
   2 F= -.76372799E+03 E0= -.76372799E+03  d E =-.763728E+03  mag=     2.0000
   3 F= -.76374877E+03 E0= -.76374877E+03  d E =-.763749E+03  mag=     2.0000
   4 F= -.76336198E+03 E0= -.76336043E+03  d E =-.763362E+03  mag=     1.8918
   5 F= -.76410971E+03 E0= -.76410971E+03  d E =-.764110E+03  mag=     2.0000
   6 F= -.76393169E+03 E0= -.76393169E+03  d E =-.763932E+03  mag=     2.0000
   7 F= -.76430748E+03 E0= -.76430748E+03  d E =-.764307E+03  mag=     2.0000
   8 F= -.76440646E+03 E0= -.76440646E+03  d E =-.764406E+03  mag=     2.0000
   9 F= -.76392864E+03 E0= -.76392864E+03  d E =-.763929E+03  mag=     2.0000
  10 F= -.76444013E+03 E0= -.76444013E+03  d E =-.764440E+03  mag=     2.0000
  11 F= -.76422626E+03 E0= -.76422626E+03  d E =-.764226E+03  mag=     2.0000
  12 F= -.76451480E+03 E0= -.76451480E+03  d E =-.764515E+03  mag=     2.0000
  13 F= -.76438233E+03 E0= -.76438233E+03  d E =-.764382E+03  mag=     2.0000
  14 F= -.76454691E+03 E0= -.76454691E+03  d E =-.764547E+03  mag=     2.0000
  15 F= -.76447580E+03 E0= -.76447580E+03  d E =-.764476E+03  mag=     2.0000
  16 F= -.76457447E+03 E0= -.76457447E+03  d E =-.764574E+03  mag=     2.0000
  17 F= -.76450951E+03 E0= -.76450951E+03  d E =-.764510E+03  mag=     2.0000
  18 F= -.76458518E+03 E0= -.76458518E+03  d E =-.764585E+03  mag=     2.0000
  19 F= -.76456513E+03 E0= -.76456513E+03  d E =-.764565E+03  mag=     2.0000
  20 F= -.76459116E+03 E0= -.76459116E+03  d E =-.764591E+03  mag=     2.0000
  21 F= -.76458239E+03 E0= -.76458239E+03  d E =-.764582E+03  mag=     2.0000
  22 F= -.76459259E+03 E0= -.76459259E+03  d E =-.764593E+03  mag=     2.0000
  23 F= -.76458297E+03 E0= -.76458297E+03  d E =-.764583E+03  mag=     2.0000
  24 F= -.76459068E+03 E0= -.76459068E+03  d E =-.764591E+03  mag=     2.0000
  25 F= -.76455340E+03 E0= -.76455340E+03  d E =-.764553E+03  mag=     2.0000
  26 F= -.76458801E+03 E0= -.76458801E+03  d E =-.764588E+03  mag=     2.0000
  27 F= -.76458148E+03 E0= -.76458148E+03  d E =-.764581E+03  mag=     2.0000
   1 F= -.76458150E+03 E0= -.76458150E+03  d E =-.795538E-27  mag=     2.0000

       N       E                     dE             d eps       ncg     rms          rms(c)
DAV:   1    -0.764581503315E+03   -0.76458E+03   -0.73892E-07   672   0.198E-03    0.799E-04
DAV:   2    -0.764581503401E+03   -0.85398E-07   -0.15043E-07   672   0.114E-03    0.814E-04
DAV:   3    -0.764581503394E+03    0.70431E-08   -0.48406E-08   648   0.635E-04    0.875E-04
DAV:   4    -0.764581503415E+03   -0.21158E-07   -0.23164E-08   624   0.427E-04
   1 F= -.76458150E+03 E0= -.76458150E+03  d E =-.795538E-27  mag=     2.0000

  free  energy   TOTEN  =      -764.58150341 eV
  energy  without entropy=     -764.58150341  energy(sigma->0) =     -764.58150341
```

It has 2 holes more than the nominal charges would give. It started from the perfect crystal's positions, with the bonds round one or two ions bent to hold the extra charge, slightly shaken. In 29 steps F fell by 2.34 eV, E0 ended at −764.5815 eV, and the largest force ended at 0.438 eV/Å. The cell's moment is 2.00 μB.

Its atoms are B 1 to 12, O 13 to 19, F 20 to 66 and Sn 67 to 78. These are the relaxed atoms nearest to the defect, and any others that moved far or hold much spin, with the moments that VASP found in their spheres.

| Atom | From the defect (Å) | Offset x, y, z (Å) | Moved (Å) | Moment (μB) |
|---|---|---|---|---|
| O19 (the defect's) | 0.00 | 0.00 0.00 0.00 | 0.36 | 0.23 |
| Sn77 | 2.00 | 1.84 −0.56 −0.57 | 0.55 | 0.43 |
| Sn73 | 2.12 | −2.04 −0.39 −0.41 | 0.39 | 0.41 |
| Sn78 | 2.20 | 0.14 1.55 1.56 | 0.11 | 0.04 |
| F46 | 2.54 | −2.06 0.89 1.19 | 0.33 | 0.02 |
| F62 | 2.73 | 2.46 0.59 1.02 | 0.17 | 0.06 |
| F50 | 2.74 | −0.69 2.63 −0.40 | 0.24 | 0.00 |
| F66 | 2.76 | −0.06 −0.68 2.67 | 0.12 | 0.00 |
| F56 | 2.96 | 0.89 −0.12 −2.82 | 0.14 | 0.02 |
| F28 | 2.97 | 1.67 −1.82 1.65 | 0.17 | 0.02 |
| O18 | 3.00 | 2.18 1.29 −1.61 | 0.10 | 0.06 |
| O16 | 3.09 | −2.25 1.38 −1.61 | 0.13 | 0.05 |
| F33 | 3.15 | 0.49 −2.53 −1.81 | 0.15 | 0.03 |
| F29 | 3.33 | −0.51 −3.29 0.09 | 0.07 | 0.01 |

VASP's levels round the last filled one were these, in eV.

```
 spin component 1
 k-point     1 :       0.2300    0.2700   -0.2500
  band No.  band energies     occupation
    283       0.8545      1.00000
    284       0.9063      1.00000
    285       1.0727      1.00000
    286       1.1765      1.00000
    287       1.2308      1.00000
    288       1.3287      1.00000
    289       6.2193      0.00000
    290       6.3053      0.00000
    291       6.3646      0.00000
    292       6.4722      0.00000
    293       6.5453      0.00000
    294       6.6623      0.00000
 spin component 2
 k-point     1 :       0.2300    0.2700   -0.2500
  band No.  band energies     occupation
    281       0.5270      1.00000
    282       0.7647      1.00000
    283       0.9528      1.00000
    284       1.1091      1.00000
    285       1.2054      1.00000
    286       1.2502      1.00000
    287       2.0778      0.00000
    288       2.5223      0.00000
    289       6.2570      0.00000
    290       6.3420      0.00000
    291       6.4104      0.00000
    292       6.4955      0.00000
```

The mean potential at the atoms differs from the perfect cell's so that +0.043 eV is added to each, and the perfect cell's highest filled level, 1.199 eV, is taken away. The shares are from VASP's projections on the atoms.

| Spin | Band | Level (eV) | Filling | Atoms spanned | Largest shares |
|---|---|---|---|---|---|
| up | 288 | 0.17 | 1.00 | 11.1 | Sn73 20%, Sn71 13%, Sn78 12% |
| up | 289 | 5.06 | 0.00 | 14.3 | Sn78 16%, Sn74 12%, Sn71 11% |
| down | 286 | 0.09 | 1.00 | 16.5 | Sn67 15%, Sn71 11%, Sn75 9% |
| down | 287 | 0.92 | 0.00 | 4.1 | Sn77 47%, O19 10%, O18 7% |
| down | 288 | 1.37 | 0.00 | 3.7 | Sn73 48%, O19 14%, Sn77 8% |

VASP's potentials at the atoms were these, in eV.

```
       1 -32.6674       2 -32.6420       3 -32.8217       4 -32.6185       5 -32.7308
       6 -32.7186       7 -32.8380       8 -32.6351       9 -32.5235      10 -32.9665
      11 -32.8409      12 -32.8542      13 -76.4289      14 -76.6536      15 -76.5971
      16 -77.0791      17 -76.6892      18 -77.2320      19 -76.7335      20 -81.3455
      21 -81.6023      22 -80.9304      23 -81.1248      24 -81.4744      25 -81.3951
      26 -81.6763      27 -81.5952      28 -81.5222      29 -81.4903      30 -81.4191
      31 -81.4629      32 -81.3259      33 -81.8809      34 -81.9264      35 -81.7306
      36 -81.3987      37 -81.7562      38 -81.3231      39 -81.3382      40 -81.4897
      41 -81.4314      42 -81.7151      43 -81.4473      44 -81.3596      45 -81.3529
      46 -81.8337      47 -81.6968      48 -81.3799      49 -81.5732      50 -81.9642
      51 -81.8503      52 -81.5914      53 -81.3790      54 -81.2780      55 -81.3698
      56 -82.0722      57 -81.2964      58 -81.5145      59 -81.6701      60 -81.7490
      61 -81.5340      62 -81.7618      63 -81.5405      64 -81.4534      65 -81.8382
      66 -81.6114      67-109.2506      68-109.4262      69-109.4010      70-109.5926
      71-109.2981      72-109.5083      73-110.3447      74-109.6275      75-109.2616
      76-109.5051      77-110.4698      78-109.6818
```

The point-charge model gives +0.164 eV for the images. Beyond 4.63 Å the 45 far atoms' potentials differ from the model's by +0.014 V, with a scatter of 0.104 V. So E_corr = 0.164 − (+1)(0.014) = +0.151 eV.

E_defect − E_perfect = −764.5815 − (−762.5301) = −2.051 eV.

With the second sampling of k the same atoms gave this.

```
   1 F= -.76457405E+03 E0= -.76457405E+03  d E =-.332926E-14  mag=     2.0000
```

There the difference is −764.5741 − (−762.5034) = −2.071 eV. The error bar is √(0.019² + 0.104² + 0.017²), which is rounded to 0.11 eV.

Against the pure elements, with E_F = 0, E_f = −2.051 + (0.151) − (−5.676) + (−2.857) + (+1)(0.896) = 1.81 ± 0.11 eV. It becomes 1.81 − (−2.21) + (−2.90) = 1.12 eV when F-rich and 1.81 − (−3.86) + (−3.73) = 1.94 eV when F-poor. The first start shown for this charge has a formation energy lower by 0.932 eV, and that one counts.

##### Charge 0

VASP printed this energy after each step of the relaxation, in eV, and then these last iterations.

```
   1 F= -.76200938E+03 E0= -.76200804E+03  d E =-.268873E-02  mag=     1.0000
   1 F= -.76196476E+03 E0= -.76196428E+03  d E =-.761965E+03  mag=     1.0000
   2 F= -.76234018E+03 E0= -.76234012E+03  d E =-.762340E+03  mag=     1.0000
   3 F= -.76253867E+03 E0= -.76253867E+03  d E =-.762539E+03  mag=     1.0000
   4 F= -.76206955E+03 E0= -.76206955E+03  d E =-.762070E+03  mag=     1.0000
   5 F= -.76267381E+03 E0= -.76267381E+03  d E =-.762674E+03  mag=     1.0000
   6 F= -.76228608E+03 E0= -.76228608E+03  d E =-.762286E+03  mag=     1.0000
   7 F= -.76276699E+03 E0= -.76276699E+03  d E =-.762767E+03  mag=     1.0000
   8 F= -.76253972E+03 E0= -.76253972E+03  d E =-.762540E+03  mag=     1.0000
   9 F= -.76284448E+03 E0= -.76284448E+03  d E =-.762844E+03  mag=     1.0000
  10 F= -.76261327E+03 E0= -.76261327E+03  d E =-.762613E+03  mag=     1.0000
  11 F= -.76288273E+03 E0= -.76288273E+03  d E =-.762883E+03  mag=     1.0000
  12 F= -.76278278E+03 E0= -.76278278E+03  d E =-.762783E+03  mag=     1.0000
  13 F= -.76289580E+03 E0= -.76289580E+03  d E =-.762896E+03  mag=     1.0000
  14 F= -.76287700E+03 E0= -.76287700E+03  d E =-.762877E+03  mag=     1.0000
  15 F= -.76285104E+03 E0= -.76285104E+03  d E =-.762851E+03  mag=     1.0000
  16 F= -.76291024E+03 E0= -.76291024E+03  d E =-.762910E+03  mag=     1.0000
  17 F= -.76289426E+03 E0= -.76289426E+03  d E =-.762894E+03  mag=     1.0000
  18 F= -.76289690E+03 E0= -.76289690E+03  d E =-.762897E+03  mag=     1.0000
  19 F= -.76285729E+03 E0= -.76285729E+03  d E =-.762857E+03  mag=     1.0000
  20 F= -.76291295E+03 E0= -.76291295E+03  d E =-.762913E+03  mag=     1.0000
  21 F= -.76288156E+03 E0= -.76288156E+03  d E =-.762882E+03  mag=     1.0000
  22 F= -.76291829E+03 E0= -.76291829E+03  d E =-.762918E+03  mag=     1.0000
  23 F= -.76291323E+03 E0= -.76291323E+03  d E =-.762913E+03  mag=     1.0000
  24 F= -.76291207E+03 E0= -.76291207E+03  d E =-.762912E+03  mag=     1.0000
  25 F= -.76290144E+03 E0= -.76290144E+03  d E =-.762901E+03  mag=     1.0000
  26 F= -.76290285E+03 E0= -.76290285E+03  d E =-.762903E+03  mag=     1.0000
  27 F= -.76289211E+03 E0= -.76289211E+03  d E =-.762892E+03  mag=     1.0000
   1 F= -.76289213E+03 E0= -.76289213E+03  d E =-.966763E-36  mag=     1.0000

       N       E                     dE             d eps       ncg     rms          rms(c)
DAV:   1    -0.762892133885E+03   -0.76289E+03   -0.26655E-07   672   0.312E-03    0.530E-04
DAV:   2    -0.762892133800E+03    0.85056E-07   -0.12096E-07   672   0.116E-03    0.564E-04
DAV:   3    -0.762892133825E+03   -0.24796E-07   -0.40205E-08   672   0.597E-04    0.618E-04
DAV:   4    -0.762892133823E+03    0.22847E-08   -0.18051E-08   648   0.429E-04
   1 F= -.76289213E+03 E0= -.76289213E+03  d E =-.966763E-36  mag=     1.0000

  free  energy   TOTEN  =      -762.89213382 eV
  energy  without entropy=     -762.89213382  energy(sigma->0) =     -762.89213382
```

It has 1 hole more than the nominal charges would give. It started from PET-MAD's structure, with the bonds round one or two ions bent to hold the extra charge, slightly shaken. In 29 steps F fell by 0.88 eV, E0 ended at −762.8921 eV, and the largest force ended at 0.360 eV/Å. The cell's moment is 1.00 μB.

Its atoms are B 1 to 12, O 13 to 19, F 20 to 66 and Sn 67 to 78. These are the relaxed atoms nearest to the defect, and any others that moved far or hold much spin, with the moments that VASP found in their spheres.

| Atom | From the defect (Å) | Offset x, y, z (Å) | Moved (Å) | Moment (μB) |
|---|---|---|---|---|
| O19 (the defect's) | 0.00 | 0.00 0.00 0.00 | 0.27 | 0.16 |
| Sn73 | 2.08 | −2.00 −0.37 −0.43 | 0.41 | 0.40 |
| Sn77 | 2.12 | 1.90 −0.68 −0.65 | 0.41 | 0.01 |
| Sn78 | 2.15 | 0.19 1.49 1.54 | 0.13 | 0.02 |
| F46 | 2.58 | −2.11 0.89 1.18 | 0.28 | 0.01 |
| F62 | 2.71 | 2.40 0.69 1.06 | 0.13 | 0.00 |
| F50 | 2.78 | −0.74 2.64 −0.43 | 0.20 | 0.00 |
| F66 | 2.81 | −0.13 −0.67 2.73 | 0.14 | 0.00 |
| F56 | 2.96 | 0.68 0.04 −2.88 | 0.07 | 0.00 |
| O18 | 2.98 | 2.03 1.42 −1.65 | 0.11 | 0.00 |
| F28 | 3.02 | 1.63 −1.83 1.77 | 0.10 | 0.00 |
| O16 | 3.13 | −2.28 1.38 −1.65 | 0.13 | 0.04 |
| F33 | 3.22 | 0.23 −2.59 −1.90 | 0.13 | 0.00 |
| F29 | 3.35 | −0.60 −3.30 0.10 | 0.07 | 0.01 |

VASP's levels round the last filled one were these, in eV.

```
 spin component 1
 k-point     1 :       0.2300    0.2700   -0.2500
  band No.  band energies     occupation
    283       0.8789      1.00000
    284       0.9961      1.00000
    285       1.1234      1.00000
    286       1.1922      1.00000
    287       1.3928      1.00000
    288       1.4931      1.00000
    289       6.2428      0.00000
    290       6.2889      0.00000
    291       6.4118      0.00000
    292       6.4510      0.00000
    293       6.5054      0.00000
    294       6.5872      0.00000
 spin component 2
 k-point     1 :       0.2300    0.2700   -0.2500
  band No.  band energies     occupation
    282       0.6974      1.00000
    283       0.9283      1.00000
    284       1.0233      1.00000
    285       1.1535      1.00000
    286       1.2135      1.00000
    287       1.4724      1.00000
    288       2.6694      0.00000
    289       6.2528      0.00000
    290       6.3061      0.00000
    291       6.4253      0.00000
    292       6.4617      0.00000
    293       6.5426      0.00000
```

The mean potential at the atoms differs from the perfect cell's so that +0.017 eV is added to each, and the perfect cell's highest filled level, 1.199 eV, is taken away. The shares are from VASP's projections on the atoms.

| Spin | Band | Level (eV) | Filling | Atoms spanned | Largest shares |
|---|---|---|---|---|---|
| up | 287 | 0.21 | 1.00 | 6.1 | Sn77 36%, O19 12%, Sn73 8% |
| up | 288 | 0.31 | 1.00 | 8.3 | Sn73 23%, Sn78 18%, O19 15% |
| up | 289 | 5.06 | 0.00 | 15.9 | Sn75 12%, Sn70 11%, Sn69 10% |
| down | 287 | 0.29 | 1.00 | 6.4 | Sn77 32%, Sn78 16%, O19 14% |
| down | 288 | 1.49 | 0.00 | 3.4 | Sn73 51%, O19 16%, F47 6% |

E_defect − E_perfect = −762.8921 − (−762.5301) = −0.362 eV.

With the second sampling of k the same atoms gave this.

```
   1 F= -.76286416E+03 E0= -.76286416E+03  d E =-.102791E-27  mag=     1.0000
```

There the difference is −762.8642 − (−762.5034) = −0.361 eV. The error bar is √(0.001² + 0.032²), which is rounded to 0.03 eV.

Against the pure elements, with E_F = 0, E_f = −0.362 − (−5.676) + (−2.857) = 2.46 ± 0.03 eV. It becomes 2.46 − (−2.21) + (−2.90) = 1.76 eV when F-rich and 2.46 − (−3.86) + (−3.73) = 2.58 eV when F-poor.

##### Charge −1

VASP printed this energy after each step of the relaxation, in eV, and then these last iterations.

```
   1 F= -.75971570E+03 E0= -.75971570E+03  d E =-.426113E-28
   1 F= -.76019963E+03 E0= -.76019963E+03  d E =-.760200E+03
   2 F= -.76020534E+03 E0= -.76020534E+03  d E =-.760205E+03
   3 F= -.75998283E+03 E0= -.75998283E+03  d E =-.759983E+03
   4 F= -.76054173E+03 E0= -.76054173E+03  d E =-.760542E+03
   5 F= -.76065634E+03 E0= -.76065634E+03  d E =-.760656E+03
   6 F= -.76052755E+03 E0= -.76052755E+03  d E =-.760528E+03
   7 F= -.76077581E+03 E0= -.76077581E+03  d E =-.760776E+03
   8 F= -.76063589E+03 E0= -.76063589E+03  d E =-.760636E+03
   9 F= -.76082578E+03 E0= -.76082578E+03  d E =-.760826E+03
  10 F= -.76074731E+03 E0= -.76074731E+03  d E =-.760747E+03
  11 F= -.76084274E+03 E0= -.76084274E+03  d E =-.760843E+03
  12 F= -.76081730E+03 E0= -.76081730E+03  d E =-.760817E+03
  13 F= -.76085349E+03 E0= -.76085349E+03  d E =-.760853E+03
  14 F= -.76085070E+03 E0= -.76085070E+03  d E =-.760851E+03
  15 F= -.76084452E+03 E0= -.76084452E+03  d E =-.760845E+03
  16 F= -.76084357E+03 E0= -.76084357E+03  d E =-.760844E+03
  17 F= -.76083605E+03 E0= -.76083605E+03  d E =-.760836E+03
  18 F= -.76082600E+03 E0= -.76082600E+03  d E =-.760826E+03
  19 F= -.76080103E+03 E0= -.76080103E+03  d E =-.760801E+03
  20 F= -.76085064E+03 E0= -.76085064E+03  d E =-.760851E+03
   1 F= -.76085064E+03 E0= -.76085064E+03  d E =-.925816E-36

       N       E                     dE             d eps       ncg     rms          rms(c)
DAV:   1    -0.760850645611E+03   -0.76085E+03   -0.93763E-05   336   0.860E-02    0.100E-02
DAV:   2    -0.760850648579E+03   -0.29678E-05   -0.49372E-05   336   0.284E-02    0.102E-02
DAV:   3    -0.760850646515E+03    0.20636E-05   -0.84683E-06   336   0.118E-02    0.813E-03
DAV:   4    -0.760850643638E+03    0.28769E-05   -0.93723E-06   312   0.256E-02
   1 F= -.76085064E+03 E0= -.76085064E+03  d E =-.925816E-36

  free  energy   TOTEN  =      -760.85064364 eV
  energy  without entropy=     -760.85064364  energy(sigma->0) =     -760.85064364
```

At this charge every ion could keep its nominal one. It started from the perfect crystal's positions, slightly shaken. In 22 steps F fell by 1.13 eV, E0 ended at −760.8506 eV, and the largest force ended at 0.317 eV/Å. Its electrons are even in number, and this run had no unpaired spins.

Its atoms are B 1 to 12, O 13 to 19, F 20 to 66 and Sn 67 to 78. These are the relaxed atoms nearest to the defect, and any others that moved far.

| Atom | From the defect (Å) | Offset x, y, z (Å) | Moved (Å) |
|---|---|---|---|
| O19 (the defect's) | 0.00 | 0.00 0.00 0.00 | 0.17 |
| Sn78 | 2.08 | 0.04 1.46 1.48 | 0.11 |
| Sn77 | 2.09 | 1.91 −0.62 −0.56 | 0.28 |
| Sn73 | 2.13 | −1.96 −0.60 −0.60 | 0.38 |
| F46 | 2.62 | −2.27 0.75 1.07 | 0.16 |
| F62 | 2.70 | 2.36 0.72 1.09 | 0.07 |
| F50 | 2.78 | −0.83 2.61 −0.49 | 0.13 |
| F66 | 2.84 | −0.24 −0.70 2.74 | 0.11 |
| O18 | 2.92 | 1.95 1.43 −1.64 | 0.09 |
| F56 | 2.94 | 0.59 0.05 −2.88 | 0.08 |
| F28 | 2.98 | 1.55 −1.80 1.81 | 0.08 |
| F33 | 3.22 | 0.18 −2.58 −1.92 | 0.09 |
| O16 | 3.29 | −2.44 1.41 −1.69 | 0.07 |
| F29 | 3.34 | −0.68 −3.26 0.07 | 0.07 |

VASP's levels round the last filled one were these, in eV.

```
 k-point     1 :       0.2300    0.2700   -0.2500
  band No.  band energies     occupation
    283       0.9028      2.00000
    284       0.9762      2.00000
    285       1.1763      2.00000
    286       1.3250      2.00000
    287       1.6441      2.00000
    288       1.7054      2.00000
    289       6.1613      0.00000
    290       6.2929      0.00000
    291       6.3984      0.00000
    292       6.4669      0.00000
    293       6.4924      0.00000
    294       6.5642      0.00000
```

The mean potential at the atoms differs from the perfect cell's so that +0.001 eV is added to each, and the perfect cell's highest filled level, 1.199 eV, is taken away. The shares are from VASP's projections on the atoms.

| Band | Level (eV) | Filling | Atoms spanned | Largest shares |
|---|---|---|---|---|
| 286 | 0.13 | 1.00 | 8 | Sn69 31%, Sn74 9%, F47 7% |
| 287 | 0.45 | 1.00 | 5.6 | Sn77 36%, O19 16%, Sn73 14% |
| 288 | 0.51 | 1.00 | 7.4 | Sn73 23%, Sn78 20%, O19 18% |
| 289 | 4.96 | 0.00 | 10.1 | Sn73 21%, Sn68 18%, Sn67 8% |

VASP's potentials at the atoms were these, in eV.

```
       1 -32.8029       2 -32.7434       3 -32.8183       4 -32.7385       5 -32.9320
       6 -32.7142       7 -32.6724       8 -32.8057       9 -32.7831      10 -32.7754
      11 -32.6614      12 -32.7908      13 -76.7217      14 -76.6429      15 -76.7578
      16 -76.5209      17 -76.8068      18 -76.5081      19 -75.5094      20 -81.4832
      21 -81.6564      22 -81.2923      23 -81.3694      24 -81.4487      25 -81.4939
      26 -81.7698      27 -81.7342      28 -81.4770      29 -81.5834      30 -81.0769
      31 -81.0917      32 -81.4598      33 -81.7381      34 -81.7900      35 -81.7839
      36 -81.5056      37 -81.8722      38 -81.4618      39 -81.5426      40 -81.3788
      41 -81.6438      42 -81.8982      43 -81.7751      44 -81.4844      45 -81.4434
      46 -81.2458      47 -80.8514      48 -81.5549      49 -81.4805      50 -81.6822
      51 -81.7737      52 -81.5348      53 -81.6625      54 -81.5911      55 -81.5461
      56 -81.6486      57 -81.5056      58 -81.6963      59 -81.7851      60 -81.4114
      61 -81.4226      62 -81.2458      63 -81.5305      64 -81.4365      65 -81.7215
      66 -81.6694      67-109.5126      68-109.7202      69-109.1993      70-109.4483
      71-109.5387      72-109.6605      73-109.0120      74-109.3908      75-109.4977
      76-109.7036      77-108.8741      78-109.1534
```

The point-charge model gives +0.164 eV for the images. Beyond 4.63 Å the 49 far atoms' potentials differ from the model's by −0.011 V, with a scatter of 0.108 V. So E_corr = 0.164 − (−1)(−0.011) = +0.153 eV.

E_defect − E_perfect = −760.8506 − (−762.5301) = 1.679 eV.

With the second sampling of k the same atoms gave this.

```
   1 F= -.76081531E+03 E0= -.76081531E+03  d E =-.344067E-21
```

There the difference is −760.8153 − (−762.5034) = 1.688 eV. The error bar is √(0.009² + 0.108² + 0.009²), which is rounded to 0.11 eV.

Against the pure elements, with E_F = 0, E_f = 1.679 + (0.153) − (−5.676) + (−2.857) + (−1)(0.896) = 3.76 ± 0.11 eV. It becomes 3.76 − (−2.21) + (−2.90) = 3.06 eV when F-rich and 3.76 − (−3.86) + (−3.73) = 3.88 eV when F-poor.

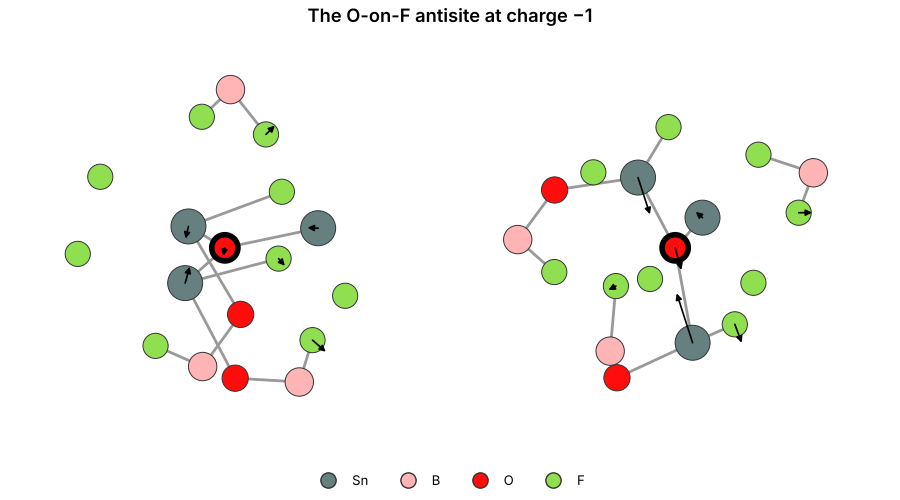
The relaxed atoms within 3.6 Å of the O-on-F antisite at charge −1, in two views. The defect's own atom has a thick black ring. An arrow starts at an atom's new place and shows the move that brought it there, 3 times enlarged, where that is over 0.1 Å.

##### Its transition levels

Its lowest states cross where E_F = (3.76 − (0.88))/2 = 1.44 eV, from +1 to −1.

#### The F vacancy, on site F6

##### Charge +1

VASP printed this energy after each step of the relaxation, in eV, and then these last iterations.

```
   1 F= -.75574004E+03 E0= -.75574004E+03  d E =-.139747E-25
   1 F= -.75753102E+03 E0= -.75753102E+03  d E =-.757531E+03
   2 F= -.75721913E+03 E0= -.75721913E+03  d E =-.757219E+03
   3 F= -.75823281E+03 E0= -.75823281E+03  d E =-.758233E+03
   4 F= -.75793903E+03 E0= -.75793903E+03  d E =-.757939E+03
   5 F= -.75852037E+03 E0= -.75852037E+03  d E =-.758520E+03
   6 F= -.75793086E+03 E0= -.75793086E+03  d E =-.757931E+03
   7 F= -.75866310E+03 E0= -.75866310E+03  d E =-.758663E+03
   8 F= -.75864063E+03 E0= -.75864063E+03  d E =-.758641E+03
   9 F= -.75875276E+03 E0= -.75875276E+03  d E =-.758753E+03
  10 F= -.75869911E+03 E0= -.75869911E+03  d E =-.758699E+03
  11 F= -.75879787E+03 E0= -.75879787E+03  d E =-.758798E+03
  12 F= -.75875227E+03 E0= -.75875227E+03  d E =-.758752E+03
  13 F= -.75882541E+03 E0= -.75882541E+03  d E =-.758825E+03
  14 F= -.75881019E+03 E0= -.75881019E+03  d E =-.758810E+03
  15 F= -.75882061E+03 E0= -.75882061E+03  d E =-.758821E+03
  16 F= -.75879892E+03 E0= -.75879892E+03  d E =-.758799E+03
  17 F= -.75884730E+03 E0= -.75884730E+03  d E =-.758847E+03
  18 F= -.75885995E+03 E0= -.75885995E+03  d E =-.758860E+03
  19 F= -.75886271E+03 E0= -.75886271E+03  d E =-.758863E+03
  20 F= -.75887033E+03 E0= -.75887033E+03  d E =-.758870E+03
  21 F= -.75885913E+03 E0= -.75885913E+03  d E =-.758859E+03
  22 F= -.75887629E+03 E0= -.75887629E+03  d E =-.758876E+03
  23 F= -.75886165E+03 E0= -.75886165E+03  d E =-.758862E+03
  24 F= -.75888976E+03 E0= -.75888976E+03  d E =-.758890E+03
  25 F= -.75876687E+03 E0= -.75876687E+03  d E =-.758767E+03
  26 F= -.75891329E+03 E0= -.75891329E+03  d E =-.758913E+03
  27 F= -.75894336E+03 E0= -.75894336E+03  d E =-.758943E+03
  28 F= -.75895430E+03 E0= -.75895430E+03  d E =-.758954E+03
  29 F= -.75895264E+03 E0= -.75895264E+03  d E =-.758953E+03
  30 F= -.75897254E+03 E0= -.75897254E+03  d E =-.758973E+03
  31 F= -.75895033E+03 E0= -.75895033E+03  d E =-.758950E+03
  32 F= -.75900827E+03 E0= -.75900827E+03  d E =-.759008E+03
  33 F= -.75902748E+03 E0= -.75902748E+03  d E =-.759027E+03
  34 F= -.75894073E+03 E0= -.75894073E+03  d E =-.758941E+03
  35 F= -.75903584E+03 E0= -.75903584E+03  d E =-.759036E+03
  36 F= -.75905213E+03 E0= -.75905213E+03  d E =-.759052E+03
  37 F= -.75904393E+03 E0= -.75904393E+03  d E =-.759044E+03
  38 F= -.75907028E+03 E0= -.75907028E+03  d E =-.759070E+03
  39 F= -.75907220E+03 E0= -.75907220E+03  d E =-.759072E+03
  40 F= -.75908966E+03 E0= -.75908966E+03  d E =-.759090E+03
  41 F= -.75908677E+03 E0= -.75908677E+03  d E =-.759087E+03
  42 F= -.75910473E+03 E0= -.75910473E+03  d E =-.759105E+03
  43 F= -.75910227E+03 E0= -.75910227E+03  d E =-.759102E+03
  44 F= -.75911898E+03 E0= -.75911898E+03  d E =-.759119E+03
  45 F= -.75911605E+03 E0= -.75911605E+03  d E =-.759116E+03
  46 F= -.75912821E+03 E0= -.75912821E+03  d E =-.759128E+03
  47 F= -.75911315E+03 E0= -.75911315E+03  d E =-.759113E+03
  48 F= -.75912780E+03 E0= -.75912780E+03  d E =-.759128E+03
  49 F= -.75908508E+03 E0= -.75908508E+03  d E =-.759085E+03
  50 F= -.75913770E+03 E0= -.75913770E+03  d E =-.759138E+03
  51 F= -.75913736E+03 E0= -.75913736E+03  d E =-.759137E+03
  52 F= -.75913974E+03 E0= -.75913974E+03  d E =-.759140E+03
  53 F= -.75913733E+03 E0= -.75913733E+03  d E =-.759137E+03
  54 F= -.75913996E+03 E0= -.75913996E+03  d E =-.759140E+03
  55 F= -.75913735E+03 E0= -.75913735E+03  d E =-.759137E+03
  56 F= -.75914131E+03 E0= -.75914131E+03  d E =-.759141E+03
  57 F= -.75913609E+03 E0= -.75913609E+03  d E =-.759136E+03
   1 F= -.75913602E+03 E0= -.75913602E+03  d E =-.271039E-32

       N       E                     dE             d eps       ncg     rms          rms(c)
DAV:   1    -0.759136093315E+03   -0.75914E+03   -0.10084E-03   512   0.154E-01    0.487E-02
DAV:   2    -0.759136041248E+03    0.52067E-04   -0.21670E-04   320   0.743E-02    0.301E-02
DAV:   3    -0.759136087239E+03   -0.45991E-04   -0.10110E-03   504   0.102E-01    0.459E-02
DAV:   4    -0.759136023048E+03    0.64191E-04   -0.16321E-04   320   0.650E-02
   1 F= -.75913602E+03 E0= -.75913602E+03  d E =-.271039E-32

  free  energy   TOTEN  =      -759.13602305 eV
  energy  without entropy=     -759.13602305  energy(sigma->0) =     -759.13602305
```

At this charge every ion could keep its nominal one. It started from the perfect crystal's positions, slightly shaken. In 59 steps F fell by 3.40 eV, E0 ended at −759.1360 eV, and the largest force ended at 0.277 eV/Å. Its electrons are even in number, and this run had no unpaired spins.

Its atoms are B 1 to 12, O 13 to 18, F 19 to 65 and Sn 66 to 77. These are the relaxed atoms nearest to the defect, and any others that moved far.

| Atom | From the defect (Å) | Offset x, y, z (Å) | Moved (Å) |
|---|---|---|---|
| B9 | 1.89 | 1.08 −0.50 −1.47 | 0.49 |
| F56 | 2.04 | 1.94 −0.45 −0.46 | 0.21 |
| F52 | 2.23 | 0.76 0.69 −1.98 | 2.27 |
| F41 | 2.34 | −2.21 −0.56 −0.51 | 0.20 |
| F21 | 2.48 | 0.59 −2.19 0.99 | 0.17 |
| O13 | 2.54 | 0.53 −1.66 −1.85 | 0.21 |
| Sn67 | 2.79 | −1.55 −1.67 1.61 | 0.30 |
| F55 | 2.84 | 0.57 0.30 2.77 | 0.08 |
| F51 | 3.15 | 2.24 1.43 1.69 | 0.03 |
| F35 | 3.18 | −2.32 1.41 1.66 | 0.03 |
| Sn70 | 3.26 | −1.74 2.68 −0.67 | 0.04 |
| B10 | 3.40 | 1.30 1.51 2.75 | 0.03 |
| F54 | 3.44 | 0.81 3.34 −0.11 | 0.08 |
| F22 | 3.48 | −1.50 −3.14 −0.04 | 0.13 |

A neighbouring F has moved into the emptied site, so the vacancy is now at that atom's old place, which needn't be an equivalent site. The distances here are measured from there.

VASP's levels round the last filled one were these, in eV.

```
 k-point     1 :       0.2300    0.2700   -0.2500
  band No.  band energies     occupation
    279       0.7729      2.00000
    280       0.8853      2.00000
    281       1.0431      2.00000
    282       1.1069      2.00000
    283       1.1806      2.00000
    284       1.2137      2.00000
    285       6.0948      0.00000
    286       6.2190      0.00000
    287       6.2580      0.00000
    288       6.3625      0.00000
    289       6.4113      0.00000
    290       6.4561      0.00000
```

The mean potential at the atoms differs from the perfect cell's so that +0.084 eV is added to each, and the perfect cell's highest filled level, 1.199 eV, is taken away. The shares are from VASP's projections on the atoms.

| Band | Level (eV) | Filling | Atoms spanned | Largest shares |
|---|---|---|---|---|
| 284 | 0.10 | 1.00 | 12.1 | Sn72 19%, Sn74 15%, Sn67 11% |
| 285 | 4.98 | 0.00 | 13.9 | Sn67 16%, Sn71 11%, Sn66 9% |

VASP's potentials at the atoms were these, in eV.

```
       1 -32.7391       2 -32.9600       3 -32.7787       4 -32.9509       5 -32.7279
       6 -32.6932       7 -32.8214       8 -32.7586       9 -33.4656      10 -32.6160
      11 -32.7766      12 -32.7040      13 -77.4225      14 -76.6937      15 -76.6885
      16 -76.6244      17 -76.6418      18 -76.6317      19 -81.8766      20 -81.6268
      21 -81.2290      22 -81.4532      23 -81.7419      24 -81.4766      25 -81.7409
      26 -82.0981      27 -81.6915      28 -81.7635      29 -81.3178      30 -81.3148
      31 -81.6294      32 -81.5885      33 -81.6800      34 -81.7064      35 -81.3863
      36 -81.5490      37 -81.4961      38 -81.4204      39 -81.4805      40 -81.4486
      41 -81.7362      42 -81.8011      43 -81.5481      44 -81.6275      45 -81.3400
      46 -81.3752      47 -81.5430      48 -81.7611      49 -81.8858      50 -81.6786
      51 -81.3267      52 -82.8633      53 -81.5172      54 -81.3229      55 -81.3354
      56 -82.8499      57 -81.6426      58 -81.4811      59 -81.7199      60 -81.1935
      61 -81.4228      62 -81.4486      63 -81.5710      64 -81.7771      65 -81.6970
      66-109.6128      67-109.6212      68-109.3368      69-109.5455      70-109.4161
      71-109.6500      72-109.3202      73-109.5437      74-109.3279      75-109.5350
      76-109.3184      77-109.5354
```

The point-charge model gives +0.164 eV for the images. Beyond 4.63 Å the 44 far atoms' potentials differ from the model's by +0.115 V, with a scatter of 0.152 V. So E_corr = 0.164 − (+1)(0.115) = +0.049 eV.

E_defect − E_perfect = −759.1360 − (−762.5301) = 3.394 eV.

With the second sampling of k the same atoms gave this.

```
   1 F= -.75910782E+03 E0= -.75910782E+03  d E =-.759914E-32
```

There the difference is −759.1078 − (−762.5034) = 3.396 eV. The error bar is √(0.001² + 0.152² + 0.011²), which is rounded to 0.15 eV.

Against the pure elements, with E_F = 0, E_f = 3.394 + (0.049) + (−2.857) + (+1)(0.896) = 1.48 ± 0.15 eV. It becomes 1.48 + (−2.90) = −1.42 eV when F-rich and 1.48 + (−3.73) = −2.25 eV when F-poor.

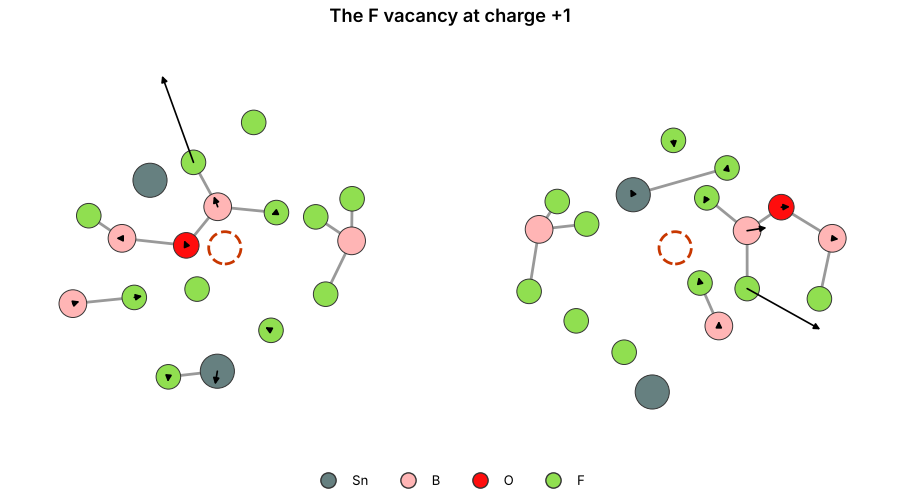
The relaxed atoms within 3.8 Å of the F vacancy at charge +1, in two views. The dashed ring is the empty site, to which the vacancy has hopped. An arrow starts at an atom's new place and shows the move that brought it there, at true scale, where that is over 0.1 Å.

##### Charge 0

VASP printed this energy after each step of the relaxation, in eV, and then these last iterations.

```
   1 F= -.75280049E+03 E0= -.75280049E+03  d E =-.508760E-06  mag=     1.0000
   1 F= -.75285287E+03 E0= -.75285287E+03  d E =-.752853E+03  mag=     1.0000
   2 F= -.75298842E+03 E0= -.75298842E+03  d E =-.752988E+03  mag=     1.0000
   3 F= -.75299659E+03 E0= -.75299659E+03  d E =-.752997E+03  mag=     1.0000
   4 F= -.75226329E+03 E0= -.75226329E+03  d E =-.752263E+03  mag=     1.0000
   5 F= -.75352610E+03 E0= -.75352610E+03  d E =-.753526E+03  mag=     1.0000
   6 F= -.75329094E+03 E0= -.75329094E+03  d E =-.753291E+03  mag=     1.0000
   7 F= -.75375178E+03 E0= -.75375178E+03  d E =-.753752E+03  mag=     1.0000
   8 F= -.75366216E+03 E0= -.75366216E+03  d E =-.753662E+03  mag=     1.0000
   9 F= -.75384828E+03 E0= -.75384828E+03  d E =-.753848E+03  mag=     1.0000
  10 F= -.75373273E+03 E0= -.75373273E+03  d E =-.753733E+03  mag=     1.0000
  11 F= -.75389108E+03 E0= -.75389108E+03  d E =-.753891E+03  mag=     1.0000
  12 F= -.75385442E+03 E0= -.75385442E+03  d E =-.753854E+03  mag=     1.0000
  13 F= -.75391367E+03 E0= -.75391367E+03  d E =-.753914E+03  mag=     1.0000
  14 F= -.75387982E+03 E0= -.75387982E+03  d E =-.753880E+03  mag=     1.0000
  15 F= -.75392701E+03 E0= -.75392701E+03  d E =-.753927E+03  mag=     1.0000
  16 F= -.75391646E+03 E0= -.75391646E+03  d E =-.753916E+03  mag=     1.0000
  17 F= -.75392664E+03 E0= -.75392664E+03  d E =-.753927E+03  mag=     1.0000
  18 F= -.75391053E+03 E0= -.75391053E+03  d E =-.753911E+03  mag=     1.0000
  19 F= -.75391597E+03 E0= -.75391597E+03  d E =-.753916E+03  mag=     1.0000
  20 F= -.75387980E+03 E0= -.75387980E+03  d E =-.753880E+03  mag=     1.0000
  21 F= -.75393531E+03 E0= -.75393531E+03  d E =-.753935E+03  mag=     1.0000
  22 F= -.75390830E+03 E0= -.75390830E+03  d E =-.753908E+03  mag=     1.0000
  23 F= -.75394420E+03 E0= -.75394420E+03  d E =-.753944E+03  mag=     1.0000
  24 F= -.75393498E+03 E0= -.75393498E+03  d E =-.753935E+03  mag=     1.0000
  25 F= -.75394129E+03 E0= -.75394129E+03  d E =-.753941E+03  mag=     1.0000
  26 F= -.75391547E+03 E0= -.75391547E+03  d E =-.753915E+03  mag=     1.0000
  27 F= -.75394177E+03 E0= -.75394177E+03  d E =-.753942E+03  mag=     1.0000
  28 F= -.75393953E+03 E0= -.75393953E+03  d E =-.753940E+03  mag=     1.0000
  29 F= -.75394112E+03 E0= -.75394112E+03  d E =-.753941E+03  mag=     1.0000
  30 F= -.75393019E+03 E0= -.75393019E+03  d E =-.753930E+03  mag=     1.0000
   1 F= -.75393023E+03 E0= -.75393023E+03  d E =-.547285E-30  mag=     1.0000

       N       E                     dE             d eps       ncg     rms          rms(c)
DAV:   1    -0.753930225629E+03   -0.75393E+03   -0.43310E-07   704   0.254E-03    0.568E-04
DAV:   2    -0.753930225632E+03   -0.26412E-08   -0.14015E-07   672   0.118E-03    0.608E-04
DAV:   3    -0.753930225610E+03    0.21937E-07   -0.41125E-08   672   0.673E-04    0.671E-04
DAV:   4    -0.753930225601E+03    0.84547E-08   -0.19495E-08   672   0.427E-04
   1 F= -.75393023E+03 E0= -.75393023E+03  d E =-.547285E-30  mag=     1.0000

  free  energy   TOTEN  =      -753.93022560 eV
  energy  without entropy=     -753.93022560  energy(sigma->0) =     -753.93022560
```

It has 1 electron more than the nominal charges would give. It started from PET-MAD's structure, slightly shaken. In 32 steps F fell by 1.13 eV, E0 ended at −753.9302 eV, and the largest force ended at 0.364 eV/Å. The cell's moment is 1.00 μB.

Its atoms are B 1 to 12, O 13 to 18, F 19 to 65 and Sn 66 to 77. These are the relaxed atoms nearest to the defect, and any others that moved far or hold much spin, with the moments that VASP found in their spheres.

| Atom | From the defect (Å) | Offset x, y, z (Å) | Moved (Å) | Moment (μB) |
|---|---|---|---|---|
| B9 | 1.88 | 1.06 −0.45 −1.49 | 0.45 | 0.00 |
| F56 | 1.94 | 1.86 −0.36 −0.42 | 0.36 | 0.00 |
| F52 | 2.36 | 0.81 0.70 −2.10 | 2.36 | 0.00 |
| F41 | 2.40 | −2.29 −0.41 −0.60 | 0.15 | 0.01 |
| O13 | 2.51 | 0.52 −1.62 −1.85 | 0.17 | 0.00 |
| Sn67 | 2.70 | −1.50 −1.31 1.82 | 0.43 | 0.27 |
| F21 | 2.73 | 0.98 −2.33 1.02 | 0.26 | 0.01 |
| F55 | 2.84 | 0.64 0.33 2.74 | 0.09 | 0.00 |
| F35 | 3.16 | −2.33 1.32 1.67 | 0.11 | 0.00 |
| Sn70 | 3.20 | −1.56 2.70 −0.70 | 0.14 | 0.00 |
| F51 | 3.27 | 2.31 1.53 1.73 | 0.15 | 0.00 |
| B10 | 3.45 | 1.35 1.56 2.77 | 0.06 | 0.00 |
| F22 | 3.48 | −1.43 −3.17 −0.14 | 0.16 | 0.02 |
| F54 | 3.49 | 0.89 3.37 −0.04 | 0.16 | 0.00 |
| Sn72 | 5.44 | −2.35 −0.56 4.88 | 0.22 | 0.19 |

A neighbouring F has moved into the emptied site, so the vacancy is now at that atom's old place, which needn't be an equivalent site. The distances here are measured from there.

VASP's levels round the last filled one were these, in eV.

```
 spin component 1
 k-point     1 :       0.2300    0.2700   -0.2500
  band No.  band energies     occupation
    280       0.8616      1.00000
    281       0.9993      1.00000
    282       1.1660      1.00000
    283       1.2437      1.00000
    284       1.2838      1.00000
    285       4.2723      1.00000
    286       5.9314      0.00000
    287       6.1513      0.00000
    288       6.3159      0.00000
    289       6.4388      0.00000
    290       6.4675      0.00000
    291       6.5670      0.00000
 spin component 2
 k-point     1 :       0.2300    0.2700   -0.2500
  band No.  band energies     occupation
    279       0.7968      1.00000
    280       0.8776      1.00000
    281       1.0343      1.00000
    282       1.1750      1.00000
    283       1.2500      1.00000
    284       1.2885      1.00000
    285       5.4836      0.00000
    286       6.0497      0.00000
    287       6.2052      0.00000
    288       6.3351      0.00000
    289       6.4512      0.00000
    290       6.4905      0.00000
```

The mean potential at the atoms differs from the perfect cell's so that +0.070 eV is added to each, and the perfect cell's highest filled level, 1.199 eV, is taken away. The shares are from VASP's projections on the atoms.

| Spin | Band | Level (eV) | Filling | Atoms spanned | Largest shares |
|---|---|---|---|---|---|
| up | 283 | 0.11 | 1.00 | 14.7 | Sn76 15%, Sn66 12%, Sn71 11% |
| up | 284 | 0.15 | 1.00 | 13.2 | Sn74 21%, Sn76 11%, Sn75 6% |
| up | 285 | 3.14 | 1.00 | 3.2 | Sn67 45%, Sn72 33%, F45 4% |
| up | 286 | 4.80 | 0.00 | 9.7 | Sn72 22%, Sn67 20%, Sn75 6% |
| down | 283 | 0.12 | 1.00 | 14.3 | Sn76 16%, Sn71 12%, Sn66 12% |
| down | 284 | 0.16 | 1.00 | 12.8 | Sn74 22%, Sn76 9%, Sn75 6% |
| down | 285 | 4.35 | 0.00 | 3.4 | Sn67 42%, Sn72 35%, F45 3% |

E_defect − E_perfect = −753.9302 − (−762.5301) = 8.600 eV.

With the second sampling of k the same atoms gave this.

```
   1 F= -.75391354E+03 E0= -.75391354E+03  d E =-.432898E-16  mag=     1.0000
```

There the difference is −753.9135 − (−762.5034) = 8.590 eV. The error bar is √(0.010² + 0.020²), which is rounded to 0.02 eV.

Against the pure elements, with E_F = 0, E_f = 8.600 + (−2.857) = 5.74 ± 0.02 eV. It becomes 5.74 + (−2.90) = 2.84 eV when F-rich and 5.74 + (−3.73) = 2.01 eV when F-poor.

##### Charge 0, another start, from the atoms of charge −1

VASP printed this energy after each step of the relaxation, in eV, and then these last iterations.

```
   1 F= -.75207148E+03 E0= -.75207148E+03  d E =-.152603E-17  mag=     1.0000
   1 F= -.75249209E+03 E0= -.75249209E+03  d E =-.752492E+03  mag=     1.0000
   2 F= -.75275810E+03 E0= -.75275810E+03  d E =-.752758E+03  mag=     1.0000
   3 F= -.75270708E+03 E0= -.75270708E+03  d E =-.752707E+03  mag=     1.0000
   4 F= -.75299206E+03 E0= -.75299206E+03  d E =-.752992E+03  mag=     1.0000
   5 F= -.75266134E+03 E0= -.75266134E+03  d E =-.752661E+03  mag=     1.0000
   6 F= -.75311563E+03 E0= -.75311563E+03  d E =-.753116E+03  mag=     1.0000
   7 F= -.75297505E+03 E0= -.75297505E+03  d E =-.752975E+03  mag=     1.0000
   8 F= -.75317537E+03 E0= -.75317537E+03  d E =-.753175E+03  mag=     1.0000
   9 F= -.75306258E+03 E0= -.75306258E+03  d E =-.753063E+03  mag=     1.0000
  10 F= -.75320747E+03 E0= -.75320747E+03  d E =-.753207E+03  mag=     1.0000
  11 F= -.75319983E+03 E0= -.75319983E+03  d E =-.753200E+03  mag=     1.0000
  12 F= -.75320079E+03 E0= -.75320079E+03  d E =-.753201E+03  mag=     1.0000
  13 F= -.75319580E+03 E0= -.75319580E+03  d E =-.753196E+03  mag=     1.0000
  14 F= -.75316078E+03 E0= -.75316078E+03  d E =-.753161E+03  mag=     1.0000
  15 F= -.75322476E+03 E0= -.75322476E+03  d E =-.753225E+03  mag=     1.0000
  16 F= -.75325207E+03 E0= -.75325207E+03  d E =-.753252E+03  mag=     1.0000
  17 F= -.75325910E+03 E0= -.75325910E+03  d E =-.753259E+03  mag=     1.0000
  18 F= -.75326161E+03 E0= -.75326161E+03  d E =-.753262E+03  mag=     1.0000
  19 F= -.75326616E+03 E0= -.75326616E+03  d E =-.753266E+03  mag=     1.0000
  20 F= -.75324029E+03 E0= -.75324029E+03  d E =-.753240E+03  mag=     1.0000
  21 F= -.75329446E+03 E0= -.75329446E+03  d E =-.753294E+03  mag=     1.0000
  22 F= -.75331103E+03 E0= -.75331103E+03  d E =-.753311E+03  mag=     1.0000
  23 F= -.75328297E+03 E0= -.75328297E+03  d E =-.753283E+03  mag=     1.0000
  24 F= -.75331801E+03 E0= -.75331801E+03  d E =-.753318E+03  mag=     1.0000
  25 F= -.75331685E+03 E0= -.75331685E+03  d E =-.753317E+03  mag=     1.0000
  26 F= -.75331386E+03 E0= -.75331386E+03  d E =-.753314E+03  mag=     1.0000
  27 F= -.75331790E+03 E0= -.75331790E+03  d E =-.753318E+03  mag=     1.0000
  28 F= -.75331798E+03 E0= -.75331798E+03  d E =-.753318E+03  mag=     1.0000
  29 F= -.75332033E+03 E0= -.75332033E+03  d E =-.753320E+03  mag=     1.0000
  30 F= -.75331302E+03 E0= -.75331302E+03  d E =-.753313E+03  mag=     1.0000
  31 F= -.75331846E+03 E0= -.75331846E+03  d E =-.753318E+03  mag=     1.0000
   1 F= -.75331851E+03 E0= -.75331851E+03  d E =-.244312E-35  mag=     1.0000

       N       E                     dE             d eps       ncg     rms          rms(c)
DAV:   1    -0.753318505869E+03   -0.75332E+03   -0.40211E-07   672   0.176E-03    0.396E-04
DAV:   2    -0.753318505860E+03    0.89130E-08   -0.79461E-08   672   0.102E-03    0.427E-04
DAV:   3    -0.753318505843E+03    0.17564E-07   -0.30775E-08   672   0.527E-04    0.512E-04
DAV:   4    -0.753318505841E+03    0.20664E-08   -0.14544E-08   672   0.382E-04
   1 F= -.75331851E+03 E0= -.75331851E+03  d E =-.244312E-35  mag=     1.0000

  free  energy   TOTEN  =      -753.31850584 eV
  energy  without entropy=     -753.31850584  energy(sigma->0) =     -753.31850584
```

It has 1 electron more than the nominal charges would give. It started from an earlier relaxed structure of charge −1, whose atoms had ended in other places. In 33 steps F fell by 1.25 eV, E0 ended at −753.3185 eV, and the largest force ended at 0.154 eV/Å. The cell's moment is 1.00 μB.

Its atoms are B 1 to 12, O 13 to 18, F 19 to 65 and Sn 66 to 77. These are the relaxed atoms nearest to the defect, and any others that moved far or hold much spin, with the moments that VASP found in their spheres.

| Atom | From the defect (Å) | Offset x, y, z (Å) | Moved (Å) | Moment (μB) |
|---|---|---|---|---|
| B9 | 1.39 | −0.04 −1.05 0.91 | 0.04 | 0.28 |
| F52 | 2.20 | −0.90 −0.60 1.92 | 0.12 | 0.04 |
| F56 | 2.27 | 1.27 −1.20 1.46 | 0.03 | 0.02 |
| O13 | 2.33 | −0.43 −2.27 0.28 | 0.05 | 0.02 |
| F60 | 2.72 | 0.49 0.03 −2.67 | 0.11 | 0.00 |
| F65 | 2.74 | −2.01 −1.38 −1.25 | 0.07 | 0.00 |
| F62 | 2.80 | 0.35 2.60 −0.97 | 0.08 | 0.00 |
| B4 | 2.86 | −1.12 −2.44 −0.98 | 0.04 | 0.00 |
| Sn77 | 2.91 | −1.58 0.86 −2.28 | 0.30 | 0.02 |
| Sn74 | 2.91 | 1.82 1.88 1.28 | 0.17 | 0.03 |
| F34 | 3.11 | 2.52 −1.38 −1.17 | 0.05 | 0.00 |
| F54 | 3.18 | −0.16 2.56 1.87 | 0.05 | 0.00 |
| F27 | 3.28 | −0.21 −2.54 −2.07 | 0.02 | 0.00 |
| Sn70 | 3.50 | −2.62 1.94 1.26 | 0.06 | 0.00 |
| Sn69 | 3.82 | 2.96 0.88 −2.24 | 0.32 | 0.00 |
| Sn67 | 4.86 | −2.58 −2.28 3.42 | 0.36 | 0.01 |

VASP's levels round the last filled one were these, in eV.

```
 spin component 1
 k-point     1 :       0.2300    0.2700   -0.2500
  band No.  band energies     occupation
    280       0.7941      1.00000
    281       0.9498      1.00000
    282       1.0625      1.00000
    283       1.0879      1.00000
    284       1.1277      1.00000
    285       4.0785      1.00000
    286       6.0559      0.00000
    287       6.1561      0.00000
    288       6.2222      0.00000
    289       6.2769      0.00000
    290       6.2950      0.00000
    291       6.3684      0.00000
 spin component 2
 k-point     1 :       0.2300    0.2700   -0.2500
  band No.  band energies     occupation
    279       0.7661      1.00000
    280       0.8070      1.00000
    281       0.9698      1.00000
    282       1.0729      1.00000
    283       1.1016      1.00000
    284       1.1394      1.00000
    285       5.7331      0.00000
    286       6.1073      0.00000
    287       6.2030      0.00000
    288       6.2530      0.00000
    289       6.3022      0.00000
    290       6.3316      0.00000
```

The mean potential at the atoms differs from the perfect cell's so that +0.047 eV is added to each, and the perfect cell's highest filled level, 1.199 eV, is taken away. The shares are from VASP's projections on the atoms.

| Spin | Band | Level (eV) | Filling | Atoms spanned | Largest shares |
|---|---|---|---|---|---|
| up | 285 | 2.93 | 1.00 | 4.3 | B9 44%, F52 11%, O13 8% |
| up | 286 | 4.90 | 0.00 | 19.9 | Sn75 9%, Sn68 8%, Sn67 7% |
| down | 284 | −0.01 | 1.00 | 14.2 | Sn70 19%, Sn77 12%, Sn76 7% |
| down | 285 | 4.58 | 0.00 | 13.4 | Sn74 17%, Sn77 15%, B9 8% |

E_defect − E_perfect = −753.3185 − (−762.5301) = 9.212 eV.

With the second sampling of k the same atoms gave this.

```
   1 F= -.75327549E+03 E0= -.75327549E+03  d E =-.182306E-14  mag=     1.0000
```

There the difference is −753.2755 − (−762.5034) = 9.228 eV. The error bar is √(0.016² + 0.008²), which is rounded to 0.02 eV.

Against the pure elements, with E_F = 0, E_f = 9.212 + (−2.857) = 6.36 ± 0.02 eV. It becomes 6.36 + (−2.90) = 3.45 eV when F-rich and 6.36 + (−3.73) = 2.63 eV when F-poor. The first start shown for this charge has a formation energy lower by 0.612 eV, and that one counts.

##### Charge −1, from the atoms of charge 0

VASP printed this energy after each step of the relaxation, in eV, and then these last iterations.

```
   1 F= -.74832629E+03 E0= -.74832629E+03  d E =-.108600E-30
   1 F= -.74875000E+03 E0= -.74875000E+03  d E =-.748750E+03
   2 F= -.74862744E+03 E0= -.74862744E+03  d E =-.748627E+03
   3 F= -.74888540E+03 E0= -.74888540E+03  d E =-.748885E+03
   4 F= -.74899720E+03 E0= -.74899720E+03  d E =-.748997E+03
   5 F= -.74866653E+03 E0= -.74866653E+03  d E =-.748667E+03
   6 F= -.74905090E+03 E0= -.74905090E+03  d E =-.749051E+03
   7 F= -.74903392E+03 E0= -.74903392E+03  d E =-.749034E+03
   8 F= -.74900118E+03 E0= -.74900118E+03  d E =-.749001E+03
   9 F= -.74909454E+03 E0= -.74909454E+03  d E =-.749095E+03
  10 F= -.74906482E+03 E0= -.74906482E+03  d E =-.749065E+03
  11 F= -.74911155E+03 E0= -.74911155E+03  d E =-.749112E+03
  12 F= -.74913012E+03 E0= -.74913012E+03  d E =-.749130E+03
  13 F= -.74914973E+03 E0= -.74914973E+03  d E =-.749150E+03
  14 F= -.74917315E+03 E0= -.74917315E+03  d E =-.749173E+03
  15 F= -.74915592E+03 E0= -.74915592E+03  d E =-.749156E+03
  16 F= -.74921556E+03 E0= -.74921556E+03  d E =-.749216E+03
  17 F= -.74915547E+03 E0= -.74915547E+03  d E =-.749155E+03
  18 F= -.74924726E+03 E0= -.74924726E+03  d E =-.749247E+03
  19 F= -.74930227E+03 E0= -.74930227E+03  d E =-.749302E+03
  20 F= -.74934538E+03 E0= -.74934538E+03  d E =-.749345E+03
  21 F= -.74925758E+03 E0= -.74925758E+03  d E =-.749258E+03
  22 F= -.74937797E+03 E0= -.74937797E+03  d E =-.749378E+03
  23 F= -.74934384E+03 E0= -.74934384E+03  d E =-.749344E+03
  24 F= -.74939834E+03 E0= -.74939834E+03  d E =-.749398E+03
  25 F= -.74940260E+03 E0= -.74940260E+03  d E =-.749403E+03
  26 F= -.74941802E+03 E0= -.74941802E+03  d E =-.749418E+03
  27 F= -.74948112E+03 E0= -.74948112E+03  d E =-.749481E+03
  28 F= -.74949309E+03 E0= -.74949309E+03  d E =-.749493E+03
  29 F= -.74950092E+03 E0= -.74950092E+03  d E =-.749501E+03
  30 F= -.74919714E+03 E0= -.74919714E+03  d E =-.749197E+03
  31 F= -.74962134E+03 E0= -.74962134E+03  d E =-.749621E+03
  32 F= -.74950461E+03 E0= -.74950461E+03  d E =-.749505E+03
  33 F= -.74968113E+03 E0= -.74968113E+03  d E =-.749681E+03
  34 F= -.74959324E+03 E0= -.74959324E+03  d E =-.749593E+03
  35 F= -.74970469E+03 E0= -.74970469E+03  d E =-.749705E+03
  36 F= -.74970249E+03 E0= -.74970249E+03  d E =-.749702E+03
  37 F= -.74970752E+03 E0= -.74970752E+03  d E =-.749708E+03
  38 F= -.74969005E+03 E0= -.74969005E+03  d E =-.749690E+03
  39 F= -.74970273E+03 E0= -.74970273E+03  d E =-.749703E+03
  40 F= -.74968737E+03 E0= -.74968737E+03  d E =-.749687E+03
  41 F= -.74970326E+03 E0= -.74970326E+03  d E =-.749703E+03
  42 F= -.74966656E+03 E0= -.74966656E+03  d E =-.749667E+03
   1 F= -.74970326E+03 E0= -.74970326E+03  d E =-.538450E-23

       N       E                     dE             d eps       ncg     rms          rms(c)
...
DAV:   6    -0.749715384177E+03   -0.39928E-02   -0.12726E-01   656   0.975E-01    0.867E-01
DAV:   7    -0.749702547145E+03    0.12837E-01   -0.78303E-02   744   0.104E+00    0.171E-01
DAV:   8    -0.749703944086E+03   -0.13969E-02   -0.25941E-02   720   0.531E-01    0.206E-01
DAV:   9    -0.749703494320E+03    0.44977E-03   -0.23892E-03   640   0.196E-01    0.139E-01
DAV:  10    -0.749703383859E+03    0.11046E-03   -0.56019E-03   608   0.252E-01    0.897E-02
DAV:  11    -0.749703257976E+03    0.12588E-03   -0.10073E-03   608   0.138E-01
   1 F= -.74970326E+03 E0= -.74970326E+03  d E =-.538450E-23

  free  energy   TOTEN  =      -749.70325798 eV
  energy  without entropy=     -749.70325798  energy(sigma->0) =     -749.70325798
```

It has 2 electrons more than the nominal charges would give. It started from an earlier relaxed structure of charge 0, whose atoms had ended in other places. In 44 steps F fell by 1.38 eV, E0 ended at −749.7033 eV, and the largest force ended at 0.312 eV/Å. Its electrons are even in number, and this run had no unpaired spins.

Its atoms are B 1 to 12, O 13 to 18, F 19 to 65 and Sn 66 to 77. These are the relaxed atoms nearest to the defect, and any others that moved far.

| Atom | From the defect (Å) | Offset x, y, z (Å) | Moved (Å) |
|---|---|---|---|
| B9 | 1.09 | 0.60 −0.43 −0.81 | 0.40 |
| Sn67 | 1.62 | −0.90 −0.82 1.07 | 0.88 |
| F52 | 1.76 | 0.40 0.72 −1.56 | 1.76 |
| F56 | 1.97 | 1.93 −0.34 −0.24 | 0.43 |
| O13 | 2.34 | 0.50 −1.64 −1.59 | 0.10 |
| F41 | 2.57 | −2.45 −0.42 −0.65 | 0.17 |
| F21 | 2.75 | 0.89 −2.32 1.19 | 0.21 |
| F55 | 2.93 | 0.80 0.30 2.80 | 0.18 |
| F22 | 3.13 | −1.41 −2.79 0.06 | 0.29 |
| F35 | 3.16 | −2.45 1.47 1.35 | 0.32 |
| Sn70 | 3.29 | −1.70 2.71 −0.80 | 0.12 |
| F54 | 3.34 | 0.74 3.25 −0.06 | 0.08 |
| F51 | 3.38 | 2.44 1.52 1.79 | 0.25 |
| B4 | 3.42 | −0.15 −1.83 −2.88 | 0.12 |
| Sn72 | 4.56 | −2.02 −0.82 4.01 | 1.14 |
| O16 | 4.66 | −2.37 1.52 3.71 | 0.31 |
| Sn73 | 6.80 | 1.75 −4.95 −4.32 | 0.44 |

These pairs are much closer than any of their kind in the perfect crystal: Sn–B at 2.43 Å.

A neighbouring F has moved into the emptied site, so the vacancy is now at that atom's old place, which needn't be an equivalent site. The distances here are measured from there.

VASP's levels round the last filled one were these, in eV.

```
 k-point     1 :       0.2300    0.2700   -0.2500
  band No.  band energies     occupation
    280       0.8805      2.00000
    281       0.9814      2.00000
    282       1.1574      2.00000
    283       1.2459      2.00000
    284       1.3622      2.00000
    285       2.9669      2.00000
    286       5.8592      0.00000
    287       6.1490      0.00000
    288       6.2350      0.00000
    289       6.3270      0.00000
    290       6.4183      0.00000
    291       6.5155      0.00000
```

The mean potential at the atoms differs from the perfect cell's so that +0.053 eV is added to each, and the perfect cell's highest filled level, 1.199 eV, is taken away. The shares are from VASP's projections on the atoms.

| Band | Level (eV) | Filling | Atoms spanned | Largest shares |
|---|---|---|---|---|
| 284 | 0.22 | 1.00 | 7.5 | Sn68 24%, Sn73 24%, F46 8% |
| 285 | 1.82 | 1.00 | 4.5 | Sn67 38%, Sn72 23%, B9 14% |
| 286 | 4.71 | 0.00 | 6.6 | Sn72 35%, Sn67 14%, Sn74 7% |

VASP's potentials at the atoms were these, in eV.

```
       1 -33.0143       2 -32.5840       3 -32.8255       4 -32.8471       5 -32.9430
       6 -33.0689       7 -32.8639       8 -32.8779       9 -32.2001      10 -33.0833
      11 -32.8572      12 -32.5816      13 -76.8078      14 -76.6289      15 -76.9437
      16 -76.7435      17 -76.7094      18 -76.8158      19 -81.4647      20 -81.9692
      21 -81.2536      22 -81.2462      23 -81.3940      24 -81.7159      25 -81.9465
      26 -81.1651      27 -81.4734      28 -81.7032      29 -81.1295      30 -81.2079
      31 -81.5474      32 -81.7541      33 -81.7186      34 -81.8083      35 -82.0499
      36 -81.7230      37 -81.5242      38 -81.4059      39 -82.0044      40 -81.7456
      41 -82.1112      42 -81.9958      43 -81.5180      44 -81.7308      45 -80.8475
      46 -81.0358      47 -81.6386      48 -81.5300      49 -81.9250      50 -81.6012
      51 -81.8278      52 -81.6439      53 -81.2941      54 -81.5707      55 -82.0883
      56 -81.8874      57 -82.0673      58 -81.0608      59 -81.4024      60 -80.9400
      61 -81.2163      62 -81.3171      63 -81.8335      64 -81.8447      65 -81.8555
      66-109.3638      67-108.9513      68-109.2660      69-109.4886      70-109.5819
      71-109.7330      72-109.5588      73-109.1646      74-109.5479      75-109.7099
      76-109.3515      77-109.4314
```

The point-charge model gives +0.164 eV for the images. Beyond 4.63 Å the 44 far atoms' potentials differ from the model's by −0.075 V, with a scatter of 0.267 V. So E_corr = 0.164 − (−1)(−0.075) = +0.089 eV.

E_defect − E_perfect = −749.7033 − (−762.5301) = 12.827 eV.

With the second sampling of k the same atoms gave this.

```
   1 F= -.74967670E+03 E0= -.74967670E+03  d E =-.624143E-28
```

There the difference is −749.6767 − (−762.5034) = 12.827 eV. The error bar is √(0.000² + 0.267² + 0.010²), which is rounded to 0.27 eV.

Against the pure elements, with E_F = 0, E_f = 12.827 + (0.089) + (−2.857) + (−1)(0.896) = 9.16 ± 0.27 eV. It becomes 9.16 + (−2.90) = 6.26 eV when F-rich and 9.16 + (−3.73) = 5.43 eV when F-poor.

##### Charge −1, another start

VASP printed this energy after each step of the relaxation, in eV, and then these last iterations.

```
   1 F= -.74739265E+03 E0= -.74739265E+03  d E =-.670493E-31
   1 F= -.74744895E+03 E0= -.74744895E+03  d E =-.747449E+03
   2 F= -.74744130E+03 E0= -.74744130E+03  d E =-.747441E+03
   3 F= -.74673246E+03 E0= -.74673246E+03  d E =-.746732E+03
   4 F= -.74784674E+03 E0= -.74784674E+03  d E =-.747847E+03
   5 F= -.74790019E+03 E0= -.74790019E+03  d E =-.747900E+03
   6 F= -.74809650E+03 E0= -.74809650E+03  d E =-.748097E+03
   7 F= -.74785884E+03 E0= -.74785884E+03  d E =-.747859E+03
   8 F= -.74842240E+03 E0= -.74842240E+03  d E =-.748422E+03
   9 F= -.74869916E+03 E0= -.74869916E+03  d E =-.748699E+03
  10 F= -.74872151E+03 E0= -.74872151E+03  d E =-.748722E+03
  11 F= -.74868935E+03 E0= -.74868935E+03  d E =-.748689E+03
  12 F= -.74887479E+03 E0= -.74887479E+03  d E =-.748875E+03
  13 F= -.74877624E+03 E0= -.74877624E+03  d E =-.748776E+03
  14 F= -.74893898E+03 E0= -.74893898E+03  d E =-.748939E+03
  15 F= -.74882056E+03 E0= -.74882056E+03  d E =-.748821E+03
  16 F= -.74897294E+03 E0= -.74897294E+03  d E =-.748973E+03
  17 F= -.74891551E+03 E0= -.74891551E+03  d E =-.748916E+03
  18 F= -.74898731E+03 E0= -.74898731E+03  d E =-.748987E+03
  19 F= -.74893980E+03 E0= -.74893980E+03  d E =-.748940E+03
  20 F= -.74899810E+03 E0= -.74899810E+03  d E =-.748998E+03
  21 F= -.74898529E+03 E0= -.74898529E+03  d E =-.748985E+03
  22 F= -.74899580E+03 E0= -.74899580E+03  d E =-.748996E+03
  23 F= -.74895705E+03 E0= -.74895705E+03  d E =-.748957E+03
  24 F= -.74900435E+03 E0= -.74900435E+03  d E =-.749004E+03
  25 F= -.74899134E+03 E0= -.74899134E+03  d E =-.748991E+03
  26 F= -.74899735E+03 E0= -.74899735E+03  d E =-.748997E+03
  27 F= -.74894365E+03 E0= -.74894365E+03  d E =-.748944E+03
  28 F= -.74900576E+03 E0= -.74900576E+03  d E =-.749006E+03
  29 F= -.74898897E+03 E0= -.74898897E+03  d E =-.748989E+03
  30 F= -.74900255E+03 E0= -.74900255E+03  d E =-.749003E+03
  31 F= -.74898691E+03 E0= -.74898691E+03  d E =-.748987E+03
   1 F= -.74898688E+03 E0= -.74898688E+03  d E =-.131554E-12

       N       E                     dE             d eps       ncg     rms          rms(c)
DAV:   1    -0.748986886344E+03   -0.74899E+03   -0.15520E-04   360   0.119E-01    0.135E-02
DAV:   2    -0.748986887884E+03   -0.15404E-05   -0.99769E-05   312   0.425E-02    0.143E-02
DAV:   3    -0.748986884716E+03    0.31683E-05   -0.16126E-05   312   0.159E-02    0.112E-02
DAV:   4    -0.748986880575E+03    0.41406E-05   -0.21191E-05   312   0.385E-02
   1 F= -.74898688E+03 E0= -.74898688E+03  d E =-.131554E-12

  free  energy   TOTEN  =      -748.98688058 eV
  energy  without entropy=     -748.98688058  energy(sigma->0) =     -748.98688058
```

It has 2 electrons more than the nominal charges would give. It started from the perfect crystal's positions, slightly shaken. In 33 steps F fell by 1.59 eV, E0 ended at −748.9869 eV, and the largest force ended at 0.301 eV/Å. Its electrons are even in number, and this run had no unpaired spins.

Its atoms are B 1 to 12, O 13 to 18, F 19 to 65 and Sn 66 to 77. These are the relaxed atoms nearest to the defect, and any others that moved far.

| Atom | From the defect (Å) | Offset x, y, z (Å) | Moved (Å) |
|---|---|---|---|
| B9 | 1.38 | −0.07 −0.95 1.01 | 0.19 |
| Sn74 | 1.76 | 1.23 1.06 0.69 | 1.33 |
| O13 | 2.22 | −0.43 −2.15 0.31 | 0.17 |
| F52 | 2.41 | −0.93 −0.71 2.10 | 0.13 |
| F56 | 2.45 | 1.27 −1.31 1.64 | 0.20 |
| F60 | 2.65 | 0.47 0.10 −2.61 | 0.20 |
| F65 | 2.70 | −1.99 −1.31 −1.26 | 0.14 |
| B4 | 2.76 | −1.08 −2.35 −0.95 | 0.14 |
| F62 | 2.80 | 0.26 2.63 −0.94 | 0.17 |
| Sn77 | 2.96 | −1.66 0.90 −2.28 | 0.23 |
| F54 | 3.00 | −0.18 2.38 1.82 | 0.23 |
| F34 | 3.01 | 2.48 −1.31 −1.11 | 0.12 |
| F27 | 3.20 | −0.16 −2.47 −2.03 | 0.11 |
| Sn70 | 3.48 | −2.60 1.94 1.26 | 0.05 |
| Sn69 | 3.93 | 3.12 0.99 −2.18 | 0.50 |
| Sn67 | 4.89 | −2.73 −2.30 3.35 | 0.53 |

These pairs are much closer than any of their kind in the perfect crystal: B–Sn at 2.42 Å.

VASP's levels round the last filled one were these, in eV.

```
 k-point     1 :       0.2300    0.2700   -0.2500
  band No.  band energies     occupation
    280       0.7846      2.00000
    281       0.9072      2.00000
    282       1.1407      2.00000
    283       1.1917      2.00000
    284       1.2630      2.00000
    285       3.4102      2.00000
    286       5.5608      0.00000
    287       6.0661      0.00000
    288       6.1886      0.00000
    289       6.3017      0.00000
    290       6.3493      0.00000
    291       6.4567      0.00000
```

The mean potential at the atoms differs from the perfect cell's so that +0.047 eV is added to each, and the perfect cell's highest filled level, 1.199 eV, is taken away. The shares are from VASP's projections on the atoms.

| Band | Level (eV) | Filling | Atoms spanned | Largest shares |
|---|---|---|---|---|
| 284 | 0.11 | 1.00 | 8.6 | Sn67 30%, Sn72 9%, Sn66 7% |
| 285 | 2.26 | 1.00 | 3.8 | Sn74 45%, B9 22%, F52 6% |
| 286 | 4.41 | 0.00 | 4.2 | Sn74 43%, Sn69 22%, Sn77 5% |

VASP's potentials at the atoms were these, in eV.

```
       1 -32.6939       2 -32.8761       3 -32.9677       4 -32.8789       5 -32.5275
       6 -32.9794       7 -33.0146       8 -32.8431       9 -31.7616      10 -32.6647
      11 -32.8699      12 -32.6381      13 -76.6890      14 -76.9556      15 -76.6793
      16 -76.9680      17 -75.8125      18 -76.7385      19 -81.5049      20 -81.2920
      21 -80.9273      22 -81.2002      23 -81.6490      24 -81.5522      25 -81.6734
      26 -81.7390      27 -81.6229      28 -82.0197      29 -81.7234      30 -81.6137
      31 -81.6804      32 -81.5245      33 -81.8959      34 -81.8222      35 -81.6531
      36 -81.5326      37 -80.9763      38 -81.4652      39 -81.7623      40 -81.4959
      41 -81.7823      42 -81.9254      43 -81.6243      44 -81.8860      45 -81.5909
      46 -81.5205      47 -81.6157      48 -81.7018      49 -81.9876      50 -81.7840
      51 -81.2515      52 -81.4255      53 -80.9961      54 -81.5598      55 -81.2982
      56 -82.0253      57 -81.7142      58 -81.5078      59 -81.7174      60 -81.3082
      61 -81.4321      62 -82.0062      63 -81.6627      64 -81.7963      65 -81.9264
      66-109.3290      67-109.2272      68-109.6161      69-109.9018      70-109.3727
      71-109.4443      72-109.5626      73-109.7916      74-108.7675      75-109.4770
      76-109.5534      77-109.8189
```

The point-charge model gives +0.164 eV for the images. Beyond 4.63 Å the 47 far atoms' potentials differ from the model's by +0.032 V, with a scatter of 0.192 V. So E_corr = 0.164 − (−1)(0.032) = +0.196 eV.

E_defect − E_perfect = −748.9869 − (−762.5301) = 13.543 eV.

With the second sampling of k the same atoms gave this.

```
   1 F= -.74893343E+03 E0= -.74893343E+03  d E =-.435121E-18
```

There the difference is −748.9334 − (−762.5034) = 13.570 eV. The error bar is √(0.027² + 0.192² + 0.025²), which is rounded to 0.20 eV.

Against the pure elements, with E_F = 0, E_f = 13.543 + (0.196) + (−2.857) + (−1)(0.896) = 9.99 ± 0.20 eV. It becomes 9.99 + (−2.90) = 7.08 eV when F-rich and 9.99 + (−3.73) = 6.26 eV when F-poor. The first start shown for this charge has a formation energy lower by 0.824 eV, and that one counts.

##### Its transition levels

Its lowest states cross where E_F = (9.16 − (1.48))/2 = 3.84 eV, from +1 to −1.

#### The F interstitial, from void 1

##### Charge +1, started with one Sn oxidised by two

VASP printed this energy after each step of the relaxation, in eV, and then these last iterations.

```
   1 F= -.76785642E+03 E0= -.76785642E+03  d E =-.296980E-42
   1 F= -.76931405E+03 E0= -.76931405E+03  d E =-.769314E+03
   2 F= -.76951459E+03 E0= -.76951459E+03  d E =-.769515E+03
   3 F= -.76856976E+03 E0= -.76856976E+03  d E =-.768570E+03
   4 F= -.76999649E+03 E0= -.76999649E+03  d E =-.769996E+03
   5 F= -.76962025E+03 E0= -.76962025E+03  d E =-.769620E+03
   6 F= -.77021186E+03 E0= -.77021186E+03  d E =-.770212E+03
   7 F= -.77023105E+03 E0= -.77023105E+03  d E =-.770231E+03
   8 F= -.77019015E+03 E0= -.77019015E+03  d E =-.770190E+03
   9 F= -.77035449E+03 E0= -.77035449E+03  d E =-.770354E+03
  10 F= -.77027730E+03 E0= -.77027730E+03  d E =-.770277E+03
  11 F= -.77041738E+03 E0= -.77041738E+03  d E =-.770417E+03
  12 F= -.77035674E+03 E0= -.77035674E+03  d E =-.770357E+03
  13 F= -.77043951E+03 E0= -.77043951E+03  d E =-.770440E+03
  14 F= -.77042823E+03 E0= -.77042823E+03  d E =-.770428E+03
  15 F= -.77043191E+03 E0= -.77043191E+03  d E =-.770432E+03
  16 F= -.77040695E+03 E0= -.77040695E+03  d E =-.770407E+03
  17 F= -.77045139E+03 E0= -.77045139E+03  d E =-.770451E+03
  18 F= -.77043329E+03 E0= -.77043329E+03  d E =-.770433E+03
  19 F= -.77043232E+03 E0= -.77043232E+03  d E =-.770432E+03
  20 F= -.77038278E+03 E0= -.77038278E+03  d E =-.770383E+03
  21 F= -.77045626E+03 E0= -.77045626E+03  d E =-.770456E+03
  22 F= -.77043063E+03 E0= -.77043063E+03  d E =-.770431E+03
  23 F= -.77046243E+03 E0= -.77046243E+03  d E =-.770462E+03
  24 F= -.77045234E+03 E0= -.77045234E+03  d E =-.770452E+03
  25 F= -.77045397E+03 E0= -.77045397E+03  d E =-.770454E+03
  26 F= -.77043089E+03 E0= -.77043089E+03  d E =-.770431E+03
  27 F= -.77046015E+03 E0= -.77046015E+03  d E =-.770460E+03
  28 F= -.77044488E+03 E0= -.77044488E+03  d E =-.770445E+03
  29 F= -.77045667E+03 E0= -.77045667E+03  d E =-.770457E+03
  30 F= -.77041064E+03 E0= -.77041064E+03  d E =-.770411E+03
   1 F= -.77045669E+03 E0= -.77045669E+03  d E =-.509985E-15

       N       E                     dE             d eps       ncg     rms          rms(c)
...
DAV:   6    -0.770461911003E+03    0.94844E-03   -0.72716E-02   648   0.831E-01    0.624E-01
DAV:   7    -0.770456354422E+03    0.55566E-02   -0.57232E-02   792   0.893E-01    0.130E-01
DAV:   8    -0.770457154746E+03   -0.80032E-03   -0.11526E-02   664   0.295E-01    0.168E-01
DAV:   9    -0.770456792430E+03    0.36232E-03   -0.10491E-03   600   0.126E-01    0.949E-02
DAV:  10    -0.770456694852E+03    0.97579E-04   -0.19032E-03   592   0.139E-01    0.456E-02
DAV:  11    -0.770456691313E+03    0.35385E-05   -0.23227E-04   400   0.667E-02
   1 F= -.77045669E+03 E0= -.77045669E+03  d E =-.509985E-15

  free  energy   TOTEN  =      -770.45669131 eV
  energy  without entropy=     -770.45669131  energy(sigma->0) =     -770.45669131
```

It has 2 holes more than the nominal charges would give. It started from the atoms of charge 0, with that cation's neighbours drawn in. In 32 steps F fell by 2.60 eV, E0 ended at −770.4567 eV, and the largest force ended at 0.221 eV/Å. Its electrons are even in number, and this run had no unpaired spins.

Its atoms are B 1 to 12, O 13 to 18, F 19 to 67 and Sn 68 to 79. These are the relaxed atoms nearest to the defect, and any others that moved far.

| Atom | From the defect (Å) | Offset x, y, z (Å) | Moved (Å) |
|---|---|---|---|
| F67 (the defect's) | 0.00 | 0.00 0.00 0.00 |  |
| Sn76 | 1.92 | −0.28 1.16 1.51 | 0.48 |
| Sn71 | 2.46 | 0.66 −0.21 −2.36 | 0.30 |
| F56 | 2.70 | −2.44 −1.15 −0.21 | 0.17 |
| F63 | 2.71 | −2.01 1.54 −0.97 | 0.22 |
| F24 | 2.71 | 2.43 −1.17 −0.27 | 0.23 |
| F57 | 2.81 | −1.00 −2.37 1.13 | 0.13 |
| F20 | 2.83 | 1.44 −1.73 1.72 | 0.14 |
| F22 | 2.84 | 1.72 1.46 1.72 | 0.43 |
| O17 | 2.89 | −0.47 2.84 0.23 | 0.18 |
| F51 | 2.90 | −0.50 −0.25 2.84 | 0.74 |
| F34 | 2.90 | 0.27 −2.53 −1.40 | 0.07 |
| B12 | 3.11 | −1.19 2.66 −1.09 | 0.14 |
| B1 | 3.25 | 2.31 −2.19 0.65 | 0.12 |
| F53 | 3.93 | −0.24 2.47 3.05 | 0.36 |
| Sn73 | 4.34 | 0.10 −2.97 3.16 | 0.31 |
| Sn68 | 4.74 | 4.53 0.89 1.08 | 0.33 |
| Sn77 | 5.25 | −2.37 3.38 3.25 | 0.35 |
| B10 | 5.34 | −2.14 −0.20 4.89 | 0.47 |
| Sn78 | 5.38 | −1.78 −2.59 −4.36 | 0.34 |

VASP's levels round the last filled one were these, in eV.

```
 k-point     1 :       0.2300    0.2700   -0.2500
  band No.  band energies     occupation
    286       0.7212      2.00000
    287       0.8904      2.00000
    288       1.0956      2.00000
    289       1.1283      2.00000
    290       1.2557      2.00000
    291       1.3393      2.00000
    292       5.3923      0.00000
    293       6.0824      0.00000
    294       6.2060      0.00000
    295       6.3207      0.00000
    296       6.3826      0.00000
    297       6.4358      0.00000
```

The mean potential at the atoms differs from the perfect cell's so that +0.001 eV is added to each, and the perfect cell's highest filled level, 1.199 eV, is taken away. The shares are from VASP's projections on the atoms.

| Band | Level (eV) | Filling | Atoms spanned | Largest shares |
|---|---|---|---|---|
| 291 | 0.14 | 1.00 | 7.5 | Sn70 31%, Sn71 14%, F30 7% |
| 292 | 4.19 | 0.00 | 5.2 | Sn76 41%, F67 8%, F51 7% |

VASP's potentials at the atoms were these, in eV.

```
       1 -32.7733       2 -32.6868       3 -32.4779       4 -32.7725       5 -33.0686
       6 -32.4341       7 -32.5683       8 -32.5769       9 -32.7229      10 -33.2140
      11 -32.6794      12 -32.7274      13 -76.8040      14 -76.3541      15 -76.6290
      16 -76.4669      17 -77.2365      18 -77.0910      19 -81.5930      20 -81.8670
      21 -81.6094      22 -81.6196      23 -81.6123      24 -81.3615      25 -81.9559
      26 -81.7020      27 -81.7376      28 -81.2213      29 -81.0991      30 -81.0596
      31 -81.4494      32 -81.3126      33 -81.5108      34 -81.4320      35 -81.2352
      36 -82.0514      37 -81.4323      38 -81.6007      39 -81.3188      40 -81.6899
      41 -81.8912      42 -81.1795      43 -81.3513      44 -81.4462      45 -80.9648
      46 -81.2007      47 -81.3737      48 -81.3447      49 -81.5664      50 -81.6118
      51 -80.8683      52 -81.6832      53 -81.8223      54 -81.6500      55 -82.6338
      56 -81.2991      57 -81.7148      58 -82.5538      59 -81.2983      60 -81.5494
      61 -81.1147      62 -81.0515      63 -81.2374      64 -81.3604      65 -81.4092
      66 -81.6141      67 -81.2312      68-109.5468      69-109.6182      70-109.1456
      71-109.2689      72-109.4561      73-109.6579      74-109.1814      75-109.3883
      76-110.3352      77-109.8569      78-109.4451      79-109.3433
```

The point-charge model gives +0.164 eV for the images. Beyond 4.63 Å the 46 far atoms' potentials differ from the model's by +0.061 V, with a scatter of 0.319 V. So E_corr = 0.164 − (+1)(0.061) = +0.103 eV.

E_defect − E_perfect = −770.4567 − (−762.5301) = −7.927 eV.

With the second sampling of k the same atoms gave this.

```
   1 F= -.77043599E+03 E0= -.77043599E+03  d E =-.189699E-11
```

There the difference is −770.4360 − (−762.5034) = −7.933 eV. The error bar is √(0.006² + 0.319² + 0.012²), which is rounded to 0.32 eV.

Against the pure elements, with E_F = 0, E_f = −7.927 + (0.103) − (−2.857) + (+1)(0.896) = −4.07 ± 0.32 eV. It becomes −4.07 − (−2.90) = −1.17 eV when F-rich and −4.07 − (−3.73) = −0.34 eV when F-poor.

##### Charge +1, another start

VASP printed this energy after each step of the relaxation, in eV, and then these last iterations.

```
   1 F= -.76583721E+03 E0= -.76583417E+03  d E =-.607218E-02  mag=     0.0000
   1 F= -.76740583E+03 E0= -.76740583E+03  d E =-.767406E+03  mag=     0.0000
   2 F= -.76815537E+03 E0= -.76815537E+03  d E =-.768155E+03  mag=     0.0000
   3 F= -.76791380E+03 E0= -.76791380E+03  d E =-.767914E+03  mag=    -0.0000
   4 F= -.76848494E+03 E0= -.76848494E+03  d E =-.768485E+03  mag=    -0.0000
   5 F= -.76880341E+03 E0= -.76880341E+03  d E =-.768803E+03  mag=     0.0000
   6 F= -.76901978E+03 E0= -.76901978E+03  d E =-.769020E+03  mag=    -0.0000
   7 F= -.76919894E+03 E0= -.76919894E+03  d E =-.769199E+03  mag=     0.0000
   8 F= -.76923423E+03 E0= -.76923423E+03  d E =-.769234E+03  mag=     0.0000
   9 F= -.76952874E+03 E0= -.76952874E+03  d E =-.769529E+03  mag=     0.0000
  10 F= -.76919941E+03 E0= -.76919941E+03  d E =-.769199E+03  mag=     0.0000
  11 F= -.76990745E+03 E0= -.76990745E+03  d E =-.769907E+03  mag=    -0.0000
  12 F= -.76949067E+03 E0= -.76949067E+03  d E =-.769491E+03  mag=     0.0000
  13 F= -.77008687E+03 E0= -.77008687E+03  d E =-.770087E+03  mag=    -0.0000
  14 F= -.76984234E+03 E0= -.76984234E+03  d E =-.769842E+03  mag=     0.0000
  15 F= -.77015665E+03 E0= -.77015665E+03  d E =-.770157E+03  mag=    -0.0000
  16 F= -.77001540E+03 E0= -.77001540E+03  d E =-.770015E+03  mag=    -0.0000
  17 F= -.77019673E+03 E0= -.77019673E+03  d E =-.770197E+03  mag=     0.0000
  18 F= -.77010114E+03 E0= -.77010114E+03  d E =-.770101E+03  mag=     0.0000
  19 F= -.77022649E+03 E0= -.77022649E+03  d E =-.770226E+03  mag=     0.0000
  20 F= -.77018382E+03 E0= -.77018382E+03  d E =-.770184E+03  mag=    -0.0000
  21 F= -.77024067E+03 E0= -.77024067E+03  d E =-.770241E+03  mag=    -0.0000
  22 F= -.77019664E+03 E0= -.77019664E+03  d E =-.770197E+03  mag=     0.0000
  23 F= -.77024959E+03 E0= -.77024959E+03  d E =-.770250E+03  mag=     0.0000
  24 F= -.77024114E+03 E0= -.77024114E+03  d E =-.770241E+03  mag=    -0.0000
  25 F= -.77024866E+03 E0= -.77024866E+03  d E =-.770249E+03  mag=     0.0000
  26 F= -.77021743E+03 E0= -.77021743E+03  d E =-.770217E+03  mag=     0.0000
  27 F= -.77024844E+03 E0= -.77024844E+03  d E =-.770248E+03  mag=    -0.0000
  28 F= -.77024280E+03 E0= -.77024280E+03  d E =-.770243E+03  mag=     0.0000
  29 F= -.77024806E+03 E0= -.77024806E+03  d E =-.770248E+03  mag=    -0.0000
  30 F= -.77023316E+03 E0= -.77023316E+03  d E =-.770233E+03  mag=    -0.0000
   1 F= -.77023319E+03 E0= -.77023319E+03  d E =-.233335E-15  mag=     0.0000
   1 F= -.77024962E+03 E0= -.77024962E+03  d E =-.190436E-39  mag=    -0.0000

       N       E                     dE             d eps       ncg     rms          rms(c)
DAV:   1    -0.770249611963E+03   -0.77025E+03   -0.10658E-04   720   0.323E-02    0.718E-03
DAV:   2    -0.770249613778E+03   -0.18158E-05   -0.24056E-05   704   0.182E-02    0.749E-03
DAV:   3    -0.770249614952E+03   -0.11737E-05   -0.98600E-06   656   0.102E-02    0.881E-03
DAV:   4    -0.770249615747E+03   -0.79475E-06   -0.48679E-06   656   0.724E-03
   1 F= -.77024962E+03 E0= -.77024962E+03  d E =-.190436E-39  mag=    -0.0000

  free  energy   TOTEN  =      -770.24961575 eV
  energy  without entropy=     -770.24961575  energy(sigma->0) =     -770.24961575
```

It has 2 holes more than the nominal charges would give. It started from PET-MAD's structure, with the bonds round one or two ions bent to hold the extra charge, slightly shaken. In 33 steps F fell by 4.41 eV, E0 ended at −770.2496 eV, and the largest force ended at 0.338 eV/Å. The cell's moment is 0.00 μB.

Its atoms are B 1 to 12, O 13 to 18, F 19 to 67 and Sn 68 to 79. These are the relaxed atoms nearest to the defect, and any others that moved far or hold much spin, with the moments that VASP found in their spheres.

| Atom | From the defect (Å) | Offset x, y, z (Å) | Moved (Å) | Moment (μB) |
|---|---|---|---|---|
| F67 (the defect's) | 0.00 | 0.00 0.00 0.00 |  | 0.00 |
| Sn71 | 1.89 | 0.23 −1.10 −1.52 | 0.64 | 0.00 |
| Sn76 | 2.55 | −0.66 0.40 2.43 | 0.12 | 0.00 |
| F59 | 2.64 | −0.85 2.30 −0.99 | 0.27 | 0.00 |
| F31 | 2.74 | 2.54 0.99 0.25 | 0.23 | 0.00 |
| F63 | 2.74 | −2.45 1.19 0.26 | 0.29 | 0.00 |
| F24 | 2.79 | 1.97 −1.50 1.28 | 0.06 | 0.00 |
| F28 | 2.80 | 1.49 0.47 −2.32 | 0.37 | 0.00 |
| F34 | 2.80 | 0.09 −2.79 −0.15 | 0.35 | 0.00 |
| F61 | 2.87 | −1.75 −1.64 −1.58 | 0.30 | 0.00 |
| B12 | 2.88 | −1.66 2.34 0.17 | 0.16 | 0.00 |
| O17 | 2.95 | −0.88 2.45 1.40 | 0.10 | 0.00 |
| F65 | 3.11 | −0.69 0.10 −3.03 | 0.13 | 0.00 |
| F29 | 3.14 | 2.16 −1.72 −1.49 | 0.38 | 0.00 |
| F30 | 3.86 | 0.27 −2.50 −2.92 | 0.44 | 0.00 |
| Sn75 | 5.01 | 4.90 −0.65 −0.82 | 0.36 | 0.00 |
| F32 | 5.04 | 2.33 1.48 −4.22 | 0.33 | 0.00 |
| Sn70 | 5.13 | 2.56 −2.98 −3.31 | 0.34 | 0.00 |

VASP's levels round the last filled one were these, in eV. The second spin's were the same.

```
 spin component 1
 k-point     1 :       0.2300    0.2700   -0.2500
  band No.  band energies     occupation
    286       0.7060      1.00000
    287       0.8967      1.00000
    288       1.1203      1.00000
    289       1.2092      1.00000
    290       1.3202      1.00000
    291       1.3873      1.00000
    292       4.7952      0.00000
    293       6.0341      0.00000
    294       6.0860      0.00000
    295       6.2574      0.00000
    296       6.3497      0.00000
    297       6.4519      0.00000
```

The mean potential at the atoms differs from the perfect cell's so that +0.011 eV is added to each, and the perfect cell's highest filled level, 1.199 eV, is taken away. The shares are from VASP's projections on the atoms.

| Band | Level (eV) | Filling | Atoms spanned | Largest shares |
|---|---|---|---|---|
| 290 | 0.13 | 1.00 | 8.7 | Sn68 30%, Sn69 8%, F21 6% |
| 291 | 0.20 | 1.00 | 7.1 | Sn76 32%, Sn77 11%, Sn68 9% |
| 292 | 3.61 | 0.00 | 3.9 | Sn71 48%, F67 10%, F30 8% |

VASP's potentials at the atoms were these, in eV.

```
       1 -32.5513       2 -32.6522       3 -33.1200       4 -32.4904       5 -32.6248
       6 -32.5726       7 -32.6805       8 -32.9325       9 -32.5390      10 -32.5502
      11 -33.0077      12 -32.4234      13 -76.4519      14 -76.9086      15 -76.5661
      16 -76.5876      17 -76.3964      18 -76.6500      19 -81.3360      20 -81.5083
      21 -81.0787      22 -81.2111      23 -81.3645      24 -81.1312      25 -81.5838
      26 -81.4720      27 -81.3540      28 -82.4409      29 -82.0262      30 -82.1208
      31 -81.1659      32 -81.8902      33 -81.9559      34 -82.4774      35 -81.3232
      36 -81.4830      37 -81.1693      38 -81.1496      39 -81.4619      40 -81.5406
      41 -81.6237      42 -81.3775      43 -81.5779      44 -81.5866      45 -81.7415
      46 -81.6713      47 -81.5992      48 -81.3449      49 -81.8400      50 -81.5170
      51 -81.1994      52 -81.4832      53 -80.9494      54 -81.1801      55 -81.4517
      56 -81.3063      57 -81.5529      58 -81.3900      59 -81.1487      60 -81.8072
      61 -81.6925      62 -81.7189      63 -81.0436      64 -81.7657      65 -82.6589
      66 -81.4877      67 -81.5813      68-109.0687      69-109.3506      70-109.8508
      71-111.0652      72-109.2668      73-109.3492      74-109.5269      75-109.7484
      76-109.0548      77-109.3084      78-109.5244      79-109.7618
```

The point-charge model gives +0.164 eV for the images. Beyond 4.63 Å the 46 far atoms' potentials differ from the model's by +0.034 V, with a scatter of 0.181 V. So E_corr = 0.164 − (+1)(0.034) = +0.130 eV.

E_defect − E_perfect = −770.2496 − (−762.5301) = −7.719 eV.

With the second sampling of k the same atoms gave this.

```
   1 F= -.77023313E+03 E0= -.77023313E+03  d E =-.107845E-35  mag=    -0.0000
```

There the difference is −770.2331 − (−762.5034) = −7.730 eV. The error bar is √(0.010² + 0.181² + 0.006²), which is rounded to 0.18 eV.

Against the pure elements, with E_F = 0, E_f = −7.719 + (0.130) − (−2.857) + (+1)(0.896) = −3.84 ± 0.18 eV. It becomes −3.84 − (−2.90) = −0.93 eV when F-rich and −3.84 − (−3.73) = −0.11 eV when F-poor. The first start shown for this charge has a formation energy lower by 0.234 eV, and that one counts.

##### Charge 0, from the atoms of charge −1

VASP printed this energy after each step of the relaxation, in eV, and then these last iterations.

```
   1 F= -.76569163E+03 E0= -.76569134E+03  d E =-.591617E-03  mag=     1.0000
   1 F= -.76595755E+03 E0= -.76595755E+03  d E =-.765958E+03  mag=     1.0000
   2 F= -.76583067E+03 E0= -.76583067E+03  d E =-.765831E+03  mag=     1.0000
   3 F= -.76624151E+03 E0= -.76624151E+03  d E =-.766242E+03  mag=     1.0000
   4 F= -.76640299E+03 E0= -.76640299E+03  d E =-.766403E+03  mag=     1.0000
   5 F= -.76611832E+03 E0= -.76611832E+03  d E =-.766118E+03  mag=     1.0000
   6 F= -.76652766E+03 E0= -.76652766E+03  d E =-.766528E+03  mag=     1.0000
   7 F= -.76642852E+03 E0= -.76642852E+03  d E =-.766429E+03  mag=     1.0000
   8 F= -.76660759E+03 E0= -.76660759E+03  d E =-.766608E+03  mag=     1.0000
   9 F= -.76660573E+03 E0= -.76660573E+03  d E =-.766606E+03  mag=     1.0000
  10 F= -.76661798E+03 E0= -.76661798E+03  d E =-.766618E+03  mag=     1.0000
  11 F= -.76650178E+03 E0= -.76650178E+03  d E =-.766502E+03  mag=     1.0000
  12 F= -.76667495E+03 E0= -.76667495E+03  d E =-.766675E+03  mag=     1.0000
  13 F= -.76664113E+03 E0= -.76664113E+03  d E =-.766641E+03  mag=     1.0000
  14 F= -.76670066E+03 E0= -.76670066E+03  d E =-.766701E+03  mag=     1.0000
  15 F= -.76672196E+03 E0= -.76672196E+03  d E =-.766722E+03  mag=     1.0000
  16 F= -.76668734E+03 E0= -.76668734E+03  d E =-.766687E+03  mag=     1.0000
  17 F= -.76673248E+03 E0= -.76673248E+03  d E =-.766732E+03  mag=     1.0000
  18 F= -.76673461E+03 E0= -.76673461E+03  d E =-.766735E+03  mag=     1.0000
  19 F= -.76673095E+03 E0= -.76673095E+03  d E =-.766731E+03  mag=     1.0000
  20 F= -.76673730E+03 E0= -.76673730E+03  d E =-.766737E+03  mag=     1.0000
  21 F= -.76672102E+03 E0= -.76672102E+03  d E =-.766721E+03  mag=     1.0000
  22 F= -.76673068E+03 E0= -.76673068E+03  d E =-.766731E+03  mag=     1.0000
  23 F= -.76668438E+03 E0= -.76668438E+03  d E =-.766684E+03  mag=     1.0000
  24 F= -.76674329E+03 E0= -.76674329E+03  d E =-.766743E+03  mag=     1.0000
  25 F= -.76672041E+03 E0= -.76672041E+03  d E =-.766720E+03  mag=     1.0000
  26 F= -.76674654E+03 E0= -.76674654E+03  d E =-.766747E+03  mag=     1.0000
  27 F= -.76674387E+03 E0= -.76674387E+03  d E =-.766744E+03  mag=     1.0000
  28 F= -.76674151E+03 E0= -.76674151E+03  d E =-.766742E+03  mag=     1.0000
  29 F= -.76674382E+03 E0= -.76674382E+03  d E =-.766744E+03  mag=     1.0000
  30 F= -.76674487E+03 E0= -.76674487E+03  d E =-.766745E+03  mag=     1.0000
  31 F= -.76674390E+03 E0= -.76674390E+03  d E =-.766744E+03  mag=     1.0000
   1 F= -.76674393E+03 E0= -.76674393E+03  d E =-.436273E-29  mag=     1.0000

       N       E                     dE             d eps       ncg     rms          rms(c)
DAV:   1    -0.766743934440E+03   -0.76674E+03   -0.39762E-07   656   0.156E-03    0.614E-04
DAV:   2    -0.766743934463E+03   -0.22366E-07   -0.87569E-08   656   0.104E-03    0.650E-04
DAV:   3    -0.766743934472E+03   -0.90076E-08   -0.32161E-08   656   0.519E-04    0.784E-04
DAV:   4    -0.766743934461E+03    0.10434E-07   -0.17160E-08   656   0.862E-04
   1 F= -.76674393E+03 E0= -.76674393E+03  d E =-.436273E-29  mag=     1.0000

  free  energy   TOTEN  =      -766.74393446 eV
  energy  without entropy=     -766.74393446  energy(sigma->0) =     -766.74393446
```

It has 1 hole more than the nominal charges would give. It started from an earlier relaxed structure of charge −1, whose atoms had ended in other places. In 33 steps F fell by 1.05 eV, E0 ended at −766.7439 eV, and the largest force ended at 0.188 eV/Å. The cell's moment is 1.00 μB.

Its atoms are B 1 to 12, O 13 to 18, F 19 to 67 and Sn 68 to 79. These are the relaxed atoms nearest to the defect, and any others that moved far or hold much spin, with the moments that VASP found in their spheres.

| Atom | From the defect (Å) | Offset x, y, z (Å) | Moved (Å) | Moment (μB) |
|---|---|---|---|---|
| F67 (the defect's) | 0.00 | 0.00 0.00 0.00 |  | 0.12 |
| Sn76 | 2.02 | −0.37 0.92 1.77 | 0.39 | 0.43 |
| Sn71 | 2.24 | 0.46 −0.31 −2.17 | 0.28 | 0.04 |
| F24 | 2.65 | 2.31 −1.29 0.08 | 0.26 | 0.00 |
| F63 | 2.70 | −2.19 1.44 −0.67 | 0.22 | 0.00 |
| F56 | 2.82 | −2.53 −1.23 0.11 | 0.08 | 0.00 |
| F34 | 2.82 | 0.10 −2.60 −1.10 | 0.09 | 0.00 |
| O17 | 2.85 | −0.64 2.72 0.53 | 0.17 | 0.03 |
| F31 | 2.97 | 2.51 1.38 −0.78 | 0.03 | 0.00 |
| B12 | 2.99 | −1.35 2.55 −0.76 | 0.15 | 0.00 |
| F59 | 3.01 | −0.42 2.37 −1.81 | 0.25 | 0.00 |
| F20 | 3.01 | 1.24 −1.84 2.04 | 0.14 | 0.01 |
| F22 | 3.06 | 1.82 1.41 2.02 | 0.15 | 0.04 |
| F57 | 3.10 | −1.18 −2.41 1.54 | 0.03 | 0.00 |
| F53 | 4.07 | −0.38 2.29 3.34 | 0.31 | 0.07 |

VASP's levels round the last filled one were these, in eV.

```
 spin component 1
 k-point     1 :       0.2300    0.2700   -0.2500
  band No.  band energies     occupation
    287       0.9510      1.00000
    288       1.0466      1.00000
    289       1.1899      1.00000
    290       1.2311      1.00000
    291       1.3603      1.00000
    292       2.3510      1.00000
    293       6.1654      0.00000
    294       6.2279      0.00000
    295       6.3253      0.00000
    296       6.3705      0.00000
    297       6.4629      0.00000
    298       6.5583      0.00000
 spin component 2
 k-point     1 :       0.2300    0.2700   -0.2500
  band No.  band energies     occupation
    286       0.7970      1.00000
    287       0.9600      1.00000
    288       1.0869      1.00000
    289       1.2104      1.00000
    290       1.2462      1.00000
    291       1.4343      1.00000
    292       3.4055      0.00000
    293       6.1898      0.00000
    294       6.2403      0.00000
    295       6.3420      0.00000
    296       6.3861      0.00000
    297       6.4753      0.00000
```

The mean potential at the atoms differs from the perfect cell's so that −0.042 eV is added to each, and the perfect cell's highest filled level, 1.199 eV, is taken away. The shares are from VASP's projections on the atoms.

| Spin | Band | Level (eV) | Filling | Atoms spanned | Largest shares |
|---|---|---|---|---|---|
| up | 291 | 0.12 | 1.00 | 8.2 | Sn70 28%, Sn71 15%, Sn77 9% |
| up | 292 | 1.11 | 1.00 | 4.8 | Sn76 41%, F67 14%, Sn71 10% |
| up | 293 | 4.92 | 0.00 | 8.6 | Sn69 23%, Sn74 19%, Sn68 14% |
| down | 291 | 0.19 | 1.00 | 7.6 | Sn71 28%, Sn70 18%, F30 8% |
| down | 292 | 2.16 | 0.00 | 3.6 | Sn76 50%, F67 13%, F53 8% |

E_defect − E_perfect = −766.7439 − (−762.5301) = −4.214 eV.

With the second sampling of k the same atoms gave this.

```
   1 F= -.76672129E+03 E0= -.76672129E+03  d E =-.185904E-16  mag=     1.0000
```

There the difference is −766.7213 − (−762.5034) = −4.218 eV. The error bar is √(0.004² + 0.009²), which is rounded to 0.01 eV.

Against the pure elements, with E_F = 0, E_f = −4.214 − (−2.857) = −1.36 ± 0.01 eV. It becomes −1.36 − (−2.90) = 1.55 eV when F-rich and −1.36 − (−3.73) = 2.37 eV when F-poor.

Another start ended at nearly the same energy.

```
1 F= -.76673753E+03 E0= -.76673753E+03  d E =-.234949E-26  mag=     1.0000
```

##### Charge −1, from the atoms of charge 0

VASP printed this energy after each step of the relaxation, in eV, and then these last iterations.

```
   1 F= -.76286074E+03 E0= -.76286074E+03  d E =-.543734E-42
   1 F= -.76369967E+03 E0= -.76369967E+03  d E =-.763700E+03
   2 F= -.76347824E+03 E0= -.76347824E+03  d E =-.763478E+03
   3 F= -.76393429E+03 E0= -.76393429E+03  d E =-.763934E+03
   4 F= -.76341710E+03 E0= -.76341710E+03  d E =-.763417E+03
   5 F= -.76405363E+03 E0= -.76405363E+03  d E =-.764054E+03
   6 F= -.76384969E+03 E0= -.76384969E+03  d E =-.763850E+03
   7 F= -.76411287E+03 E0= -.76411287E+03  d E =-.764113E+03
   8 F= -.76402382E+03 E0= -.76402382E+03  d E =-.764024E+03
   9 F= -.76414413E+03 E0= -.76414413E+03  d E =-.764144E+03
  10 F= -.76408477E+03 E0= -.76408477E+03  d E =-.764085E+03
  11 F= -.76416092E+03 E0= -.76416092E+03  d E =-.764161E+03
  12 F= -.76413807E+03 E0= -.76413807E+03  d E =-.764138E+03
  13 F= -.76416997E+03 E0= -.76416997E+03  d E =-.764170E+03
  14 F= -.76415063E+03 E0= -.76415063E+03  d E =-.764151E+03
  15 F= -.76416631E+03 E0= -.76416631E+03  d E =-.764166E+03
  16 F= -.76410676E+03 E0= -.76410676E+03  d E =-.764107E+03
  17 F= -.76417359E+03 E0= -.76417359E+03  d E =-.764174E+03
  18 F= -.76414701E+03 E0= -.76414701E+03  d E =-.764147E+03
  19 F= -.76418062E+03 E0= -.76418062E+03  d E =-.764181E+03
  20 F= -.76416908E+03 E0= -.76416908E+03  d E =-.764169E+03
  21 F= -.76418052E+03 E0= -.76418052E+03  d E =-.764181E+03
  22 F= -.76414874E+03 E0= -.76414874E+03  d E =-.764149E+03
  23 F= -.76418007E+03 E0= -.76418007E+03  d E =-.764180E+03
  24 F= -.76417807E+03 E0= -.76417807E+03  d E =-.764178E+03
  25 F= -.76416888E+03 E0= -.76416888E+03  d E =-.764169E+03
  26 F= -.76416793E+03 E0= -.76416793E+03  d E =-.764168E+03
   1 F= -.76416794E+03 E0= -.76416794E+03  d E =-.113692E-31

       N       E                     dE             d eps       ncg     rms          rms(c)
DAV:   1    -0.764167939285E+03   -0.76417E+03   -0.51281E-05   352   0.854E-02    0.726E-03
DAV:   2    -0.764167940933E+03   -0.16475E-05   -0.51823E-05   328   0.274E-02    0.911E-03
DAV:   3    -0.764167942938E+03   -0.20055E-05   -0.10717E-05   328   0.106E-02    0.100E-02
DAV:   4    -0.764167944167E+03   -0.12289E-05   -0.38408E-06   328   0.990E-03
   1 F= -.76416794E+03 E0= -.76416794E+03  d E =-.113692E-31

  free  energy   TOTEN  =      -764.16794417 eV
  energy  without entropy=     -764.16794417  energy(sigma->0) =     -764.16794417
```

At this charge every ion could keep its nominal one. It started from an earlier relaxed structure of charge 0, whose atoms had ended in other places. In 28 steps F fell by 1.31 eV, E0 ended at −764.1679 eV, and the largest force ended at 0.343 eV/Å. Its electrons are even in number, and this run had no unpaired spins.

Its atoms are B 1 to 12, O 13 to 18, F 19 to 67 and Sn 68 to 79. These are the relaxed atoms nearest to the defect, and any others that moved far.

| Atom | From the defect (Å) | Offset x, y, z (Å) | Moved (Å) |
|---|---|---|---|
| F67 (the defect's) | 0.00 | 0.00 0.00 0.00 |  |
| Sn71 | 2.10 | 0.79 −0.24 −1.93 | 0.33 |
| Sn76 | 2.12 | −0.14 0.62 2.02 | 0.36 |
| F63 | 2.62 | −2.09 1.53 −0.40 | 0.40 |
| F56 | 2.66 | −2.34 −1.20 0.38 | 0.18 |
| F34 | 2.76 | 0.41 −2.59 −0.86 | 0.11 |
| F59 | 2.81 | −0.26 2.32 −1.57 | 0.30 |
| F24 | 2.81 | 2.52 −1.21 0.31 | 0.19 |
| B12 | 2.85 | −1.15 2.56 −0.48 | 0.18 |
| O17 | 2.87 | −0.44 2.73 0.76 | 0.15 |
| F61 | 3.02 | −1.59 −1.14 −2.30 | 0.09 |
| F57 | 3.09 | −0.92 −2.35 1.77 | 0.09 |
| F31 | 3.19 | 2.82 1.39 −0.55 | 0.07 |
| F20 | 3.27 | 1.51 −1.80 2.27 | 0.17 |
| F53 | 4.31 | −0.09 2.33 3.63 | 0.34 |
| F28 | 4.38 | 2.34 1.30 −3.47 | 0.32 |
| F55 | 6.24 | −2.70 −1.56 5.41 | 0.36 |
| F32 | 6.60 | 3.18 1.72 −5.52 | 0.30 |

VASP's levels round the last filled one were these, in eV.

```
 k-point     1 :       0.2300    0.2700   -0.2500
  band No.  band energies     occupation
    287       1.0364      2.00000
    288       1.0806      2.00000
    289       1.2071      2.00000
    290       1.2609      2.00000
    291       1.4324      2.00000
    292       1.9605      2.00000
    293       6.2027      0.00000
    294       6.2459      0.00000
    295       6.3786      0.00000
    296       6.4209      0.00000
    297       6.5353      0.00000
    298       6.6072      0.00000
```

The mean potential at the atoms differs from the perfect cell's so that −0.076 eV is added to each, and the perfect cell's highest filled level, 1.199 eV, is taken away. The shares are from VASP's projections on the atoms.

| Band | Level (eV) | Filling | Atoms spanned | Largest shares |
|---|---|---|---|---|
| 291 | 0.16 | 1.00 | 8.2 | Sn70 29%, Sn77 16%, F29 6% |
| 292 | 0.68 | 1.00 | 6.2 | Sn76 30%, Sn71 20%, F67 15% |
| 293 | 4.93 | 0.00 | 12.6 | Sn74 17%, Sn69 14%, Sn78 12% |

VASP's potentials at the atoms were these, in eV.

```
       1 -32.6811       2 -32.7569       3 -32.6357       4 -32.7862       5 -32.6357
       6 -32.8414       7 -32.7773       8 -32.5868       9 -32.7883      10 -32.6015
      11 -32.6816      12 -32.4964      13 -76.7331      14 -76.6316      15 -76.6246
      16 -76.7404      17 -76.2713      18 -76.5776      19 -81.5045      20 -81.4812
      21 -81.2079      22 -81.4612      23 -81.5501      24 -81.4182      25 -81.6794
      26 -81.7238      27 -81.5603      28 -81.3761      29 -81.1257      30 -81.0187
      31 -81.6016      32 -81.3835      33 -81.6017      34 -81.4257      35 -81.5052
      36 -81.6426      37 -81.2291      38 -81.1893      39 -81.5873      40 -81.3112
      41 -81.7238      42 -81.8877      43 -81.3446      44 -81.4958      45 -81.2393
      46 -81.1650      47 -81.2882      48 -81.5220      49 -81.7821      50 -81.6229
      51 -81.4354      52 -81.7018      53 -80.9733      54 -81.1029      55 -81.4190
      56 -81.4667      57 -81.7206      58 -81.4263      59 -81.2578      60 -81.6031
      61 -81.2268      62 -81.5015      63 -81.0871      64 -81.4393      65 -81.5725
      66 -81.6177      67 -80.6872      68-109.4105      69-109.5861      70-109.2243
      71-109.1597      72-109.3165      73-109.6097      74-109.3911      75-109.4454
      76-109.0442      77-109.4818      78-109.4353      79-109.5819
```

The point-charge model gives +0.164 eV for the images. Beyond 4.63 Å the 44 far atoms' potentials differ from the model's by −0.102 V, with a scatter of 0.117 V. So E_corr = 0.164 − (−1)(−0.102) = +0.062 eV.

E_defect − E_perfect = −764.1679 − (−762.5301) = −1.638 eV.

With the second sampling of k the same atoms gave this.

```
   1 F= -.76414173E+03 E0= -.76414173E+03  d E =-.726220E-29
```

There the difference is −764.1417 − (−762.5034) = −1.638 eV. The error bar is √(0.001² + 0.117² + 0.019²), which is rounded to 0.12 eV.

Against the pure elements, with E_F = 0, E_f = −1.638 + (0.062) − (−2.857) + (−1)(0.896) = 0.39 ± 0.12 eV. It becomes 0.39 − (−2.90) = 3.29 eV when F-rich and 0.39 − (−3.73) = 4.11 eV when F-poor.

Another start ended at nearly the same energy.

```
1 F= -.76415767E+03 E0= -.76415767E+03  d E =-.111453E-30
```

##### Its transition levels

Its lowest states cross where E_F = (0.39 − (−4.07))/2 = 2.23 eV, from +1 to −1.

#### The F-on-O antisite, on site O2

##### Charge +1

VASP printed this energy after each step of the relaxation, in eV, and then these last iterations.

```
   1 F= -.76082998E+03 E0= -.76082998E+03  d E =-.122790E-19
   1 F= -.76214087E+03 E0= -.76214087E+03  d E =-.762141E+03
   2 F= -.76226469E+03 E0= -.76226469E+03  d E =-.762265E+03
   3 F= -.76212110E+03 E0= -.76212110E+03  d E =-.762121E+03
   4 F= -.76264651E+03 E0= -.76264651E+03  d E =-.762647E+03
   5 F= -.76214440E+03 E0= -.76214440E+03  d E =-.762144E+03
   6 F= -.76272014E+03 E0= -.76272014E+03  d E =-.762720E+03
   7 F= -.76257197E+03 E0= -.76257197E+03  d E =-.762572E+03
   8 F= -.76276782E+03 E0= -.76276782E+03  d E =-.762768E+03
   9 F= -.76271358E+03 E0= -.76271358E+03  d E =-.762714E+03
  10 F= -.76278435E+03 E0= -.76278435E+03  d E =-.762784E+03
  11 F= -.76270570E+03 E0= -.76270570E+03  d E =-.762706E+03
  12 F= -.76280125E+03 E0= -.76280125E+03  d E =-.762801E+03
  13 F= -.76278076E+03 E0= -.76278076E+03  d E =-.762781E+03
  14 F= -.76279974E+03 E0= -.76279974E+03  d E =-.762800E+03
  15 F= -.76279826E+03 E0= -.76279826E+03  d E =-.762798E+03
  16 F= -.76278809E+03 E0= -.76278809E+03  d E =-.762788E+03
  17 F= -.76278868E+03 E0= -.76278868E+03  d E =-.762789E+03
  18 F= -.76277964E+03 E0= -.76277964E+03  d E =-.762780E+03
  19 F= -.76279109E+03 E0= -.76279109E+03  d E =-.762791E+03
   1 F= -.76279108E+03 E0= -.76279108E+03  d E =-.398458E-37

       N       E                     dE             d eps       ncg     rms          rms(c)
DAV:   1    -0.762791084230E+03   -0.76279E+03   -0.25360E-04   360   0.114E-01    0.197E-02
DAV:   2    -0.762791081452E+03    0.27774E-05   -0.11437E-04   328   0.439E-02    0.166E-02
DAV:   3    -0.762791074257E+03    0.71955E-05   -0.49657E-05   312   0.329E-02    0.497E-03
DAV:   4    -0.762791075498E+03   -0.12410E-05   -0.19186E-05   312   0.168E-02
   1 F= -.76279108E+03 E0= -.76279108E+03  d E =-.398458E-37

  free  energy   TOTEN  =      -762.79107550 eV
  energy  without entropy=     -762.79107550  energy(sigma->0) =     -762.79107550
```

At this charge every ion could keep its nominal one. It started from the perfect crystal's positions, slightly shaken. In 21 steps F fell by 1.96 eV, E0 ended at −762.7911 eV, and the largest force ended at 0.236 eV/Å. Its electrons are even in number, and this run had no unpaired spins.

Its atoms are B 1 to 12, O 13 to 17, F 18 to 66 and Sn 67 to 78. These are the relaxed atoms nearest to the defect, and any others that moved far.

| Atom | From the defect (Å) | Offset x, y, z (Å) | Moved (Å) |
|---|---|---|---|
| F50 (the defect's) | 0.00 | 0.00 0.00 0.00 | 0.16 |
| B11 | 1.54 | 0.55 1.29 0.64 | 0.16 |
| B10 | 1.62 | −0.77 −0.25 −1.41 | 0.24 |
| F55 | 2.30 | −1.37 −1.45 −1.15 | 0.11 |
| F65 | 2.31 | 1.82 0.95 1.06 | 0.11 |
| F64 | 2.34 | 0.56 2.25 −0.33 | 0.05 |
| F60 | 2.35 | −0.28 1.60 1.69 | 0.11 |
| F51 | 2.35 | 0.26 −0.32 −2.31 | 0.11 |
| F58 | 2.36 | −1.58 0.83 −1.54 | 0.13 |
| F62 | 2.84 | −1.70 −1.56 1.65 | 0.08 |
| Sn77 | 2.85 | 0.30 −2.46 1.40 | 0.49 |
| F61 | 2.89 | 0.54 −0.82 2.72 | 0.04 |
| F48 | 3.06 | −2.69 0.96 1.12 | 0.03 |
| F25 | 3.53 | 3.09 0.84 −1.48 | 0.01 |

VASP's levels round the last filled one were these, in eV.

```
 k-point     1 :       0.2300    0.2700   -0.2500
  band No.  band energies     occupation
    283       0.7926      2.00000
    284       0.9390      2.00000
    285       1.0676      2.00000
    286       1.1717      2.00000
    287       1.2233      2.00000
    288       1.2716      2.00000
    289       6.1754      0.00000
    290       6.2095      0.00000
    291       6.3111      0.00000
    292       6.3754      0.00000
    293       6.4172      0.00000
    294       6.5040      0.00000
```

The mean potential at the atoms differs from the perfect cell's so that +0.045 eV is added to each, and the perfect cell's highest filled level, 1.199 eV, is taken away. The shares are from VASP's projections on the atoms.

| Band | Level (eV) | Filling | Atoms spanned | Largest shares |
|---|---|---|---|---|
| 288 | 0.12 | 1.00 | 12.8 | Sn73 20%, Sn68 15%, Sn71 6% |
| 289 | 5.02 | 0.00 | 16.6 | Sn70 11%, Sn78 11%, Sn75 10% |

VASP's potentials at the atoms were these, in eV.

```
       1 -32.7089       2 -32.6586       3 -32.5927       4 -32.9927       5 -32.7722
       6 -32.6226       7 -32.6590       8 -32.6914       9 -32.6535      10 -33.6319
      11 -33.5371      12 -32.6846      13 -76.6995      14 -76.5426      15 -76.5858
      16 -76.5780      17 -76.6541      18 -81.4855      19 -81.5650      20 -81.1049
      21 -81.3194      22 -81.4397      23 -81.4938      24 -81.8060      25 -81.6635
      26 -82.2464      27 -81.3194      28 -81.4221      29 -81.5452      30 -81.6488
      31 -81.3503      32 -81.7583      33 -81.9185      34 -81.3797      35 -81.8437
      36 -81.2500      37 -81.3693      38 -81.4475      39 -81.5025      40 -81.7370
      41 -81.5782      42 -81.3626      43 -81.4195      44 -81.2689      45 -81.4012
      46 -81.4060      47 -81.4498      48 -81.7521      49 -81.8372      50 -83.3956
      51 -82.1869      52 -81.4951      53 -81.2682      54 -81.2165      55 -82.0686
      56 -81.3698      57 -81.6210      58 -82.1670      59 -81.3650      60 -81.9581
      61 -81.3459      62 -81.4191      63 -81.4091      64 -82.0053      65 -82.1555
      66 -81.9591      67-109.3022      68-109.4140      69-109.3024      70-109.5774
      71-109.2676      72-109.4079      73-109.2431      74-109.5449      75-109.3175
      76-109.5057      77-109.6663      78-109.5479
```

The point-charge model gives +0.164 eV for the images. Beyond 4.63 Å the 51 far atoms' potentials differ from the model's by +0.054 V, with a scatter of 0.167 V. So E_corr = 0.164 − (+1)(0.054) = +0.110 eV.

E_defect − E_perfect = −762.7911 − (−762.5301) = −0.261 eV.

With the second sampling of k the same atoms gave this.

```
   1 F= -.76276555E+03 E0= -.76276555E+03  d E =-.279537E-17
```

There the difference is −762.7655 − (−762.5034) = −0.262 eV. The error bar is √(0.001² + 0.167² + 0.016²), which is rounded to 0.17 eV.

Against the pure elements, with E_F = 0, E_f = −0.261 + (0.110) + (−5.676) − (−2.857) + (+1)(0.896) = −2.07 ± 0.17 eV. It becomes −2.07 + (−2.21) − (−2.90) = −1.38 eV when F-rich and −2.07 + (−3.86) − (−3.73) = −2.20 eV when F-poor.

##### Charge 0

VASP printed this energy after each step of the relaxation, in eV, and then these last iterations.

```
   1 F= -.75639698E+03 E0= -.75639418E+03  d E =-.558474E-02  mag=     1.0000
   1 F= -.75687578E+03 E0= -.75687578E+03  d E =-.756876E+03  mag=     1.0000
   2 F= -.75702778E+03 E0= -.75702778E+03  d E =-.757028E+03  mag=     1.0000
   3 F= -.75669543E+03 E0= -.75669543E+03  d E =-.756695E+03  mag=     1.0000
   4 F= -.75724277E+03 E0= -.75724277E+03  d E =-.757243E+03  mag=     1.0000
   5 F= -.75724068E+03 E0= -.75724068E+03  d E =-.757241E+03  mag=     1.0000
   6 F= -.75714776E+03 E0= -.75714776E+03  d E =-.757148E+03  mag=     1.0000
   7 F= -.75735916E+03 E0= -.75735916E+03  d E =-.757359E+03  mag=     1.0000
   8 F= -.75715446E+03 E0= -.75715446E+03  d E =-.757154E+03  mag=     1.0000
   9 F= -.75739980E+03 E0= -.75739980E+03  d E =-.757400E+03  mag=     1.0000
  10 F= -.75736851E+03 E0= -.75736851E+03  d E =-.757369E+03  mag=     1.0000
  11 F= -.75741944E+03 E0= -.75741944E+03  d E =-.757419E+03  mag=     1.0000
  12 F= -.75740982E+03 E0= -.75740982E+03  d E =-.757410E+03  mag=     1.0000
  13 F= -.75741306E+03 E0= -.75741306E+03  d E =-.757413E+03  mag=     1.0000
  14 F= -.75737415E+03 E0= -.75737415E+03  d E =-.757374E+03  mag=     1.0000
  15 F= -.75744320E+03 E0= -.75744320E+03  d E =-.757443E+03  mag=     1.0000
  16 F= -.75742330E+03 E0= -.75742330E+03  d E =-.757423E+03  mag=     1.0000
  17 F= -.75744681E+03 E0= -.75744681E+03  d E =-.757447E+03  mag=     1.0000
  18 F= -.75737167E+03 E0= -.75737167E+03  d E =-.757372E+03  mag=     1.0000
  19 F= -.75746516E+03 E0= -.75746516E+03  d E =-.757465E+03  mag=     1.0000
  20 F= -.75747083E+03 E0= -.75747083E+03  d E =-.757471E+03  mag=     1.0000
  21 F= -.75745481E+03 E0= -.75745481E+03  d E =-.757455E+03  mag=     1.0000
  22 F= -.75747035E+03 E0= -.75747035E+03  d E =-.757470E+03  mag=     1.0000
  23 F= -.75744139E+03 E0= -.75744139E+03  d E =-.757441E+03  mag=     1.0000
  24 F= -.75747259E+03 E0= -.75747259E+03  d E =-.757473E+03  mag=     1.0000
  25 F= -.75745976E+03 E0= -.75745976E+03  d E =-.757460E+03  mag=     1.0000
  26 F= -.75747080E+03 E0= -.75747080E+03  d E =-.757471E+03  mag=     1.0000
  27 F= -.75745191E+03 E0= -.75745191E+03  d E =-.757452E+03  mag=     1.0000
   1 F= -.75745196E+03 E0= -.75745196E+03  d E =-.122930E-24  mag=     1.0000

       N       E                     dE             d eps       ncg     rms          rms(c)
DAV:   1    -0.757451964711E+03   -0.75745E+03   -0.17298E-06   704   0.297E-03    0.132E-03
DAV:   2    -0.757451964495E+03    0.21522E-06   -0.31651E-07   656   0.165E-03    0.135E-03
DAV:   3    -0.757451964518E+03   -0.22155E-07   -0.98374E-08   656   0.952E-04    0.147E-03
DAV:   4    -0.757451964514E+03    0.33906E-08   -0.47213E-08   656   0.622E-04
   1 F= -.75745196E+03 E0= -.75745196E+03  d E =-.122930E-24  mag=     1.0000

  free  energy   TOTEN  =      -757.45196451 eV
  energy  without entropy=     -757.45196451  energy(sigma->0) =     -757.45196451
```

It has 1 electron more than the nominal charges would give. It started from PET-MAD's structure, with the bonds round one or two ions bent to hold the extra charge, slightly shaken. In 29 steps F fell by 1.05 eV, E0 ended at −757.4520 eV, and the largest force ended at 0.286 eV/Å. The cell's moment is 1.00 μB.

Its atoms are B 1 to 12, O 13 to 17, F 18 to 66 and Sn 67 to 78. These are the relaxed atoms nearest to the defect, and any others that moved far or hold much spin, with the moments that VASP found in their spheres.

| Atom | From the defect (Å) | Offset x, y, z (Å) | Moved (Å) | Moment (μB) |
|---|---|---|---|---|
| F50 (the defect's) | 0.00 | 0.00 0.00 0.00 | 0.27 | 0.00 |
| B11 | 1.55 | 0.68 1.27 0.58 | 0.21 | 0.00 |
| B10 | 1.59 | −0.69 −0.28 −1.40 | 0.25 | 0.00 |
| F65 | 2.30 | 1.92 0.83 0.96 | 0.21 | 0.00 |
| F55 | 2.31 | −1.38 −1.44 −1.18 | 0.23 | 0.01 |
| F64 | 2.33 | 0.70 2.18 −0.43 | 0.13 | 0.00 |
| F51 | 2.34 | 0.36 −0.41 −2.27 | 0.14 | 0.00 |
| F58 | 2.34 | −1.48 0.81 −1.62 | 0.15 | 0.00 |
| F60 | 2.34 | −0.09 1.65 1.65 | 0.26 | 0.00 |
| F61 | 2.81 | 0.57 −0.82 2.63 | 0.08 | 0.01 |
| F62 | 2.83 | −1.65 −1.68 1.57 | 0.11 | 0.00 |
| F48 | 2.85 | −2.49 0.92 1.02 | 0.14 | 0.00 |
| Sn77 | 3.04 | 0.59 −2.78 1.09 | 0.63 | 0.28 |
| Sn78 | 3.55 | −1.63 −0.24 3.15 | 0.29 | 0.00 |
| Sn72 | 4.10 | 1.13 −3.23 −2.26 | 0.39 | 0.18 |
| Sn76 | 4.35 | −1.21 3.10 −2.81 | 0.34 | 0.00 |
| F26 | 5.10 | −0.30 −3.64 3.56 | 0.33 | 0.02 |
| F30 | 6.87 | −2.03 −4.53 4.75 | 0.35 | 0.00 |

VASP's levels round the last filled one were these, in eV.

```
 spin component 1
 k-point     1 :       0.2300    0.2700   -0.2500
  band No.  band energies     occupation
    284       0.9262      1.00000
    285       1.0891      1.00000
    286       1.2183      1.00000
    287       1.2923      1.00000
    288       1.3613      1.00000
    289       4.4075      1.00000
    290       5.9667      0.00000
    291       6.0854      0.00000
    292       6.3057      0.00000
    293       6.3791      0.00000
    294       6.4513      0.00000
    295       6.4824      0.00000
 spin component 2
 k-point     1 :       0.2300    0.2700   -0.2500
  band No.  band energies     occupation
    283       0.7268      1.00000
    284       0.9353      1.00000
    285       1.1021      1.00000
    286       1.2252      1.00000
    287       1.2978      1.00000
    288       1.3674      1.00000
    289       5.6522      0.00000
    290       6.0781      0.00000
    291       6.1719      0.00000
    292       6.3309      0.00000
    293       6.4159      0.00000
    294       6.4614      0.00000
```

The mean potential at the atoms differs from the perfect cell's so that +0.025 eV is added to each, and the perfect cell's highest filled level, 1.199 eV, is taken away. The shares are from VASP's projections on the atoms.

| Spin | Band | Level (eV) | Filling | Atoms spanned | Largest shares |
|---|---|---|---|---|---|
| up | 287 | 0.12 | 1.00 | 20 | Sn73 12%, Sn75 11%, Sn76 7% |
| up | 288 | 0.19 | 1.00 | 9.7 | Sn67 23%, Sn71 17%, Sn78 9% |
| up | 289 | 3.23 | 1.00 | 3.1 | Sn77 47%, Sn72 31%, F37 3% |
| up | 290 | 4.79 | 0.00 | 8.6 | Sn77 29%, Sn72 10%, Sn70 10% |
| down | 287 | 0.12 | 1.00 | 20.7 | Sn73 11%, Sn75 10%, Sn67 7% |
| down | 288 | 0.19 | 1.00 | 9.6 | Sn67 23%, Sn71 18%, Sn78 9% |
| down | 289 | 4.48 | 0.00 | 3.3 | Sn77 43%, Sn72 35%, F37 3% |

E_defect − E_perfect = −757.4520 − (−762.5301) = 5.078 eV.

With the second sampling of k the same atoms gave this.

```
   1 F= -.75743465E+03 E0= -.75743465E+03  d E =-.135867E-23  mag=     1.0000
```

There the difference is −757.4347 − (−762.5034) = 5.069 eV. The error bar is √(0.009² + 0.027²), which is rounded to 0.03 eV.

Against the pure elements, with E_F = 0, E_f = 5.078 + (−5.676) − (−2.857) = 2.26 ± 0.03 eV. It becomes 2.26 + (−2.21) − (−2.90) = 2.96 eV when F-rich and 2.26 + (−3.86) − (−3.73) = 2.13 eV when F-poor.

##### Charge −1

VASP printed this energy after each step of the relaxation, in eV, and then these last iterations.

```
   1 F= -.74866887E+03 E0= -.74865926E+03  d E =-.192201E-01
   1 F= -.74998870E+03 E0= -.74997826E+03  d E =-.749989E+03
   2 F= -.75028034E+03 E0= -.75027959E+03  d E =-.750280E+03
   3 F= -.75086101E+03 E0= -.75085872E+03  d E =-.750861E+03
   4 F= -.75138415E+03 E0= -.75138415E+03  d E =-.751384E+03
   5 F= -.75119156E+03 E0= -.75119156E+03  d E =-.751192E+03
   6 F= -.75182312E+03 E0= -.75182312E+03  d E =-.751823E+03
   7 F= -.75171050E+03 E0= -.75171050E+03  d E =-.751710E+03
   8 F= -.75212861E+03 E0= -.75212861E+03  d E =-.752129E+03
   9 F= -.75194864E+03 E0= -.75194864E+03  d E =-.751949E+03
  10 F= -.75233974E+03 E0= -.75233974E+03  d E =-.752340E+03
  11 F= -.75219653E+03 E0= -.75219653E+03  d E =-.752197E+03
  12 F= -.75243434E+03 E0= -.75243434E+03  d E =-.752434E+03
  13 F= -.75235656E+03 E0= -.75235656E+03  d E =-.752357E+03
  14 F= -.75248876E+03 E0= -.75248876E+03  d E =-.752489E+03
  15 F= -.75244294E+03 E0= -.75244294E+03  d E =-.752443E+03
  16 F= -.75252074E+03 E0= -.75252074E+03  d E =-.752521E+03
  17 F= -.75251851E+03 E0= -.75251851E+03  d E =-.752519E+03
  18 F= -.75250724E+03 E0= -.75250724E+03  d E =-.752507E+03
  19 F= -.75250683E+03 E0= -.75250683E+03  d E =-.752507E+03
  20 F= -.75244144E+03 E0= -.75244144E+03  d E =-.752441E+03
  21 F= -.75254064E+03 E0= -.75254064E+03  d E =-.752541E+03
  22 F= -.75253098E+03 E0= -.75253098E+03  d E =-.752531E+03
  23 F= -.75253675E+03 E0= -.75253675E+03  d E =-.752537E+03
  24 F= -.75251380E+03 E0= -.75251380E+03  d E =-.752514E+03
  25 F= -.75255606E+03 E0= -.75255606E+03  d E =-.752556E+03
  26 F= -.75251318E+03 E0= -.75251318E+03  d E =-.752513E+03
  27 F= -.75256187E+03 E0= -.75256187E+03  d E =-.752562E+03
  28 F= -.75254699E+03 E0= -.75254699E+03  d E =-.752547E+03
  29 F= -.75255425E+03 E0= -.75255425E+03  d E =-.752554E+03
  30 F= -.75252009E+03 E0= -.75252009E+03  d E =-.752520E+03
  31 F= -.75256265E+03 E0= -.75256265E+03  d E =-.752563E+03
  32 F= -.75254617E+03 E0= -.75254617E+03  d E =-.752546E+03
  33 F= -.75256123E+03 E0= -.75256123E+03  d E =-.752561E+03
  34 F= -.75252780E+03 E0= -.75252780E+03  d E =-.752528E+03
   1 F= -.75256127E+03 E0= -.75256127E+03  d E =-.763613E-37

       N       E                     dE             d eps       ncg     rms          rms(c)
...
DAV:   4    -0.752585805635E+03   -0.76208E-01   -0.81341E-01   704   0.254E+00    0.134E+00
DAV:   5    -0.752565063488E+03    0.20742E-01   -0.25947E-01   680   0.213E+00    0.526E-01
DAV:   6    -0.752565803310E+03   -0.73982E-03   -0.44128E-02   632   0.612E-01    0.541E-01
DAV:   7    -0.752560936968E+03    0.48663E-02   -0.33635E-02   768   0.702E-01    0.104E-01
DAV:   8    -0.752561414300E+03   -0.47733E-03   -0.94389E-03   704   0.321E-01    0.126E-01
DAV:   9    -0.752561267465E+03    0.14683E-03   -0.86436E-04   568   0.115E-01
   1 F= -.75256127E+03 E0= -.75256127E+03  d E =-.763613E-37

  free  energy   TOTEN  =      -752.56126747 eV
  energy  without entropy=     -752.56126747  energy(sigma->0) =     -752.56126747
```

It has 2 electrons more than the nominal charges would give. It started from the perfect crystal's positions, slightly shaken. In 36 steps F fell by 3.89 eV, E0 ended at −752.5613 eV, and the largest force ended at 0.170 eV/Å. Its electrons are even in number, and this run had no unpaired spins.

Its atoms are B 1 to 12, O 13 to 17, F 18 to 66 and Sn 67 to 78. These are the relaxed atoms nearest to the defect, and any others that moved far.

| Atom | From the defect (Å) | Offset x, y, z (Å) | Moved (Å) |
|---|---|---|---|
| F50 (the defect's) | 0.00 | 0.00 0.00 0.00 | 0.31 |
| B11 | 1.56 | 0.68 1.30 0.52 | 0.25 |
| B10 | 1.57 | −0.61 −0.32 −1.42 | 0.15 |
| F55 | 2.30 | −1.30 −1.47 −1.20 | 0.20 |
| F65 | 2.30 | 1.93 0.88 0.90 | 0.15 |
| F51 | 2.33 | 0.49 −0.46 −2.23 | 0.27 |
| F64 | 2.34 | 0.70 2.17 −0.53 | 0.13 |
| F58 | 2.34 | −1.40 0.75 −1.72 | 0.08 |
| F60 | 2.34 | −0.08 1.73 1.57 | 0.33 |
| F48 | 2.79 | −2.46 0.97 0.88 | 0.20 |
| F61 | 2.83 | 0.55 −0.61 2.71 | 0.30 |
| F62 | 2.85 | −1.87 −1.52 1.53 | 0.24 |
| Sn77 | 3.11 | 0.71 −2.85 1.02 | 0.75 |
| Sn78 | 3.53 | −1.50 −0.18 3.18 | 0.41 |
| Sn72 | 3.93 | 1.35 −3.12 −1.98 | 0.69 |
| F47 | 4.23 | −3.61 2.07 −0.77 | 0.41 |
| F43 | 5.04 | −4.61 1.63 1.23 | 0.38 |
| F36 | 5.05 | −3.10 2.16 −3.35 | 0.32 |
| F26 | 5.32 | −0.37 −3.87 3.63 | 0.62 |
| F19 | 5.40 | 2.98 −1.63 −4.21 | 0.31 |
| B4 | 5.87 | −1.28 −3.43 4.59 | 0.32 |
| F30 | 6.87 | 4.53 1.87 4.81 | 0.59 |

VASP's levels round the last filled one were these, in eV.

```
 k-point     1 :       0.2300    0.2700   -0.2500
  band No.  band energies     occupation
    284       0.9479      2.00000
    285       1.1450      2.00000
    286       1.2847      2.00000
    287       1.3478      2.00000
    288       1.5480      2.00000
    289       4.6392      2.00000
    290       5.9685      0.00000
    291       6.0949      0.00000
    292       6.3331      0.00000
    293       6.4022      0.00000
    294       6.4435      0.00000
    295       6.5577      0.00000
```

The mean potential at the atoms differs from the perfect cell's so that +0.043 eV is added to each, and the perfect cell's highest filled level, 1.199 eV, is taken away. The shares are from VASP's projections on the atoms.

| Band | Level (eV) | Filling | Atoms spanned | Largest shares |
|---|---|---|---|---|
| 286 | 0.13 | 1.00 | 19.4 | Sn75 11%, Sn68 11%, Sn73 8% |
| 287 | 0.19 | 1.00 | 20.3 | Sn76 9%, Sn75 9%, Sn67 9% |
| 288 | 0.39 | 1.00 | 8.4 | Sn71 26%, Sn67 17%, Sn78 9% |
| 289 | 3.48 | 1.00 | 2.7 | Sn77 44%, Sn72 41% |
| 290 | 4.81 | 0.00 | 9.7 | Sn77 21%, Sn72 17%, Sn70 12% |

VASP's potentials at the atoms were these, in eV.

```
       1 -32.5775       2 -32.9619       3 -32.9146       4 -32.5984       5 -32.8661
       6 -32.8266       7 -33.0266       8 -32.7714       9 -32.4818      10 -33.9111
      11 -33.7920      12 -32.9237      13 -76.4804      14 -76.8229      15 -76.5567
      16 -76.8604      17 -76.7857      18 -81.6678      19 -81.0708      20 -81.0806
      21 -81.2474      22 -81.8258      23 -81.3274      24 -81.8225      25 -81.8978
      26 -81.1674      27 -81.5496      28 -81.3009      29 -81.3723      30 -81.2253
      31 -81.7159      32 -82.0259      33 -81.9687      34 -81.5675      35 -81.6684
      36 -81.0534      37 -80.8209      38 -81.4563      39 -81.6621      40 -81.8427
      41 -81.8100      42 -81.4513      43 -82.0782      44 -81.1703      45 -81.1339
      46 -81.5056      47 -81.9958      48 -81.7746      49 -82.1037      50 -83.5992
      51 -82.4318      52 -81.3820      53 -81.0245      54 -81.0924      55 -82.2743
      56 -81.5059      57 -80.9389      58 -82.4968      59 -81.5716      60 -82.2328
      61 -81.0261      62 -81.0390      63 -81.6629      64 -82.1668      65 -82.3798
      66 -81.9394      67-109.1778      68-109.5125      69-109.4511      70-109.5744
      71-109.0532      72-108.4726      73-109.3282      74-109.5346      75-109.3191
      76-109.3881      77-108.3654      78-109.4877
```

The point-charge model gives +0.164 eV for the images. Beyond 4.63 Å the 49 far atoms' potentials differ from the model's by −0.088 V, with a scatter of 0.266 V. So E_corr = 0.164 − (−1)(−0.088) = +0.076 eV.

E_defect − E_perfect = −752.5613 − (−762.5301) = 9.969 eV.

With the second sampling of k the same atoms gave this.

```
   1 F= -.75255812E+03 E0= -.75255812E+03  d E =-.598878E-44
```

There the difference is −752.5581 − (−762.5034) = 9.945 eV. The error bar is √(0.024² + 0.266² + 0.007²), which is rounded to 0.27 eV.

Against the pure elements, with E_F = 0, E_f = 9.969 + (0.076) + (−5.676) − (−2.857) + (−1)(0.896) = 6.33 ± 0.27 eV. It becomes 6.33 + (−2.21) − (−2.90) = 7.03 eV when F-rich and 6.33 + (−3.86) − (−3.73) = 6.20 eV when F-poor.

##### Its transition levels

Its lowest states cross where E_F = (6.33 − (−2.07))/2 = 4.20 eV, from +1 to −1.

### Self-trapping

A carrier can trap itself in the perfect crystal, if the ions' relaxation pays for its confinement. To test that, it's added to the perfect supercell and started on one ion of the kind that makes up its band's edge, which needn't be the best site.

#### An added hole

VASP printed this energy after each step of the relaxation, in eV, and then these last iterations.

```
   1 F= -.76294712E+03 E0= -.76294215E+03  d E =-.993479E-02  mag=     1.0000
   1 F= -.76320748E+03 E0= -.76320211E+03  d E =-.763207E+03  mag=     1.0000
   2 F= -.76214613E+03 E0= -.76214539E+03  d E =-.762146E+03  mag=     1.0000
   3 F= -.76360841E+03 E0= -.76360502E+03  d E =-.763608E+03  mag=     1.0000
   4 F= -.76305197E+03 E0= -.76305197E+03  d E =-.763052E+03  mag=     1.0000
   5 F= -.76374619E+03 E0= -.76374617E+03  d E =-.763746E+03  mag=     1.0000
   6 F= -.76342120E+03 E0= -.76342120E+03  d E =-.763421E+03  mag=     1.0000
   7 F= -.76378956E+03 E0= -.76378956E+03  d E =-.763790E+03  mag=     1.0000
   8 F= -.76371561E+03 E0= -.76371561E+03  d E =-.763716E+03  mag=     1.0000
   9 F= -.76383328E+03 E0= -.76383328E+03  d E =-.763833E+03  mag=     1.0000
  10 F= -.76383823E+03 E0= -.76383823E+03  d E =-.763838E+03  mag=     1.0000
  11 F= -.76380191E+03 E0= -.76380191E+03  d E =-.763802E+03  mag=     1.0000
  12 F= -.76386581E+03 E0= -.76386581E+03  d E =-.763866E+03  mag=     1.0000
  13 F= -.76386353E+03 E0= -.76386353E+03  d E =-.763864E+03  mag=     1.0000
  14 F= -.76385529E+03 E0= -.76385529E+03  d E =-.763855E+03  mag=     1.0000
  15 F= -.76385685E+03 E0= -.76385685E+03  d E =-.763857E+03  mag=     1.0000
  16 F= -.76380412E+03 E0= -.76380412E+03  d E =-.763804E+03  mag=     1.0000
  17 F= -.76390785E+03 E0= -.76390785E+03  d E =-.763908E+03  mag=     1.0000
  18 F= -.76389307E+03 E0= -.76389307E+03  d E =-.763893E+03  mag=     1.0000
  19 F= -.76388466E+03 E0= -.76388466E+03  d E =-.763885E+03  mag=     1.0000
  20 F= -.76379639E+03 E0= -.76379639E+03  d E =-.763796E+03  mag=     1.0000
  21 F= -.76392957E+03 E0= -.76392957E+03  d E =-.763930E+03  mag=     1.0000
  22 F= -.76384933E+03 E0= -.76384933E+03  d E =-.763849E+03  mag=     1.0000
  23 F= -.76394721E+03 E0= -.76394721E+03  d E =-.763947E+03  mag=     1.0000
  24 F= -.76394075E+03 E0= -.76394075E+03  d E =-.763941E+03  mag=     1.0000
  25 F= -.76393198E+03 E0= -.76393198E+03  d E =-.763932E+03  mag=     1.0000
  26 F= -.76393424E+03 E0= -.76393424E+03  d E =-.763934E+03  mag=     1.0000
  27 F= -.76391679E+03 E0= -.76391679E+03  d E =-.763917E+03  mag=     1.0000
  28 F= -.76388855E+03 E0= -.76388855E+03  d E =-.763889E+03  mag=     1.0000
  29 F= -.76395292E+03 E0= -.76395292E+03  d E =-.763953E+03  mag=     1.0000
  30 F= -.76392454E+03 E0= -.76392454E+03  d E =-.763925E+03  mag=     1.0000
   1 F= -.76395297E+03 E0= -.76395297E+03  d E =-.820749E-32  mag=     1.0000

       N       E                     dE             d eps       ncg     rms          rms(c)
DAV:   1    -0.763952962228E+03   -0.76395E+03   -0.82034E-05   688   0.286E-02    0.572E-03
DAV:   2    -0.763952964446E+03   -0.22178E-05   -0.22245E-05   672   0.169E-02    0.619E-03
DAV:   3    -0.763952965334E+03   -0.88758E-06   -0.90172E-06   672   0.965E-03    0.761E-03
DAV:   4    -0.763952966080E+03   -0.74601E-06   -0.44058E-06   672   0.667E-03
   1 F= -.76395297E+03 E0= -.76395297E+03  d E =-.820749E-32  mag=     1.0000

  free  energy   TOTEN  =      -763.95296608 eV
  energy  without entropy=     -763.95296608  energy(sigma->0) =     -763.95296608
```

It started from the perfect crystal's positions, with the bonds round one or two ions bent to hold the extra charge, slightly shaken. In 32 steps F fell by 1.01 eV, E0 ended at −763.9530 eV, and the largest force ended at 0.436 eV/Å. The cell's moment is 1.00 μB.

Its atoms are B 1 to 12, O 13 to 18, F 19 to 66 and Sn 67 to 78. These are the relaxed atoms nearest to the carrier, which is placed at the centre of the change in the moments, and any others that moved far or hold much spin, with the moments that VASP found in their spheres.

| Atom | From the carrier (Å) | Offset x, y, z (Å) | Moved (Å) | Moment (μB) |
|---|---|---|---|---|
| Sn69 | 0.05 | −0.02 −0.05 0.01 | 0.33 | 0.45 |
| F29 | 1.98 | 0.02 1.20 1.58 | 0.20 | 0.02 |
| O14 | 2.10 | −0.15 1.71 −1.21 | 0.17 | 0.07 |
| F30 | 2.11 | −2.05 0.40 0.33 | 0.10 | 0.06 |
| F46 | 2.15 | 2.10 0.31 0.33 | 0.31 | 0.07 |
| F43 | 2.47 | −0.56 −1.36 1.99 | 0.20 | 0.03 |
| F23 | 2.88 | −1.53 0.31 −2.42 | 0.20 | 0.01 |
| B2 | 3.08 | −0.88 1.56 −2.51 | 0.13 | 0.00 |
| B3 | 3.09 | 0.18 3.02 −0.61 | 0.09 | 0.00 |
| F33 | 3.26 | 1.45 2.92 0.00 | 0.11 | 0.00 |
| F60 | 3.31 | 1.56 −2.87 0.52 | 0.05 | 0.01 |
| F48 | 3.34 | −2.01 −2.20 −1.49 | 0.07 | 0.01 |
| F28 | 3.49 | −0.76 3.38 0.39 | 0.04 | 0.00 |
| F49 | 3.56 | −0.79 −3.47 −0.04 | 0.05 | 0.00 |
| Sn74 | 3.83 | 2.52 2.03 2.05 | 0.38 | 0.01 |

VASP's levels round the last filled one were these, in eV.

```
 spin component 1
 k-point     1 :       0.2300    0.2700   -0.2500
  band No.  band energies     occupation
    283       0.7390      1.00000
    284       0.8447      1.00000
    285       1.0405      1.00000
    286       1.1259      1.00000
    287       1.1526      1.00000
    288       1.1889      1.00000
    289       6.0120      0.00000
    290       6.1302      0.00000
    291       6.2120      0.00000
    292       6.2756      0.00000
    293       6.3722      0.00000
    294       6.5524      0.00000
 spin component 2
 k-point     1 :       0.2300    0.2700   -0.2500
  band No.  band energies     occupation
    282       0.6627      1.00000
    283       0.8318      1.00000
    284       0.9668      1.00000
    285       1.1127      1.00000
    286       1.1473      1.00000
    287       1.1924      1.00000
    288       2.1429      0.00000
    289       6.0428      0.00000
    290       6.1437      0.00000
    291       6.2324      0.00000
    292       6.2948      0.00000
    293       6.3864      0.00000
```

The mean potential at the atoms differs from the perfect cell's so that +0.028 eV is added to each, and the perfect cell's highest filled level, 1.199 eV, is taken away. The shares are from VASP's projections on the atoms.

| Spin | Band | Level (eV) | Filling | Atoms spanned | Largest shares |
|---|---|---|---|---|---|
| up | 288 | 0.02 | 1.00 | 13.4 | Sn72 19%, Sn77 12%, Sn71 9% |
| up | 289 | 4.84 | 0.00 | 6 | Sn74 34%, Sn67 18%, Sn73 8% |
| down | 287 | 0.02 | 1.00 | 13.4 | Sn72 19%, Sn77 12%, Sn71 8% |
| down | 288 | 0.97 | 0.00 | 3 | Sn69 55%, F46 8%, O14 8% |

VASP's potentials at the atoms were these, in eV.

```
       1 -32.6555       2 -32.7203       3 -32.9231       4 -32.6732       5 -32.7073
       6 -32.5800       7 -32.6073       8 -32.8741       9 -32.7363      10 -32.6252
      11 -32.8089      12 -32.6620      13 -76.6377      14 -77.1713      15 -76.6290
      16 -76.5882      17 -76.5610      18 -76.6786      19 -81.4304      20 -81.6090
      21 -81.2596      22 -81.3817      23 -81.4571      24 -81.3853      25 -81.5930
      26 -81.4086      27 -81.4377      28 -81.7271      29 -81.7015      30 -81.7290
      31 -81.3993      32 -81.5911      33 -81.8222      34 -81.7417      35 -81.3299
      36 -81.5422      37 -81.1351      38 -81.3531      39 -81.4114      40 -81.5306
      41 -81.7244      42 -81.4955      43 -81.8381      44 -81.5600      45 -81.5167
      46 -81.7554      47 -81.6670      48 -81.2812      49 -81.6068      50 -81.6077
      51 -81.3350      52 -81.6855      53 -81.1695      54 -81.2572      55 -81.4815
      56 -81.5514      57 -81.6614      58 -81.5008      59 -81.4660      60 -81.7212
      61 -81.6754      62 -81.6090      63 -81.4585      64 -81.5545      65 -81.9101
      66 -81.7142      67-109.3280      68-109.4991      69-110.6062      70-109.8576
      71-109.3261      72-109.3502      73-109.6042      74-109.8500      75-109.3001
      76-109.4437      77-109.4118      78-109.6697
```

The point-charge model gives +0.164 eV for the images. Beyond 4.63 Å the 43 far atoms' potentials differ from the model's by +0.027 V, with a scatter of 0.088 V. So E_corr = 0.164 − (+1)(0.027) = +0.138 eV.

E_defect − E_perfect = −763.9530 − (−762.5301) = −1.423 eV.

With the second sampling of k the same atoms gave this.

```
   1 F= -.76392968E+03 E0= -.76392968E+03  d E =-.599434E-34  mag=     1.0000
```

There the difference is −763.9297 − (−762.5034) = −1.426 eV. The error bar is √(0.003² + 0.088² + 0.006²), which is rounded to 0.09 eV.

Against a free hole at the band's edge its energy is −1.423 + 0.138 + (+1)(0.896) = −0.39 ± 0.09 eV, or +0.04 eV with the edge of r²SCAN+rVV10. A negative value means that it traps itself.

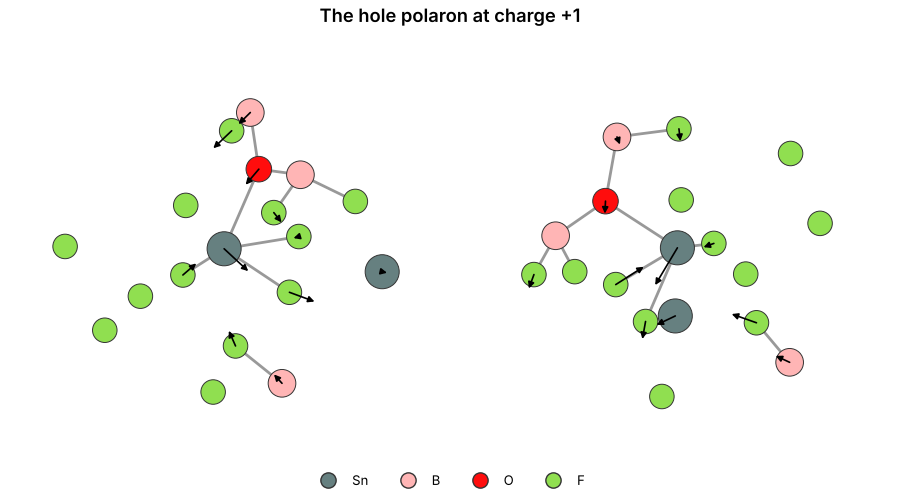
The relaxed atoms within 3.8 Å of the hole polaron at charge +1, in two views. An arrow starts at an atom's new place and shows the move that brought it there, 3 times enlarged, where that is over 0.1 Å.

#### An added electron

VASP printed this energy after each step of the relaxation, in eV, and then these last iterations.

```
   1 F= -.75617618E+03 E0= -.75617442E+03  d E =-.351874E-02  mag=     1.0000
   1 F= -.75669172E+03 E0= -.75669172E+03  d E =-.756692E+03  mag=     1.0000
   2 F= -.75633989E+03 E0= -.75633989E+03  d E =-.756340E+03  mag=     1.0000
   3 F= -.75698138E+03 E0= -.75698138E+03  d E =-.756981E+03  mag=     1.0000
   4 F= -.75626157E+03 E0= -.75626157E+03  d E =-.756262E+03  mag=     1.0000
   5 F= -.75708915E+03 E0= -.75708915E+03  d E =-.757089E+03  mag=     1.0000
   6 F= -.75687921E+03 E0= -.75687921E+03  d E =-.756879E+03  mag=     1.0000
   7 F= -.75716430E+03 E0= -.75716430E+03  d E =-.757164E+03  mag=     1.0000
   8 F= -.75698081E+03 E0= -.75698081E+03  d E =-.756981E+03  mag=     1.0000
   9 F= -.75718663E+03 E0= -.75718663E+03  d E =-.757187E+03  mag=     1.0000
  10 F= -.75714049E+03 E0= -.75714049E+03  d E =-.757140E+03  mag=     1.0000
  11 F= -.75720032E+03 E0= -.75720032E+03  d E =-.757200E+03  mag=     1.0000
  12 F= -.75718687E+03 E0= -.75718687E+03  d E =-.757187E+03  mag=     1.0000
  13 F= -.75719516E+03 E0= -.75719516E+03  d E =-.757195E+03  mag=     1.0000
  14 F= -.75715564E+03 E0= -.75715564E+03  d E =-.757156E+03  mag=     1.0000
  15 F= -.75720170E+03 E0= -.75720170E+03  d E =-.757202E+03  mag=     1.0000
  16 F= -.75719078E+03 E0= -.75719078E+03  d E =-.757191E+03  mag=     1.0000
  17 F= -.75719357E+03 E0= -.75719357E+03  d E =-.757194E+03  mag=     1.0000
  18 F= -.75717056E+03 E0= -.75717056E+03  d E =-.757171E+03  mag=     1.0000
   1 F= -.75719359E+03 E0= -.75719359E+03  d E =-.323719E-32  mag=     1.0000

       N       E                     dE             d eps       ncg     rms          rms(c)
DAV:   1    -0.757193586730E+03   -0.75719E+03   -0.74525E-05   688   0.266E-02    0.567E-03
DAV:   2    -0.757193587381E+03   -0.65094E-06   -0.21046E-05   704   0.169E-02    0.522E-03
DAV:   3    -0.757193588147E+03   -0.76591E-06   -0.95049E-06   704   0.940E-03    0.661E-03
DAV:   4    -0.757193588836E+03   -0.68963E-06   -0.39467E-06   704   0.670E-03
   1 F= -.75719359E+03 E0= -.75719359E+03  d E =-.323719E-32  mag=     1.0000

  free  energy   TOTEN  =      -757.19358884 eV
  energy  without entropy=     -757.19358884  energy(sigma->0) =     -757.19358884
```

It started from the perfect crystal's positions, with the bonds round one or two ions bent to hold the extra charge, slightly shaken. In 20 steps F fell by 1.02 eV, E0 ended at −757.1936 eV, and the largest force ended at 0.341 eV/Å. The cell's moment is 1.00 μB.

Its atoms are B 1 to 12, O 13 to 18, F 19 to 66 and Sn 67 to 78. These are the relaxed atoms nearest to the carrier, which is placed at the centre of the change in the moments, and any others that moved far or hold much spin, with the moments that VASP found in their spheres.

| Atom | From the carrier (Å) | Offset x, y, z (Å) | Moved (Å) | Moment (μB) |
|---|---|---|---|---|
| Sn74 | 1.45 | 0.30 −0.39 −1.36 | 0.32 | 0.26 |
| Sn67 | 1.83 | −0.38 0.49 1.72 | 0.26 | 0.23 |
| F31 | 2.55 | −2.14 1.36 −0.30 | 0.22 | 0.01 |
| F40 | 2.60 | 2.17 −1.31 0.60 | 0.05 | 0.00 |
| F50 | 2.74 | 0.12 −2.69 −0.51 | 0.08 | 0.00 |
| F24 | 2.80 | −2.39 −1.31 0.62 | 0.05 | 0.00 |
| F27 | 2.82 | −0.45 2.36 −1.48 | 0.12 | 0.00 |
| O13 | 2.84 | −0.62 2.63 0.86 | 0.06 | 0.00 |
| B4 | 2.88 | −1.35 2.52 −0.38 | 0.09 | 0.00 |
| F47 | 2.89 | 2.57 1.30 −0.28 | 0.03 | 0.00 |
| F29 | 2.97 | −1.76 −1.27 −2.04 | 0.13 | 0.00 |
| F38 | 3.44 | 2.04 1.20 2.49 | 0.08 | 0.00 |
| F25 | 3.45 | −1.11 −2.54 2.05 | 0.02 | 0.00 |
| F36 | 3.49 | 1.27 −1.97 2.59 | 0.07 | 0.00 |

VASP's levels round the last filled one were these, in eV.

```
 spin component 1
 k-point     1 :       0.2300    0.2700   -0.2500
  band No.  band energies     occupation
    284       0.8863      1.00000
    285       1.0462      1.00000
    286       1.1851      1.00000
    287       1.2461      1.00000
    288       1.3437      1.00000
    289       4.4039      1.00000
    290       5.9546      0.00000
    291       6.1866      0.00000
    292       6.3349      0.00000
    293       6.4193      0.00000
    294       6.4352      0.00000
    295       6.5680      0.00000
 spin component 2
 k-point     1 :       0.2300    0.2700   -0.2500
  band No.  band energies     occupation
    283       0.8142      1.00000
    284       0.9018      1.00000
    285       1.0757      1.00000
    286       1.1929      1.00000
    287       1.2524      1.00000
    288       1.3532      1.00000
    289       5.6206      0.00000
    290       6.0612      0.00000
    291       6.2195      0.00000
    292       6.3550      0.00000
    293       6.4278      0.00000
    294       6.4439      0.00000
```

The mean potential at the atoms differs from the perfect cell's so that −0.013 eV is added to each, and the perfect cell's highest filled level, 1.199 eV, is taken away. The shares are from VASP's projections on the atoms.

| Spin | Band | Level (eV) | Filling | Atoms spanned | Largest shares |
|---|---|---|---|---|---|
| up | 288 | 0.13 | 1.00 | 9.6 | Sn69 24%, Sn73 16%, Sn68 9% |
| up | 289 | 3.19 | 1.00 | 3.3 | Sn74 41%, Sn67 36%, F21 4% |
| up | 290 | 4.74 | 0.00 | 8.8 | Sn67 28%, Sn74 14%, Sn71 5% |
| down | 288 | 0.14 | 1.00 | 9.7 | Sn69 23%, Sn73 16%, Sn68 9% |
| down | 289 | 4.41 | 0.00 | 3.4 | Sn74 39%, Sn67 37%, F21 3% |

VASP's potentials at the atoms were these, in eV.

```
       1 -32.8055       2 -32.5811       3 -32.6457       4 -32.8912       5 -32.7769
       6 -32.7503       7 -32.5882       8 -32.8212       9 -32.8249      10 -32.8164
      11 -32.8150      12 -32.7941      13 -76.7474      14 -76.5657      15 -76.7250
      16 -76.5875      17 -76.7181      18 -76.6517      19 -81.1985      20 -81.5073
      21 -81.3083      22 -81.2923      23 -81.2475      24 -81.6367      25 -81.8128
      26 -81.6852      27 -81.6636      28 -81.4859      29 -81.2516      30 -81.3841
      31 -81.6036      32 -81.5224      33 -81.4502      34 -81.7791      35 -81.4335
      36 -81.5771      37 -81.1050      38 -81.4574      39 -81.5409      40 -81.6095
      41 -81.6499      42 -81.8105      43 -81.5369      44 -81.2049      45 -81.1842
      46 -80.9385      47 -81.6114      48 -81.2746      49 -81.7431      50 -81.8017
      51 -81.5424      52 -81.7070      53 -81.2597      54 -81.2786      55 -81.6570
      56 -81.4130      57 -81.9058      58 -81.7650      59 -81.5491      60 -81.5379
      61 -81.2471      62 -81.4439      63 -81.4630      64 -81.5745      65 -81.9828
      66 -81.9349      67-109.2109      68-109.4816      69-109.2868      70-109.5925
      71-109.4012      72-109.5956      73-109.2691      74-109.1981      75-109.4008
      76-109.5538      77-109.4410      78-109.5263
```

The point-charge model gives +0.164 eV for the images. Beyond 4.63 Å the 44 far atoms' potentials differ from the model's by −0.088 V, with a scatter of 0.106 V. So E_corr = 0.164 − (−1)(−0.088) = +0.076 eV.

E_defect − E_perfect = −757.1936 − (−762.5301) = 5.337 eV.

With the second sampling of k the same atoms gave this.

```
   1 F= -.75717899E+03 E0= -.75717899E+03  d E =-.270564E-31  mag=     1.0000
```

There the difference is −757.1790 − (−762.5034) = 5.324 eV. The error bar is √(0.012² + 0.106² + 0.014²), which is rounded to 0.11 eV.

Against a free electron at the band's edge its energy is 5.337 + 0.076 + (−1)(6.304) = −0.89 ± 0.11 eV, or −0.59 eV with the edge of r²SCAN+rVV10. A negative value means that it traps itself.

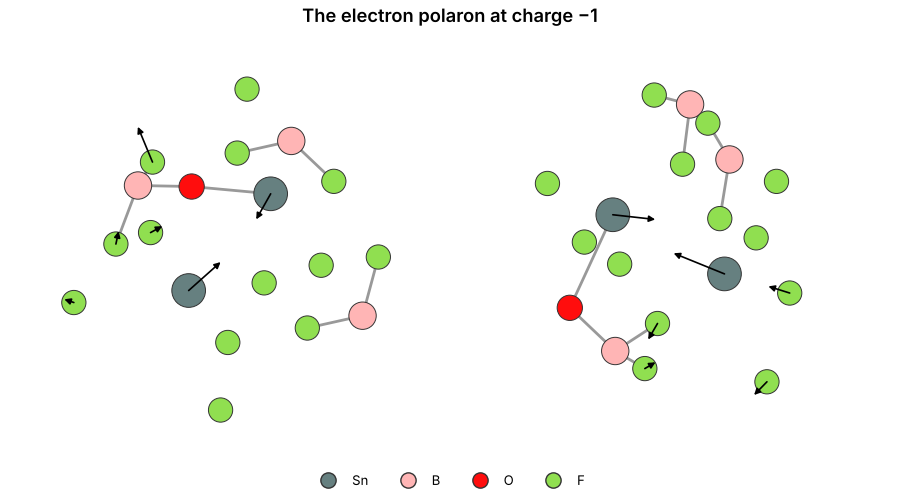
The relaxed atoms within 3.8 Å of the electron polaron at charge −1, in two views. An arrow starts at an atom's new place and shows the move that brought it there, 4 times enlarged, where that is over 0.1 Å.

### All the formation energies

| Defect | Charge | F-rich (eV) | F-poor (eV) | Error bar (eV) |
|---|---|---|---|---|
| Sn vacancy | 0 | 1.83 | 3.48 | 0.02 |
| Sn vacancy | −1 | 4.02 | 5.67 | 0.11 |
| Sn vacancy | −2 | 5.38 | 7.03 | 0.33 |
| Sn interstitial | +2 | −1.47 | −3.12 | 0.44 |
| Sn interstitial | +1 | 1.85 | 0.20 | 0.17 |
| Sn interstitial | 0 | 5.14 | 3.49 | 0.03 |
| Sn-on-B antisite | +1 | −0.12 | 0.70 | 0.18 |
| Sn-on-B antisite | 0 | 2.35 | 3.18 | 0.02 |
| Sn-on-B antisite | −1 | 4.08 | 4.90 | 0.14 |
| B vacancy | +1 | 1.46 | 3.94 | 0.49 |
| B vacancy | 0 | 3.57 | 6.04 | 0.03 |
| B vacancy | −1 | 5.29 | 7.76 | 0.35 |
| B vacancy | −2 | 7.88 | 10.35 | 0.47 |
| B vacancy | −3 | 10.07 | 12.54 | 0.80 |
| B interstitial | +3 | −2.32 | −4.80 | 0.74 |
| B interstitial | +2 | 0.71 | −1.76 | 0.46 |
| B interstitial | +1 | 3.78 | 1.30 | 0.23 |
| B-on-Sn antisite | 0 | 2.93 | 2.10 | 0.01 |
| B-on-Sn antisite | −1 | 6.96 | 6.13 | 0.32 |
| O vacancy | +2 | −1.80 | −3.45 | 0.49 |
| O vacancy | +1 | 1.74 | 0.09 | 0.17 |
| O vacancy | 0 | 3.79 | 2.14 | 0.01 |
| O interstitial | 0 | 2.03 | 3.68 | 0.02 |
| O interstitial | −1 | 5.05 | 6.70 | 0.11 |
| O interstitial | −2 | 7.57 | 9.22 | 0.27 |
| O-on-F antisite | +1 | 0.18 | 1.01 | 0.31 |
| O-on-F antisite | 0 | 1.76 | 2.58 | 0.03 |
| O-on-F antisite | −1 | 3.06 | 3.88 | 0.11 |
| F vacancy | +1 | −1.42 | −2.25 | 0.15 |
| F vacancy | 0 | 2.84 | 2.01 | 0.02 |
| F vacancy | −1 | 6.26 | 5.43 | 0.27 |
| F interstitial | +1 | −1.17 | −0.34 | 0.32 |
| F interstitial | 0 | 1.55 | 2.37 | 0.01 |
| F interstitial | −1 | 3.29 | 4.11 | 0.12 |
| F-on-O antisite | +1 | −1.38 | −2.20 | 0.17 |
| F-on-O antisite | 0 | 2.96 | 2.13 | 0.03 |
| F-on-O antisite | −1 | 7.03 | 6.20 | 0.27 |

These are for a Fermi level at the valence band's top, and each grows by its charge times the Fermi level.

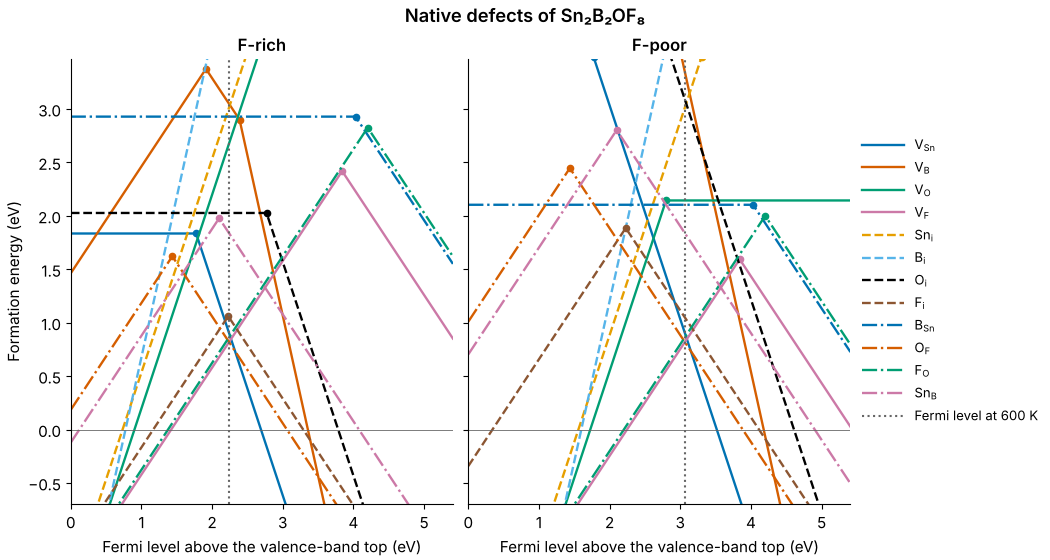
Each defect's formation energy against the Fermi level, in the lowest of the charge states that gave an energy, under F-rich and F-poor conditions. A line's slope is the charge, and a dot is a transition level. Vacancies (V) are solid, interstitials (i) dashed and antisites dash-dotted. The dotted line is the Fermi level at which the undoped crystal is neutral at 600 K. Lines above 3.5 eV or below −0.7 eV are cut off.

| Defect | Transition levels (eV above the valence band's top) |
|---|---|
| Sn vacancy | (0/−2) at 1.77 ± 0.16 |
| Sn interstitial | (+2/0) at 3.30 ± 0.22 |
| B vacancy | (+1/−1) at 1.91 ± 0.30; (−1/−3) at 2.39 ± 0.44 |
| B interstitial | (+3/+2) at 3.04 ± 0.87; (+2/+1) at 3.07 ± 0.52 |
| B-on-Sn antisite | (0/−1) at 4.03 ± 0.32 (no energy for charge +1) |
| O vacancy | (+2/0) at 2.80 ± 0.24 |
| O interstitial | (0/−2) at 2.77 ± 0.14 |
| O-on-F antisite | (+1/−1) at 1.44 ± 0.17 |
| F vacancy | (+1/−1) at 3.84 ± 0.15 |
| F-on-O antisite | (+1/−1) at 4.20 ± 0.16 |
| F interstitial | (+1/−1) at 2.23 ± 0.17 |
| Sn-on-B antisite | (+1/−1) at 2.10 ± 0.11 |

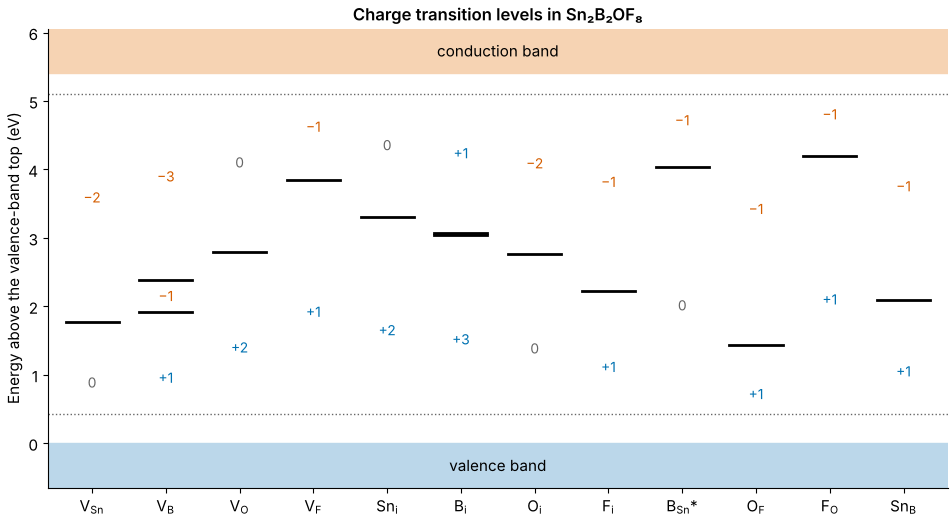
Each defect's transition levels in the gap, as black bars, with the charge that it takes for a Fermi level between them. Only some charges were tried, so a level can be missing, most of all for a dear defect. A defect without a bar keeps one of those charges across the gap, and a range too narrow for a label has none. A star marks one for which some charge gave no energy, so that its levels may be incomplete or misplaced. The band edges are HSE06's, and the dotted lines are those of r²SCAN+rVV10.

### Disorder that keeps the composition

A set of defects that changes neither the composition nor the charge has an energy that depends on no chemical potential or band edge. Its members are far apart, and take the cheapest of their calculated charges that cancel, one for each kind. Where a charge gave no energy, that can force unlikely ones, and the sum is only an upper bound. In its error bar their changes with k add with their signs.

| Set | Defects | Their E_f against the pure elements (eV) | Sum (eV) | For each defect (eV) |
|---|---|---|---|---|
| O–F exchange | O-on-F antisite at −1, F-on-O antisite at +1 | (3.76) + (−2.07) | 1.68 ± 0.21 | 0.84 |
| F Frenkel pair | F vacancy at +1, F interstitial at −1 | (1.48) + (0.39) | 1.87 ± 0.20 | 0.93 |
| Schottky set | 2 × B vacancy at −3, 8 × F vacancy at +1, O vacancy at +2, 2 × Sn vacancy at −2 | 2 × (13.32) + 8 × (1.48) + (0.40) + 2 × (7.03), with 13 atoms returned to the crystal at −2.711 each | 17.72 ± 2.18 | 1.36 |
| Sn Frenkel pair | Sn vacancy at −2, Sn interstitial at +2 | (7.03) + (−3.12) | 3.92 ± 0.55 | 1.96 |
| Sn–B exchange | Sn-on-B antisite at 0, B-on-Sn antisite at 0 | (3.96) + (1.33) | 5.28 ± 0.02 | 2.64 |
| O Frenkel pair | O vacancy at +2, O interstitial at −2 | (0.40) + (5.36) | 5.77 ± 0.56 | 2.88 |
| B Frenkel pair | B vacancy at −3, B interstitial at +3 | (13.32) + (−5.57) | 7.74 ± 1.10 | 3.87 |

### A larger supercell

The error bars leave out the supercell's size, so the leading defects were relaxed again in 130 atoms, a cell with edges of 12.61, 12.76 and 12.95 Å. Only the directions in which it grew are tested. Each started from the smaller cell's displacements, with the k-point (0.188, −0.230, 0.125).

VASP's last iterations for it, and its energy in eV, were these.

```
       N       E                     dE             d eps       ncg     rms          rms(c)
...
DAV:   4    -0.127096545701E+04    0.22488E-01   -0.20089E-01  1125   0.110E+00    0.110E+00
DAV:   5    -0.127096719048E+04   -0.17335E-02   -0.98240E-02  1260   0.787E-01    0.391E-01
DAV:   6    -0.127096672830E+04    0.46218E-03   -0.15409E-02  1035   0.268E-01    0.373E-01
DAV:   7    -0.127096438617E+04    0.23421E-02   -0.17479E-02   990   0.372E-01    0.126E-01
DAV:   8    -0.127096464236E+04   -0.25620E-03   -0.39313E-03  1095   0.116E-01    0.111E-01
DAV:   9    -0.127096457465E+04    0.67713E-04   -0.45524E-04   540   0.744E-02
   1 F= -.12709646E+04 E0= -.12709646E+04  d E =-.373493E-26

  free  energy   TOTEN  =     -1270.96457465 eV
  energy  without entropy=    -1270.96457465  energy(sigma->0) =    -1270.96457465
```

It printed this electrostatic potential at each atom, as an electron's energy in eV. Its atoms are B 1 to 20, O 21 to 30, F 31 to 110 and Sn 111 to 130.

```
       1 -32.7298       2 -32.6963       3 -32.7224       4 -32.7212       5 -32.7298
       6 -32.6962       7 -32.7223       8 -32.7212       9 -32.7299      10 -32.6963
      11 -32.7223      12 -32.7212      13 -32.7297      14 -32.6962      15 -32.7224
      16 -32.7212      17 -32.7299      18 -32.6963      19 -32.7223      20 -32.7212
      21 -76.6469      22 -76.6255      23 -76.6469      24 -76.6254      25 -76.6468
      26 -76.6256      27 -76.6469      28 -76.6256      29 -76.6469      30 -76.6256
      31 -81.4475      32 -81.6478      33 -81.3182      34 -81.3748      35 -81.4988
      36 -81.4535      37 -81.7059      38 -81.6228      39 -81.4723      40 -81.4386
      41 -81.3127      42 -81.5418      43 -81.4630      44 -81.5045      45 -81.8538
      46 -81.7084      47 -81.4475      48 -81.6476      49 -81.3188      50 -81.3751
      51 -81.4986      52 -81.4533      53 -81.7061      54 -81.6229      55 -81.4722
      56 -81.4385      57 -81.3135      58 -81.5423      59 -81.4629      60 -81.5044
      61 -81.8537      62 -81.7081      63 -81.4473      64 -81.6480      65 -81.3183
      66 -81.3759      67 -81.4988      68 -81.4535      69 -81.7059      70 -81.6229
      71 -81.4724      72 -81.4385      73 -81.3131      74 -81.5423      75 -81.4631
      76 -81.5045      77 -81.8538      78 -81.7082      79 -81.4474      80 -81.6475
      81 -81.3188      82 -81.3760      83 -81.4986      84 -81.4534      85 -81.7060
      86 -81.6230      87 -81.4722      88 -81.4385      89 -81.3132      90 -81.5421
      91 -81.4630      92 -81.5045      93 -81.8540      94 -81.7081      95 -81.4474
      96 -81.6478      97 -81.3180      98 -81.3758      99 -81.4988     100 -81.4533
     101 -81.7060     102 -81.6230     103 -81.4722     104 -81.4384     105 -81.3126
     106 -81.5424     107 -81.4632     108 -81.5044     109 -81.8538     110 -81.7082
     111-109.3924     112-109.5784     113-109.3953     114-109.6105     115-109.3924
     116-109.5784     117-109.3952     118-109.6103     119-109.3924     120-109.5782
     121-109.3953     122-109.6105     123-109.3924     124-109.5783     125-109.3953
     126-109.6103     127-109.3926     128-109.5783     129-109.3952     130-109.6104
```

#### The O-on-F antisite at −1

VASP's energies, step by step, were these.

```
   1 F= -.12688178E+04 E0= -.12688178E+04  d E =-.334666E-34
   1 F= -.12683591E+04 E0= -.12683591E+04  d E =-.126836E+04
   2 F= -.12691107E+04 E0= -.12691107E+04  d E =-.126911E+04
   3 F= -.12687033E+04 E0= -.12687033E+04  d E =-.126870E+04
   4 F= -.12692412E+04 E0= -.12692412E+04  d E =-.126924E+04
   5 F= -.12688897E+04 E0= -.12688897E+04  d E =-.126889E+04
   6 F= -.12692483E+04 E0= -.12692483E+04  d E =-.126925E+04
   7 F= -.12690431E+04 E0= -.12690431E+04  d E =-.126904E+04
   8 F= -.12692935E+04 E0= -.12692935E+04  d E =-.126929E+04
   9 F= -.12691792E+04 E0= -.12691792E+04  d E =-.126918E+04
  10 F= -.12693017E+04 E0= -.12693017E+04  d E =-.126930E+04
  11 F= -.12692800E+04 E0= -.12692800E+04  d E =-.126928E+04
  12 F= -.12693187E+04 E0= -.12693187E+04  d E =-.126932E+04
  13 F= -.12693014E+04 E0= -.12693014E+04  d E =-.126930E+04
  14 F= -.12693131E+04 E0= -.12693131E+04  d E =-.126931E+04
  15 F= -.12692423E+04 E0= -.12692423E+04  d E =-.126924E+04
  16 F= -.12693186E+04 E0= -.12693186E+04  d E =-.126932E+04
  17 F= -.12693033E+04 E0= -.12693033E+04  d E =-.126930E+04
  18 F= -.12693050E+04 E0= -.12693050E+04  d E =-.126931E+04
  19 F= -.12692630E+04 E0= -.12692630E+04  d E =-.126926E+04
   1 F= -.12693050E+04 E0= -.12693050E+04  d E =-.316069E-37

  free  energy   TOTEN  =     -1269.30496999 eV
  energy  without entropy=    -1269.30496999  energy(sigma->0) =    -1269.30496999
```

Its potentials at the atoms were these. Its atoms are B 1 to 20, O 21 to 31, F 32 to 110 and Sn 111 to 130.

```
       1 -32.8057       2 -32.7027       3 -32.7019       4 -32.7670       5 -32.7162
       6 -32.7022       7 -32.6890       8 -32.7085       9 -32.8347      10 -32.7024
      11 -32.6940      12 -32.8163      13 -32.8466      14 -32.7618      15 -32.7922
      16 -32.7513      17 -32.8515      18 -32.6390      19 -32.6729      20 -32.7973
      21 -76.6557      22 -76.6079      23 -76.7018      24 -76.6474      25 -76.7913
      26 -76.4990      27 -76.7236      28 -76.6075      29 -76.7338      30 -76.4909
      31 -75.6164      32 -81.4344      33 -81.6738      34 -81.1251      35 -81.4040
      36 -81.4562      37 -81.5645      38 -81.7372      39 -81.6801      40 -81.4888
      41 -81.4679      42 -81.2541      43 -81.1797      44 -81.5080      45 -81.5203
      46 -81.6811      47 -81.7685      48 -81.4777      49 -81.5663      50 -81.3869
      51 -81.3680      52 -81.6004      53 -81.4842      54 -81.6267      55 -81.6352
      56 -81.3416      57 -81.4116      58 -81.3433      59 -81.4686      60 -81.4534
      61 -81.4028      62 -81.7571      63 -81.7833      64 -81.4512      65 -81.7760
      66 -81.4693      67 -81.3243      68 -81.4566      69 -81.5849      70 -81.7720
      71 -81.6520      72 -81.5159      73 -81.5648      74 -81.4307      75 -80.9529
      76 -81.5397      77 -81.4686      78 -81.7103      79 -81.7117      80 -81.5140
      81 -81.7437      82 -81.4434      83 -81.4655      84 -81.5533      85 -81.5441
      86 -81.8029      87 -81.7043      88 -81.4694      89 -81.5645      90 -81.0912
      91 -81.4716      92 -81.5000      93 -81.7088      94 -81.7705      95 -81.7808
      96 -81.3973      97 -81.7479      98 -81.2451      99 -81.5113     100 -81.3231
     101 -81.5737     102 -81.8588     103 -81.6606     104 -81.4850     105 -81.4069
     106 -81.2776     107 -81.5833     108 -81.4602     109 -81.8082     110 -81.7056
     111-109.4458     112-109.6116     113-109.2928     114-109.4749     115-109.4903
     116-109.5833     117-109.2880     118-109.6134     119-109.5144     120-109.6112
     121-109.0184     122-109.4274     123-109.5154     124-109.6839     125-109.3105
     126-109.5300     127-109.4889     128-109.6283     129-108.9498     130-109.2187
```

The difference from the perfect cell is −1269.3050 − (−1270.9646) = 1.660 eV, and E_corr = 0.144 − (−1)(−0.022) = +0.122 eV. So the formation energy changes by (1.782) − (1.832) = −0.05 eV.

#### The F vacancy at +1

VASP's energies, step by step, were these.

```
   1 F= -.12663689E+04 E0= -.12663689E+04  d E =-.289938E-11
   1 F= -.12661281E+04 E0= -.12661281E+04  d E =-.126613E+04
   2 F= -.12669716E+04 E0= -.12669716E+04  d E =-.126697E+04
   3 F= -.12669278E+04 E0= -.12669278E+04  d E =-.126693E+04
   4 F= -.12672841E+04 E0= -.12672841E+04  d E =-.126728E+04
   5 F= -.12669094E+04 E0= -.12669094E+04  d E =-.126691E+04
   6 F= -.12674212E+04 E0= -.12674212E+04  d E =-.126742E+04
   7 F= -.12670796E+04 E0= -.12670796E+04  d E =-.126708E+04
   8 F= -.12674821E+04 E0= -.12674821E+04  d E =-.126748E+04
   9 F= -.12673117E+04 E0= -.12673117E+04  d E =-.126731E+04
  10 F= -.12675316E+04 E0= -.12675316E+04  d E =-.126753E+04
  11 F= -.12673971E+04 E0= -.12673971E+04  d E =-.126740E+04
  12 F= -.12675556E+04 E0= -.12675556E+04  d E =-.126756E+04
  13 F= -.12674693E+04 E0= -.12674693E+04  d E =-.126747E+04
  14 F= -.12675699E+04 E0= -.12675699E+04  d E =-.126757E+04
  15 F= -.12675439E+04 E0= -.12675439E+04  d E =-.126754E+04
  16 F= -.12675713E+04 E0= -.12675713E+04  d E =-.126757E+04
  17 F= -.12675644E+04 E0= -.12675644E+04  d E =-.126756E+04
  18 F= -.12675607E+04 E0= -.12675607E+04  d E =-.126756E+04
  19 F= -.12675433E+04 E0= -.12675433E+04  d E =-.126754E+04
  20 F= -.12675573E+04 E0= -.12675573E+04  d E =-.126756E+04
  21 F= -.12675113E+04 E0= -.12675113E+04  d E =-.126751E+04
   1 F= -.12675573E+04 E0= -.12675573E+04  d E =-.516477E-13

  free  energy   TOTEN  =     -1267.55726985 eV
  energy  without entropy=    -1267.55726985  energy(sigma->0) =    -1267.55726985
```

Its potentials at the atoms were these. Its atoms are B 1 to 20, O 21 to 30, F 31 to 109 and Sn 110 to 129.

```
       1 -32.7144       2 -32.7355       3 -32.7113       4 -32.7637       5 -32.7204
       6 -32.6872       7 -32.7781       8 -32.6991       9 -32.7227      10 -32.6153
      11 -32.7343      12 -32.7243      13 -32.7530      14 -32.9575      15 -32.7917
      16 -32.9818      17 -33.4999      18 -32.6531      19 -32.7768      20 -32.7140
      21 -76.6893      22 -76.6176      23 -76.5901      24 -76.6923      25 -76.7480
      26 -76.6284      27 -77.4390      28 -76.6806      29 -76.6895      30 -76.6293
      31 -81.4443      32 -81.5455      33 -81.4679      34 -81.2477      35 -81.5311
      36 -81.4290      37 -81.7396      38 -81.7672      39 -81.5137      40 -81.4677
      41 -81.2520      42 -81.5632      43 -81.5024      44 -81.5014      45 -81.8195
      46 -81.6732      47 -81.4077      48 -81.6738      49 -81.4387      50 -81.4522
      51 -81.5157      52 -81.4335      53 -81.6634      54 -81.6344      55 -81.4653
      56 -81.5854      57 -81.1530      58 -81.5385      59 -81.4483      60 -81.5495
      61 -81.8445      62 -81.7944      63 -81.3128      64 -81.5109      65 -81.4352
      66 -81.4230      67 -81.4480      68 -81.3887      69 -81.7829      70 -81.5265
      71 -81.4533      72 -81.4509      73 -81.3010      74 -81.5630      75 -81.4951
      76 -81.5582      77 -81.9057      78 -81.7026      79 -81.8280      80 -81.7040
      81 -81.1870      82 -81.4441      83 -81.7369      84 -81.4278      85 -81.7055
      86 -82.0796      87 -81.7561      88 -81.5259      89 -81.2669      90 -81.4886
      91 -81.6000      92 -81.6799      93 -81.8344      94 -81.6392      95 -81.3561
      96 -82.8699      97 -81.3900      98 -81.4194      99 -81.3628     100 -82.8553
     101 -81.7410     102 -81.4501     103 -81.5255     104 -81.2732     105 -81.4578
     106 -81.4611     107 -81.5681     108 -81.9870     109 -81.7694     110-109.4225
     111-109.6431     112-109.3718     113-109.5239     114-109.3780     115-109.6031
     116-109.3402     117-109.6581     118-109.4190     119-109.5304     120-109.3683
     121-109.5874     122-109.5452     123-109.6301     124-109.3715     125-109.5330
     126-109.3445     127-109.5624     128-109.3282     129-109.5790
```

The difference from the perfect cell is −1267.5573 − (−1270.9646) = 3.407 eV, and E_corr = 0.144 − (+1)(0.058) = +0.086 eV. So the formation energy changes by (3.494) − (3.443) = +0.05 eV.

The tables and diagrams keep the smaller cell's energies, so that all the defects are treated alike.

### Equilibrium

A charge state's concentration is its sites per cm³ times exp(−E_f/kT), held below the number of sites, which a defect's charges share, and the Fermi level is where all charges cancel. Different defects don't compete for a site. Only the chosen site and its equivalents are counted. The entropy of vibrations and of spins is left out, as are clusters of defects. Free carriers follow Boltzmann's statistics in one parabolic valley, whose mass comes from the curvatures along x, y and z at the band's very edge. Those are taken from the calculation that relaxed the crystal. In a band this undercounts the states, and so the carriers, if there are several valleys, other bands near the edge, or a heavy direction between the axes. For holes the inverse masses along x, y and z are 0.231, 0.451 and 1.092, so the mass is (1² × 4.33 × 2.22 × 0.92)^(1/3) = 2.06, where the first factor is the edge's degeneracy. For electrons the inverse masses along x, y and z are 0.656, 0.436 and 1.176, so the mass is (1² × 1.52 × 2.29 × 0.85)^(1/3) = 1.44, where the first factor is the edge's degeneracy. A band then offers 2(2πmkT/h²)^(3/2) states, which at 600 K is 2.1×10²⁰ cm⁻³ for holes and 1.2×10²⁰ cm⁻³ for electrons. Self-trapped carriers count towards the neutrality too, with one site on each ion of the kind that holds them. The temperatures are chosen to show the trend, and aren't a recipe for growth. In molecular dynamics with a machine-learned potential this polymorph melts at or below 730 K, and it may decompose sooner, so any figure for that temperature or above is for a crystal that wouldn't exist.

#### F-rich

|  | 450 K | 600 K | 750 K | 900 K | E_f at 600 K (eV) |
|---|---|---|---|---|---|
| Fermi level (eV) | 2.24 | 2.24 | 2.24 | 2.24 |  |
| O-on-F antisite at −1 (cm⁻³) | 2.2×10¹² | 4.1×10¹⁴ | 9.6×10¹⁵ | 7.7×10¹⁶ | 0.82 |
| F vacancy at +1 (cm⁻³) | 2.0×10¹² | 4.0×10¹⁴ | 9.8×10¹⁵ | 8.2×10¹⁶ | 0.82 |
| F-on-O antisite at +1 (cm⁻³) | 6.4×10¹¹ | 1.7×10¹⁴ | 4.9×10¹⁵ | 4.6×10¹⁶ | 0.86 |
| Sn vacancy at −2 (cm⁻³) | 2.5×10¹¹ | 8.1×10¹³ | 2.5×10¹⁵ | 2.5×10¹⁶ | 0.90 |
| F interstitial at −1 (cm⁻³) | 5.6×10⁹ | 4.8×10¹² | 2.7×10¹⁴ | 4.0×10¹⁵ | 1.05 |
| F interstitial at +1 (cm⁻³) | 2.9×10⁹ | 3.0×10¹² | 1.9×10¹⁴ | 3.1×10¹⁵ | 1.07 |
| F interstitial at 0 (cm⁻³) | 1.5×10⁴ | 3.1×10⁸ | 1.2×10¹¹ | 6.7×10¹² | 1.55 |
| O-on-F antisite at 0 (cm⁻³) | 6.0×10¹ | 5.1×10⁶ | 4.6×10⁹ | 4.3×10¹¹ | 1.76 |
| Sn vacancy at −1 (cm⁻³) | 3.5×10¹ | 3.3×10⁶ | 3.2×10⁹ | 3.1×10¹¹ | 1.78 |
| Sn vacancy at 0 (cm⁻³) | 8.7×10⁰ | 1.2×10⁶ | 1.4×10⁹ | 1.6×10¹¹ | 1.83 |
| Sn-on-B antisite at −1 (cm⁻³) | 8.3×10⁰ | 1.1×10⁶ | 1.4×10⁹ | 1.5×10¹¹ | 1.84 |
| O interstitial at 0 (cm⁻³) | under 1 | 2.9×10⁴ | 7.3×10⁷ | 1.4×10¹⁰ | 2.03 |
| Sn-on-B antisite at +1 (cm⁻³) | under 1 | 4.9×10³ | 1.8×10⁷ | 4.4×10⁹ | 2.12 |
| Sn-on-B antisite at 0 (cm⁻³) | under 1 | 5.1×10¹ | 4.6×10⁵ | 2.0×10⁸ | 2.35 |
| Free holes (cm⁻³) | under 1 | 3.2×10¹ | 2.6×10⁵ | 1.1×10⁸ |  |
| Free electrons (cm⁻³) | under 1 | under 1 | under 1 | 3.9×10² |  |
| Fermi level after cooling to 300 K (eV) | 2.24 | 2.23 | 2.23 | 2.23 |  |
| Free holes after cooling (cm⁻³) | under 1 | under 1 | under 1 | under 1 |  |
| Free electrons after cooling (cm⁻³) | under 1 | under 1 | under 1 | under 1 |  |
| Self-trapped holes (cm⁻³) | 2.2×10¹ | 3.5×10⁶ | 4.6×10⁹ | 5.5×10¹¹ |  |
| Self-trapped holes after cooling (cm⁻³) | under 1 | under 1 | under 1 | under 1 |  |
| Self-trapped electrons (cm⁻³) | under 1 | 9.3×10² | 6.1×10⁶ | 2.1×10⁹ |  |
| Self-trapped electrons after cooling (cm⁻³) | under 1 | under 1 | under 1 | under 1 |  |

For example, the O-on-F antisite at −1 has 3.1×10²¹ sites per cm³, and at 600 K it costs 0.818 eV, where kT is 0.0517 eV. That gives 4.1×10¹⁴ cm⁻³.

The neutrality was solved again 300 times, with each formation and trapping energy drawn independently from its error bar. The middle 68% of those put the Fermi level at 600 K at 2.17 to 2.33 eV and the O-on-F antisite at −1 at 5.9×10¹³ to 3.9×10¹⁵ cm⁻³, and after cooling gave under 1 free holes and under 1 free electrons per cm³.

#### F-poor

|  | 450 K | 600 K | 750 K | 900 K | E_f at 600 K (eV) |
|---|---|---|---|---|---|
| Fermi level (eV) | 3.07 | 3.07 | 3.06 | 3.06 |  |
| O-on-F antisite at −1 (cm⁻³) | 2.2×10¹² | 4.1×10¹⁴ | 9.5×10¹⁵ | 7.7×10¹⁶ | 0.82 |
| F vacancy at +1 (cm⁻³) | 2.0×10¹² | 4.1×10¹⁴ | 9.9×10¹⁵ | 8.3×10¹⁶ | 0.82 |
| F-on-O antisite at +1 (cm⁻³) | 6.4×10¹¹ | 1.7×10¹⁴ | 4.9×10¹⁵ | 4.7×10¹⁶ | 0.86 |
| Sn vacancy at −2 (cm⁻³) | 2.5×10¹¹ | 8.0×10¹³ | 2.5×10¹⁵ | 2.5×10¹⁶ | 0.90 |
| F interstitial at −1 (cm⁻³) | 5.6×10⁹ | 4.7×10¹² | 2.7×10¹⁴ | 3.9×10¹⁵ | 1.05 |
| Sn-on-B antisite at −1 (cm⁻³) | 8.3×10⁰ | 1.1×10⁶ | 1.3×10⁹ | 1.5×10¹¹ | 1.84 |
| F vacancy at 0 (cm⁻³) | under 1 | 3.7×10⁴ | 8.9×10⁷ | 1.6×10¹⁰ | 2.01 |
| B-on-Sn antisite at 0 (cm⁻³) | under 1 | 6.5×10³ | 2.2×10⁷ | 5.1×10⁹ | 2.10 |
| F-on-O antisite at 0 (cm⁻³) | under 1 | 3.8×10³ | 1.5×10⁷ | 3.5×10⁹ | 2.13 |
| O vacancy at 0 (cm⁻³) | under 1 | 3.0×10³ | 1.2×10⁷ | 3.0×10⁹ | 2.14 |
| F vacancy at −1 (cm⁻³) | under 1 | 3.8×10¹ | 3.6×10⁵ | 1.6×10⁸ | 2.37 |
| F interstitial at 0 (cm⁻³) | under 1 | 3.7×10¹ | 3.5×10⁵ | 1.6×10⁸ | 2.37 |
| O-on-F antisite at 0 (cm⁻³) | under 1 | under 1 | 1.3×10⁴ | 1.0×10⁷ | 2.58 |
| Sn vacancy at −1 (cm⁻³) | under 1 | under 1 | 9.1×10³ | 7.4×10⁶ | 2.61 |
| Free holes (cm⁻³) | under 1 | under 1 | under 1 | 2.8×10³ |  |
| Free electrons (cm⁻³) | under 1 | 2.5×10⁰ | 3.0×10⁴ | 1.6×10⁷ |  |
| Fermi level after cooling to 300 K (eV) | 3.55 | 3.69 | 3.72 | 3.74 |  |
| Free holes after cooling (cm⁻³) | under 1 | under 1 | under 1 | under 1 |  |
| Free electrons after cooling (cm⁻³) | under 1 | under 1 | under 1 | under 1 |  |
| Self-trapped holes (cm⁻³) | under 1 | under 1 | 1.3×10⁴ | 1.3×10⁷ |  |
| Self-trapped holes after cooling (cm⁻³) | under 1 | under 1 | under 1 | under 1 |  |
| Self-trapped electrons (cm⁻³) | 6.9×10⁵ | 7.9×10⁹ | 2.1×10¹² | 8.7×10¹³ |  |
| Self-trapped electrons after cooling (cm⁻³) | 6.9×10⁵ | 1.6×10⁸ | 5.5×10⁸ | 1.2×10⁹ |  |

For example, the O-on-F antisite at −1 has 3.1×10²¹ sites per cm³, and at 600 K it costs 0.818 eV, where kT is 0.0517 eV. That gives 4.1×10¹⁴ cm⁻³.

The neutrality was solved again 300 times, with each formation and trapping energy drawn independently from its error bar. The middle 68% of those put the Fermi level at 600 K at 2.98 to 3.15 eV and the O-on-F antisite at −1 at 4.7×10¹³ to 2.9×10¹⁵ cm⁻³, and after cooling gave under 1 free holes and under 1 free electrons per cm³, with 8.7×10⁴ to 3.0×10¹⁰ self-trapped electrons.

In cooling, each kind of defect keeps the number that it had when hot, and only its charge changes.

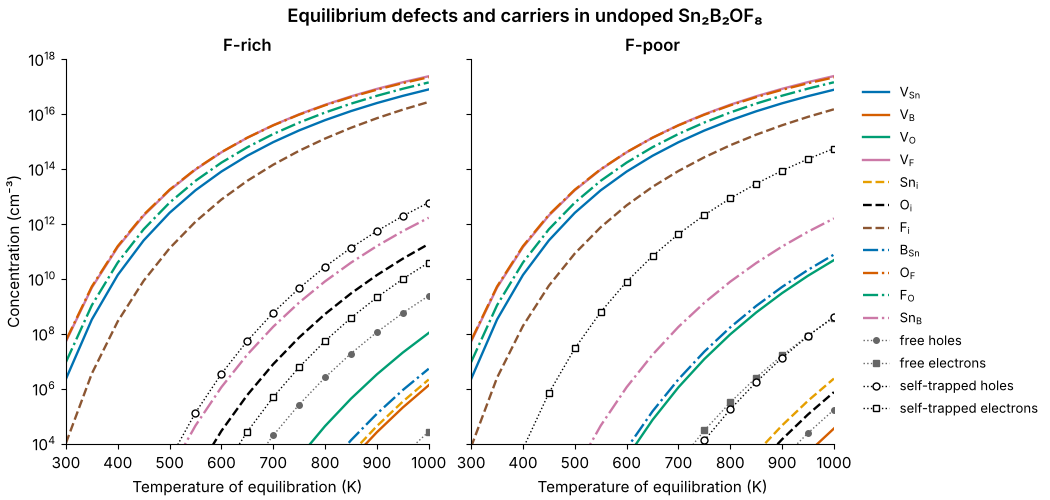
The concentrations of defects, summed over their charge states, and of carriers, if the crystal reaches equilibrium at each temperature. The formation energies and chemical potentials are those at 0 K. Two defects that compensate each other have nearly the same curve, so one can hide the other. What stays below the axis is left out.

#### With the masses of the whole bands

The calculation of the carriers' transport fitted the whole of its own r²SCAN bands, and gave density-of-states masses at 300 K of 5.82 for holes and 2.61 for electrons. Such masses change with the temperature, but held at those values they make 2(2πmkT/h²)^(3/2) at 600 K 1.0×10²¹ and 3.0×10²⁰ cm⁻³. Solving the neutrality again with them shows how much the masses matter.

| Condition | Fermi level at 600 K (eV) | Free holes (cm⁻³) | Free electrons (cm⁻³) | Holes after cooling (cm⁻³) | Electrons after cooling (cm⁻³) |
|---|---|---|---|---|---|
| F-rich | 2.24 | 1.5×10² | under 1 | under 1 | under 1 |
| F-poor | 3.07 | under 1 | 6.2×10⁰ | under 1 | under 1 |

Everything else here keeps the masses at the edges.

#### Every corner

The two conditions needn't be the extremes for the carriers, so here is the equilibrium at 600 K at each corner of the chemical potentials, in the order of their table.

| Δμ (eV) | Fermi level (eV) | Commonest defect (cm⁻³) | Holes after cooling (cm⁻³) | Electrons after cooling (cm⁻³) |
|---|---|---|---|---|
| −1.65 −3.25 −2.21 −2.90 | 2.24 | O-on-F antisite at −1, 4.1×10¹⁴ | under 1 | under 1 |
| 0.00 −0.94 −3.86 −3.69 | 3.07 | F-on-O antisite at +1, 3.1×10¹⁴ | under 1 | under 1 |
| 0.00 −0.78 −3.86 −3.73 | 3.07 | O-on-F antisite at −1, 4.1×10¹⁴ | under 1 | under 1 |
| 0.00 −1.22 −3.61 −3.65 | 2.95 | O-on-F antisite at −1, 9.3×10¹⁴ | under 1 | under 1 |
| −1.00 −2.72 −2.61 −3.15 | 2.44 | O-on-F antisite at −1, 9.3×10¹⁴ | under 1 | under 1 |
| −1.33 −2.93 −2.53 −3.03 | 2.41 | F-on-O antisite at +1, 3.1×10¹⁴ | under 1 | under 1 |

### Limits on doping

Doping moves the Fermi level towards a band, which makes the defects of opposite sign cheaper, and it stops where one of them costs nothing. Each limit is taken at the point of the chemical potentials' region that favours it most, which a linear programme finds, and which can lie between corners. For p-type doping that is Δμ = −1.65 eV for Sn, −3.25 eV for B, −2.21 eV for O and −2.90 eV for F. For n-type doping that is Δμ = 0.00 eV for Sn, −0.78 eV for B, −3.86 eV for O and −3.73 eV for F. Even under the best conditions for p-type doping, the F vacancy at +1 costs nothing once the Fermi level falls to 1.42 eV, which is 1.42 eV short of the valence band. Even under the best conditions for n-type doping, the Sn vacancy at −2 costs nothing once the Fermi level rises to 3.52 eV, which is 1.89 eV short of the conduction band. This says nothing of whether a suitable dopant exists.

### Limits

The supercell has 78 atoms. In 130 atoms the energy changed by −0.05 eV for the O-on-F antisite at −1 and +0.05 eV for the F vacancy at +1. Each kind was calculated on one site, from one start for each charge, except for the few that were started again, where the lowest corrected formation energy counts. Clusters and impurities are left out, so the commonest defect is only that among defects of single atoms. The crystal has covalent B–F and B–O bonds, so a defect of a whole bonded group, which wasn't tried, could be cheaper. The diagrams, the sets and the equilibrium lack the B-on-Sn antisite at +1, for which no run reached a usable energy. Of the 37 states that count, 1 hadn't finished relaxing. In 35 of the others the energy had nearly stopped falling, but a force of over 0.1 eV/Å was left. The error bars cover the k-points, the charge correction and the unfinished relaxation, and leave out the cell's size, the functional and any lower minimum that no start found. The two functionals put the valence and conduction edges 0.43 and 0.30 eV apart. A level's distance from an edge depends on the functional by at least that much, and by more for any that gives a wider gap than HSE06. A level outside the semilocal gap is in the gap only by that shift, and may really be shallow. Charges beyond those listed weren't tried. Semilocal DFT tends to bind holes too weakly.

## Dopants and hydrogen in polymorph S4 of Sn₂B₂OF₈

### The set-up

A dopant is useful if it takes a site as an ion of another charge, and leaves its spare electron or hole in a band. For each of the crystal's ions, the ion of one charge more or less that is nearest to it in tabulated radius, from a list of common dopants, was tried where one was near enough. The table has no radius for Sn at +2, so the mean over that element's other charges stood in, and its dopants may fit poorly. Hydrogen, which gets into most crystals, was put between the sites.

The supercell of 78 atoms, the settings of VASP's r²SCAN+rVV10, the formation energy and the crystal's chemical potentials are those of the native point defects. There the perfect cell's energy was −762.5301 eV, and HSE06's band edges gave E_v = 0.896 eV and a gap of 5.41 eV.

### The dopants' chemical potentials

Each dopant is as rich as it can be without forming its pure element, or one of a few of its binaries with the crystal's elements. Its other compounds weren't calculated, and any that form first would raise its formation energy, so these values favour dissolving it. The transition levels don't depend on that. A substitute was tried ionised and neutral, and with one more carrier if the neutral one kept its first, since two carriers together can be cheaper than one.

VASP's last line for each pure dopant is this, with the cell that it's for.

```
Sc2     1 F= -.22176617E+02 E0= -.22167496E+02  d E =-.182422E-01
N8      1 F= -.71353963E+02 E0= -.71353963E+02  d E =-.110970E-37
Li1     1 F= -.23164474E+01 E0= -.23148490E+01  d E =-.319677E-02
Si2     1 F= -.17405182E+02 E0= -.17405182E+02  d E =-.170225E-09
H2      1 F= -.68199768E+01 E0= -.68199768E+01  d E =-.303716E-40
```

So for each atom they have −11.0837 eV for Sc, −8.9192 eV for N, −2.3148 eV for Li, −8.7026 eV for Si and −3.4100 eV for H.

For the binaries it printed these.

```
Sc4O6       1 F= -.11761261E+03 E0= -.11761261E+03  d E =-.346371E-43
Sc1F3       1 F= -.36549225E+02 E0= -.36549225E+02  d E =-.135073E-59
B2N2        1 F= -.38212613E+02 E0= -.38212613E+02  d E =-.418758E-25
Li2O1       1 F= -.16435675E+02 E0= -.16435675E+02  d E =-.210777E-18
Li4O4       1 F= -.44905064E+02 E0= -.44905064E+02  d E =-.386056E-12
Li2O4       1 F= -.33606047E+02 E0= -.33596628E+02  d E =-.188379E-01
Li1F1       1 F= -.11554531E+02 E0= -.11554531E+02  d E =-.857378E-76
Si3O6       1 F= -.88068474E+02 E0= -.88068474E+02  d E =-.595657E-55
Si1F4       1 F= -.36670177E+02 E0= -.36670177E+02  d E =-.100669E-19
B4H12       1 F= -.70816866E+02 E0= -.70816866E+02  d E =-.732580E-30
B5H9        1 F= -.67862493E+02 E0= -.67862493E+02  d E =-.459561E-12
H8O4        1 F= -.62948290E+02 E0= -.62948290E+02  d E =-.252771E-42
F2H2        1 F= -.19069991E+02 E0= -.19069991E+02  d E =-.144227E-22
```

A binary D_m X_n with a formation energy ΔH from the pure elements allows at most Δμ(D) = (ΔH − n Δμ(X))/m.

| Binary | ΔH (eV for its formula) | Most Δμ of the dopant, F-rich (eV) | Most Δμ of the dopant, F-poor (eV) |
|---|---|---|---|
| Sc₂O₃ | −19.61 | −6.50 | −4.02 |
| ScF₃ | −16.90 | −8.18 | −5.71 |
| BN | −2.87 | 0.38 | −2.09 |
| Li₂O | −6.13 | −1.96 | −1.14 |
| LiO | −3.24 | −1.03 | 0.62 |
| LiO₂ | −3.13 | 1.28 | 4.58 |
| LiF | −6.38 | −3.48 | −2.65 |
| SiO₂ | −9.30 | −4.89 | −1.59 |
| SiF₄ | −16.54 | −4.93 | −1.63 |
| BH₃ | −0.15 | 1.03 | 0.21 |
| B₅H₉ | −0.57 | 1.74 | 0.37 |
| H₂O | −3.24 | −0.52 | 0.31 |
| HF | −3.27 | −0.36 | 0.46 |

The lowest limit counts, and the pure element's is 0.

| Dopant | Δμ, F-rich (eV) | Δμ, F-poor (eV) |
|---|---|---|
| Sc | −8.18, by ScF₃ | −5.71, by ScF₃ |
| N | 0.00, by N | −2.09, by BN |
| Li | −3.48, by LiF | −2.65, by LiF |
| Si | −4.93, by SiF₄ | −1.63, by SiF₄ |
| H | −0.52, by H₂O | 0.00, by H |

### Choosing each dopant's site

Each was first relaxed on every distinct site, neutral, in the potential PET-MAD, which returned these energies in eV. A star marks a relaxation that hadn't ended. An element's distinct sites are numbered, and so are the voids between the atoms, the widest first.

| Dopant | Sites |
|---|---|
| Sc-on-Sn substitute | Sn1 −490.466*; Sn2 −491.084*; Sn3 −490.515*; Sn4 −490.966* |
| N-on-O substitute | O1 −484.732; O2 −484.736 |
| Li-on-Sn substitute | Sn1 −484.913; Sn2 −485.084; Sn3 −484.951; Sn4 −485.087 |
| Si-on-B substitute | B1 −484.714; B2 −484.752; B3 −484.687; B4 −484.749 |
| H interstitial | void 1 −487.361; void 2 −487.341; void 3 −487.324; void 4 −487.375; void 5 −487.343; void 6 −487.606; void 7 −486.826; void 8 −486.834 |

Together these 22 relaxations took 1 min of wall time on 60 CPU cores.

### The dopants, one by one

Each cell's orbitals, correction and error bar are found as for the native defects.

#### The Sc-on-Sn substitute, on site Sn2

##### Charge +1

VASP printed this energy after each step of the relaxation, in eV, and then these last iterations.

```
   1 F= -.75491864E+03 E0= -.75491864E+03  d E =-.501616E-61
   1 F= -.75611533E+03 E0= -.75611533E+03  d E =-.756115E+03
   2 F= -.75623621E+03 E0= -.75623621E+03  d E =-.756236E+03
   3 F= -.75622303E+03 E0= -.75622303E+03  d E =-.756223E+03
   4 F= -.75620540E+03 E0= -.75620540E+03  d E =-.756205E+03
   5 F= -.75595527E+03 E0= -.75595527E+03  d E =-.755955E+03
   6 F= -.75658820E+03 E0= -.75658820E+03  d E =-.756588E+03
   7 F= -.75648087E+03 E0= -.75648087E+03  d E =-.756481E+03
   8 F= -.75684505E+03 E0= -.75684505E+03  d E =-.756845E+03
   9 F= -.75645325E+03 E0= -.75645325E+03  d E =-.756453E+03
  10 F= -.75696386E+03 E0= -.75696386E+03  d E =-.756964E+03
  11 F= -.75670344E+03 E0= -.75670344E+03  d E =-.756703E+03
  12 F= -.75700167E+03 E0= -.75700167E+03  d E =-.757002E+03
  13 F= -.75690251E+03 E0= -.75690251E+03  d E =-.756903E+03
  14 F= -.75703627E+03 E0= -.75703627E+03  d E =-.757036E+03
  15 F= -.75705956E+03 E0= -.75705956E+03  d E =-.757060E+03
  16 F= -.75707026E+03 E0= -.75707026E+03  d E =-.757070E+03
  17 F= -.75708538E+03 E0= -.75708538E+03  d E =-.757085E+03
  18 F= -.75708514E+03 E0= -.75708514E+03  d E =-.757085E+03
  19 F= -.75695274E+03 E0= -.75695274E+03  d E =-.756953E+03
  20 F= -.75710530E+03 E0= -.75710530E+03  d E =-.757105E+03
  21 F= -.75709437E+03 E0= -.75709437E+03  d E =-.757094E+03
  22 F= -.75703954E+03 E0= -.75703954E+03  d E =-.757040E+03
  23 F= -.75729564E+03 E0= -.75729564E+03  d E =-.757296E+03
  24 F= -.75730922E+03 E0= -.75730922E+03  d E =-.757309E+03
  25 F= -.75725207E+03 E0= -.75725207E+03  d E =-.757252E+03
  26 F= -.75740095E+03 E0= -.75740095E+03  d E =-.757401E+03
  27 F= -.75739392E+03 E0= -.75739392E+03  d E =-.757394E+03
  28 F= -.75741115E+03 E0= -.75741115E+03  d E =-.757411E+03
  29 F= -.75731899E+03 E0= -.75731899E+03  d E =-.757319E+03
  30 F= -.75745948E+03 E0= -.75745948E+03  d E =-.757459E+03
  31 F= -.75740572E+03 E0= -.75740572E+03  d E =-.757406E+03
  32 F= -.75748239E+03 E0= -.75748239E+03  d E =-.757482E+03
  33 F= -.75749109E+03 E0= -.75749109E+03  d E =-.757491E+03
  34 F= -.75748776E+03 E0= -.75748776E+03  d E =-.757488E+03
  35 F= -.75750356E+03 E0= -.75750356E+03  d E =-.757504E+03
  36 F= -.75749976E+03 E0= -.75749976E+03  d E =-.757500E+03
  37 F= -.75751050E+03 E0= -.75751050E+03  d E =-.757511E+03
  38 F= -.75745284E+03 E0= -.75745284E+03  d E =-.757453E+03
  39 F= -.75753467E+03 E0= -.75753467E+03  d E =-.757535E+03
  40 F= -.75751908E+03 E0= -.75751908E+03  d E =-.757519E+03
  41 F= -.75753913E+03 E0= -.75753913E+03  d E =-.757539E+03
  42 F= -.75750505E+03 E0= -.75750505E+03  d E =-.757505E+03
  43 F= -.75755928E+03 E0= -.75755928E+03  d E =-.757559E+03
  44 F= -.75755619E+03 E0= -.75755619E+03  d E =-.757556E+03
  45 F= -.75756658E+03 E0= -.75756658E+03  d E =-.757567E+03
  46 F= -.75756295E+03 E0= -.75756295E+03  d E =-.757563E+03
  47 F= -.75757676E+03 E0= -.75757676E+03  d E =-.757577E+03
  48 F= -.75757070E+03 E0= -.75757070E+03  d E =-.757571E+03
  49 F= -.75758294E+03 E0= -.75758294E+03  d E =-.757583E+03
  50 F= -.75757176E+03 E0= -.75757176E+03  d E =-.757572E+03
  51 F= -.75758714E+03 E0= -.75758714E+03  d E =-.757587E+03
  52 F= -.75757751E+03 E0= -.75757751E+03  d E =-.757578E+03
  53 F= -.75758898E+03 E0= -.75758898E+03  d E =-.757589E+03
  54 F= -.75758238E+03 E0= -.75758238E+03  d E =-.757582E+03
  55 F= -.75759007E+03 E0= -.75759007E+03  d E =-.757590E+03
  56 F= -.75758619E+03 E0= -.75758619E+03  d E =-.757586E+03
  57 F= -.75759047E+03 E0= -.75759047E+03  d E =-.757590E+03
   1 F= -.75758794E+03 E0= -.75758794E+03  d E =-.662919E-24

       N       E                     dE             d eps       ncg     rms          rms(c)
...
DAV:   4    -0.757590576191E+03   -0.36278E-02   -0.16232E-01   696   0.141E+00    0.490E-01
DAV:   5    -0.757587909159E+03    0.26670E-02   -0.35247E-02   664   0.787E-01    0.218E-01
DAV:   6    -0.757589174656E+03   -0.12655E-02   -0.19918E-02   752   0.447E-01    0.257E-01
DAV:   7    -0.757588222913E+03    0.95174E-03   -0.38569E-03   788   0.269E-01    0.153E-01
DAV:   8    -0.757587879146E+03    0.34377E-03   -0.66565E-03   592   0.331E-01    0.852E-02
DAV:   9    -0.757587944061E+03   -0.64916E-04   -0.14370E-03   596   0.135E-01
   1 F= -.75758794E+03 E0= -.75758794E+03  d E =-.662919E-24

  free  energy   TOTEN  =      -757.58794406 eV
  energy  without entropy=     -757.58794406  energy(sigma->0) =     -757.58794406
```

At this charge every ion could keep its nominal one. It started from the perfect crystal's positions, slightly shaken. In 59 steps F fell by 2.67 eV, E0 ended at −757.5879 eV, and the largest force ended at 0.100 eV/Å. Its electrons are even in number, and this run had no unpaired spins.

Its atoms are B 1 to 12, O 13 to 18, F 19 to 66, Sc 67 and Sn 68 to 78. These are the relaxed atoms nearest to the defect, and any others that moved far.

| Atom | From the defect (Å) | Offset x, y, z (Å) | Moved (Å) |
|---|---|---|---|
| Sc67 (the defect's) | 0.00 | 0.00 0.00 0.00 | 0.49 |
| F54 | 2.01 | 0.01 −1.44 −1.40 | 0.31 |
| F19 | 2.05 | −0.60 1.51 1.25 | 1.81 |
| F53 | 2.06 | 1.96 −0.65 −0.01 | 0.28 |
| F37 | 2.12 | −2.03 −0.59 −0.11 | 0.30 |
| F25 | 2.15 | −0.92 1.13 −1.58 | 0.12 |
| F58 | 2.17 | −0.16 −1.70 1.33 | 0.33 |
| F36 | 2.22 | 1.30 1.55 −0.90 | 0.32 |
| F64 | 3.27 | 1.68 −0.50 2.76 | 0.10 |
| B5 | 3.29 | 2.21 1.36 −2.03 | 0.19 |
| O17 | 3.33 | 1.93 0.14 −2.71 | 0.04 |
| B1 | 3.37 | −2.25 1.32 −2.14 | 0.11 |
| Sn76 | 3.40 | 2.19 −1.92 −1.76 | 0.12 |
| B10 | 3.42 | 0.55 −2.93 1.68 | 0.12 |
| B2 | 3.52 | −1.48 2.73 1.66 | 0.58 |
| F23 | 3.91 | −2.74 2.17 1.76 | 0.33 |
| F26 | 3.92 | −1.39 3.62 0.61 | 1.61 |
| F40 | 4.33 | 2.13 2.49 −2.83 | 0.32 |
| F55 | 4.37 | −0.36 −4.00 1.71 | 0.36 |
| Sn70 | 4.45 | −0.80 1.18 4.21 | 0.33 |

VASP's levels round the last filled one were these, in eV.

```
 k-point     1 :       0.2300    0.2700   -0.2500
  band No.  band energies     occupation
    281       0.5596      2.00000
    282       0.7269      2.00000
    283       0.9135      2.00000
    284       0.9399      2.00000
    285       1.0480      2.00000
    286       1.1002      2.00000
    287       5.2783      0.00000
    288       5.4456      0.00000
    289       5.8703      0.00000
    290       5.9214      0.00000
    291       6.0721      0.00000
    292       6.1020      0.00000
```

The mean potential at the atoms differs from the perfect cell's so that +0.177 eV is added to each, and the perfect cell's highest filled level, 1.199 eV, is taken away. The shares are from VASP's projections on the atoms.

| Band | Level (eV) | Filling | Atoms spanned | Largest shares |
|---|---|---|---|---|
| 286 | 0.08 | 1.00 | 7.5 | Sn70 32%, Sn71 13%, F30 6% |
| 287 | 4.26 | 0.00 | 1.1 | Sc67 93% |
| 288 | 4.42 | 0.00 | 1.2 | Sc67 91% |

VASP's potentials at the atoms were these, in eV.

```
       1 -33.0199       2 -32.9877       3 -32.8028       4 -32.9287       5 -33.0868
       6 -32.7182       7 -32.7519       8 -32.8289       9 -33.0607      10 -33.0220
      11 -32.7668      12 -32.7765      13 -76.9574      14 -76.6729      15 -76.8021
      16 -76.6569      17 -76.8817      18 -76.7317      19 -82.4794      20 -81.8921
      21 -81.7038      22 -81.7149      23 -81.4876      24 -81.7099      25 -82.4014
      26 -81.8986      27 -81.6643      28 -81.6120      29 -81.2936      30 -81.3972
      31 -81.7359      32 -81.4995      33 -81.8413      34 -81.6946      35 -81.6207
      36 -82.1704      37 -81.4867      38 -81.6823      39 -81.4164      40 -81.7512
      41 -82.1368      42 -81.6910      43 -81.7827      44 -81.5495      45 -81.2944
      46 -81.6169      47 -81.5769      48 -81.5248      49 -81.9030      50 -81.6680
      51 -81.6697      52 -82.2589      53 -81.4887      54 -81.7156      55 -81.7336
      56 -81.6902      57 -82.0042      58 -82.3931      59 -81.5022      60 -81.5851
      61 -81.3716      62 -81.5880      63 -81.5081      64 -81.4643      65 -81.9006
      66 -81.8428      67 -53.8313      68-109.6937      69-109.9345      70-109.3128
      71-109.5317      72-109.5239      73-109.8679      74-109.3674      75-109.6291
      76-109.6319      77-109.5260      78-109.6463
```

The point-charge model gives +0.164 eV for the images. Beyond 4.63 Å the 41 far atoms' potentials differ from the model's by +0.199 V, with a scatter of 0.138 V. So E_corr = 0.164 − (+1)(0.199) = −0.035 eV.

E_defect − E_perfect = −757.5879 − (−762.5301) = 4.942 eV.

With the second sampling of k the same atoms gave this.

```
   1 F= -.75757030E+03 E0= -.75757030E+03  d E =-.432984E-12
```

There the difference is −757.5703 − (−762.5034) = 4.933 eV. The error bar is √(0.009² + 0.138² + 0.006²), which is rounded to 0.14 eV.

Against the pure elements, with E_F = 0, E_f = 4.942 + (−0.035) + (−24.338) − (−11.084) + (+1)(0.896) = −7.45 ± 0.14 eV. It becomes −7.45 + (−1.65) − (−8.18) = −0.92 eV when F-rich and −7.45 + (0.00) − (−5.71) = −1.74 eV when F-poor.

##### Charge 0

VASP printed this energy after each step of the relaxation, in eV, and then these last iterations.

```
   1 F= -.75141150E+03 E0= -.75141126E+03  d E =-.467192E-03  mag=     1.0000
   1 F= -.75044536E+03 E0= -.75044536E+03  d E =-.750445E+03  mag=     1.0000
   2 F= -.75180714E+03 E0= -.75180711E+03  d E =-.751807E+03  mag=     1.0000
   3 F= -.75174980E+03 E0= -.75174980E+03  d E =-.751750E+03  mag=     1.0000
   4 F= -.75210437E+03 E0= -.75210437E+03  d E =-.752104E+03  mag=     1.0000
   5 F= -.75216390E+03 E0= -.75216390E+03  d E =-.752164E+03  mag=     1.0000
   6 F= -.75211169E+03 E0= -.75211169E+03  d E =-.752112E+03  mag=     1.0000
   7 F= -.75235311E+03 E0= -.75235311E+03  d E =-.752353E+03  mag=     1.0000
   8 F= -.75234502E+03 E0= -.75234502E+03  d E =-.752345E+03  mag=     1.0000
   9 F= -.75231300E+03 E0= -.75231300E+03  d E =-.752313E+03  mag=     1.0000
  10 F= -.75246316E+03 E0= -.75246316E+03  d E =-.752463E+03  mag=     1.0000
  11 F= -.75238471E+03 E0= -.75238471E+03  d E =-.752385E+03  mag=     1.0000
  12 F= -.75251882E+03 E0= -.75251882E+03  d E =-.752519E+03  mag=     1.0000
  13 F= -.75249526E+03 E0= -.75249526E+03  d E =-.752495E+03  mag=     1.0000
  14 F= -.75254281E+03 E0= -.75254281E+03  d E =-.752543E+03  mag=     1.0000
  15 F= -.75251095E+03 E0= -.75251095E+03  d E =-.752511E+03  mag=     1.0000
  16 F= -.75255429E+03 E0= -.75255429E+03  d E =-.752554E+03  mag=     1.0000
  17 F= -.75253545E+03 E0= -.75253545E+03  d E =-.752535E+03  mag=     1.0000
  18 F= -.75254998E+03 E0= -.75254998E+03  d E =-.752550E+03  mag=     1.0000
  19 F= -.75249739E+03 E0= -.75249739E+03  d E =-.752497E+03  mag=     1.0000
  20 F= -.75254548E+03 E0= -.75254548E+03  d E =-.752545E+03  mag=     1.0000
  21 F= -.75253989E+03 E0= -.75253989E+03  d E =-.752540E+03  mag=     1.0000
  22 F= -.75253630E+03 E0= -.75253630E+03  d E =-.752536E+03  mag=     1.0000
  23 F= -.75250432E+03 E0= -.75250432E+03  d E =-.752504E+03  mag=     1.0000
   1 F= -.75253638E+03 E0= -.75253638E+03  d E =-.578151E-20  mag=     1.0000
   1 F= -.75255439E+03 E0= -.75255439E+03  d E =-.911986E-24  mag=     1.0000

       N       E                     dE             d eps       ncg     rms          rms(c)
DAV:   1    -0.752554390308E+03   -0.75255E+03   -0.99476E-05   736   0.360E-02    0.757E-03
DAV:   2    -0.752554392645E+03   -0.23373E-05   -0.20830E-05   664   0.203E-02    0.696E-03
DAV:   3    -0.752554393286E+03   -0.64074E-06   -0.82260E-06   672   0.115E-02    0.751E-03
DAV:   4    -0.752554394156E+03   -0.87017E-06   -0.41597E-06   656   0.943E-03
   1 F= -.75255439E+03 E0= -.75255439E+03  d E =-.911986E-24  mag=     1.0000

  free  energy   TOTEN  =      -752.55439416 eV
  energy  without entropy=     -752.55439416  energy(sigma->0) =     -752.55439416
```

It has 1 electron more than the nominal charges would give. It started from PET-MAD's structure, with the bonds round one or two ions bent to hold the extra charge, slightly shaken. In 26 steps F fell by 1.14 eV, E0 ended at −752.5544 eV, and the largest force ended at 0.242 eV/Å. The cell's moment is 1.00 μB.

Its atoms are B 1 to 12, O 13 to 18, F 19 to 66, Sc 67 and Sn 68 to 78. These are the relaxed atoms nearest to the defect, and any others that moved far or hold much spin, with the moments that VASP found in their spheres.

| Atom | From the defect (Å) | Offset x, y, z (Å) | Moved (Å) | Moment (μB) |
|---|---|---|---|---|
| Sc67 (the defect's) | 0.00 | 0.00 0.00 0.00 | 0.53 | 0.01 |
| F54 | 2.01 | 0.08 −1.50 −1.33 | 0.33 | 0.00 |
| F37 | 2.05 | −1.96 −0.62 −0.05 | 0.41 | 0.01 |
| F53 | 2.09 | 1.99 −0.64 0.07 | 0.19 | 0.00 |
| F19 | 2.09 | −0.64 1.54 1.27 | 1.70 | 0.00 |
| F25 | 2.14 | −0.92 1.07 −1.62 | 0.11 | 0.00 |
| F58 | 2.17 | −0.12 −1.62 1.44 | 0.48 | 0.00 |
| F36 | 2.20 | 1.29 1.55 −0.89 | 0.23 | 0.00 |
| B5 | 3.27 | 2.21 1.32 −2.01 | 0.11 | 0.00 |
| O17 | 3.30 | 1.95 0.08 −2.66 | 0.04 | 0.00 |
| B1 | 3.37 | −2.28 1.33 −2.10 | 0.06 | 0.00 |
| F64 | 3.40 | 1.77 −0.57 2.84 | 0.13 | 0.00 |
| F39 | 3.40 | 2.11 1.97 1.79 | 0.08 | 0.00 |
| Sn76 | 3.42 | 2.28 −1.96 −1.63 | 0.21 | 0.00 |
| B2 | 3.56 | −1.52 2.70 1.75 | 0.55 | 0.00 |
| F23 | 3.97 | −2.78 2.12 1.87 | 0.35 | 0.00 |
| F26 | 4.00 | −1.49 3.64 0.74 | 1.50 | 0.00 |
| F55 | 4.29 | −0.51 −3.88 1.76 | 0.58 | 0.01 |
| Sn70 | 4.52 | −0.82 1.15 4.29 | 0.31 | 0.00 |
| Sn73 | 4.70 | −4.63 0.29 0.77 | 0.40 | 0.28 |
| F38 | 5.12 | −4.72 −1.55 −1.22 | 0.30 | 0.02 |
| Sn77 | 6.55 | 1.44 −5.02 3.95 | 0.18 | 0.18 |

VASP's levels round the last filled one were these, in eV.

```
 spin component 1
 k-point     1 :       0.2300    0.2700   -0.2500
  band No.  band energies     occupation
    282       0.7059      1.00000
    283       0.8092      1.00000
    284       1.0012      1.00000
    285       1.0915      1.00000
    286       1.1677      1.00000
    287       4.2145      1.00000
    288       5.3645      0.00000
    289       5.5174      0.00000
    290       5.7867      0.00000
    291       5.9239      0.00000
    292       6.0775      0.00000
    293       6.1633      0.00000
 spin component 2
 k-point     1 :       0.2300    0.2700   -0.2500
  band No.  band energies     occupation
    281       0.6127      1.00000
    282       0.7437      1.00000
    283       0.8462      1.00000
    284       1.0078      1.00000
    285       1.0980      1.00000
    286       1.1779      1.00000
    287       5.3645      0.00000
    288       5.4118      0.00000
    289       5.5354      0.00000
    290       5.8786      0.00000
    291       5.9697      0.00000
    292       6.1077      0.00000
```

The mean potential at the atoms differs from the perfect cell's so that +0.160 eV is added to each, and the perfect cell's highest filled level, 1.199 eV, is taken away. The shares are from VASP's projections on the atoms.

| Spin | Band | Level (eV) | Filling | Atoms spanned | Largest shares |
|---|---|---|---|---|---|
| up | 286 | 0.13 | 1.00 | 9.4 | Sn72 27%, Sn78 11%, Sn68 10% |
| up | 287 | 3.17 | 1.00 | 3.2 | Sn73 46%, Sn77 30%, F61 4% |
| up | 288 | 4.32 | 0.00 | 1.1 | Sc67 93% |
| up | 289 | 4.48 | 0.00 | 1.2 | Sc67 91% |
| up | 290 | 4.75 | 0.00 | 9.4 | Sn77 22%, Sn73 18%, Sn68 12% |
| down | 286 | 0.14 | 1.00 | 9.2 | Sn72 27%, Sn78 12%, Sn68 10% |
| down | 287 | 4.32 | 0.00 | 1.4 | Sc67 85%, Sn73 4%, Sn77 3% |
| down | 288 | 4.37 | 0.00 | 4.4 | Sc67 30%, Sn73 29%, Sn77 22% |
| down | 289 | 4.50 | 0.00 | 1.3 | Sc67 86% |
| down | 290 | 4.84 | 0.00 | 11.4 | Sn68 19%, Sn77 13%, Sn73 11% |

The extra carrier sits on Sn73, 4.7 Å away, so this state is a polaron at a distance from the defect, and a nearer ion might bind it more strongly.

E_defect − E_perfect = −752.5544 − (−762.5301) = 9.976 eV.

With the second sampling of k the same atoms gave this.

```
   1 F= -.75254861E+03 E0= -.75254861E+03  d E =-.212619E-13  mag=     1.0000
```

There the difference is −752.5486 − (−762.5034) = 9.955 eV. The error bar is √(0.021² + 0.006²), which is rounded to 0.02 eV.

Against the pure elements, with E_F = 0, E_f = 9.976 + (−24.338) − (−11.084) = −3.28 ± 0.02 eV. It becomes −3.28 + (−1.65) − (−8.18) = 3.26 eV when F-rich and −3.28 + (0.00) − (−5.71) = 2.43 eV when F-poor.

##### Charge −1

VASP printed this energy after each step of the relaxation, in eV, and then these last iterations.

```
   1 F= -.74706332E+03 E0= -.74706332E+03  d E =-.398585E-17
   1 F= -.74736559E+03 E0= -.74736559E+03  d E =-.747366E+03
   2 F= -.74704651E+03 E0= -.74704651E+03  d E =-.747047E+03
   3 F= -.74754137E+03 E0= -.74754137E+03  d E =-.747541E+03
   4 F= -.74754129E+03 E0= -.74754129E+03  d E =-.747541E+03
   5 F= -.74744224E+03 E0= -.74744224E+03  d E =-.747442E+03
   6 F= -.74769381E+03 E0= -.74769381E+03  d E =-.747694E+03
   7 F= -.74783817E+03 E0= -.74783817E+03  d E =-.747838E+03
   8 F= -.74784321E+03 E0= -.74784321E+03  d E =-.747843E+03
   9 F= -.74789860E+03 E0= -.74789860E+03  d E =-.747899E+03
  10 F= -.74753863E+03 E0= -.74753863E+03  d E =-.747539E+03
  11 F= -.74799543E+03 E0= -.74799543E+03  d E =-.747995E+03
  12 F= -.74778638E+03 E0= -.74778638E+03  d E =-.747786E+03
  13 F= -.74809714E+03 E0= -.74809714E+03  d E =-.748097E+03
  14 F= -.74808814E+03 E0= -.74808814E+03  d E =-.748088E+03
  15 F= -.74803671E+03 E0= -.74803671E+03  d E =-.748037E+03
  16 F= -.74816689E+03 E0= -.74816689E+03  d E =-.748167E+03
  17 F= -.74810228E+03 E0= -.74810228E+03  d E =-.748102E+03
  18 F= -.74821517E+03 E0= -.74821517E+03  d E =-.748215E+03
  19 F= -.74818684E+03 E0= -.74818684E+03  d E =-.748187E+03
  20 F= -.74823393E+03 E0= -.74823393E+03  d E =-.748234E+03
  21 F= -.74824237E+03 E0= -.74824237E+03  d E =-.748242E+03
  22 F= -.74823348E+03 E0= -.74823348E+03  d E =-.748233E+03
  23 F= -.74824293E+03 E0= -.74824293E+03  d E =-.748243E+03
  24 F= -.74820518E+03 E0= -.74820518E+03  d E =-.748205E+03
  25 F= -.74825874E+03 E0= -.74825874E+03  d E =-.748259E+03
  26 F= -.74825761E+03 E0= -.74825761E+03  d E =-.748258E+03
  27 F= -.74826050E+03 E0= -.74826050E+03  d E =-.748261E+03
  28 F= -.74825479E+03 E0= -.74825479E+03  d E =-.748255E+03
  29 F= -.74825808E+03 E0= -.74825808E+03  d E =-.748258E+03
  30 F= -.74824271E+03 E0= -.74824271E+03  d E =-.748243E+03
  31 F= -.74826425E+03 E0= -.74826425E+03  d E =-.748264E+03
  32 F= -.74824053E+03 E0= -.74824053E+03  d E =-.748241E+03
   1 F= -.74826426E+03 E0= -.74826426E+03  d E =-.121748E-12

       N       E                     dE             d eps       ncg     rms          rms(c)
...
DAV:   6    -0.748271966069E+03   -0.51183E-02   -0.87370E-02   680   0.841E-01    0.629E-01
DAV:   7    -0.748264703038E+03    0.72630E-02   -0.30377E-02   848   0.765E-01    0.219E-01
DAV:   8    -0.748265127937E+03   -0.42490E-03   -0.21775E-02   760   0.601E-01    0.219E-01
DAV:   9    -0.748264521087E+03    0.60685E-03   -0.42184E-03   720   0.252E-01    0.147E-01
DAV:  10    -0.748264358064E+03    0.16302E-03   -0.52145E-03   672   0.228E-01    0.654E-02
DAV:  11    -0.748264259354E+03    0.98710E-04   -0.41104E-04   432   0.120E-01
   1 F= -.74826426E+03 E0= -.74826426E+03  d E =-.121748E-12

  free  energy   TOTEN  =      -748.26425935 eV
  energy  without entropy=     -748.26425935  energy(sigma->0) =     -748.26425935
```

It has 2 electrons more than the nominal charges would give. It started from the neutral state's atoms. In 34 steps F fell by 1.20 eV, E0 ended at −748.2643 eV, and the largest force ended at 0.224 eV/Å. Its electrons are even in number, and this run had no unpaired spins.

Its atoms are B 1 to 12, O 13 to 18, F 19 to 66, Sc 67 and Sn 68 to 78. These are the relaxed atoms nearest to the defect, and any others that moved far.

| Atom | From the defect (Å) | Offset x, y, z (Å) | Moved (Å) |
|---|---|---|---|
| Sc67 (the defect's) | 0.00 | 0.00 0.00 0.00 | 0.42 |
| F37 | 1.92 | −1.83 −0.48 0.30 | 0.80 |
| F54 | 2.01 | 0.00 −1.53 −1.30 | 0.20 |
| F53 | 2.11 | 1.97 −0.75 0.05 | 0.27 |
| F19 | 2.16 | −0.61 1.84 0.95 | 1.05 |
| F25 | 2.18 | −1.02 0.91 −1.70 | 0.12 |
| F36 | 2.20 | 1.28 1.41 −1.09 | 0.16 |
| F58 | 2.27 | −0.04 −1.73 1.48 | 0.70 |
| F39 | 3.16 | 1.89 1.58 1.97 | 0.26 |
| B5 | 3.30 | 2.27 1.06 −2.14 | 0.07 |
| O17 | 3.36 | 1.97 −0.21 −2.72 | 0.08 |
| B1 | 3.39 | −2.40 1.07 −2.14 | 0.19 |
| Sn76 | 3.43 | 2.09 −2.21 −1.60 | 0.10 |
| B10 | 3.50 | 0.49 −3.05 1.64 | 0.38 |
| B2 | 3.54 | −1.64 2.60 1.77 | 0.33 |
| F64 | 3.58 | 2.03 −0.92 2.80 | 0.38 |
| F23 | 3.73 | −2.68 1.68 1.98 | 0.32 |
| Sn72 | 3.88 | −3.08 −1.96 −1.28 | 0.82 |
| F26 | 4.33 | −2.08 3.66 0.99 | 0.77 |
| F55 | 4.36 | −0.55 −3.99 1.68 | 0.77 |
| Sn70 | 4.41 | −0.76 0.97 4.24 | 0.31 |
| F42 | 4.46 | 1.62 3.84 1.59 | 0.31 |
| F22 | 4.60 | 4.27 −1.34 −1.06 | 0.38 |
| Sn73 | 4.71 | −4.67 −0.23 0.54 | 0.32 |

These pairs are much closer than any of their kind in the perfect crystal: Sn–Sn at 2.98 Å.

VASP's levels round the last filled one were these, in eV.

```
 k-point     1 :       0.2300    0.2700   -0.2500
  band No.  band energies     occupation
    282       0.8070      2.00000
    283       0.8719      2.00000
    284       1.0159      2.00000
    285       1.0935      2.00000
    286       1.3252      2.00000
    287       3.6599      2.00000
    288       5.4244      0.00000
    289       5.6553      0.00000
    290       5.7206      0.00000
    291       5.8132      0.00000
    292       6.0177      0.00000
    293       6.1995      0.00000
```

The mean potential at the atoms differs from the perfect cell's so that +0.161 eV is added to each, and the perfect cell's highest filled level, 1.199 eV, is taken away. The shares are from VASP's projections on the atoms.

| Band | Level (eV) | Filling | Atoms spanned | Largest shares |
|---|---|---|---|---|
| 286 | 0.29 | 1.00 | 6.9 | Sn68 32%, Sn72 15%, F38 11% |
| 287 | 2.62 | 1.00 | 4 | Sn73 37%, Sn72 27%, Sn77 20% |
| 288 | 4.39 | 0.00 | 1.2 | Sc67 91% |
| 289 | 4.62 | 0.00 | 6 | Sn77 36%, Sn73 15%, Sc67 10% |
| 290 | 4.68 | 0.00 | 1.4 | Sc67 85% |
| 291 | 4.77 | 0.00 | 9.8 | Sn77 19%, Sn68 16%, Sn73 13% |

VASP's potentials at the atoms were these, in eV.

```
       1 -32.9617       2 -33.1442       3 -32.9424       4 -32.8792       5 -33.1161
       6 -32.9584       7 -32.9300       8 -32.8827       9 -33.0177      10 -33.0942
      11 -33.0164      12 -32.9689      13 -76.8790      14 -76.7703      15 -76.7398
      16 -76.8109      17 -76.9311      18 -76.9791      19 -82.3570      20 -81.6317
      21 -81.6393      22 -81.6401      23 -81.6694      24 -81.7471      25 -82.2445
      26 -81.9613      27 -81.3782      28 -81.4798      29 -81.1839      30 -81.5201
      31 -81.5954      32 -81.7904      33 -81.9602      34 -81.8620      35 -81.7721
      36 -82.3439      37 -80.7800      38 -80.8264      39 -81.6884      40 -81.6892
      41 -82.0428      42 -81.9794      43 -81.7352      44 -81.7950      45 -81.2601
      46 -81.5265      47 -81.5253      48 -81.8062      49 -81.6967      50 -81.7908
      51 -81.8875      52 -82.1419      53 -81.3734      54 -81.2036      55 -81.6229
      56 -81.7202      57 -81.7743      58 -82.2273      59 -81.7882      60 -81.8787
      61 -81.1897      62 -81.3000      63 -81.7180      64 -81.6156      65 -82.1626
      66 -82.0733      67 -53.4572      68-109.3243      69-109.9506      70-109.4381
      71-109.5908      72-108.5990      73-109.0224      74-109.5129      75-109.7312
      76-109.5010      77-109.5618      78-109.6337
```

The point-charge model gives +0.164 eV for the images. Beyond 4.63 Å the 39 far atoms' potentials differ from the model's by +0.036 V, with a scatter of 0.226 V. So E_corr = 0.164 − (−1)(0.036) = +0.201 eV.

E_defect − E_perfect = −748.2643 − (−762.5301) = 14.266 eV.

With the second sampling of k the same atoms gave this.

```
   1 F= -.74827766E+03 E0= -.74827766E+03  d E =-.163285E-58
```

There the difference is −748.2777 − (−762.5034) = 14.226 eV. The error bar is √(0.040² + 0.226² + 0.006²), which is rounded to 0.23 eV.

Against the pure elements, with E_F = 0, E_f = 14.266 + (0.201) + (−24.338) − (−11.084) + (−1)(0.896) = 0.32 ± 0.23 eV. It becomes 0.32 + (−1.65) − (−8.18) = 6.85 eV when F-rich and 0.32 + (0.00) − (−5.71) = 6.03 eV when F-poor.

##### Its transition levels

Its lowest states cross where E_F = (0.32 − (−7.45))/2 = 3.88 eV, from +1 to −1.

#### The N-on-O substitute, on site O2

##### Charge +1, started with one Sn oxidised by two

VASP printed this energy after each step of the relaxation, in eV, and then these last iterations.

```
   1 F= -.75676767E+03 E0= -.75676767E+03  d E =-.391807E-40
   1 F= -.76053558E+03 E0= -.76053558E+03  d E =-.760536E+03
   2 F= -.76100534E+03 E0= -.76100534E+03  d E =-.761005E+03
   3 F= -.76137130E+03 E0= -.76137130E+03  d E =-.761371E+03
   4 F= -.76205258E+03 E0= -.76205258E+03  d E =-.762053E+03
   5 F= -.76100625E+03 E0= -.76100625E+03  d E =-.761006E+03
   6 F= -.76259520E+03 E0= -.76259520E+03  d E =-.762595E+03
   7 F= -.76291260E+03 E0= -.76291260E+03  d E =-.762913E+03
   8 F= -.76293157E+03 E0= -.76293157E+03  d E =-.762932E+03
   9 F= -.76238657E+03 E0= -.76238657E+03  d E =-.762387E+03
  10 F= -.76318782E+03 E0= -.76318782E+03  d E =-.763188E+03
  11 F= -.76270047E+03 E0= -.76270047E+03  d E =-.762700E+03
  12 F= -.76343726E+03 E0= -.76343726E+03  d E =-.763437E+03
  13 F= -.76331539E+03 E0= -.76331539E+03  d E =-.763315E+03
  14 F= -.76353642E+03 E0= -.76353642E+03  d E =-.763536E+03
  15 F= -.76365219E+03 E0= -.76365219E+03  d E =-.763652E+03
  16 F= -.76358378E+03 E0= -.76358378E+03  d E =-.763584E+03
  17 F= -.76371074E+03 E0= -.76371074E+03  d E =-.763711E+03
  18 F= -.76373611E+03 E0= -.76373611E+03  d E =-.763736E+03
  19 F= -.76359572E+03 E0= -.76359572E+03  d E =-.763596E+03
  20 F= -.76379266E+03 E0= -.76379266E+03  d E =-.763793E+03
  21 F= -.76372132E+03 E0= -.76372132E+03  d E =-.763721E+03
  22 F= -.76382413E+03 E0= -.76382413E+03  d E =-.763824E+03
  23 F= -.76384747E+03 E0= -.76384747E+03  d E =-.763847E+03
  24 F= -.76382015E+03 E0= -.76382015E+03  d E =-.763820E+03
  25 F= -.76386542E+03 E0= -.76386542E+03  d E =-.763865E+03
  26 F= -.76387229E+03 E0= -.76387229E+03  d E =-.763872E+03
  27 F= -.76385224E+03 E0= -.76385224E+03  d E =-.763852E+03
  28 F= -.76388873E+03 E0= -.76388873E+03  d E =-.763889E+03
  29 F= -.76389046E+03 E0= -.76389046E+03  d E =-.763890E+03
  30 F= -.76387833E+03 E0= -.76387833E+03  d E =-.763878E+03
  31 F= -.76387676E+03 E0= -.76387676E+03  d E =-.763877E+03
  32 F= -.76382539E+03 E0= -.76382539E+03  d E =-.763825E+03
  33 F= -.76390251E+03 E0= -.76390251E+03  d E =-.763903E+03
  34 F= -.76386773E+03 E0= -.76386773E+03  d E =-.763868E+03
  35 F= -.76391119E+03 E0= -.76391119E+03  d E =-.763911E+03
  36 F= -.76392315E+03 E0= -.76392315E+03  d E =-.763923E+03
  37 F= -.76392128E+03 E0= -.76392128E+03  d E =-.763921E+03
  38 F= -.76392550E+03 E0= -.76392550E+03  d E =-.763925E+03
  39 F= -.76390954E+03 E0= -.76390954E+03  d E =-.763910E+03
  40 F= -.76392273E+03 E0= -.76392273E+03  d E =-.763923E+03
  41 F= -.76391449E+03 E0= -.76391449E+03  d E =-.763914E+03
  42 F= -.76388801E+03 E0= -.76388801E+03  d E =-.763888E+03
  43 F= -.76375193E+03 E0= -.76375193E+03  d E =-.763752E+03
   1 F= -.76391445E+03 E0= -.76391445E+03  d E =-.273241E-32

       N       E                     dE             d eps       ncg     rms          rms(c)
...
DAV:   8    -0.763916018618E+03   -0.40475E-02   -0.67914E-02   648   0.756E-01    0.337E-01
DAV:   9    -0.763915163618E+03    0.85500E-03   -0.45245E-03   688   0.270E-01    0.232E-01
DAV:  10    -0.763914890037E+03    0.27358E-03   -0.13627E-02   592   0.429E-01    0.158E-01
DAV:  11    -0.763914774047E+03    0.11599E-03   -0.21001E-03   656   0.185E-01    0.143E-01
DAV:  12    -0.763914406361E+03    0.36769E-03   -0.24247E-03   520   0.196E-01    0.364E-02
DAV:  13    -0.763914450575E+03   -0.44214E-04   -0.50569E-04   416   0.718E-02
   1 F= -.76391445E+03 E0= -.76391445E+03  d E =-.273241E-32

  free  energy   TOTEN  =      -763.91445057 eV
  energy  without entropy=     -763.91445057  energy(sigma->0) =     -763.91445057
```

It has 2 holes more than the nominal charges would give. It started from the atoms of charge 0, with that cation's neighbours drawn in. In 45 steps F fell by 7.15 eV, E0 ended at −763.9144 eV, and the largest force ended at 0.498 eV/Å. Its electrons are even in number, and this run had no unpaired spins.

Its atoms are B 1 to 12, N 13, O 14 to 18, F 19 to 66 and Sn 67 to 78. These are the relaxed atoms nearest to the defect, and any others that moved far.

| Atom | From the defect (Å) | Offset x, y, z (Å) | Moved (Å) |
|---|---|---|---|
| N13 (the defect's) | 0.00 | 0.00 0.00 0.00 | 0.24 |
| B10 | 1.39 | −0.75 −0.08 −1.17 | 0.31 |
| B11 | 1.48 | 0.36 1.32 0.57 | 0.19 |
| Sn77 | 2.05 | 0.23 −1.65 1.19 | 0.53 |
| F65 | 2.39 | 1.65 1.27 1.18 | 0.27 |
| F51 | 2.42 | −0.77 −1.16 −1.98 | 1.42 |
| F58 | 2.43 | −1.54 0.91 −1.64 | 0.18 |
| F64 | 2.43 | 0.37 2.37 −0.36 | 0.14 |
| F60 | 2.49 | −0.54 1.79 1.65 | 0.22 |
| F62 | 2.79 | −1.83 −1.40 1.57 | 0.23 |
| F61 | 2.89 | 0.21 −0.43 2.85 | 0.43 |
| F55 | 2.98 | 0.38 −2.95 −0.26 | 2.74 |
| F30 | 3.03 | 2.24 −1.41 1.48 | 0.32 |
| F49 | 3.09 | −2.80 1.02 0.82 | 0.19 |
| Sn78 | 3.55 | −1.90 0.43 2.96 | 0.42 |
| F27 | 4.00 | 0.06 −3.11 2.51 | 0.90 |
| Sn70 | 4.15 | 2.76 0.18 3.09 | 0.44 |
| Sn76 | 4.57 | −1.59 3.14 −2.91 | 0.36 |
| F48 | 4.58 | −3.94 2.20 −0.75 | 0.37 |
| Sn69 | 4.79 | −1.92 4.34 0.72 | 0.36 |
| Sn68 | 5.04 | 2.97 3.04 −2.70 | 0.36 |
| B4 | 5.82 | −1.70 −3.08 4.64 | 0.46 |
| Sn74 | 6.35 | 0.54 −5.66 2.84 | 0.68 |
| Sn67 | 7.11 | 5.37 0.86 −4.59 | 0.32 |

VASP's levels round the last filled one were these, in eV.

```
 k-point     1 :       0.2300    0.2700   -0.2500
  band No.  band energies     occupation
    282       0.9398      2.00000
    283       1.0039      2.00000
    284       1.0759      2.00000
    285       1.1623      2.00000
    286       1.2414      2.00000
    287       1.3489      2.00000
    288       5.6769      0.00000
    289       6.0659      0.00000
    290       6.2358      0.00000
    291       6.2745      0.00000
    292       6.3887      0.00000
    293       6.4890      0.00000
```

The mean potential at the atoms differs from the perfect cell's so that +0.035 eV is added to each, and the perfect cell's highest filled level, 1.199 eV, is taken away. The shares are from VASP's projections on the atoms.

| Band | Level (eV) | Filling | Atoms spanned | Largest shares |
|---|---|---|---|---|
| 287 | 0.19 | 1.00 | 9.3 | Sn71 21%, Sn72 21%, Sn78 8% |
| 288 | 4.51 | 0.00 | 8.4 | Sn77 30%, Sn70 8%, N13 7% |

VASP's potentials at the atoms were these, in eV.

```
       1 -32.6507       2 -32.8763       3 -32.7634       4 -33.3063       5 -32.7440
       6 -32.6490       7 -32.7963       8 -32.7190       9 -32.6630      10 -32.4963
      11 -32.3146      12 -32.5607      13 -67.7826      14 -77.1876      15 -76.8905
      16 -76.5590      17 -76.6719      18 -76.7857      19 -81.8317      20 -81.1523
      21 -81.0568      22 -81.3691      23 -81.5473      24 -81.4529      25 -82.0340
      26 -81.7659      27 -80.8785      28 -81.5744      29 -81.4568      30 -81.5757
      31 -82.6888      32 -81.3356      33 -81.7753      34 -81.7397      35 -81.4182
      36 -81.5903      37 -81.3235      38 -81.0375      39 -81.3738      40 -81.4429
      41 -81.8533      42 -81.6501      43 -81.4146      44 -82.0398      45 -81.2718
      46 -81.4666      47 -81.6832      48 -81.4153      49 -81.8599      50 -81.1176
      51 -82.4334      52 -81.3902      53 -81.0752      54 -81.4412      55 -81.1533
      56 -81.3967      57 -81.4317      58 -82.4409      59 -81.3600      60 -81.7995
      61 -81.6011      62 -81.3632      63 -81.5561      64 -81.3421      65 -81.6347
      66 -82.7216      67-109.4520      68-109.4897      69-109.4357      70-109.5456
      71-109.2340      72-109.1878      73-109.3379      74-109.6104      75-109.4027
      76-109.4169      77-109.9783      78-109.6706
```

The point-charge model gives +0.164 eV for the images. Beyond 4.63 Å the 50 far atoms' potentials differ from the model's by +0.107 V, with a scatter of 0.313 V. So E_corr = 0.164 − (+1)(0.107) = +0.057 eV.

E_defect − E_perfect = −763.9144 − (−762.5301) = −1.384 eV.

With the second sampling of k the same atoms gave this.

```
   1 F= -.76389595E+03 E0= -.76389595E+03  d E =-.397102E-19
```

There the difference is −763.8959 − (−762.5034) = −1.393 eV. The error bar is √(0.008² + 0.313² + 0.017²), which is rounded to 0.32 eV.

Against the pure elements, with E_F = 0, E_f = −1.384 + (0.057) + (−5.676) − (−8.919) + (+1)(0.896) = 2.81 ± 0.32 eV. It becomes 2.81 + (−2.21) − (0.00) = 0.60 eV when F-rich and 2.81 + (−3.86) − (−2.09) = 1.05 eV when F-poor.

##### Charge +1, another start, with two parallel spins

VASP printed this energy after each step of the relaxation, in eV, and then these last iterations.

```
   1 F= -.76247090E+03 E0= -.76246796E+03  d E =-.586900E-02  mag=     2.0000
   1 F= -.76195894E+03 E0= -.76195894E+03  d E =-.761959E+03  mag=     2.0000
   2 F= -.76264568E+03 E0= -.76264568E+03  d E =-.762646E+03  mag=     2.0000
   3 F= -.76250620E+03 E0= -.76250620E+03  d E =-.762506E+03  mag=     2.0000
   4 F= -.76275557E+03 E0= -.76275557E+03  d E =-.762756E+03  mag=     2.0000
   5 F= -.76287087E+03 E0= -.76287087E+03  d E =-.762871E+03  mag=     2.0000
   6 F= -.76264792E+03 E0= -.76264792E+03  d E =-.762648E+03  mag=     2.0000
   7 F= -.76291464E+03 E0= -.76291464E+03  d E =-.762915E+03  mag=     2.0000
   8 F= -.76287293E+03 E0= -.76287293E+03  d E =-.762873E+03  mag=     2.0000
   9 F= -.76294786E+03 E0= -.76294786E+03  d E =-.762948E+03  mag=     2.0000
  10 F= -.76293357E+03 E0= -.76293357E+03  d E =-.762934E+03  mag=     2.0000
  11 F= -.76293656E+03 E0= -.76293656E+03  d E =-.762937E+03  mag=     2.0000
  12 F= -.76287502E+03 E0= -.76287502E+03  d E =-.762875E+03  mag=     2.0000
  13 F= -.76295554E+03 E0= -.76295554E+03  d E =-.762956E+03  mag=     2.0000
  14 F= -.76292471E+03 E0= -.76292471E+03  d E =-.762925E+03  mag=     2.0000
  15 F= -.76297124E+03 E0= -.76297124E+03  d E =-.762971E+03  mag=     2.0000
  16 F= -.76295328E+03 E0= -.76295328E+03  d E =-.762953E+03  mag=     2.0000
  17 F= -.76296600E+03 E0= -.76296600E+03  d E =-.762966E+03  mag=     2.0000
  18 F= -.76292118E+03 E0= -.76292118E+03  d E =-.762921E+03  mag=     2.0000
  19 F= -.76296761E+03 E0= -.76296761E+03  d E =-.762968E+03  mag=     2.0000
  20 F= -.76295464E+03 E0= -.76295464E+03  d E =-.762955E+03  mag=     2.0000
  21 F= -.76295624E+03 E0= -.76295624E+03  d E =-.762956E+03  mag=     2.0000
  22 F= -.76292348E+03 E0= -.76292348E+03  d E =-.762923E+03  mag=     2.0000
   1 F= -.76295628E+03 E0= -.76295628E+03  d E =-.144637E-20  mag=     2.0000

       N       E                     dE             d eps       ncg     rms          rms(c)
DAV:   1    -0.762956274879E+03   -0.76296E+03   -0.95575E-05   696   0.315E-02    0.627E-03
DAV:   2    -0.762956275931E+03   -0.10520E-05   -0.24784E-05   672   0.184E-02    0.607E-03
DAV:   3    -0.762956277025E+03   -0.10939E-05   -0.10536E-05   672   0.102E-02    0.762E-03
DAV:   4    -0.762956277997E+03   -0.97168E-06   -0.48237E-06   672   0.748E-03
   1 F= -.76295628E+03 E0= -.76295628E+03  d E =-.144637E-20  mag=     2.0000

  free  energy   TOTEN  =      -762.95627800 eV
  energy  without entropy=     -762.95627800  energy(sigma->0) =     -762.95627800
```

It has 2 holes more than the nominal charges would give. It started from the neutral state's atoms. In 24 steps F fell by 0.49 eV, E0 ended at −762.9563 eV, and the largest force ended at 0.328 eV/Å. The cell's moment was held at 2.00 μB.

Its atoms are B 1 to 12, N 13, O 14 to 18, F 19 to 66 and Sn 67 to 78. These are the relaxed atoms nearest to the defect, and any others that moved far or hold much spin, with the moments that VASP found in their spheres.

| Atom | From the defect (Å) | Offset x, y, z (Å) | Moved (Å) | Moment (μB) |
|---|---|---|---|---|
| N13 (the defect's) | 0.00 | 0.00 0.00 0.00 | 0.14 | 0.76 |
| B11 | 1.55 | 0.38 1.36 0.64 | 0.10 | −0.01 |
| B10 | 1.56 | −0.78 −0.13 −1.34 | 0.10 | −0.02 |
| Sn77 | 2.19 | 0.24 −1.75 1.29 | 0.37 | 0.40 |
| F55 | 2.40 | −1.53 −1.31 −1.30 | 0.09 | 0.01 |
| F51 | 2.40 | 0.17 −0.20 −2.39 | 0.07 | 0.03 |
| F65 | 2.41 | 1.67 1.24 1.21 | 0.10 | 0.01 |
| F60 | 2.42 | −0.54 1.68 1.65 | 0.04 | 0.03 |
| F58 | 2.43 | −1.61 0.98 −1.53 | 0.08 | 0.02 |
| F64 | 2.46 | 0.41 2.41 −0.28 | 0.07 | 0.02 |
| F62 | 2.71 | −1.80 −1.25 1.59 | 0.14 | 0.05 |
| F61 | 2.91 | 0.31 −0.49 2.86 | 0.22 | 0.02 |
| F30 | 3.19 | 2.39 −1.35 1.61 | 0.22 | 0.05 |
| F49 | 3.34 | −2.93 1.18 1.09 | 0.03 | 0.00 |
| Sn70 | 4.27 | 2.73 0.30 3.27 | 0.37 | 0.00 |

VASP's levels round the last filled one were these, in eV.

```
 spin component 1
 k-point     1 :       0.2300    0.2700   -0.2500
  band No.  band energies     occupation
    283       0.8170      1.00000
    284       0.8768      1.00000
    285       1.0687      1.00000
    286       1.1485      1.00000
    287       1.1803      1.00000
    288       1.2866      1.00000
    289       6.0133      0.00000
    290       6.1736      0.00000
    291       6.2889      0.00000
    292       6.3338      0.00000
    293       6.4246      0.00000
    294       6.5458      0.00000
 spin component 2
 k-point     1 :       0.2300    0.2700   -0.2500
  band No.  band energies     occupation
    281       0.6805      1.00000
    282       0.8574      1.00000
    283       0.9831      1.00000
    284       1.1101      1.00000
    285       1.1842      1.00000
    286       1.2859      1.00000
    287       2.3932      0.00000
    288       3.0079      0.00000
    289       6.0477      0.00000
    290       6.1862      0.00000
    291       6.3132      0.00000
    292       6.3596      0.00000
```

The mean potential at the atoms differs from the perfect cell's so that −0.002 eV is added to each, and the perfect cell's highest filled level, 1.199 eV, is taken away. The shares are from VASP's projections on the atoms.

| Spin | Band | Level (eV) | Filling | Atoms spanned | Largest shares |
|---|---|---|---|---|---|
| up | 288 | 0.09 | 1.00 | 6.7 | Sn71 36%, Sn78 8%, O16 6% |
| up | 289 | 4.81 | 0.00 | 5.4 | Sn70 36%, Sn75 22%, Sn69 7% |
| down | 286 | 0.09 | 1.00 | 6.3 | Sn71 36%, Sn78 8%, O16 6% |
| down | 287 | 1.19 | 0.00 | 3.1 | Sn77 53%, N13 16%, F30 6% |
| down | 288 | 1.81 | 0.00 | 1.8 | N13 74%, F60 5%, F51 4% |

VASP's potentials at the atoms were these, in eV.

```
       1 -32.7317       2 -32.6863       3 -32.6782       4 -32.8559       5 -32.6407
       6 -32.5573       7 -32.7532       8 -32.6527       9 -32.5764      10 -32.5308
      11 -32.7470      12 -32.6093      13 -69.3187      14 -76.5360      15 -76.7176
      16 -76.5793      17 -76.6021      18 -76.6167      19 -81.4142      20 -81.5729
      21 -81.1346      22 -81.3028      23 -81.5150      24 -81.5768      25 -81.7487
      26 -81.6065      27 -81.8970      28 -81.5799      29 -81.6434      30 -81.9728
      31 -81.7099      32 -81.3448      33 -81.6805      34 -81.7149      35 -81.2554
      36 -81.6302      37 -81.1435      38 -81.2475      39 -81.3965      40 -81.4133
      41 -81.5060      42 -81.4919      43 -81.3893      44 -81.6479      45 -81.4861
      46 -81.4872      47 -81.3847      48 -81.5402      49 -81.8488      50 -81.6401
      51 -81.6143      52 -81.4651      53 -81.1525      54 -81.2312      55 -81.4106
      56 -81.3061      57 -81.5955      58 -81.4871      59 -81.3438      60 -81.7951
      61 -81.4743      62 -81.7395      63 -81.3343      64 -81.6044      65 -81.9441
      66 -81.7264      67-109.3270      68-109.3580      69-109.5254      70-109.8388
      71-109.1397      72-109.4274      73-109.4247      74-109.6929      75-109.3648
      76-109.4193      77-110.4462      78-109.6928
```

The point-charge model gives +0.164 eV for the images. Beyond 4.63 Å the 52 far atoms' potentials differ from the model's by +0.014 V, with a scatter of 0.127 V. So E_corr = 0.164 − (+1)(0.014) = +0.150 eV.

E_defect − E_perfect = −762.9563 − (−762.5301) = −0.426 eV.

With the second sampling of k the same atoms gave this.

```
   1 F= -.76293196E+03 E0= -.76293196E+03  d E =-.237760E-25  mag=     2.0000
```

There the difference is −762.9320 − (−762.5034) = −0.429 eV. The error bar is √(0.002² + 0.127² + 0.021²), which is rounded to 0.13 eV.

Against the pure elements, with E_F = 0, E_f = −0.426 + (0.150) + (−5.676) − (−8.919) + (+1)(0.896) = 3.86 ± 0.13 eV. It becomes 3.86 + (−2.21) − (0.00) = 1.66 eV when F-rich and 3.86 + (−3.86) − (−2.09) = 2.10 eV when F-poor. The first start shown for this charge has a formation energy lower by 1.052 eV, and that one counts.

##### Charge 0

VASP printed this energy after each step of the relaxation, in eV, and then these last iterations.

```
   1 F= -.76046206E+03 E0= -.76046206E+03  d E =-.904994E-12  mag=     1.0000
   1 F= -.76067569E+03 E0= -.76067569E+03  d E =-.760676E+03  mag=     1.0000
   2 F= -.76041577E+03 E0= -.76041577E+03  d E =-.760416E+03  mag=     1.0000
   3 F= -.76094697E+03 E0= -.76094697E+03  d E =-.760947E+03  mag=     1.0000
   4 F= -.76079702E+03 E0= -.76079702E+03  d E =-.760797E+03  mag=     1.0000
   5 F= -.76094412E+03 E0= -.76094412E+03  d E =-.760944E+03  mag=     1.0000
   6 F= -.76092600E+03 E0= -.76092600E+03  d E =-.760926E+03  mag=     1.0000
   7 F= -.76080192E+03 E0= -.76080192E+03  d E =-.760802E+03  mag=     1.0000
   8 F= -.76105726E+03 E0= -.76105726E+03  d E =-.761057E+03  mag=     1.0000
   9 F= -.76081311E+03 E0= -.76081311E+03  d E =-.760813E+03  mag=     1.0000
  10 F= -.76110493E+03 E0= -.76110493E+03  d E =-.761105E+03  mag=     1.0000
  11 F= -.76105040E+03 E0= -.76105040E+03  d E =-.761050E+03  mag=     1.0000
  12 F= -.76112364E+03 E0= -.76112364E+03  d E =-.761124E+03  mag=     1.0000
  13 F= -.76109322E+03 E0= -.76109322E+03  d E =-.761093E+03  mag=     1.0000
  14 F= -.76112798E+03 E0= -.76112798E+03  d E =-.761128E+03  mag=     1.0000
  15 F= -.76111857E+03 E0= -.76111857E+03  d E =-.761119E+03  mag=     1.0000
  16 F= -.76112411E+03 E0= -.76112411E+03  d E =-.761124E+03  mag=     1.0000
  17 F= -.76108859E+03 E0= -.76108859E+03  d E =-.761089E+03  mag=     1.0000
  18 F= -.76113172E+03 E0= -.76113172E+03  d E =-.761132E+03  mag=     1.0000
  19 F= -.76112093E+03 E0= -.76112093E+03  d E =-.761121E+03  mag=     1.0000
  20 F= -.76112645E+03 E0= -.76112645E+03  d E =-.761126E+03  mag=     1.0000
  21 F= -.76110520E+03 E0= -.76110520E+03  d E =-.761105E+03  mag=     1.0000
   1 F= -.76112652E+03 E0= -.76112652E+03  d E =-.379933E-37  mag=     1.0000

       N       E                     dE             d eps       ncg     rms          rms(c)
DAV:   1    -0.761126515967E+03   -0.76113E+03   -0.10674E-04   672   0.322E-02    0.645E-03
DAV:   2    -0.761126518846E+03   -0.28797E-05   -0.29959E-05   672   0.200E-02    0.693E-03
DAV:   3    -0.761126520261E+03   -0.14141E-05   -0.12332E-05   672   0.113E-02    0.845E-03
DAV:   4    -0.761126521254E+03   -0.99368E-06   -0.60942E-06   672   0.803E-03
   1 F= -.76112652E+03 E0= -.76112652E+03  d E =-.379933E-37  mag=     1.0000

  free  energy   TOTEN  =      -761.12652125 eV
  energy  without entropy=     -761.12652125  energy(sigma->0) =     -761.12652125
```

It has 1 hole more than the nominal charges would give. It started from PET-MAD's structure, with the bonds round one or two ions bent to hold the extra charge, slightly shaken. In 23 steps F fell by 0.66 eV, E0 ended at −761.1265 eV, and the largest force ended at 0.165 eV/Å. The cell's moment is 1.00 μB.

Its atoms are B 1 to 12, N 13, O 14 to 18, F 19 to 66 and Sn 67 to 78. These are the relaxed atoms nearest to the defect, and any others that moved far or hold much spin, with the moments that VASP found in their spheres.

| Atom | From the defect (Å) | Offset x, y, z (Å) | Moved (Å) | Moment (μB) |
|---|---|---|---|---|
| N13 (the defect's) | 0.00 | 0.00 0.00 0.00 | 0.02 | 0.61 |
| B11 | 1.51 | 0.42 1.31 0.64 | 0.06 | −0.02 |
| B10 | 1.52 | −0.74 −0.14 −1.32 | 0.09 | −0.02 |
| Sn77 | 2.29 | 0.24 −2.02 1.05 | 0.06 | −0.01 |
| F55 | 2.38 | −1.51 −1.32 −1.27 | 0.15 | 0.01 |
| F65 | 2.39 | 1.74 1.14 1.18 | 0.05 | 0.01 |
| F51 | 2.40 | 0.20 −0.26 −2.37 | 0.06 | 0.03 |
| F60 | 2.41 | −0.43 1.63 1.72 | 0.03 | 0.03 |
| F58 | 2.44 | −1.59 0.96 −1.58 | 0.07 | 0.01 |
| F64 | 2.46 | 0.47 2.40 −0.25 | 0.08 | 0.00 |
| F62 | 2.78 | −1.80 −1.39 1.60 | 0.05 | 0.01 |
| F61 | 2.87 | 0.44 −0.69 2.75 | 0.05 | 0.00 |
| F49 | 3.18 | −2.79 1.07 1.10 | 0.03 | 0.00 |
| F26 | 3.43 | 2.96 0.93 −1.45 | 0.04 | 0.00 |

VASP's levels round the last filled one were these, in eV.

```
 spin component 1
 k-point     1 :       0.2300    0.2700   -0.2500
  band No.  band energies     occupation
    283       0.8712      1.00000
    284       0.9648      1.00000
    285       1.1017      1.00000
    286       1.1778      1.00000
    287       1.2049      1.00000
    288       1.4150      1.00000
    289       6.1474      0.00000
    290       6.2274      0.00000
    291       6.3422      0.00000
    292       6.3577      0.00000
    293       6.3885      0.00000
    294       6.4414      0.00000
 spin component 2
 k-point     1 :       0.2300    0.2700   -0.2500
  band No.  band energies     occupation
    282       0.8768      1.00000
    283       0.9743      1.00000
    284       1.1029      1.00000
    285       1.1797      1.00000
    286       1.2049      1.00000
    287       1.5448      1.00000
    288       3.3989      0.00000
    289       6.1663      0.00000
    290       6.2317      0.00000
    291       6.3447      0.00000
    292       6.3705      0.00000
    293       6.4050      0.00000
```

The mean potential at the atoms differs from the perfect cell's so that −0.021 eV is added to each, and the perfect cell's highest filled level, 1.199 eV, is taken away. The shares are from VASP's projections on the atoms.

| Spin | Band | Level (eV) | Filling | Atoms spanned | Largest shares |
|---|---|---|---|---|---|
| up | 288 | 0.19 | 1.00 | 5.1 | Sn77 40%, N13 14%, Sn72 8% |
| up | 289 | 4.93 | 0.00 | 19.7 | Sn70 10%, Sn75 8%, Sn74 7% |
| down | 287 | 0.32 | 1.00 | 4.4 | Sn77 42%, N13 19%, Sn72 6% |
| down | 288 | 2.18 | 0.00 | 1.8 | N13 73%, F51 5%, F60 5% |

E_defect − E_perfect = −761.1265 − (−762.5301) = 1.404 eV.

With the second sampling of k the same atoms gave this.

```
   1 F= -.76110036E+03 E0= -.76110036E+03  d E =-.100131E-30  mag=     1.0000
```

There the difference is −761.1004 − (−762.5034) = 1.403 eV. The error bar is √(0.001² + 0.011²), which is rounded to 0.01 eV.

Against the pure elements, with E_F = 0, E_f = 1.404 + (−5.676) − (−8.919) = 4.65 ± 0.01 eV. It becomes 4.65 + (−2.21) − (0.00) = 2.44 eV when F-rich and 4.65 + (−3.86) − (−2.09) = 2.88 eV when F-poor.

##### Charge −1

VASP printed this energy after each step of the relaxation, in eV, and then these last iterations.

```
   1 F= -.75724697E+03 E0= -.75724697E+03  d E =-.610876E-23
   1 F= -.75814313E+03 E0= -.75814313E+03  d E =-.758143E+03
   2 F= -.75775389E+03 E0= -.75775389E+03  d E =-.757754E+03
   3 F= -.75824721E+03 E0= -.75824721E+03  d E =-.758247E+03
   4 F= -.75784514E+03 E0= -.75784514E+03  d E =-.757845E+03
   5 F= -.75832185E+03 E0= -.75832185E+03  d E =-.758322E+03
   6 F= -.75808751E+03 E0= -.75808751E+03  d E =-.758088E+03
   7 F= -.75838499E+03 E0= -.75838499E+03  d E =-.758385E+03
   8 F= -.75828134E+03 E0= -.75828134E+03  d E =-.758281E+03
   9 F= -.75841085E+03 E0= -.75841085E+03  d E =-.758411E+03
  10 F= -.75833580E+03 E0= -.75833580E+03  d E =-.758336E+03
  11 F= -.75842315E+03 E0= -.75842315E+03  d E =-.758423E+03
  12 F= -.75841063E+03 E0= -.75841063E+03  d E =-.758411E+03
  13 F= -.75842165E+03 E0= -.75842165E+03  d E =-.758422E+03
  14 F= -.75840402E+03 E0= -.75840402E+03  d E =-.758404E+03
  15 F= -.75841631E+03 E0= -.75841631E+03  d E =-.758416E+03
  16 F= -.75834269E+03 E0= -.75834269E+03  d E =-.758343E+03
  17 F= -.75841833E+03 E0= -.75841833E+03  d E =-.758418E+03
  18 F= -.75840198E+03 E0= -.75840198E+03  d E =-.758402E+03
   1 F= -.75840197E+03 E0= -.75840197E+03  d E =-.152462E-18
   1 F= -.75842316E+03 E0= -.75842316E+03  d E =-.920931E-36

       N       E                     dE             d eps       ncg     rms          rms(c)
...
DAV:   6    -0.758433839884E+03    0.23455E-02   -0.91189E-02   640   0.932E-01    0.862E-01
DAV:   7    -0.758422307337E+03    0.11533E-01   -0.94235E-02   800   0.114E+00    0.128E-01
DAV:   8    -0.758423925702E+03   -0.16184E-02   -0.19283E-02   680   0.394E-01    0.212E-01
DAV:   9    -0.758423353856E+03    0.57185E-03   -0.16261E-03   656   0.163E-01    0.119E-01
DAV:  10    -0.758423216165E+03    0.13769E-03   -0.31679E-03   576   0.182E-01    0.611E-02
DAV:  11    -0.758423161329E+03    0.54836E-04   -0.30642E-04   368   0.981E-02
   1 F= -.75842316E+03 E0= -.75842316E+03  d E =-.920931E-36

  free  energy   TOTEN  =      -758.42316133 eV
  energy  without entropy=     -758.42316133  energy(sigma->0) =     -758.42316133
```

At this charge every ion could keep its nominal one. It started from the perfect crystal's positions, slightly shaken. In 21 steps F fell by 1.18 eV, E0 ended at −758.4232 eV, and the largest force ended at 0.271 eV/Å. Its electrons are even in number, and this run had no unpaired spins.

Its atoms are B 1 to 12, N 13, O 14 to 18, F 19 to 66 and Sn 67 to 78. These are the relaxed atoms nearest to the defect, and any others that moved far.

| Atom | From the defect (Å) | Offset x, y, z (Å) | Moved (Å) |
|---|---|---|---|
| N13 (the defect's) | 0.00 | 0.00 0.00 0.00 | 0.07 |
| B11 | 1.44 | 0.34 1.24 0.65 | 0.05 |
| B10 | 1.45 | −0.68 −0.13 −1.27 | 0.06 |
| Sn77 | 2.09 | 0.18 −1.89 0.89 | 0.25 |
| F55 | 2.38 | −1.45 −1.36 −1.31 | 0.17 |
| F65 | 2.43 | 1.69 1.19 1.29 | 0.10 |
| F64 | 2.44 | 0.39 2.40 −0.17 | 0.09 |
| F58 | 2.44 | −1.60 0.95 −1.58 | 0.12 |
| F60 | 2.48 | −0.48 1.64 1.79 | 0.04 |
| F51 | 2.48 | 0.17 −0.22 −2.46 | 0.18 |
| F61 | 2.89 | 0.34 −0.69 2.79 | 0.04 |
| F62 | 2.93 | −1.95 −1.43 1.66 | 0.09 |
| F49 | 3.25 | −2.84 1.09 1.14 | 0.05 |
| F26 | 3.39 | 2.94 0.94 −1.40 | 0.02 |

VASP's levels round the last filled one were these, in eV.

```
 k-point     1 :       0.2300    0.2700   -0.2500
  band No.  band energies     occupation
    283       0.9451      2.00000
    284       1.0813      2.00000
    285       1.1595      2.00000
    286       1.1797      2.00000
    287       2.0020      2.00000
    288       2.3382      2.00000
    289       6.1408      0.00000
    290       6.1973      0.00000
    291       6.3242      0.00000
    292       6.3574      0.00000
    293       6.3876      0.00000
    294       6.4621      0.00000
```

The mean potential at the atoms differs from the perfect cell's so that −0.027 eV is added to each, and the perfect cell's highest filled level, 1.199 eV, is taken away. The shares are from VASP's projections on the atoms.

| Band | Level (eV) | Filling | Atoms spanned | Largest shares |
|---|---|---|---|---|
| 287 | 0.78 | 1.00 | 3.5 | Sn77 47%, N13 25%, Sn72 5% |
| 288 | 1.11 | 1.00 | 2.1 | N13 68%, Sn77 6%, F60 5% |
| 289 | 4.92 | 0.00 | 19.1 | Sn67 9%, Sn75 9%, Sn68 8% |

VASP's potentials at the atoms were these, in eV.

```
       1 -32.7663       2 -32.7885       3 -32.8306       4 -32.6288       5 -32.6929
       6 -32.7799       7 -32.7849       8 -32.7727       9 -32.8589      10 -31.8086
      11 -31.8016      12 -32.7348      13 -66.3554      14 -76.7018      15 -76.7155
      16 -76.7217      17 -76.6649      18 -76.5683      19 -81.5281      20 -81.7411
      21 -81.5339      22 -81.4846      23 -81.5819      24 -81.4748      25 -81.6136
      26 -81.6687      27 -81.2363      28 -81.5401      29 -81.2002      30 -81.5669
      31 -81.4108      32 -81.6176      33 -81.8930      34 -81.6687      35 -81.5268
      36 -81.5262      37 -81.3729      38 -81.4166      39 -81.5419      40 -81.4166
      41 -81.7092      42 -81.7393      43 -81.5422      44 -81.5242      45 -81.0538
      46 -81.4350      47 -81.5076      48 -81.5661      49 -81.8513      50 -81.6457
      51 -81.2073      52 -81.8023      53 -81.4145      54 -81.3584      55 -81.2562
      56 -81.5806      57 -81.8417      58 -81.5513      59 -81.5234      60 -81.2371
      61 -81.3037      62 -81.3388      63 -81.5344      64 -81.2611      65 -81.6733
      66 -81.5626      67-109.4929      68-109.7452      69-109.4075      70-109.6034
      71-109.4871      72-109.7446      73-109.4379      74-109.5984      75-109.4596
      76-109.6209      77-108.6430      78-109.5242
```

The point-charge model gives +0.164 eV for the images. Beyond 4.63 Å the 51 far atoms' potentials differ from the model's by −0.030 V, with a scatter of 0.112 V. So E_corr = 0.164 − (−1)(−0.030) = +0.134 eV.

E_defect − E_perfect = −758.4232 − (−762.5301) = 4.107 eV.

With the second sampling of k the same atoms gave this.

```
   1 F= -.75839559E+03 E0= -.75839559E+03  d E =-.101160E-25
```

There the difference is −758.3956 − (−762.5034) = 4.108 eV. The error bar is √(0.001² + 0.112² + 0.006²), which is rounded to 0.11 eV.

Against the pure elements, with E_F = 0, E_f = 4.107 + (0.134) + (−5.676) − (−8.919) + (−1)(0.896) = 6.59 ± 0.11 eV. It becomes 6.59 + (−2.21) − (0.00) = 4.38 eV when F-rich and 6.59 + (−3.86) − (−2.09) = 4.82 eV when F-poor.

##### Its transition levels

Its lowest states cross where E_F = (4.65 − (2.81))/1 = 1.84 eV, from +1 to 0 and E_F = (6.59 − (4.65))/1 = 1.94 eV, from 0 to −1.

#### The Li-on-Sn substitute, on site Sn4

##### Charge +1, started with one Sn oxidised by two

VASP printed this energy after each step of the relaxation, in eV, and then these last iterations.

```
   1 F= -.73750454E+03 E0= -.73750454E+03  d E =-.536931E-35
   1 F= -.74102152E+03 E0= -.74102152E+03  d E =-.741022E+03
   2 F= -.74118153E+03 E0= -.74118153E+03  d E =-.741182E+03
   3 F= -.74161662E+03 E0= -.74161662E+03  d E =-.741617E+03
   4 F= -.74125683E+03 E0= -.74125683E+03  d E =-.741257E+03
   5 F= -.74212858E+03 E0= -.74212858E+03  d E =-.742129E+03
   6 F= -.74228444E+03 E0= -.74228444E+03  d E =-.742284E+03
   7 F= -.74131420E+03 E0= -.74131420E+03  d E =-.741314E+03
   8 F= -.74259196E+03 E0= -.74259196E+03  d E =-.742592E+03
   9 F= -.74212121E+03 E0= -.74212121E+03  d E =-.742121E+03
  10 F= -.74269589E+03 E0= -.74269589E+03  d E =-.742696E+03
  11 F= -.74255028E+03 E0= -.74255028E+03  d E =-.742550E+03
  12 F= -.74276415E+03 E0= -.74276415E+03  d E =-.742764E+03
  13 F= -.74272535E+03 E0= -.74272535E+03  d E =-.742725E+03
  14 F= -.74279910E+03 E0= -.74279910E+03  d E =-.742799E+03
  15 F= -.74279841E+03 E0= -.74279841E+03  d E =-.742798E+03
  16 F= -.74277728E+03 E0= -.74277728E+03  d E =-.742777E+03
  17 F= -.74282633E+03 E0= -.74282633E+03  d E =-.742826E+03
  18 F= -.74282004E+03 E0= -.74282004E+03  d E =-.742820E+03
  19 F= -.74282502E+03 E0= -.74282502E+03  d E =-.742825E+03
  20 F= -.74281596E+03 E0= -.74281596E+03  d E =-.742816E+03
  21 F= -.74281017E+03 E0= -.74281017E+03  d E =-.742810E+03
  22 F= -.74277788E+03 E0= -.74277788E+03  d E =-.742778E+03
  23 F= -.74284217E+03 E0= -.74284217E+03  d E =-.742842E+03
  24 F= -.74282599E+03 E0= -.74282599E+03  d E =-.742826E+03
  25 F= -.74282858E+03 E0= -.74282858E+03  d E =-.742829E+03
  26 F= -.74279783E+03 E0= -.74279783E+03  d E =-.742798E+03
  27 F= -.74285563E+03 E0= -.74285563E+03  d E =-.742856E+03
  28 F= -.74283053E+03 E0= -.74283053E+03  d E =-.742831E+03
  29 F= -.74286528E+03 E0= -.74286528E+03  d E =-.742865E+03
  30 F= -.74287051E+03 E0= -.74287051E+03  d E =-.742871E+03
  31 F= -.74286763E+03 E0= -.74286763E+03  d E =-.742868E+03
  32 F= -.74287450E+03 E0= -.74287450E+03  d E =-.742875E+03
  33 F= -.74286282E+03 E0= -.74286282E+03  d E =-.742863E+03
  34 F= -.74288097E+03 E0= -.74288097E+03  d E =-.742881E+03
  35 F= -.74285992E+03 E0= -.74285992E+03  d E =-.742860E+03
  36 F= -.74289022E+03 E0= -.74289022E+03  d E =-.742890E+03
  37 F= -.74290007E+03 E0= -.74290007E+03  d E =-.742900E+03
  38 F= -.74290943E+03 E0= -.74290943E+03  d E =-.742909E+03
  39 F= -.74292424E+03 E0= -.74292424E+03  d E =-.742924E+03
  40 F= -.74292606E+03 E0= -.74292606E+03  d E =-.742926E+03
  41 F= -.74296468E+03 E0= -.74296468E+03  d E =-.742965E+03
  42 F= -.74293049E+03 E0= -.74293049E+03  d E =-.742930E+03
  43 F= -.74301030E+03 E0= -.74301030E+03  d E =-.743010E+03
  44 F= -.74304153E+03 E0= -.74304153E+03  d E =-.743042E+03
  45 F= -.74307156E+03 E0= -.74307156E+03  d E =-.743072E+03
  46 F= -.74305510E+03 E0= -.74305510E+03  d E =-.743055E+03
  47 F= -.74306406E+03 E0= -.74306406E+03  d E =-.743064E+03
  48 F= -.74304908E+03 E0= -.74304908E+03  d E =-.743049E+03
  49 F= -.74311895E+03 E0= -.74311895E+03  d E =-.743119E+03
  50 F= -.74304866E+03 E0= -.74304866E+03  d E =-.743049E+03
  51 F= -.74318439E+03 E0= -.74318439E+03  d E =-.743184E+03
  52 F= -.74313827E+03 E0= -.74313827E+03  d E =-.743138E+03
  53 F= -.74320879E+03 E0= -.74320879E+03  d E =-.743209E+03
  54 F= -.74323900E+03 E0= -.74323900E+03  d E =-.743239E+03
  55 F= -.74327294E+03 E0= -.74327294E+03  d E =-.743273E+03
  56 F= -.74325931E+03 E0= -.74325931E+03  d E =-.743259E+03
  57 F= -.74327809E+03 E0= -.74327809E+03  d E =-.743278E+03
  58 F= -.74318445E+03 E0= -.74318445E+03  d E =-.743184E+03
  59 F= -.74331009E+03 E0= -.74331009E+03  d E =-.743310E+03
   1 F= -.74331009E+03 E0= -.74331009E+03  d E =-.117916E-23

       N       E                     dE             d eps       ncg     rms          rms(c)
DAV:   1    -0.743310100913E+03   -0.74331E+03   -0.27877E-04   360   0.899E-02    0.223E-02
DAV:   2    -0.743310103556E+03   -0.26422E-05   -0.10039E-04   320   0.400E-02    0.157E-02
DAV:   3    -0.743310093783E+03    0.97722E-05   -0.56272E-05   320   0.315E-02    0.521E-03
DAV:   4    -0.743310089884E+03    0.38994E-05   -0.14634E-05   320   0.164E-02
   1 F= -.74331009E+03 E0= -.74331009E+03  d E =-.117916E-23

  free  energy   TOTEN  =      -743.31008988 eV
  energy  without entropy=     -743.31008988  energy(sigma->0) =     -743.31008988
```

It has 2 holes more than the nominal charges would give. It started from the atoms of charge 0, with that cation's neighbours drawn in. In 61 steps F fell by 5.81 eV, E0 ended at −743.3101 eV, and the largest force ended at 0.505 eV/Å. The relaxation hadn't ended, with about 0.18 eV still to gain, so the energy is an upper bound. Its electrons are even in number, and this run had no unpaired spins.

Its atoms are Li 1, B 2 to 13, O 14 to 19, F 20 to 67 and Sn 68 to 78. These are the relaxed atoms nearest to the defect, and any others that moved far.

| Atom | From the defect (Å) | Offset x, y, z (Å) | Moved (Å) |
|---|---|---|---|
| Li1 (the defect's) | 0.00 | 0.00 0.00 0.00 | 1.08 |
| F61 | 1.90 | 0.51 1.01 −1.52 | 0.29 |
| F46 | 1.93 | −1.86 −0.46 −0.19 | 1.48 |
| F62 | 1.95 | 1.48 −1.18 −0.46 | 0.27 |
| F64 | 2.21 | 1.25 1.35 1.23 | 0.32 |
| F57 | 2.78 | 0.92 −1.24 2.32 | 0.20 |
| F44 | 2.93 | −1.61 2.44 0.19 | 0.13 |
| F67 | 3.00 | −1.12 −2.58 1.06 | 0.29 |
| B12 | 3.02 | 1.38 0.67 −2.60 | 0.28 |
| F63 | 3.10 | −0.83 −2.42 −1.76 | 0.46 |
| O19 | 3.40 | 1.02 −0.60 −3.18 | 0.22 |
| F66 | 3.44 | 2.70 0.57 −2.05 | 0.32 |
| B13 | 3.46 | 1.62 2.58 1.64 | 0.54 |
| Sn74 | 3.51 | −2.66 −1.97 −1.16 | 1.31 |
| F50 | 3.63 | −1.99 1.50 −2.64 | 1.38 |
| Sn71 | 3.71 | 3.70 −0.28 −0.08 | 0.39 |
| F48 | 3.87 | −3.33 1.44 1.35 | 0.32 |
| O17 | 4.13 | −3.04 −0.62 −2.72 | 0.52 |
| F65 | 4.15 | 1.36 1.71 −3.53 | 0.34 |
| B8 | 4.25 | −3.24 0.83 −2.63 | 0.43 |
| F60 | 4.50 | 3.57 2.73 −0.21 | 0.87 |
| F47 | 4.96 | −4.62 −1.57 −0.88 | 1.03 |
| F32 | 5.15 | −0.98 −4.88 1.32 | 0.33 |
| F30 | 5.26 | −0.76 5.19 −0.40 | 0.30 |

VASP's levels round the last filled one were these, in eV.

```
 k-point     1 :       0.2300    0.2700   -0.2500
  band No.  band energies     occupation
    276       0.4829      2.00000
    277       0.5349      2.00000
    278       0.6730      2.00000
    279       0.7732      2.00000
    280       0.8450      2.00000
    281       1.0420      2.00000
    282       4.7137      0.00000
    283       5.8298      0.00000
    284       5.9290      0.00000
    285       6.0116      0.00000
    286       6.1076      0.00000
    287       6.2731      0.00000
```

The mean potential at the atoms differs from the perfect cell's so that +0.357 eV is added to each, and the perfect cell's highest filled level, 1.199 eV, is taken away. The shares are from VASP's projections on the atoms.

| Band | Level (eV) | Filling | Atoms spanned | Largest shares |
|---|---|---|---|---|
| 281 | 0.20 | 1.00 | 8.4 | Sn68 26%, Sn75 18%, Sn69 6% |
| 282 | 3.87 | 0.00 | 4.1 | Sn74 46%, F60 10%, F46 8% |

VASP's potentials at the atoms were these, in eV.

```
       1 -28.1821       2 -33.1113       3 -32.8567       4 -33.0323       5 -32.9727
       6 -32.9939       7 -33.2634       8 -33.2028       9 -32.8147      10 -32.8852
      11 -33.1241      12 -32.9782      13 -33.7076      14 -76.8250      15 -76.7691
      16 -76.9568      17 -77.5573      18 -77.5366      19 -76.9908      20 -81.5888
      21 -82.2670      22 -81.6272      23 -81.5746      24 -81.7462      25 -81.7983
      26 -82.1013      27 -81.7510      28 -82.0403      29 -81.9616      30 -81.6406
      31 -81.7540      32 -81.8940      33 -81.7774      34 -82.3716      35 -81.6765
      36 -81.9290      37 -81.6588      38 -81.5958      39 -81.7392      40 -82.6337
      41 -81.6840      42 -81.7117      43 -81.6622      44 -81.5257      45 -81.9583
      46 -81.5542      47 -82.2496      48 -81.5774      49 -81.9626      50 -81.7555
      51 -82.9379      52 -82.1206      53 -81.7461      54 -81.5106      55 -81.5019
      56 -81.8357      57 -81.5401      58 -81.9566      59 -82.0659      60 -81.3999
      61 -81.8114      62 -81.3639      63 -82.2243      64 -83.3058      65 -81.6630
      66 -81.9931      67 -81.7089      68-109.6522      69-109.7025      70-109.6118
      71-109.8615      72-109.7226      73-109.8966      74-110.9469      75-109.9913
      76-109.7987      77-109.7449      78-109.6111
```

The point-charge model gives +0.164 eV for the images. Beyond 4.63 Å the 40 far atoms' potentials differ from the model's by +0.410 V, with a scatter of 0.203 V. So E_corr = 0.164 − (+1)(0.410) = −0.246 eV.

E_defect − E_perfect = −743.3101 − (−762.5301) = 19.220 eV.

With the second sampling of k the same atoms gave this.

```
   1 F= -.74330939E+03 E0= -.74330939E+03  d E =-.224960E-12
```

There the difference is −743.3094 − (−762.5034) = 19.194 eV. The error bar is √(0.026² + 0.203² + 0.182²), which is rounded to 0.28 eV.

Against the pure elements, with E_F = 0, E_f = 19.220 + (−0.246) + (−24.338) − (−2.315) + (+1)(0.896) = −2.15 ± 0.28 eV. It becomes −2.15 + (−1.65) − (−3.48) = −0.32 eV when F-rich and −2.15 + (0.00) − (−2.65) = 0.50 eV when F-poor.

##### Charge 0

VASP printed this energy after each step of the relaxation, in eV, and then these last iterations.

```
   1 F= -.73951275E+03 E0= -.73951131E+03  d E =-.287552E-02  mag=     1.0000
   1 F= -.74007312E+03 E0= -.74007301E+03  d E =-.740073E+03  mag=     1.0000
   2 F= -.73999423E+03 E0= -.73999423E+03  d E =-.739994E+03  mag=     1.0000
   3 F= -.74022325E+03 E0= -.74022325E+03  d E =-.740223E+03  mag=     1.0000
   4 F= -.73995094E+03 E0= -.73995094E+03  d E =-.739951E+03  mag=     1.0000
   5 F= -.74032150E+03 E0= -.74032150E+03  d E =-.740322E+03  mag=     1.0000
   6 F= -.74025127E+03 E0= -.74025127E+03  d E =-.740251E+03  mag=     1.0000
   7 F= -.74047787E+03 E0= -.74047787E+03  d E =-.740478E+03  mag=     1.0000
   8 F= -.74036273E+03 E0= -.74036273E+03  d E =-.740363E+03  mag=     1.0000
   9 F= -.74053186E+03 E0= -.74053186E+03  d E =-.740532E+03  mag=     1.0000
  10 F= -.74048426E+03 E0= -.74048426E+03  d E =-.740484E+03  mag=     1.0000
  11 F= -.74055821E+03 E0= -.74055821E+03  d E =-.740558E+03  mag=     1.0000
  12 F= -.74050519E+03 E0= -.74050519E+03  d E =-.740505E+03  mag=     1.0000
  13 F= -.74057603E+03 E0= -.74057603E+03  d E =-.740576E+03  mag=     1.0000
  14 F= -.74053044E+03 E0= -.74053044E+03  d E =-.740530E+03  mag=     1.0000
  15 F= -.74059862E+03 E0= -.74059862E+03  d E =-.740599E+03  mag=     1.0000
  16 F= -.74057594E+03 E0= -.74057594E+03  d E =-.740576E+03  mag=     1.0000
  17 F= -.74061289E+03 E0= -.74061289E+03  d E =-.740613E+03  mag=     1.0000
  18 F= -.74062042E+03 E0= -.74062042E+03  d E =-.740620E+03  mag=     1.0000
  19 F= -.74060682E+03 E0= -.74060682E+03  d E =-.740607E+03  mag=     1.0000
  20 F= -.74062678E+03 E0= -.74062678E+03  d E =-.740627E+03  mag=     1.0000
  21 F= -.74059879E+03 E0= -.74059879E+03  d E =-.740599E+03  mag=     1.0000
  22 F= -.74063495E+03 E0= -.74063495E+03  d E =-.740635E+03  mag=     1.0000
  23 F= -.74063962E+03 E0= -.74063962E+03  d E =-.740640E+03  mag=     1.0000
  24 F= -.74063213E+03 E0= -.74063213E+03  d E =-.740632E+03  mag=     1.0000
  25 F= -.74063945E+03 E0= -.74063945E+03  d E =-.740639E+03  mag=     1.0000
  26 F= -.74062739E+03 E0= -.74062739E+03  d E =-.740627E+03  mag=     1.0000
  27 F= -.74064148E+03 E0= -.74064148E+03  d E =-.740641E+03  mag=     1.0000
  28 F= -.74061924E+03 E0= -.74061924E+03  d E =-.740619E+03  mag=     1.0000
  29 F= -.74064077E+03 E0= -.74064077E+03  d E =-.740641E+03  mag=     1.0000
  30 F= -.74063953E+03 E0= -.74063953E+03  d E =-.740640E+03  mag=     1.0000
   1 F= -.74063958E+03 E0= -.74063958E+03  d E =-.104191E-37  mag=     1.0000

       N       E                     dE             d eps       ncg     rms          rms(c)
DAV:   1    -0.740639579854E+03   -0.74064E+03   -0.94844E-07   688   0.358E-03    0.636E-04
DAV:   2    -0.740639580251E+03   -0.39701E-06   -0.24910E-07   640   0.163E-03    0.734E-04
DAV:   3    -0.740639580323E+03   -0.72090E-07   -0.81951E-08   640   0.924E-04    0.866E-04
DAV:   4    -0.740639580312E+03    0.10965E-07   -0.37227E-08   640   0.589E-04
   1 F= -.74063958E+03 E0= -.74063958E+03  d E =-.104191E-37  mag=     1.0000

  free  energy   TOTEN  =      -740.63958031 eV
  energy  without entropy=     -740.63958031  energy(sigma->0) =     -740.63958031
```

It has 1 hole more than the nominal charges would give. It started from PET-MAD's structure, with the bonds round one or two ions bent to hold the extra charge, slightly shaken. In 32 steps F fell by 1.13 eV, E0 ended at −740.6396 eV, and the largest force ended at 0.198 eV/Å. The cell's moment is 1.00 μB.

Its atoms are Li 1, B 2 to 13, O 14 to 19, F 20 to 67 and Sn 68 to 78. These are the relaxed atoms nearest to the defect, and any others that moved far or hold much spin, with the moments that VASP found in their spheres.

| Atom | From the defect (Å) | Offset x, y, z (Å) | Moved (Å) | Moment (μB) |
|---|---|---|---|---|
| Li1 (the defect's) | 0.00 | 0.00 0.00 0.00 | 0.51 | 0.00 |
| F46 | 2.00 | −1.96 −0.39 −0.08 | 0.16 | 0.03 |
| F63 | 2.01 | 0.01 −1.39 −1.44 | 0.49 | 0.07 |
| F67 | 2.03 | 0.13 −1.55 1.30 | 0.29 | 0.00 |
| F50 | 2.06 | −0.59 1.29 −1.49 | 0.29 | 0.00 |
| F62 | 2.39 | 2.35 −0.40 −0.23 | 0.28 | 0.00 |
| F61 | 3.02 | 1.81 2.07 −1.25 | 0.16 | 0.00 |
| Sn74 | 3.12 | −2.12 −1.60 −1.65 | 0.29 | 0.46 |
| B8 | 3.19 | −1.79 1.45 −2.21 | 0.20 | 0.00 |
| B5 | 3.25 | 0.88 −2.71 1.57 | 0.16 | 0.00 |
| F48 | 3.31 | −1.98 2.16 1.54 | 0.11 | 0.00 |
| Sn78 | 3.37 | 2.18 −1.72 −1.91 | 0.23 | 0.01 |
| F57 | 3.41 | 2.17 −0.31 2.61 | 0.16 | 0.00 |
| F28 | 3.45 | 1.77 −2.93 0.46 | 0.06 | 0.00 |
| Sn71 | 4.39 | 4.36 0.34 0.34 | 0.35 | 0.00 |

VASP's levels round the last filled one were these, in eV.

```
 spin component 1
 k-point     1 :       0.2300    0.2700   -0.2500
  band No.  band energies     occupation
    277       0.3954      1.00000
    278       0.5607      1.00000
    279       0.7174      1.00000
    280       0.7958      1.00000
    281       0.8608      1.00000
    282       0.9152      1.00000
    283       5.8236      0.00000
    284       5.9169      0.00000
    285       6.0114      0.00000
    286       6.1621      0.00000
    287       6.3093      0.00000
    288       6.3746      0.00000
 spin component 2
 k-point     1 :       0.2300    0.2700   -0.2500
  band No.  band energies     occupation
    276       0.3544      1.00000
    277       0.4488      1.00000
    278       0.6572      1.00000
    279       0.7420      1.00000
    280       0.8542      1.00000
    281       0.9116      1.00000
    282       2.0054      0.00000
    283       5.8433      0.00000
    284       5.9353      0.00000
    285       6.0263      0.00000
    286       6.1722      0.00000
    287       6.3426      0.00000
```

The mean potential at the atoms differs from the perfect cell's so that +0.289 eV is added to each, and the perfect cell's highest filled level, 1.199 eV, is taken away. The shares are from VASP's projections on the atoms.

| Spin | Band | Level (eV) | Filling | Atoms spanned | Largest shares |
|---|---|---|---|---|---|
| up | 282 | 0.00 | 1.00 | 14.4 | Sn70 16%, Sn68 13%, Sn75 10% |
| up | 283 | 4.91 | 0.00 | 10.8 | Sn75 18%, Sn68 17%, Sn78 12% |
| down | 281 | 0.00 | 1.00 | 13.5 | Sn70 18%, Sn68 12%, Sn75 9% |
| down | 282 | 1.09 | 0.00 | 3 | Sn74 56%, O17 8%, F63 8% |

E_defect − E_perfect = −740.6396 − (−762.5301) = 21.891 eV.

With the second sampling of k the same atoms gave this.

```
   1 F= -.74062153E+03 E0= -.74062153E+03  d E =-.821416E-18  mag=     1.0000
```

There the difference is −740.6215 − (−762.5034) = 21.882 eV. The error bar is √(0.009² + 0.008²), which is rounded to 0.01 eV.

Against the pure elements, with E_F = 0, E_f = 21.891 + (−24.338) − (−2.315) = −0.13 ± 0.01 eV. It becomes −0.13 + (−1.65) − (−3.48) = 1.70 eV when F-rich and −0.13 + (0.00) − (−2.65) = 2.52 eV when F-poor.

##### Charge −1

VASP printed this energy after each step of the relaxation, in eV, and then these last iterations.

```
   1 F= -.73843581E+03 E0= -.73843581E+03  d E =-.133999E-27
   1 F= -.73857267E+03 E0= -.73857267E+03  d E =-.738573E+03
   2 F= -.73866203E+03 E0= -.73866203E+03  d E =-.738662E+03
   3 F= -.73866880E+03 E0= -.73866880E+03  d E =-.738669E+03
   4 F= -.73774370E+03 E0= -.73774370E+03  d E =-.737744E+03
   5 F= -.73903730E+03 E0= -.73903730E+03  d E =-.739037E+03
   6 F= -.73902324E+03 E0= -.73902324E+03  d E =-.739023E+03
   7 F= -.73885062E+03 E0= -.73885062E+03  d E =-.738851E+03
   8 F= -.73917843E+03 E0= -.73917843E+03  d E =-.739178E+03
   9 F= -.73903419E+03 E0= -.73903419E+03  d E =-.739034E+03
  10 F= -.73922396E+03 E0= -.73922396E+03  d E =-.739224E+03
  11 F= -.73914141E+03 E0= -.73914141E+03  d E =-.739141E+03
  12 F= -.73924446E+03 E0= -.73924446E+03  d E =-.739244E+03
  13 F= -.73922309E+03 E0= -.73922309E+03  d E =-.739223E+03
  14 F= -.73925756E+03 E0= -.73925756E+03  d E =-.739258E+03
  15 F= -.73923478E+03 E0= -.73923478E+03  d E =-.739235E+03
  16 F= -.73926421E+03 E0= -.73926421E+03  d E =-.739264E+03
  17 F= -.73926284E+03 E0= -.73926284E+03  d E =-.739263E+03
  18 F= -.73926197E+03 E0= -.73926197E+03  d E =-.739262E+03
  19 F= -.73925389E+03 E0= -.73925389E+03  d E =-.739254E+03
  20 F= -.73925825E+03 E0= -.73925825E+03  d E =-.739258E+03
  21 F= -.73923490E+03 E0= -.73923490E+03  d E =-.739235E+03
  22 F= -.73927186E+03 E0= -.73927186E+03  d E =-.739272E+03
  23 F= -.73928373E+03 E0= -.73928373E+03  d E =-.739284E+03
  24 F= -.73927889E+03 E0= -.73927889E+03  d E =-.739279E+03
  25 F= -.73928741E+03 E0= -.73928741E+03  d E =-.739287E+03
  26 F= -.73926362E+03 E0= -.73926362E+03  d E =-.739264E+03
  27 F= -.73929214E+03 E0= -.73929214E+03  d E =-.739292E+03
  28 F= -.73929588E+03 E0= -.73929588E+03  d E =-.739296E+03
  29 F= -.73929185E+03 E0= -.73929185E+03  d E =-.739292E+03
  30 F= -.73929631E+03 E0= -.73929631E+03  d E =-.739296E+03
  31 F= -.73928793E+03 E0= -.73928793E+03  d E =-.739288E+03
  32 F= -.73929827E+03 E0= -.73929827E+03  d E =-.739298E+03
  33 F= -.73927853E+03 E0= -.73927853E+03  d E =-.739279E+03
  34 F= -.73929709E+03 E0= -.73929709E+03  d E =-.739297E+03
  35 F= -.73925389E+03 E0= -.73925389E+03  d E =-.739254E+03
   1 F= -.73929712E+03 E0= -.73929712E+03  d E =-.260714E-41

       N       E                     dE             d eps       ncg     rms          rms(c)
...
DAV:   7    -0.739299746597E+03    0.82796E-02   -0.25758E-02   672   0.718E-01    0.420E-01
DAV:   8    -0.739299015791E+03    0.73081E-03   -0.75954E-02   712   0.113E+00    0.347E-01
DAV:   9    -0.739297330182E+03    0.16856E-02   -0.14447E-02   672   0.482E-01    0.215E-01
DAV:  10    -0.739297258566E+03    0.71616E-04   -0.12040E-02   568   0.315E-01    0.843E-02
DAV:  11    -0.739297152985E+03    0.10558E-03   -0.22714E-03   640   0.226E-01    0.538E-02
DAV:  12    -0.739297120274E+03    0.32711E-04   -0.40778E-04   400   0.832E-02
   1 F= -.73929712E+03 E0= -.73929712E+03  d E =-.260714E-41

  free  energy   TOTEN  =      -739.29712027 eV
  energy  without entropy=     -739.29712027  energy(sigma->0) =     -739.29712027
```

At this charge every ion could keep its nominal one. It started from the perfect crystal's positions, slightly shaken. In 37 steps F fell by 0.86 eV, E0 ended at −739.2971 eV, and the largest force ended at 0.126 eV/Å. Its electrons are even in number, and this run had no unpaired spins.

Its atoms are Li 1, B 2 to 13, O 14 to 19, F 20 to 67 and Sn 68 to 78. These are the relaxed atoms nearest to the defect, and any others that moved far.

| Atom | From the defect (Å) | Offset x, y, z (Å) | Moved (Å) |
|---|---|---|---|
| Li1 (the defect's) | 0.00 | 0.00 0.00 0.00 | 0.64 |
| F63 | 1.88 | 0.41 −1.29 −1.32 | 0.29 |
| F46 | 1.92 | −1.86 −0.46 −0.18 | 0.21 |
| F50 | 2.05 | −0.39 1.29 −1.54 | 0.23 |
| F67 | 2.05 | 0.32 −1.47 1.39 | 0.36 |
| F62 | 2.85 | 2.82 −0.40 −0.16 | 0.06 |
| F48 | 3.10 | −1.64 2.12 1.56 | 0.21 |
| B8 | 3.12 | −1.59 1.48 −2.24 | 0.12 |
| F61 | 3.13 | 2.07 2.03 −1.18 | 0.13 |
| Sn74 | 3.18 | −1.87 −1.78 −1.86 | 0.06 |
| B5 | 3.27 | 1.06 −2.64 1.62 | 0.25 |
| F45 | 3.42 | −2.57 1.87 −1.26 | 0.07 |
| F41 | 3.44 | −2.26 −0.36 2.58 | 0.08 |
| F44 | 3.46 | −0.14 3.43 0.45 | 0.13 |
| F32 | 4.15 | 0.24 −3.77 1.72 | 0.42 |

VASP's levels round the last filled one were these, in eV.

```
 k-point     1 :       0.2300    0.2700   -0.2500
  band No.  band energies     occupation
    277       0.5108      2.00000
    278       0.6190      2.00000
    279       0.6821      2.00000
    280       0.9012      2.00000
    281       1.0040      2.00000
    282       1.0407      2.00000
    283       5.9074      0.00000
    284       5.9783      0.00000
    285       6.0596      0.00000
    286       6.0854      0.00000
    287       6.1914      0.00000
    288       6.3376      0.00000
```

The mean potential at the atoms differs from the perfect cell's so that +0.261 eV is added to each, and the perfect cell's highest filled level, 1.199 eV, is taken away. The shares are from VASP's projections on the atoms.

| Band | Level (eV) | Filling | Atoms spanned | Largest shares |
|---|---|---|---|---|
| 282 | 0.10 | 1.00 | 8.5 | Sn78 29%, Sn74 14%, Sn73 7% |
| 283 | 4.97 | 0.00 | 12.7 | Sn68 19%, Sn69 12%, Sn76 8% |

VASP's potentials at the atoms were these, in eV.

```
       1 -28.3628       2 -33.1104       3 -32.9664       4 -32.9759       5 -32.9714
       6 -33.1068       7 -33.0329       8 -32.8746       9 -33.0628      10 -33.0734
      11 -32.9850      12 -32.8699      13 -33.0813      14 -77.0257      15 -76.7875
      16 -77.0227      17 -76.8824      18 -77.0296      19 -76.8286      20 -81.6623
      21 -82.0501      22 -81.7119      23 -81.7905      24 -81.7738      25 -81.8141
      26 -82.0209      27 -81.9629      28 -81.7526      29 -81.6641      30 -81.2603
      31 -81.5924      32 -81.5627      33 -81.8613      34 -82.0413      35 -81.9610
      36 -81.7512      37 -82.0065      38 -81.6948      39 -81.6985      40 -81.8175
      41 -81.8126      42 -82.0352      43 -82.0050      44 -81.7710      45 -81.7170
      46 -81.3300      47 -81.6524      48 -81.8443      49 -81.6331      50 -81.6106
      51 -82.0905      52 -81.7024      53 -81.9344      54 -81.6743      55 -81.7745
      56 -81.8319      57 -81.7649      58 -82.0541      59 -81.9474      60 -81.8175
      61 -81.2836      62 -81.4255      63 -81.3130      64 -81.7410      65 -81.7434
      66 -82.1093      67 -81.7973      68-109.8797      69-110.0194      70-109.5126
      71-109.8064      72-109.8030      73-109.9693      74-109.5883      75-109.7972
      76-109.8067      77-109.9903      78-109.4461
```

The point-charge model gives +0.164 eV for the images. Beyond 4.63 Å the 42 far atoms' potentials differ from the model's by +0.253 V, with a scatter of 0.092 V. So E_corr = 0.164 − (−1)(0.253) = +0.417 eV.

E_defect − E_perfect = −739.2971 − (−762.5301) = 23.233 eV.

With the second sampling of k the same atoms gave this.

```
   1 F= -.73927186E+03 E0= -.73927186E+03  d E =-.172572E-25
```

There the difference is −739.2719 − (−762.5034) = 23.232 eV. The error bar is √(0.002² + 0.092² + 0.007²), which is rounded to 0.09 eV.

Against the pure elements, with E_F = 0, E_f = 23.233 + (0.417) + (−24.338) − (−2.315) + (−1)(0.896) = 0.73 ± 0.09 eV. It becomes 0.73 + (−1.65) − (−3.48) = 2.56 eV when F-rich and 0.73 + (0.00) − (−2.65) = 3.38 eV when F-poor.

##### Its transition levels

Its lowest states cross where E_F = (0.73 − (−2.15))/2 = 1.44 eV, from +1 to −1.

#### The Si-on-B substitute, on site B2

##### Charge +1

VASP printed this energy after each step of the relaxation, in eV, and then these last iterations.

```
   1 F= -.76496674E+03 E0= -.76496674E+03  d E =-.393255E-32
   1 F= -.76756943E+03 E0= -.76756943E+03  d E =-.767569E+03
   2 F= -.76507161E+03 E0= -.76507161E+03  d E =-.765072E+03
   3 F= -.76781863E+03 E0= -.76781863E+03  d E =-.767819E+03
   4 F= -.76716491E+03 E0= -.76716491E+03  d E =-.767165E+03
   5 F= -.76773002E+03 E0= -.76773002E+03  d E =-.767730E+03
   6 F= -.76796323E+03 E0= -.76796323E+03  d E =-.767963E+03
   7 F= -.76796850E+03 E0= -.76796850E+03  d E =-.767968E+03
   8 F= -.76788146E+03 E0= -.76788146E+03  d E =-.767881E+03
   9 F= -.76803268E+03 E0= -.76803268E+03  d E =-.768033E+03
  10 F= -.76796163E+03 E0= -.76796163E+03  d E =-.767962E+03
  11 F= -.76805031E+03 E0= -.76805031E+03  d E =-.768050E+03
  12 F= -.76801672E+03 E0= -.76801672E+03  d E =-.768017E+03
  13 F= -.76806599E+03 E0= -.76806599E+03  d E =-.768066E+03
  14 F= -.76805569E+03 E0= -.76805569E+03  d E =-.768056E+03
  15 F= -.76805994E+03 E0= -.76805994E+03  d E =-.768060E+03
  16 F= -.76802668E+03 E0= -.76802668E+03  d E =-.768027E+03
  17 F= -.76806654E+03 E0= -.76806654E+03  d E =-.768067E+03
  18 F= -.76804671E+03 E0= -.76804671E+03  d E =-.768047E+03
  19 F= -.76805590E+03 E0= -.76805590E+03  d E =-.768056E+03
  20 F= -.76800798E+03 E0= -.76800798E+03  d E =-.768008E+03
   1 F= -.76805589E+03 E0= -.76805589E+03  d E =-.219779E-28

       N       E                     dE             d eps       ncg     rms          rms(c)
...
DAV:   6    -0.768067847733E+03   -0.17355E-02   -0.11501E-01   648   0.995E-01    0.885E-01
DAV:   7    -0.768054985480E+03    0.12862E-01   -0.82987E-02   784   0.105E+00    0.134E-01
DAV:   8    -0.768056481084E+03   -0.14956E-02   -0.20980E-02   736   0.450E-01    0.198E-01
DAV:   9    -0.768056032730E+03    0.44835E-03   -0.18104E-03   672   0.182E-01    0.119E-01
DAV:  10    -0.768055932149E+03    0.10058E-03   -0.33025E-03   576   0.185E-01    0.567E-02
DAV:  11    -0.768055889329E+03    0.42819E-04   -0.33268E-04   384   0.988E-02
   1 F= -.76805589E+03 E0= -.76805589E+03  d E =-.219779E-28

  free  energy   TOTEN  =      -768.05588933 eV
  energy  without entropy=     -768.05588933  energy(sigma->0) =     -768.05588933
```

At this charge every ion could keep its nominal one. It started from the perfect crystal's positions, slightly shaken. In 22 steps F fell by 3.09 eV, E0 ended at −768.0559 eV, and the largest force ended at 0.278 eV/Å. Its electrons are even in number, and this run had no unpaired spins.

Its atoms are B 1 to 11, O 12 to 17, F 18 to 65, Si 66 and Sn 67 to 78. These are the relaxed atoms nearest to the defect, and any others that moved far.

| Atom | From the defect (Å) | Offset x, y, z (Å) | Moved (Å) |
|---|---|---|---|
| Si66 (the defect's) | 0.00 | 0.00 0.00 0.00 | 0.14 |
| F57 | 1.57 | −1.02 1.16 −0.31 | 0.28 |
| F54 | 1.58 | −0.79 −1.36 0.08 | 0.26 |
| F50 | 1.58 | 0.99 −0.11 −1.23 | 0.12 |
| O17 | 1.59 | 0.78 0.18 1.37 | 0.15 |
| B10 | 2.73 | 1.22 1.44 1.97 | 0.13 |
| F63 | 2.93 | 1.23 2.47 1.01 | 0.06 |
| F48 | 3.27 | −1.99 1.18 2.30 | 0.06 |
| F51 | 3.30 | −1.17 −1.48 −2.70 | 0.10 |
| F61 | 3.35 | −1.00 −1.30 2.92 | 0.10 |
| F53 | 3.48 | −0.42 1.84 −2.92 | 0.06 |
| Sn77 | 3.53 | 1.06 −2.09 2.64 | 0.43 |
| F52 | 3.55 | 1.77 2.49 −1.81 | 0.04 |
| F59 | 3.56 | 0.39 1.83 3.03 | 0.13 |

VASP's levels round the last filled one were these, in eV.

```
 k-point     1 :       0.2300    0.2700   -0.2500
  band No.  band energies     occupation
    283       0.9918      2.00000
    284       1.0803      2.00000
    285       1.2129      2.00000
    286       1.3469      2.00000
    287       1.3786      2.00000
    288       1.4282      2.00000
    289       6.3078      0.00000
    290       6.3762      0.00000
    291       6.4946      0.00000
    292       6.5385      0.00000
    293       6.5781      0.00000
    294       6.6649      0.00000
```

The mean potential at the atoms differs from the perfect cell's so that −0.099 eV is added to each, and the perfect cell's highest filled level, 1.199 eV, is taken away. The shares are from VASP's projections on the atoms.

| Band | Level (eV) | Filling | Atoms spanned | Largest shares |
|---|---|---|---|---|
| 288 | 0.13 | 1.00 | 16.5 | Sn68 14%, Sn73 12%, Sn67 9% |
| 289 | 5.01 | 0.00 | 15.3 | Sn75 13%, Sn77 12%, Sn71 9% |

VASP's potentials at the atoms were these, in eV.

```
       1 -32.5600       2 -32.5796       3 -32.4630       4 -32.6629       5 -32.7104
       6 -32.5066       7 -32.5703       8 -32.4627       9 -32.3661      10 -32.8085
      11 -32.6708      12 -76.4408      13 -76.4502      14 -76.4425      15 -76.4271
      16 -76.6476      17 -77.0460      18 -81.3690      19 -81.3346      20 -80.8588
      21 -81.2458      22 -81.3203      23 -81.2959      24 -81.7827      25 -81.6757
      26 -81.8174      27 -81.2456      28 -81.1814      29 -81.3318      30 -81.3843
      31 -81.1881      32 -81.5884      33 -81.4994      34 -81.1995      35 -81.8794
      36 -81.1500      37 -81.1903      38 -81.3762      39 -81.4040      40 -81.6091
      41 -81.5151      42 -81.2166      43 -81.3595      44 -81.1442      45 -81.4797
      46 -81.2061      47 -81.3482      48 -81.7139      49 -81.8054      50 -82.8599
      51 -81.1845      52 -81.2949      53 -81.1825      54 -82.7100      55 -81.1135
      56 -81.2851      57 -82.7715      58 -81.4316      59 -81.4364      60 -80.9848
      61 -81.1795      62 -81.3307      63 -81.4652      64 -81.7990      65 -81.6017
      66 -91.0441      67-109.0990      68-109.2551      69-109.1874      70-109.3251
      71-109.1686      72-109.2685      73-109.1530      74-109.3824      75-109.2019
      76-109.4383      77-109.3749      78-109.3307
```

The point-charge model gives +0.164 eV for the images. Beyond 4.63 Å the 44 far atoms' potentials differ from the model's by −0.062 V, with a scatter of 0.137 V. So E_corr = 0.164 − (+1)(−0.062) = +0.226 eV.

E_defect − E_perfect = −768.0559 − (−762.5301) = −5.526 eV.

With the second sampling of k the same atoms gave this.

```
   1 F= -.76802996E+03 E0= -.76802996E+03  d E =-.179249E-12
```

There the difference is −768.0300 − (−762.5034) = −5.527 eV. The error bar is √(0.001² + 0.137² + 0.017²), which is rounded to 0.14 eV.

Against the pure elements, with E_F = 0, E_f = −5.526 + (0.226) + (−7.321) − (−8.703) + (+1)(0.896) = −3.02 ± 0.14 eV. It becomes −3.02 + (−3.25) − (−4.93) = −1.35 eV when F-rich and −3.02 + (−0.78) − (−1.63) = −2.17 eV when F-poor.

##### Charge 0

VASP printed this energy after each step of the relaxation, in eV, and then these last iterations.

```
   1 F= -.76068930E+03 E0= -.76068930E+03  d E =-.333653E-13  mag=     1.0000
   1 F= -.76135006E+03 E0= -.76135006E+03  d E =-.761350E+03  mag=     1.0000
   2 F= -.76157490E+03 E0= -.76157490E+03  d E =-.761575E+03  mag=     1.0000
   3 F= -.76028548E+03 E0= -.76028548E+03  d E =-.760285E+03  mag=     1.0000
   4 F= -.76201171E+03 E0= -.76201171E+03  d E =-.762012E+03  mag=     1.0000
   5 F= -.76201419E+03 E0= -.76201419E+03  d E =-.762014E+03  mag=     1.0000
   6 F= -.76167552E+03 E0= -.76167552E+03  d E =-.761676E+03  mag=     1.0000
   7 F= -.76233395E+03 E0= -.76233395E+03  d E =-.762334E+03  mag=     1.0000
   8 F= -.76200226E+03 E0= -.76200226E+03  d E =-.762002E+03  mag=     1.0000
   9 F= -.76242631E+03 E0= -.76242631E+03  d E =-.762426E+03  mag=     1.0000
  10 F= -.76236594E+03 E0= -.76236594E+03  d E =-.762366E+03  mag=     1.0000
  11 F= -.76248028E+03 E0= -.76248028E+03  d E =-.762480E+03  mag=     1.0000
  12 F= -.76248623E+03 E0= -.76248623E+03  d E =-.762486E+03  mag=     1.0000
  13 F= -.76242823E+03 E0= -.76242823E+03  d E =-.762428E+03  mag=     1.0000
  14 F= -.76249929E+03 E0= -.76249929E+03  d E =-.762499E+03  mag=     1.0000
  15 F= -.76241837E+03 E0= -.76241837E+03  d E =-.762418E+03  mag=     1.0000
  16 F= -.76253590E+03 E0= -.76253590E+03  d E =-.762536E+03  mag=     1.0000
  17 F= -.76249908E+03 E0= -.76249908E+03  d E =-.762499E+03  mag=     1.0000
  18 F= -.76253670E+03 E0= -.76253670E+03  d E =-.762537E+03  mag=     1.0000
  19 F= -.76252575E+03 E0= -.76252575E+03  d E =-.762526E+03  mag=     1.0000
  20 F= -.76252667E+03 E0= -.76252667E+03  d E =-.762527E+03  mag=     1.0000
  21 F= -.76250717E+03 E0= -.76250717E+03  d E =-.762507E+03  mag=     1.0000
  22 F= -.76249115E+03 E0= -.76249115E+03  d E =-.762491E+03  mag=     1.0000
  23 F= -.76246550E+03 E0= -.76246550E+03  d E =-.762465E+03  mag=     1.0000
   1 F= -.76249119E+03 E0= -.76249119E+03  d E =-.119051E-33  mag=     1.0000
   1 F= -.76253673E+03 E0= -.76253673E+03  d E =-.743671E-17  mag=     1.0000

       N       E                     dE             d eps       ncg     rms          rms(c)
DAV:   1    -0.762536725262E+03   -0.76254E+03   -0.50205E-05   688   0.221E-02    0.460E-03
DAV:   2    -0.762536727103E+03   -0.18413E-05   -0.14218E-05   704   0.138E-02    0.444E-03
DAV:   3    -0.762536727941E+03   -0.83779E-06   -0.58799E-06   704   0.750E-03    0.573E-03
DAV:   4    -0.762536728553E+03   -0.61205E-06   -0.23510E-06   688   0.549E-03
   1 F= -.76253673E+03 E0= -.76253673E+03  d E =-.743671E-17  mag=     1.0000

  free  energy   TOTEN  =      -762.53672855 eV
  energy  without entropy=     -762.53672855  energy(sigma->0) =     -762.53672855
```

It has 1 electron more than the nominal charges would give. It started from PET-MAD's structure, with the bonds round one or two ions bent to hold the extra charge, slightly shaken. In 26 steps F fell by 1.85 eV, E0 ended at −762.5367 eV, and the largest force ended at 0.558 eV/Å. The cell's moment is 1.00 μB.

Its atoms are B 1 to 11, O 12 to 17, F 18 to 65, Si 66 and Sn 67 to 78. These are the relaxed atoms nearest to the defect, and any others that moved far or hold much spin, with the moments that VASP found in their spheres.

| Atom | From the defect (Å) | Offset x, y, z (Å) | Moved (Å) | Moment (μB) |
|---|---|---|---|---|
| Si66 (the defect's) | 0.00 | 0.00 0.00 0.00 | 0.19 | 0.00 |
| F54 | 1.57 | −0.94 −1.26 0.07 | 0.41 | 0.01 |
| O17 | 1.58 | 0.79 0.24 1.34 | 0.20 | 0.01 |
| F50 | 1.59 | 0.99 −0.20 −1.23 | 0.15 | 0.00 |
| F57 | 1.59 | −0.93 1.23 −0.40 | 0.29 | 0.00 |
| B10 | 2.74 | 1.28 1.48 1.91 | 0.15 | 0.00 |
| F63 | 2.98 | 1.32 2.50 0.94 | 0.06 | 0.00 |
| F48 | 3.11 | −1.87 1.16 2.20 | 0.16 | 0.00 |
| F51 | 3.28 | −1.13 −1.44 −2.73 | 0.14 | 0.00 |
| F61 | 3.29 | −0.93 −1.41 2.82 | 0.15 | 0.00 |
| F53 | 3.48 | −0.26 1.80 −2.97 | 0.12 | 0.00 |
| Sn77 | 3.49 | 1.21 −2.28 2.35 | 0.44 | 0.25 |
| F59 | 3.58 | 0.48 1.91 2.99 | 0.21 | 0.00 |
| F52 | 3.59 | 1.93 2.41 −1.83 | 0.15 | 0.00 |
| Sn72 | 3.67 | 1.78 −3.04 −1.04 | 0.38 | 0.19 |
| Sn76 | 3.89 | −0.58 3.48 −1.62 | 0.41 | 0.00 |
| Sn68 | 4.42 | −2.83 −3.11 −1.35 | 0.36 | 0.00 |

VASP's levels round the last filled one were these, in eV.

```
 spin component 1
 k-point     1 :       0.2300    0.2700   -0.2500
  band No.  band energies     occupation
    284       1.0711      1.00000
    285       1.2254      1.00000
    286       1.3768      1.00000
    287       1.4391      1.00000
    288       1.5317      1.00000
    289       4.6447      1.00000
    290       6.1564      0.00000
    291       6.2814      0.00000
    292       6.4971      0.00000
    293       6.5717      0.00000
    294       6.6298      0.00000
    295       6.6966      0.00000
 spin component 2
 k-point     1 :       0.2300    0.2700   -0.2500
  band No.  band energies     occupation
    283       0.8967      1.00000
    284       1.0808      1.00000
    285       1.2403      1.00000
    286       1.3856      1.00000
    287       1.4444      1.00000
    288       1.5387      1.00000
    289       5.8186      0.00000
    290       6.2308      0.00000
    291       6.3538      0.00000
    292       6.5277      0.00000
    293       6.5929      0.00000
    294       6.6692      0.00000
```

The mean potential at the atoms differs from the perfect cell's so that −0.114 eV is added to each, and the perfect cell's highest filled level, 1.199 eV, is taken away. The shares are from VASP's projections on the atoms.

| Spin | Band | Level (eV) | Filling | Atoms spanned | Largest shares |
|---|---|---|---|---|---|
| up | 287 | 0.13 | 1.00 | 18.7 | Sn73 14%, Sn75 10%, Sn68 6% |
| up | 288 | 0.22 | 1.00 | 10.2 | Sn67 21%, Sn71 18%, Sn78 9% |
| up | 289 | 3.33 | 1.00 | 3.4 | Sn77 42%, Sn72 33%, F37 4% |
| up | 290 | 4.84 | 0.00 | 10.8 | Sn77 22%, Sn70 13%, Sn75 11% |
| down | 287 | 0.13 | 1.00 | 19.7 | Sn73 13%, Sn75 9%, Sn67 7% |
| down | 288 | 0.23 | 1.00 | 10.1 | Sn67 21%, Sn71 18%, Sn78 9% |
| down | 289 | 4.51 | 0.00 | 3.8 | Sn77 36%, Sn72 36%, F37 4% |

E_defect − E_perfect = −762.5367 − (−762.5301) = −0.007 eV.

With the second sampling of k the same atoms gave this.

```
   1 F= -.76251874E+03 E0= -.76251874E+03  d E =-.237355E-11  mag=     1.0000
```

There the difference is −762.5187 − (−762.5034) = −0.015 eV. The error bar is √(0.009² + 0.006²), which is rounded to 0.01 eV.

Against the pure elements, with E_F = 0, E_f = −0.007 + (−7.321) − (−8.703) = 1.38 ± 0.01 eV. It becomes 1.38 + (−3.25) − (−4.93) = 3.05 eV when F-rich and 1.38 + (−0.78) − (−1.63) = 2.23 eV when F-poor.

##### Charge −1

VASP printed this energy after each step of the relaxation, in eV, and then these last iterations.

```
   1 F= -.75661277E+03 E0= -.75661277E+03  d E =-.215428E-11
   1 F= -.75698897E+03 E0= -.75698897E+03  d E =-.756989E+03
   2 F= -.75637961E+03 E0= -.75637961E+03  d E =-.756380E+03
   3 F= -.75721915E+03 E0= -.75721915E+03  d E =-.757219E+03
   4 F= -.75688094E+03 E0= -.75688094E+03  d E =-.756881E+03
   5 F= -.75733697E+03 E0= -.75733697E+03  d E =-.757337E+03
   6 F= -.75744341E+03 E0= -.75744341E+03  d E =-.757443E+03
   7 F= -.75726192E+03 E0= -.75726192E+03  d E =-.757262E+03
   8 F= -.75752212E+03 E0= -.75752212E+03  d E =-.757522E+03
   9 F= -.75747799E+03 E0= -.75747799E+03  d E =-.757478E+03
  10 F= -.75764674E+03 E0= -.75764674E+03  d E =-.757647E+03
  11 F= -.75757662E+03 E0= -.75757662E+03  d E =-.757577E+03
  12 F= -.75767885E+03 E0= -.75767885E+03  d E =-.757679E+03
  13 F= -.75762607E+03 E0= -.75762607E+03  d E =-.757626E+03
  14 F= -.75774980E+03 E0= -.75774980E+03  d E =-.757750E+03
  15 F= -.75775814E+03 E0= -.75775814E+03  d E =-.757758E+03
  16 F= -.75774196E+03 E0= -.75774196E+03  d E =-.757742E+03
  17 F= -.75776101E+03 E0= -.75776101E+03  d E =-.757761E+03
  18 F= -.75771429E+03 E0= -.75771429E+03  d E =-.757714E+03
  19 F= -.75786027E+03 E0= -.75786027E+03  d E =-.757860E+03
  20 F= -.75792077E+03 E0= -.75792077E+03  d E =-.757921E+03
  21 F= -.75779499E+03 E0= -.75779499E+03  d E =-.757795E+03
  22 F= -.75794488E+03 E0= -.75794488E+03  d E =-.757945E+03
  23 F= -.75795679E+03 E0= -.75795679E+03  d E =-.757957E+03
  24 F= -.75790923E+03 E0= -.75790923E+03  d E =-.757909E+03
  25 F= -.75798832E+03 E0= -.75798832E+03  d E =-.757988E+03
  26 F= -.75795579E+03 E0= -.75795579E+03  d E =-.757956E+03
  27 F= -.75800012E+03 E0= -.75800012E+03  d E =-.758000E+03
  28 F= -.75797679E+03 E0= -.75797679E+03  d E =-.757977E+03
  29 F= -.75800728E+03 E0= -.75800728E+03  d E =-.758007E+03
  30 F= -.75798361E+03 E0= -.75798361E+03  d E =-.757984E+03
  31 F= -.75800977E+03 E0= -.75800977E+03  d E =-.758010E+03
  32 F= -.75800704E+03 E0= -.75800704E+03  d E =-.758007E+03
  33 F= -.75800910E+03 E0= -.75800910E+03  d E =-.758009E+03
  34 F= -.75800085E+03 E0= -.75800085E+03  d E =-.758001E+03
  35 F= -.75800971E+03 E0= -.75800971E+03  d E =-.758010E+03
  36 F= -.75799227E+03 E0= -.75799227E+03  d E =-.757992E+03
   1 F= -.75799227E+03 E0= -.75799227E+03  d E =-.737592E-32
   1 F= -.75800975E+03 E0= -.75800975E+03  d E =-.193819E-26

       N       E                     dE             d eps       ncg     rms          rms(c)
...
DAV:   7    -0.758009990393E+03    0.39809E-02   -0.24125E-02   736   0.676E-01    0.157E-01
DAV:   8    -0.758010182076E+03   -0.19168E-03   -0.13408E-02   688   0.379E-01    0.157E-01
DAV:   9    -0.758009954218E+03    0.22786E-03   -0.14891E-03   648   0.153E-01    0.114E-01
DAV:  10    -0.758010066932E+03   -0.11271E-03   -0.64065E-03   592   0.282E-01    0.132E-01
DAV:  11    -0.758009804770E+03    0.26216E-03   -0.96509E-04   592   0.130E-01    0.799E-02
DAV:  12    -0.758009746426E+03    0.58343E-04   -0.12945E-03   552   0.122E-01
   1 F= -.75800975E+03 E0= -.75800975E+03  d E =-.193819E-26

  free  energy   TOTEN  =      -758.00974643 eV
  energy  without entropy=     -758.00974643  energy(sigma->0) =     -758.00974643
```

It has 2 electrons more than the nominal charges would give. It started from the neutral state's atoms. In 39 steps F fell by 1.40 eV, E0 ended at −758.0098 eV, and the largest force ended at 0.111 eV/Å. Its electrons are even in number, and this run had no unpaired spins.

Its atoms are B 1 to 11, O 12 to 17, F 18 to 65, Si 66 and Sn 67 to 78. These are the relaxed atoms nearest to the defect, and any others that moved far.

| Atom | From the defect (Å) | Offset x, y, z (Å) | Moved (Å) |
|---|---|---|---|
| Si66 (the defect's) | 0.00 | 0.00 0.00 0.00 | 0.49 |
| F57 | 1.67 | −0.85 1.37 −0.42 | 0.33 |
| O17 | 1.70 | 0.72 0.50 1.46 | 0.14 |
| F54 | 1.70 | −1.44 −0.63 0.65 | 0.92 |
| F50 | 1.83 | 1.29 0.63 −1.13 | 0.44 |
| Sn72 | 2.74 | 1.39 −2.20 −0.86 | 0.65 |
| B10 | 2.90 | 1.10 1.79 2.00 | 0.08 |
| F51 | 3.07 | −1.28 −0.96 −2.61 | 0.08 |
| F63 | 3.20 | 1.11 2.81 1.06 | 0.15 |
| Sn77 | 3.21 | 0.98 −1.49 2.67 | 0.26 |
| F61 | 3.48 | −1.06 −0.87 3.20 | 0.22 |
| F56 | 3.52 | 0.88 −1.50 −3.06 | 0.12 |
| F48 | 3.61 | −2.08 1.61 2.47 | 0.09 |
| F53 | 3.62 | −0.36 2.22 −2.84 | 0.17 |
| Sn76 | 3.94 | −0.69 3.66 −1.30 | 0.33 |
| Sn68 | 4.04 | −2.93 −2.51 −1.21 | 0.31 |
| F41 | 5.04 | 1.23 −4.89 0.05 | 0.31 |

VASP's levels round the last filled one were these, in eV.

```
 k-point     1 :       0.2300    0.2700   -0.2500
  band No.  band energies     occupation
    284       1.0046      2.00000
    285       1.1418      2.00000
    286       1.3393      2.00000
    287       1.4453      2.00000
    288       1.5237      2.00000
    289       3.5622      2.00000
    290       5.8876      0.00000
    291       6.2394      0.00000
    292       6.3719      0.00000
    293       6.4318      0.00000
    294       6.5329      0.00000
    295       6.5914      0.00000
```

The mean potential at the atoms differs from the perfect cell's so that −0.142 eV is added to each, and the perfect cell's highest filled level, 1.199 eV, is taken away. The shares are from VASP's projections on the atoms.

| Band | Level (eV) | Filling | Atoms spanned | Largest shares |
|---|---|---|---|---|
| 287 | 0.10 | 1.00 | 7.8 | Sn75 32%, Sn70 7%, Sn68 6% |
| 288 | 0.18 | 1.00 | 7.5 | Sn71 31%, Sn67 14%, F37 7% |
| 289 | 2.22 | 1.00 | 4.1 | Sn72 42%, Si66 22%, F54 9% |
| 290 | 4.55 | 0.00 | 5.2 | Sn72 33%, Sn77 28%, F56 4% |

VASP's potentials at the atoms were these, in eV.

```
       1 -32.4573       2 -32.7075       3 -32.7496       4 -32.7290       5 -32.5561
       6 -32.4698       7 -32.6070       8 -32.6430       9 -32.7017      10 -32.6504
      11 -32.5957      12 -76.5658      13 -76.6726      14 -76.4368      15 -76.5191
      16 -76.3059      17 -76.4756      18 -81.4229      19 -81.0434      20 -81.2688
      21 -81.2222      22 -81.4259      23 -81.2235      24 -81.5709      25 -81.6598
      26 -81.6066      27 -81.5189      28 -81.3814      29 -81.5358      30 -81.4002
      31 -81.4358      32 -81.8357      33 -81.6822      34 -81.2647      35 -81.2354
      36 -80.9142      37 -80.8236      38 -81.3484      39 -81.4211      40 -81.7191
      41 -81.1094      42 -81.4170      43 -81.3279      44 -81.3032      45 -81.3972
      46 -81.4275      47 -81.3232      48 -81.7624      49 -81.7899      50 -80.9583
      51 -81.5206      52 -81.1567      53 -81.0412      54 -80.7902      55 -81.3697
      56 -81.8590      57 -81.5278      58 -81.3496      59 -81.3859      60 -81.3268
      61 -81.4467      62 -81.3140      63 -81.3049      64 -81.7265      65 -81.6948
      66 -89.4636      67-109.1844      68-109.3709      69-109.4216      70-109.6331
      71-108.9971      72-108.5875      73-109.3406      74-109.5968      75-109.1102
      76-109.2452      77-109.4481      78-109.6338
```

The point-charge model gives +0.164 eV for the images. Beyond 4.63 Å the 44 far atoms' potentials differ from the model's by −0.161 V, with a scatter of 0.149 V. So E_corr = 0.164 − (−1)(−0.161) = +0.003 eV.

E_defect − E_perfect = −758.0098 − (−762.5301) = 4.520 eV.

With the second sampling of k the same atoms gave this.

```
   1 F= -.75798190E+03 E0= -.75798190E+03  d E =-.254957E-21
```

There the difference is −757.9819 − (−762.5034) = 4.521 eV. The error bar is √(0.001² + 0.149² + 0.006²), which is rounded to 0.15 eV.

Against the pure elements, with E_F = 0, E_f = 4.520 + (0.003) + (−7.321) − (−8.703) + (−1)(0.896) = 5.01 ± 0.15 eV. It becomes 5.01 + (−3.25) − (−4.93) = 6.68 eV when F-rich and 5.01 + (−0.78) − (−1.63) = 5.86 eV when F-poor.

##### Its transition levels

Its lowest states cross where E_F = (5.01 − (−3.02))/2 = 4.02 eV, from +1 to −1.

#### The H interstitial, from void 6

##### Charge +1, started as a proton on F

VASP printed this energy after each step of the relaxation, in eV, and then these last iterations.

```
   1 F= -.76600423E+03 E0= -.76600423E+03  d E =-.889437E-43
   1 F= -.76718998E+03 E0= -.76718998E+03  d E =-.767190E+03
   2 F= -.76742405E+03 E0= -.76742405E+03  d E =-.767424E+03
   3 F= -.76713229E+03 E0= -.76713229E+03  d E =-.767132E+03
   4 F= -.76781209E+03 E0= -.76781209E+03  d E =-.767812E+03
   5 F= -.76702642E+03 E0= -.76702642E+03  d E =-.767026E+03
   6 F= -.76793747E+03 E0= -.76793747E+03  d E =-.767937E+03
   7 F= -.76778716E+03 E0= -.76778716E+03  d E =-.767787E+03
   8 F= -.76802514E+03 E0= -.76802514E+03  d E =-.768025E+03
   9 F= -.76778953E+03 E0= -.76778953E+03  d E =-.767790E+03
  10 F= -.76808308E+03 E0= -.76808308E+03  d E =-.768083E+03
  11 F= -.76793150E+03 E0= -.76793150E+03  d E =-.767932E+03
  12 F= -.76811663E+03 E0= -.76811663E+03  d E =-.768117E+03
  13 F= -.76811355E+03 E0= -.76811355E+03  d E =-.768114E+03
  14 F= -.76810435E+03 E0= -.76810435E+03  d E =-.768104E+03
  15 F= -.76812190E+03 E0= -.76812190E+03  d E =-.768122E+03
  16 F= -.76809943E+03 E0= -.76809943E+03  d E =-.768099E+03
  17 F= -.76818417E+03 E0= -.76818417E+03  d E =-.768184E+03
  18 F= -.76823148E+03 E0= -.76823148E+03  d E =-.768231E+03
  19 F= -.76817755E+03 E0= -.76817755E+03  d E =-.768178E+03
  20 F= -.76825753E+03 E0= -.76825753E+03  d E =-.768258E+03
  21 F= -.76828981E+03 E0= -.76828981E+03  d E =-.768290E+03
  22 F= -.76830845E+03 E0= -.76830845E+03  d E =-.768308E+03
  23 F= -.76830569E+03 E0= -.76830569E+03  d E =-.768306E+03
  24 F= -.76831291E+03 E0= -.76831291E+03  d E =-.768313E+03
  25 F= -.76830817E+03 E0= -.76830817E+03  d E =-.768308E+03
  26 F= -.76831554E+03 E0= -.76831554E+03  d E =-.768316E+03
  27 F= -.76808610E+03 E0= -.76808610E+03  d E =-.768086E+03
  28 F= -.76841006E+03 E0= -.76841006E+03  d E =-.768410E+03
  29 F= -.76830798E+03 E0= -.76830798E+03  d E =-.768308E+03
  30 F= -.76845144E+03 E0= -.76845144E+03  d E =-.768451E+03
  31 F= -.76840860E+03 E0= -.76840860E+03  d E =-.768409E+03
  32 F= -.76848224E+03 E0= -.76848224E+03  d E =-.768482E+03
  33 F= -.76848945E+03 E0= -.76848945E+03  d E =-.768489E+03
  34 F= -.76847822E+03 E0= -.76847822E+03  d E =-.768478E+03
  35 F= -.76851027E+03 E0= -.76851027E+03  d E =-.768510E+03
  36 F= -.76852488E+03 E0= -.76852488E+03  d E =-.768525E+03
  37 F= -.76858310E+03 E0= -.76858310E+03  d E =-.768583E+03
  38 F= -.76854443E+03 E0= -.76854443E+03  d E =-.768544E+03
  39 F= -.76866122E+03 E0= -.76866122E+03  d E =-.768661E+03
  40 F= -.76872515E+03 E0= -.76872515E+03  d E =-.768725E+03
  41 F= -.76868709E+03 E0= -.76868709E+03  d E =-.768687E+03
  42 F= -.76886013E+03 E0= -.76886013E+03  d E =-.768860E+03
  43 F= -.76892150E+03 E0= -.76892150E+03  d E =-.768921E+03
  44 F= -.76889882E+03 E0= -.76889882E+03  d E =-.768899E+03
  45 F= -.76903114E+03 E0= -.76903114E+03  d E =-.769031E+03
  46 F= -.76896890E+03 E0= -.76896890E+03  d E =-.768969E+03
  47 F= -.76907542E+03 E0= -.76907542E+03  d E =-.769075E+03
  48 F= -.76906206E+03 E0= -.76906206E+03  d E =-.769062E+03
  49 F= -.76908976E+03 E0= -.76908976E+03  d E =-.769090E+03
  50 F= -.76905717E+03 E0= -.76905717E+03  d E =-.769057E+03
  51 F= -.76909989E+03 E0= -.76909989E+03  d E =-.769100E+03
  52 F= -.76909412E+03 E0= -.76909412E+03  d E =-.769094E+03
  53 F= -.76910484E+03 E0= -.76910484E+03  d E =-.769105E+03
  54 F= -.76909709E+03 E0= -.76909709E+03  d E =-.769097E+03
  55 F= -.76910893E+03 E0= -.76910893E+03  d E =-.769109E+03
  56 F= -.76909584E+03 E0= -.76909584E+03  d E =-.769096E+03
  57 F= -.76911181E+03 E0= -.76911181E+03  d E =-.769112E+03
  58 F= -.76910310E+03 E0= -.76910310E+03  d E =-.769103E+03
  59 F= -.76911336E+03 E0= -.76911336E+03  d E =-.769113E+03
   1 F= -.76911329E+03 E0= -.76911329E+03  d E =-.207711E-22

       N       E                     dE             d eps       ncg     rms          rms(c)
DAV:   1    -0.769113334630E+03   -0.76911E+03   -0.76579E-04   520   0.153E-01    0.414E-02
DAV:   2    -0.769113297695E+03    0.36936E-04   -0.20517E-04   320   0.720E-02    0.273E-02
DAV:   3    -0.769113321102E+03   -0.23407E-04   -0.63045E-04   496   0.824E-02    0.334E-02
DAV:   4    -0.769113289045E+03    0.32057E-04   -0.11184E-04   312   0.544E-02
   1 F= -.76911329E+03 E0= -.76911329E+03  d E =-.207711E-22

  free  energy   TOTEN  =      -769.11328905 eV
  energy  without entropy=     -769.11328905  energy(sigma->0) =     -769.11328905
```

At this charge every ion could keep its nominal one. It started from the perfect crystal's positions. In 61 steps F fell by 3.11 eV, E0 ended at −769.1133 eV, and the largest force ended at 0.085 eV/Å. Its electrons are even in number, and this run had no unpaired spins.

Its atoms are H 1, B 2 to 13, O 14 to 19, F 20 to 67 and Sn 68 to 79. These are the relaxed atoms nearest to the defect, and any others that moved far.

| Atom | From the defect (Å) | Offset x, y, z (Å) | Moved (Å) |
|---|---|---|---|
| H1 (the defect's) | 0.00 | 0.00 0.00 0.00 |  |
| O19 | 0.99 | 0.89 −0.19 −0.39 | 0.70 |
| F50 | 1.57 | −1.30 0.51 0.72 | 0.07 |
| B11 | 2.05 | 0.64 −0.67 −1.83 | 0.20 |
| B12 | 2.05 | 1.86 0.86 0.12 | 0.16 |
| F61 | 2.26 | 1.27 1.36 1.28 | 0.36 |
| F59 | 2.41 | −0.25 0.24 −2.38 | 0.47 |
| F63 | 2.42 | −0.39 −2.01 1.28 | 0.15 |
| F56 | 2.57 | 0.07 −1.93 −1.69 | 0.06 |
| B8 | 2.73 | −2.63 0.72 0.11 | 0.02 |
| F65 | 2.87 | 2.02 1.86 −0.83 | 0.14 |
| Sn79 | 3.07 | −0.71 −0.58 2.93 | 0.32 |
| O17 | 3.09 | −3.01 −0.52 −0.52 | 0.04 |
| F66 | 3.11 | 3.07 0.24 0.40 | 0.47 |
| F52 | 3.20 | 1.84 −0.71 −2.51 | 0.32 |
| Sn78 | 3.36 | 1.60 −2.82 0.87 | 0.40 |

VASP's levels round the last filled one were these, in eV.

```
 k-point     1 :       0.2300    0.2700   -0.2500
  band No.  band energies     occupation
    283       0.7640      2.00000
    284       0.9628      2.00000
    285       1.0924      2.00000
    286       1.2147      2.00000
    287       1.2583      2.00000
    288       1.2877      2.00000
    289       6.0623      0.00000
    290       6.1951      0.00000
    291       6.2477      0.00000
    292       6.3442      0.00000
    293       6.4672      0.00000
    294       6.5284      0.00000
```

The mean potential at the atoms differs from the perfect cell's so that +0.009 eV is added to each, and the perfect cell's highest filled level, 1.199 eV, is taken away. The shares are from VASP's projections on the atoms.

| Band | Level (eV) | Filling | Atoms spanned | Largest shares |
|---|---|---|---|---|
| 288 | 0.10 | 1.00 | 16.6 | Sn68 15%, Sn70 10%, Sn69 8% |
| 289 | 4.87 | 0.00 | 5 | Sn79 40%, Sn72 18%, Sn78 5% |

VASP's potentials at the atoms were these, in eV.

```
       1 -39.5373       2 -32.6123       3 -32.6393       4 -32.6641       5 -33.0308
       6 -32.7366       7 -32.5821       8 -32.8260       9 -32.5612      10 -32.6494
      11 -33.0017      12 -32.9612      13 -32.7156      14 -76.6553      15 -76.5742
      16 -76.4805      17 -76.6184      18 -76.6779      19 -78.1339      20 -81.4841
      21 -81.5212      22 -81.1652      23 -81.1804      24 -81.4123      25 -81.3641
      26 -81.7013      27 -81.5921      28 -82.1683      29 -81.4247      30 -81.3440
      31 -81.4145      32 -81.6636      33 -81.4429      34 -81.8374      35 -81.6904
      36 -81.3351      37 -81.7520      38 -81.2522      39 -81.2614      40 -81.3658
      41 -81.5055      42 -81.6617      43 -81.4965      44 -81.2298      45 -81.5167
      46 -81.4225      47 -81.5217      48 -81.3245      49 -81.5530      50 -82.2969
      51 -81.8323      52 -81.6907      53 -81.4909      54 -81.1568      55 -81.1691
      56 -81.6283      57 -81.4155      58 -81.6222      59 -81.6691      60 -81.4491
      61 -81.4666      62 -81.2749      63 -81.5147      64 -81.4124      65 -81.6306
      66 -81.7290      67 -82.2215      68-109.2352      69-109.3612      70-109.2611
      71-109.5031      72-109.2317      73-109.4336      74-109.3296      75-109.5257
      76-109.2428      77-109.4044      78-109.7275      79-109.7372
```

The point-charge model gives +0.164 eV for the images. Beyond 4.63 Å the 50 far atoms' potentials differ from the model's by +0.030 V, with a scatter of 0.167 V. So E_corr = 0.164 − (+1)(0.030) = +0.134 eV.

E_defect − E_perfect = −769.1133 − (−762.5301) = −6.583 eV.

With the second sampling of k the same atoms gave this.

```
   1 F= -.76909060E+03 E0= -.76909060E+03  d E =-.273826E-16
```

There the difference is −769.0906 − (−762.5034) = −6.587 eV. The error bar is √(0.004² + 0.167² + 0.016²), which is rounded to 0.17 eV.

Against the pure elements, with E_F = 0, E_f = −6.583 + (0.134) − (−3.410) + (+1)(0.896) = −2.14 ± 0.17 eV. It becomes −2.14 − (−0.52) = −1.63 eV when F-rich and −2.14 − (0.00) = −2.14 eV when F-poor.

##### Charge +1, another start

VASP printed this energy after each step of the relaxation, in eV, and then these last iterations.

```
   1 F= -.76796479E+03 E0= -.76796479E+03  d E =-.727973E-19
   1 F= -.76714061E+03 E0= -.76714061E+03  d E =-.767141E+03
   2 F= -.76800015E+03 E0= -.76800015E+03  d E =-.768000E+03
   3 F= -.76786003E+03 E0= -.76786003E+03  d E =-.767860E+03
   4 F= -.76806341E+03 E0= -.76806341E+03  d E =-.768063E+03
   5 F= -.76795975E+03 E0= -.76795975E+03  d E =-.767960E+03
   6 F= -.76807637E+03 E0= -.76807637E+03  d E =-.768076E+03
   7 F= -.76805227E+03 E0= -.76805227E+03  d E =-.768052E+03
   8 F= -.76810207E+03 E0= -.76810207E+03  d E =-.768102E+03
   9 F= -.76809526E+03 E0= -.76809526E+03  d E =-.768095E+03
  10 F= -.76809905E+03 E0= -.76809905E+03  d E =-.768099E+03
  11 F= -.76804251E+03 E0= -.76804251E+03  d E =-.768043E+03
  12 F= -.76811026E+03 E0= -.76811026E+03  d E =-.768110E+03
  13 F= -.76807954E+03 E0= -.76807954E+03  d E =-.768080E+03
  14 F= -.76811412E+03 E0= -.76811412E+03  d E =-.768114E+03
  15 F= -.76810816E+03 E0= -.76810816E+03  d E =-.768108E+03
  16 F= -.76811012E+03 E0= -.76811012E+03  d E =-.768110E+03
  17 F= -.76809321E+03 E0= -.76809321E+03  d E =-.768093E+03
  18 F= -.76809957E+03 E0= -.76809957E+03  d E =-.768100E+03
  19 F= -.76805398E+03 E0= -.76805398E+03  d E =-.768054E+03
   1 F= -.76809963E+03 E0= -.76809963E+03  d E =-.199090E-23

       N       E                     dE             d eps       ncg     rms          rms(c)
...
DAV:   5    -0.768107153810E+03    0.36064E-01   -0.48024E-01   672   0.280E+00    0.725E-01
DAV:   6    -0.768105578729E+03    0.15751E-02   -0.73121E-02   624   0.849E-01    0.667E-01
DAV:   7    -0.768099457561E+03    0.61212E-02   -0.69358E-02   800   0.990E-01    0.156E-01
DAV:   8    -0.768099893783E+03   -0.43622E-03   -0.11362E-02   640   0.311E-01    0.154E-01
DAV:   9    -0.768099648173E+03    0.24561E-03   -0.16415E-03   584   0.146E-01    0.658E-02
DAV:  10    -0.768099628444E+03    0.19729E-04   -0.13612E-03   584   0.126E-01
   1 F= -.76809963E+03 E0= -.76809963E+03  d E =-.199090E-23

  free  energy   TOTEN  =      -768.09962844 eV
  energy  without entropy=     -768.09962844  energy(sigma->0) =     -768.09962844
```

At this charge every ion could keep its nominal one. It started from PET-MAD's structure, slightly shaken. In 21 steps F fell by 0.13 eV, E0 ended at −768.0996 eV, and the largest force ended at 0.294 eV/Å. Its electrons are even in number, and this run had no unpaired spins.

Its atoms are H 1, B 2 to 13, O 14 to 19, F 20 to 67 and Sn 68 to 79. These are the relaxed atoms nearest to the defect, and any others that moved far.

| Atom | From the defect (Å) | Offset x, y, z (Å) | Moved (Å) |
|---|---|---|---|
| H1 (the defect's) | 0.00 | 0.00 0.00 0.00 |  |
| Sn70 | 1.66 | −0.15 1.45 0.80 | 0.44 |
| F50 | 2.40 | −0.93 −2.12 0.63 | 0.07 |
| F61 | 2.46 | 1.45 −1.54 1.26 | 0.04 |
| F49 | 2.50 | −2.19 −0.87 −0.81 | 0.05 |
| F65 | 2.59 | 2.35 −0.82 −0.72 | 0.03 |
| F44 | 2.82 | −0.69 0.10 2.73 | 0.24 |
| F47 | 2.85 | 1.97 1.76 1.09 | 0.31 |
| F24 | 2.89 | −1.64 1.72 −1.64 | 0.21 |
| B8 | 2.95 | −2.22 −1.93 0.08 | 0.04 |
| B12 | 2.99 | 2.30 −1.91 0.17 | 0.02 |
| F59 | 3.02 | 0.34 −2.24 −2.00 | 0.04 |
| F31 | 3.03 | −2.16 1.81 1.12 | 0.12 |
| O15 | 3.17 | −0.27 3.13 −0.43 | 0.18 |
| Sn75 | 5.08 | 2.44 3.47 2.80 | 0.44 |

VASP's levels round the last filled one were these, in eV.

```
 k-point     1 :       0.2300    0.2700   -0.2500
  band No.  band energies     occupation
    283       0.6493      2.00000
    284       0.8320      2.00000
    285       0.9918      2.00000
    286       1.1322      2.00000
    287       1.1878      2.00000
    288       1.2260      2.00000
    289       5.4775      0.00000
    290       6.0992      0.00000
    291       6.1504      0.00000
    292       6.2363      0.00000
    293       6.3431      0.00000
    294       6.4137      0.00000
```

The mean potential at the atoms differs from the perfect cell's so that +0.009 eV is added to each, and the perfect cell's highest filled level, 1.199 eV, is taken away. The shares are from VASP's projections on the atoms.

| Band | Level (eV) | Filling | Atoms spanned | Largest shares |
|---|---|---|---|---|
| 288 | 0.04 | 1.00 | 8.3 | Sn76 31%, Sn71 8%, Sn72 6% |
| 289 | 4.29 | 0.00 | 5.5 | Sn70 38%, H1 12%, F30 9% |

VASP's potentials at the atoms were these, in eV.

```
       1 -36.6732       2 -32.6675       3 -32.8155       4 -32.9619       5 -32.5346
       6 -32.6507       7 -32.6339       8 -32.7117       9 -32.8910      10 -32.5914
      11 -32.6151      12 -32.8020      13 -32.5892      14 -76.4515      15 -77.3430
      16 -76.6503      17 -76.7130      18 -76.5098      19 -76.6546      20 -81.4773
      21 -81.5992      22 -81.1769      23 -81.3524      24 -81.5115      25 -81.3419
      26 -81.6917      27 -81.4957      28 -81.3255      29 -81.6500      30 -81.8104
      31 -81.8354      32 -81.3110      33 -81.6737      34 -81.8155      35 -81.6629
      36 -81.2953      37 -81.5433      38 -81.2120      39 -81.2182      40 -81.4878
      41 -81.5113      42 -81.5901      43 -81.5374      44 -81.8660      45 -81.7270
      46 -81.5197      47 -81.6851      48 -81.7364      49 -81.3669      50 -81.6686
      51 -81.5548      52 -81.3421      53 -81.5684      54 -81.1782      55 -81.2250
      56 -81.5253      57 -81.3785      58 -81.5343      59 -81.4127      60 -81.3753
      61 -81.6910      62 -81.3820      63 -81.3774      64 -81.3763      65 -81.5444
      66 -81.9633      67 -81.5399      68-109.2941      69-109.4782      70-110.5865
      71-109.7644      72-109.2653      73-109.4060      74-109.5700      75-109.8307
      76-109.2101      77-109.4083      78-109.4759      79-109.6297
```

The point-charge model gives +0.164 eV for the images. Beyond 4.63 Å the 45 far atoms' potentials differ from the model's by −0.006 V, with a scatter of 0.106 V. So E_corr = 0.164 − (+1)(−0.006) = +0.170 eV.

E_defect − E_perfect = −768.0996 − (−762.5301) = −5.570 eV.

With the second sampling of k the same atoms gave this.

```
   1 F= -.76807292E+03 E0= -.76807292E+03  d E =-.147945E-14
```

There the difference is −768.0729 − (−762.5034) = −5.570 eV. The error bar is √(0.000² + 0.106² + 0.021²), which is rounded to 0.11 eV.

Against the pure elements, with E_F = 0, E_f = −5.570 + (0.170) − (−3.410) + (+1)(0.896) = −1.09 ± 0.11 eV. It becomes −1.09 − (−0.52) = −0.58 eV when F-rich and −1.09 − (0.00) = −1.09 eV when F-poor. The first start shown for this charge has a formation energy lower by 1.050 eV, and that one counts.

##### Charge 0

VASP printed this energy after each step of the relaxation, in eV, and then these last iterations.

```
   1 F= -.76185652E+03 E0= -.76185652E+03  d E =-.593346E-13  mag=     1.0000
   1 F= -.76260718E+03 E0= -.76260718E+03  d E =-.762607E+03  mag=     1.0000
   2 F= -.76329333E+03 E0= -.76329333E+03  d E =-.763293E+03  mag=     1.0000
   3 F= -.76337906E+03 E0= -.76337906E+03  d E =-.763379E+03  mag=     1.0000
   4 F= -.76349755E+03 E0= -.76349755E+03  d E =-.763498E+03  mag=     1.0000
   5 F= -.76331587E+03 E0= -.76331587E+03  d E =-.763316E+03  mag=     1.0000
   6 F= -.76382376E+03 E0= -.76382376E+03  d E =-.763824E+03  mag=     1.0000
   7 F= -.76381426E+03 E0= -.76381426E+03  d E =-.763814E+03  mag=     1.0000
   8 F= -.76370772E+03 E0= -.76370772E+03  d E =-.763708E+03  mag=     1.0000
   9 F= -.76399269E+03 E0= -.76399269E+03  d E =-.763993E+03  mag=     1.0000
  10 F= -.76366056E+03 E0= -.76366056E+03  d E =-.763661E+03  mag=     1.0000
  11 F= -.76405410E+03 E0= -.76405410E+03  d E =-.764054E+03  mag=     1.0000
  12 F= -.76403436E+03 E0= -.76403436E+03  d E =-.764034E+03  mag=     1.0000
  13 F= -.76402430E+03 E0= -.76402430E+03  d E =-.764024E+03  mag=     1.0000
  14 F= -.76395547E+03 E0= -.76395547E+03  d E =-.763955E+03  mag=     1.0000
  15 F= -.76407726E+03 E0= -.76407726E+03  d E =-.764077E+03  mag=     1.0000
  16 F= -.76404491E+03 E0= -.76404491E+03  d E =-.764045E+03  mag=     1.0000
  17 F= -.76409541E+03 E0= -.76409541E+03  d E =-.764095E+03  mag=     1.0000
  18 F= -.76407593E+03 E0= -.76407593E+03  d E =-.764076E+03  mag=     1.0000
  19 F= -.76408980E+03 E0= -.76408980E+03  d E =-.764090E+03  mag=     1.0000
  20 F= -.76403382E+03 E0= -.76403382E+03  d E =-.764034E+03  mag=     1.0000
  21 F= -.76410266E+03 E0= -.76410266E+03  d E =-.764103E+03  mag=     1.0000
  22 F= -.76409537E+03 E0= -.76409537E+03  d E =-.764095E+03  mag=     1.0000
  23 F= -.76410310E+03 E0= -.76410310E+03  d E =-.764103E+03  mag=     1.0000
  24 F= -.76407175E+03 E0= -.76407175E+03  d E =-.764072E+03  mag=     1.0000
  25 F= -.76411055E+03 E0= -.76411055E+03  d E =-.764111E+03  mag=     1.0000
  26 F= -.76410518E+03 E0= -.76410518E+03  d E =-.764105E+03  mag=     1.0000
  27 F= -.76411459E+03 E0= -.76411459E+03  d E =-.764115E+03  mag=     1.0000
  28 F= -.76409936E+03 E0= -.76409936E+03  d E =-.764099E+03  mag=     1.0000
  29 F= -.76411106E+03 E0= -.76411106E+03  d E =-.764111E+03  mag=     1.0000
  30 F= -.76407762E+03 E0= -.76407762E+03  d E =-.764078E+03  mag=     1.0000
  31 F= -.76411683E+03 E0= -.76411683E+03  d E =-.764117E+03  mag=     1.0000
  32 F= -.76410908E+03 E0= -.76410908E+03  d E =-.764109E+03  mag=     1.0000
  33 F= -.76411752E+03 E0= -.76411752E+03  d E =-.764118E+03  mag=     1.0000
  34 F= -.76409889E+03 E0= -.76409889E+03  d E =-.764099E+03  mag=     1.0000
   1 F= -.76409892E+03 E0= -.76409892E+03  d E =-.265727E-13  mag=     1.0000
   1 F= -.76411757E+03 E0= -.76411757E+03  d E =-.195346E-40  mag=     1.0000

       N       E                     dE             d eps       ncg     rms          rms(c)
DAV:   1    -0.764117567556E+03   -0.76412E+03   -0.61769E-05   688   0.253E-02    0.510E-03
DAV:   2    -0.764117569053E+03   -0.14969E-05   -0.17846E-05   704   0.156E-02    0.502E-03
DAV:   3    -0.764117569803E+03   -0.74976E-06   -0.76299E-06   704   0.870E-03    0.622E-03
DAV:   4    -0.764117570837E+03   -0.10341E-05   -0.35098E-06   680   0.662E-03
   1 F= -.76411757E+03 E0= -.76411757E+03  d E =-.195346E-40  mag=     1.0000

  free  energy   TOTEN  =      -764.11757084 eV
  energy  without entropy=     -764.11757084  energy(sigma->0) =     -764.11757084
```

It has 1 electron more than the nominal charges would give. It started from PET-MAD's structure, with the bonds round one or two ions bent to hold the extra charge, slightly shaken. In 37 steps F fell by 2.26 eV, E0 ended at −764.1176 eV, and the largest force ended at 0.113 eV/Å. The cell's moment is 1.00 μB.

Its atoms are H 1, B 2 to 13, O 14 to 19, F 20 to 67 and Sn 68 to 79. These are the relaxed atoms nearest to the defect, and any others that moved far or hold much spin, with the moments that VASP found in their spheres.

| Atom | From the defect (Å) | Offset x, y, z (Å) | Moved (Å) | Moment (μB) |
|---|---|---|---|---|
| H1 (the defect's) | 0.00 | 0.00 0.00 0.00 |  | 0.17 |
| Sn70 | 1.94 | −0.46 0.67 1.76 | 0.10 | 0.22 |
| Sn77 | 2.03 | 0.47 −0.46 −1.92 | 0.05 | 0.17 |
| F65 | 2.54 | 2.14 −1.31 0.40 | 0.07 | 0.00 |
| F24 | 2.57 | −2.14 1.33 −0.52 | 0.09 | 0.00 |
| F59 | 2.79 | 0.12 −2.66 −0.83 | 0.06 | 0.00 |
| O15 | 2.81 | −0.66 2.65 0.68 | 0.06 | 0.00 |
| F49 | 2.82 | −2.47 −1.31 0.37 | 0.02 | 0.00 |
| F40 | 2.85 | 2.47 1.32 −0.53 | 0.02 | 0.00 |
| B3 | 2.91 | −1.36 2.50 −0.60 | 0.05 | 0.00 |
| F20 | 2.93 | −0.45 2.36 −1.67 | 0.10 | 0.00 |
| F47 | 3.22 | 1.90 1.28 2.26 | 0.11 | 0.01 |
| F38 | 3.27 | −1.91 −1.27 −2.33 | 0.06 | 0.00 |
| F61 | 3.31 | 1.19 −1.98 2.37 | 0.05 | 0.00 |

VASP's levels round the last filled one were these, in eV.

```
 spin component 1
 k-point     1 :       0.2300    0.2700   -0.2500
  band No.  band energies     occupation
    284       0.8512      1.00000
    285       1.0151      1.00000
    286       1.0955      1.00000
    287       1.1610      1.00000
    288       1.1860      1.00000
    289       3.0189      1.00000
    290       6.1516      0.00000
    291       6.2355      0.00000
    292       6.3332      0.00000
    293       6.3947      0.00000
    294       6.4327      0.00000
    295       6.5704      0.00000
 spin component 2
 k-point     1 :       0.2300    0.2700   -0.2500
  band No.  band energies     occupation
    283       0.8002      1.00000
    284       0.8837      1.00000
    285       1.0569      1.00000
    286       1.1133      1.00000
    287       1.1697      1.00000
    288       1.2028      1.00000
    289       4.1009      0.00000
    290       6.1926      0.00000
    291       6.2557      0.00000
    292       6.3500      0.00000
    293       6.3996      0.00000
    294       6.4374      0.00000
```

The mean potential at the atoms differs from the perfect cell's so that −0.016 eV is added to each, and the perfect cell's highest filled level, 1.199 eV, is taken away. The shares are from VASP's projections on the atoms.

| Spin | Band | Level (eV) | Filling | Atoms spanned | Largest shares |
|---|---|---|---|---|---|
| up | 289 | 1.80 | 1.00 | 5.6 | Sn70 30%, Sn77 25%, H1 14% |
| up | 290 | 4.94 | 0.00 | 18.6 | Sn70 10%, Sn74 10%, Sn78 8% |
| down | 288 | −0.01 | 1.00 | 13.7 | Sn76 21%, Sn71 10%, Sn72 6% |
| down | 289 | 2.89 | 0.00 | 5.2 | Sn70 31%, Sn77 25%, H1 16% |

E_defect − E_perfect = −764.1176 − (−762.5301) = −1.587 eV.

With the second sampling of k the same atoms gave this.

```
   1 F= -.76408927E+03 E0= -.76408927E+03  d E =-.208629E-11  mag=     1.0000
```

There the difference is −764.0893 − (−762.5034) = −1.586 eV. The error bar is √(0.002² + 0.006²), which is rounded to 0.01 eV.

Against the pure elements, with E_F = 0, E_f = −1.587 − (−3.410) = 1.82 ± 0.01 eV. It becomes 1.82 − (−0.52) = 2.34 eV when F-rich and 1.82 − (0.00) = 1.82 eV when F-poor.

##### Charge −1

VASP printed this energy after each step of the relaxation, in eV, and then these last iterations.

```
   1 F= -.75620630E+03 E0= -.75620625E+03  d E =-.850730E-04
   1 F= -.75718319E+03 E0= -.75718319E+03  d E =-.757183E+03
   2 F= -.75825381E+03 E0= -.75825381E+03  d E =-.758254E+03
   3 F= -.75893359E+03 E0= -.75893359E+03  d E =-.758934E+03
   4 F= -.75948660E+03 E0= -.75948660E+03  d E =-.759487E+03
   5 F= -.75854987E+03 E0= -.75854987E+03  d E =-.758550E+03
   6 F= -.75997670E+03 E0= -.75997670E+03  d E =-.759977E+03
   7 F= -.75996195E+03 E0= -.75996195E+03  d E =-.759962E+03
   8 F= -.75987584E+03 E0= -.75987584E+03  d E =-.759876E+03
   9 F= -.76037732E+03 E0= -.76037732E+03  d E =-.760377E+03
  10 F= -.76026360E+03 E0= -.76026360E+03  d E =-.760264E+03
  11 F= -.76050819E+03 E0= -.76050819E+03  d E =-.760508E+03
  12 F= -.76047828E+03 E0= -.76047828E+03  d E =-.760478E+03
  13 F= -.76058344E+03 E0= -.76058344E+03  d E =-.760583E+03
  14 F= -.76059119E+03 E0= -.76059119E+03  d E =-.760591E+03
  15 F= -.76059127E+03 E0= -.76059127E+03  d E =-.760591E+03
  16 F= -.76051415E+03 E0= -.76051415E+03  d E =-.760514E+03
  17 F= -.76064380E+03 E0= -.76064380E+03  d E =-.760644E+03
  18 F= -.76057818E+03 E0= -.76057818E+03  d E =-.760578E+03
  19 F= -.76067499E+03 E0= -.76067499E+03  d E =-.760675E+03
  20 F= -.76067504E+03 E0= -.76067504E+03  d E =-.760675E+03
  21 F= -.76066626E+03 E0= -.76066626E+03  d E =-.760666E+03
  22 F= -.76066355E+03 E0= -.76066355E+03  d E =-.760664E+03
  23 F= -.76061104E+03 E0= -.76061104E+03  d E =-.760611E+03
  24 F= -.76069111E+03 E0= -.76069111E+03  d E =-.760691E+03
  25 F= -.76067497E+03 E0= -.76067497E+03  d E =-.760675E+03
  26 F= -.76069601E+03 E0= -.76069601E+03  d E =-.760696E+03
  27 F= -.76066562E+03 E0= -.76066562E+03  d E =-.760666E+03
  28 F= -.76069232E+03 E0= -.76069232E+03  d E =-.760692E+03
  29 F= -.76069146E+03 E0= -.76069146E+03  d E =-.760691E+03
  30 F= -.76068646E+03 E0= -.76068646E+03  d E =-.760686E+03
  31 F= -.76068855E+03 E0= -.76068855E+03  d E =-.760689E+03
   1 F= -.76068851E+03 E0= -.76068851E+03  d E =-.155978E-31

       N       E                     dE             d eps       ncg     rms          rms(c)
DAV:   1    -0.760688550331E+03   -0.76069E+03   -0.62004E-04   480   0.152E-01    0.369E-02
DAV:   2    -0.760688514466E+03    0.35866E-04   -0.17897E-04   328   0.632E-02    0.258E-02
DAV:   3    -0.760688534341E+03   -0.19875E-04   -0.55135E-04   472   0.801E-02    0.308E-02
DAV:   4    -0.760688508125E+03    0.26215E-04   -0.10155E-04   328   0.533E-02
   1 F= -.76068851E+03 E0= -.76068851E+03  d E =-.155978E-31

  free  energy   TOTEN  =      -760.68850813 eV
  energy  without entropy=     -760.68850813  energy(sigma->0) =     -760.68850813
```

It has 2 electrons more than the nominal charges would give. It started from PET-MAD's structure, slightly shaken. In 33 steps F fell by 4.48 eV, E0 ended at −760.6885 eV, and the largest force ended at 0.261 eV/Å. Its electrons are even in number, and this run had no unpaired spins.

Its atoms are H 1, B 2 to 13, O 14 to 19, F 20 to 67 and Sn 68 to 79. These are the relaxed atoms nearest to the defect, and any others that moved far.

| Atom | From the defect (Å) | Offset x, y, z (Å) | Moved (Å) |
|---|---|---|---|
| H1 (the defect's) | 0.00 | 0.00 0.00 0.00 |  |
| Sn70 | 1.89 | −0.25 0.47 1.82 | 0.20 |
| Sn77 | 1.92 | 0.60 −0.37 −1.78 | 0.18 |
| F24 | 2.49 | −2.05 1.34 −0.41 | 0.26 |
| F49 | 2.67 | −2.29 −1.32 0.43 | 0.07 |
| F65 | 2.71 | 2.35 −1.29 0.35 | 0.13 |
| F20 | 2.73 | −0.27 2.20 −1.59 | 0.26 |
| O15 | 2.74 | −0.46 2.60 0.73 | 0.10 |
| B3 | 2.75 | −1.18 2.43 −0.51 | 0.14 |
| F59 | 2.80 | 0.30 −2.68 −0.77 | 0.03 |
| F38 | 3.02 | −1.57 −1.24 −2.27 | 0.17 |
| F40 | 3.05 | 2.72 1.30 −0.50 | 0.03 |
| F50 | 3.27 | −0.97 −2.53 1.84 | 0.04 |
| F61 | 3.33 | 1.41 −1.91 2.33 | 0.16 |
| F30 | 4.20 | −0.13 2.16 3.60 | 0.31 |
| F55 | 4.24 | 0.56 −2.28 −3.53 | 0.32 |
| Sn71 | 5.27 | −2.21 2.84 3.86 | 0.32 |
| F48 | 6.27 | −2.71 −1.65 5.41 | 0.36 |

VASP's levels round the last filled one were these, in eV.

```
 k-point     1 :       0.2300    0.2700   -0.2500
  band No.  band energies     occupation
    284       0.8745      2.00000
    285       1.0489      2.00000
    286       1.1646      2.00000
    287       1.2435      2.00000
    288       1.3879      2.00000
    289       2.8832      2.00000
    290       6.0515      0.00000
    291       6.1534      0.00000
    292       6.3372      0.00000
    293       6.3852      0.00000
    294       6.4203      0.00000
    295       6.5505      0.00000
```

The mean potential at the atoms differs from the perfect cell's so that −0.036 eV is added to each, and the perfect cell's highest filled level, 1.199 eV, is taken away. The shares are from VASP's projections on the atoms.

| Band | Level (eV) | Filling | Atoms spanned | Largest shares |
|---|---|---|---|---|
| 288 | 0.15 | 1.00 | 9.5 | Sn76 24%, Sn71 13%, Sn72 13% |
| 289 | 1.65 | 1.00 | 5 | Sn70 30%, Sn77 29%, H1 14% |
| 290 | 4.82 | 0.00 | 13.5 | Sn70 19%, Sn75 9%, Sn68 9% |

VASP's potentials at the atoms were these, in eV.

```
       1 -34.4896       2 -32.6193       3 -32.7347       4 -32.7764       5 -32.8796
       6 -32.5735       7 -32.8548       8 -32.8782       9 -32.5597      10 -32.8163
      11 -32.7234      12 -32.6944      13 -32.7044      14 -76.7654      15 -76.5357
      16 -76.5312      17 -76.8202      18 -76.5492      19 -76.6792      20 -81.5421
      21 -81.4762      22 -81.2701      23 -81.3182      24 -81.4251      25 -81.4240
      26 -81.4903      27 -81.7631      28 -81.6008      29 -81.6632      30 -80.9903
      31 -81.2920      32 -81.5998      33 -81.3856      34 -81.9400      35 -81.5748
      36 -81.5310      37 -81.2277      38 -81.2962      39 -81.4461      40 -81.5883
      41 -81.2972      42 -81.6440      43 -81.8397      44 -81.2413      45 -81.6683
      46 -81.2879      47 -81.3926      48 -81.2930      49 -81.6557      50 -81.8241
      51 -81.6999      52 -81.4609      53 -81.5145      54 -81.1311      55 -81.0073
      56 -81.4057      57 -81.6010      58 -81.8608      59 -81.6781      60 -81.4287
      61 -81.4769      62 -81.2996      63 -81.2728      64 -81.5236      65 -81.5088
      66 -81.5820      67 -81.9463      68-109.4495      69-109.4858      70-109.0428
      71-109.4626      72-109.3240      73-109.7093      74-109.3868      75-109.5969
      76-109.2494      77-109.0619      78-109.4240      79-109.5977
```

The point-charge model gives +0.164 eV for the images. Beyond 4.63 Å the 44 far atoms' potentials differ from the model's by −0.094 V, with a scatter of 0.122 V. So E_corr = 0.164 − (−1)(−0.094) = +0.070 eV.

E_defect − E_perfect = −760.6885 − (−762.5301) = 1.842 eV.

With the second sampling of k the same atoms gave this.

```
   1 F= -.76067519E+03 E0= -.76067519E+03  d E =-.615964E-29
```

There the difference is −760.6752 − (−762.5034) = 1.828 eV. The error bar is √(0.013² + 0.122² + 0.013²), which is rounded to 0.13 eV.

Against the pure elements, with E_F = 0, E_f = 1.842 + (0.070) − (−3.410) + (−1)(0.896) = 4.43 ± 0.13 eV. It becomes 4.43 − (−0.52) = 4.94 eV when F-rich and 4.43 − (0.00) = 4.43 eV when F-poor.

##### Its transition levels

Its lowest states cross where E_F = (4.43 − (−2.14))/2 = 3.29 eV, from +1 to −1.

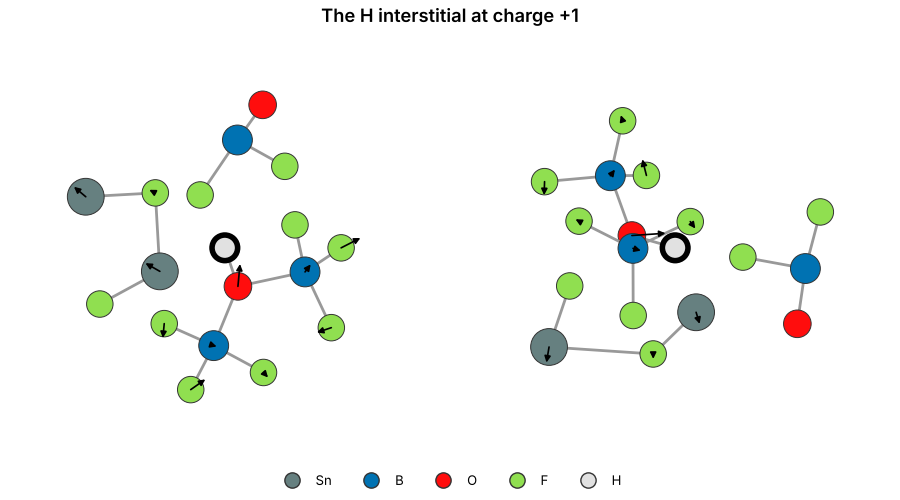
The relaxed atoms within 3.4 Å of the H interstitial at charge +1, in two views. The defect's own atom has a thick black ring. An arrow starts at an atom's new place and shows the move that brought it there, at true scale, where that is over 0.1 Å.

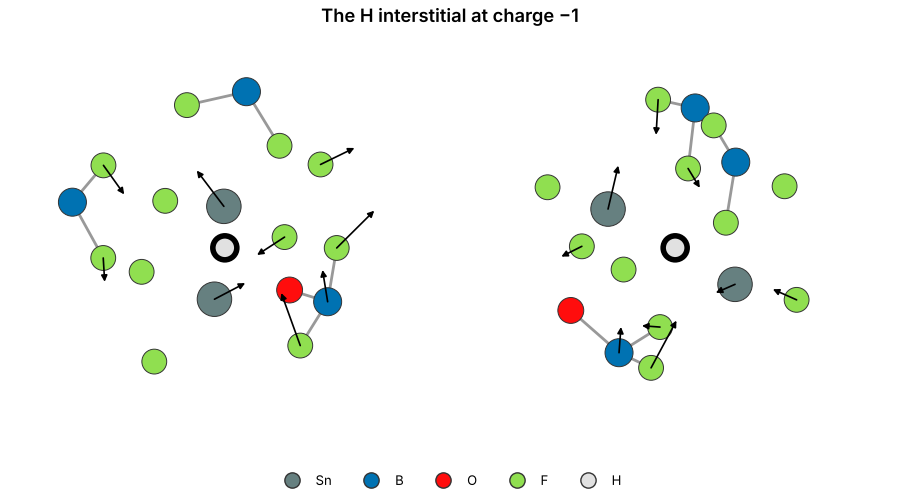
The relaxed atoms within 3.7 Å of the H interstitial at charge −1, in two views. The defect's own atom has a thick black ring. An arrow starts at an atom's new place and shows the move that brought it there, 5 times enlarged, where that is over 0.1 Å.

### All the dopants' energies

| Dopant | Charge | F-rich (eV) | F-poor (eV) | Error bar (eV) |
|---|---|---|---|---|
| Sc-on-Sn substitute | +1 | −0.92 | −1.74 | 0.14 |
| Sc-on-Sn substitute | 0 | 3.26 | 2.43 | 0.02 |
| Sc-on-Sn substitute | −1 | 6.85 | 6.03 | 0.23 |
| N-on-O substitute | +1 | 0.60 | 1.05 | 0.32 |
| N-on-O substitute | 0 | 2.44 | 2.88 | 0.01 |
| N-on-O substitute | −1 | 4.38 | 4.82 | 0.11 |
| Li-on-Sn substitute | +1 | −0.32 | 0.50 | 0.28 |
| Li-on-Sn substitute | 0 | 1.70 | 2.52 | 0.01 |
| Li-on-Sn substitute | −1 | 2.56 | 3.38 | 0.09 |
| Si-on-B substitute | +1 | −1.35 | −2.17 | 0.14 |
| Si-on-B substitute | 0 | 3.05 | 2.23 | 0.01 |
| Si-on-B substitute | −1 | 6.68 | 5.86 | 0.15 |
| H interstitial | +1 | −1.63 | −2.14 | 0.17 |
| H interstitial | 0 | 2.34 | 1.82 | 0.01 |
| H interstitial | −1 | 4.94 | 4.43 | 0.13 |

These are for a Fermi level at the valence band's top. A value that stays negative at the crystal's own Fermi level means that the dopant would alloy with it, or form a compound that wasn't counted.

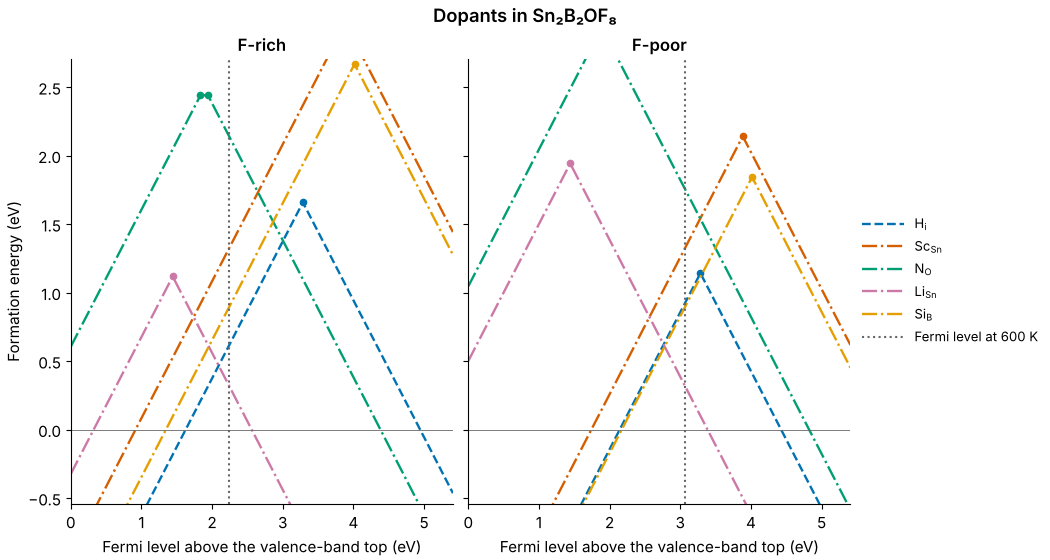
Each dopant's formation energy against the Fermi level, in the lowest of the charge states that gave an energy, under F-rich and F-poor conditions. A line's slope is the charge, and a dot is a transition level. Each dopant is as rich as its element and the binaries that were calculated allow, and its subscript is the site that it takes, or i between the sites. The dotted line is the Fermi level at which the undoped crystal is neutral at 600 K. Lines above 2.7 eV or below −0.5 eV are cut off.

| Dopant | Transition levels (eV above the valence band's top) |
|---|---|
| Sc-on-Sn substitute | (+1/−1) at 3.88 ± 0.13 |
| N-on-O substitute | (+1/0) at 1.84 ± 0.31; (0/−1) at 1.94 ± 0.11 |
| Li-on-Sn substitute | (+1/−1) at 1.44 ± 0.14; at +1 a hole is mainly on a host Sn |
| Si-on-B substitute | (+1/−1) at 4.02 ± 0.10; at −1 an electron is mainly on a host Sn |
| H interstitial | (+1/−1) at 3.29 ± 0.10 |

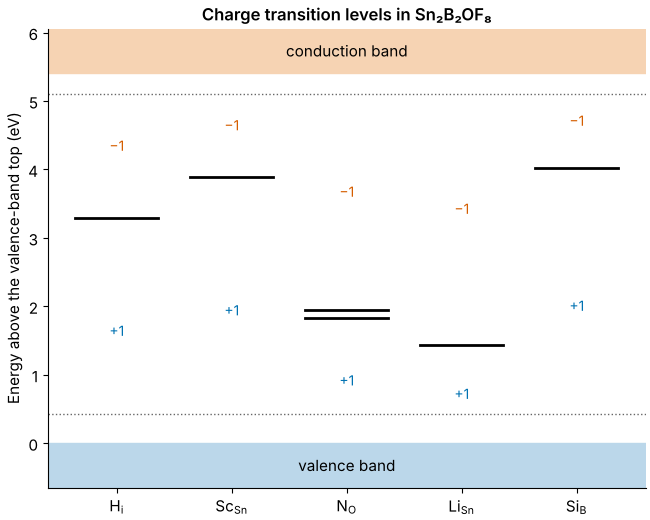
Each dopant's transition levels in the gap, as black bars, with the charge that it takes for a Fermi level between them. Only some charges were tried, so a level can be missing, most of all for a dear defect. One without a bar keeps one of those charges across the gap, and a range too narrow for a label has none. The band edges are HSE06's, and the dotted lines are those of r²SCAN+rVV10.

### What doping would give

For each dopant the neutrality of the crystal was solved again, with 1.0×10¹⁸ of its atoms per cm³ put in whether or not they would dissolve. The native defects reach equilibrium with them at 600 K, and all are then frozen and cooled to 300 K. Where native defects are cheap they take up a dopant's charge, and the carriers stay near the undoped crystal's, which has under 1 holes and under 1 electrons per cm³ when F-rich and under 1 holes and under 1 electrons per cm³ when F-poor. Holes are taken to trap themselves, by 0.39 ± 0.09 eV with HSE06's edge, though with the semilocal edge they wouldn't, and those that have aren't counted as free. Electrons are taken to trap themselves, by 0.89 ± 0.11 eV with HSE06's edge, and those that have aren't counted as free.

| Dopant | Condition | Fermi level at 600 K (eV) | Commonest native defect (cm⁻³) | Fermi level at 300 K (eV) | Free holes (cm⁻³) | Free electrons (cm⁻³) | Self-trapped carriers (cm⁻³) | The sought free carrier, middle 68% of 150 draws from the error bars |
|---|---|---|---|---|---|---|---|---|
| Sc-on-Sn substitute | F-rich | 2.47 | Sn vacancy, 4.8×10¹⁷ | 2.35 | under 1 | under 1 | under 1 | electrons, under 1 |
| Sc-on-Sn substitute | F-poor | 3.29 | Sn vacancy, 4.8×10¹⁷ | 3.69 | under 1 | under 1 | 1.6×10⁸ | electrons, under 1 |
| N-on-O substitute | F-rich | 1.92 | F vacancy, 1.9×10¹⁷ | 1.92 | under 1 | under 1 | under 1 | holes, under 1 |
| N-on-O substitute | F-poor | 2.68 | F vacancy, 7.0×10¹⁷ | 2.31 | under 1 | under 1 | under 1 | holes, under 1 |
| Li-on-Sn substitute | F-rich | 1.85 | F vacancy, 7.0×10¹⁷ | 1.65 | under 1 | under 1 | 8.8×10⁰ | holes, under 1 |
| Li-on-Sn substitute | F-poor | 2.68 | F vacancy, 7.0×10¹⁷ | 3.50 | under 1 | under 1 | 8.7×10⁴ | holes, under 1 |
| Si-on-B substitute | F-rich | 2.47 | Sn vacancy, 4.8×10¹⁷ | 2.35 | under 1 | under 1 | under 1 | electrons, under 1 |
| Si-on-B substitute | F-poor | 3.29 | Sn vacancy, 4.8×10¹⁷ | 3.80 | under 1 | under 1 | 1.2×10¹⁰ | electrons, under 1 |
| H interstitial | F-rich | 2.47 | Sn vacancy, 4.8×10¹⁷ | 2.35 | under 1 | under 1 | under 1 | electrons, under 1 |
| H interstitial | F-poor | 3.26 | Sn vacancy, 1.8×10¹⁷ | 3.27 | under 1 | under 1 | 1.7×10¹ | electrons, under 1 |

### Limits

Each dopant was tried on one site, from one start for each charge, or from two spin states for a second carrier on an anion or in a d shell, and all of hydrogen's charges started from its neutral structure, with +1 also started as a proton on the one anion nearest to that. One that would rather sit elsewhere, or pair with a native defect, could compensate itself, and that wasn't tested. The error bars leave out the cell's size and the functional.

## Optical transitions of the defects in polymorph S4 of Sn₂B₂OF₈

Light moves an electron faster than the atoms can follow. So a defect absorbs at its level's distance from a band plus the energy by which its new charge then relaxes, and emits at that distance less the relaxation of its old one. Each of those relaxation energies needs one charge calculated with the atoms where the other charge had left them.

The supercell of 78 atoms, the settings of VASP's r²SCAN+rVV10, the formation energy and the crystal's chemical potentials are those of the native point defects. There the perfect cell's energy was −762.5301 eV, and HSE06's band edges gave E_v = 0.896 eV and a gap of 5.41 eV.

In such a cell the atoms screen the old charge q′, and only the electrons screen the new one, q. A unit charge's images cost 0.7292 eV with the electronic permittivity (as DFT gave it for the dielectric response, with principal values of 2.70, 2.75 and 2.92) and 0.1640 eV with the static one, so the relaxed atoms hold a charge p = −q′(1 − 0.1640/0.7292). After Gake, Kumagai, Freysoldt and Oba, the correction is then the old charge's own, less 0.7292(q′ + p)², plus 0.7292(q + p)², less (q + p)C + (q − q′)C′. C is the constant by which the sudden change of potential at the far atoms differs from a point charge's, and C′ is the old charge's such constant, from its table. That point charge is put on the atom with the largest share of the orbital, if that is over a quarter, and otherwise on the defect. A transition's error bar has those two constants' scatter and the two states' change with k. Levels in the gap were taken with common defects first. The list needn't be complete, and some of its defects may be rare.

### The O-on-F antisite (0/−1)

Among the native defects, the two relaxed states gave these values.

| State | E_defect − E_perfect (eV) | Far atoms' constant (V) | E_corr (eV) | E_f against the pure elements, at E_F = 0 (eV) |
|---|---|---|---|---|
| O-on-F antisite at 0 | −0.362 | 0.000 | 0.000 | 2.46 |
| O-on-F antisite at −1 | 1.679 | −0.011 | 0.153 | 3.76 |

At charge 0, with the atoms of charge −1, VASP ended with these iterations and levels, in eV.

```
       N       E                     dE             d eps       ncg     rms          rms(c)
DAV:   1    -0.762382335550E+03   -0.76238E+03   -0.16187E-03   816   0.580E-02    0.139E-01
DAV:   2    -0.762382053144E+03    0.28241E-03   -0.11679E-03   680   0.592E-02    0.242E-02
DAV:   3    -0.762382266524E+03   -0.21338E-03   -0.53930E-04   680   0.268E-02    0.840E-02
DAV:   4    -0.762382146853E+03    0.11967E-03   -0.42397E-04   680   0.304E-02
   1 F= -.76238215E+03 E0= -.76237873E+03  d E =-.683672E-02  mag=     1.0000

  free  energy   TOTEN  =      -762.38214685 eV
  energy  without entropy=     -762.37531014  energy(sigma->0) =     -762.37872849

 spin component 1
 k-point     1 :       0.2300    0.2700   -0.2500
  band No.  band energies     occupation
    283       0.8243      1.00000
    284       0.9543      1.00000
    285       1.0988      1.00000
    286       1.1664      1.00000
    287       1.2114      1.00000
    288       1.3225      1.00000
    289       5.9125      0.00000
    290       6.2186      0.00000
    291       6.3628      0.00000
    292       6.4408      0.00000
    293       6.4879      0.00000
    294       6.5478      0.00000
 spin component 2
 k-point     1 :       0.2300    0.2700   -0.2500
  band No.  band energies     occupation
    282       0.6904      1.00000
    283       0.9178      1.00000
    284       1.0575      1.00000
    285       1.2129      1.00000
    286       1.3400      1.00000
    287       1.4011      0.84160
    288       1.4294      0.15840
    289       5.9995      0.00000
    290       6.2779      0.00000
    291       6.4096      0.00000
    292       6.4854      0.00000
    293       6.5301      0.00000
```

Its potentials at the atoms were these, and are compared with those of the old charge's relaxed cell. Its atoms are B 1 to 12, O 13 to 19, F 20 to 66 and Sn 67 to 78.

```
       1 -32.5775       2 -32.5791       3 -32.8149       4 -32.6876       5 -32.7572
       6 -32.7055       7 -32.7844       8 -32.7049       9 -32.6371      10 -32.7651
      11 -32.7649      12 -32.7014      13 -76.5775      14 -76.5840      15 -76.6243
      16 -76.7802      17 -76.6581      18 -76.7306      19 -76.4724      20 -81.2684
      21 -81.4334      22 -81.1876      23 -81.2839      24 -81.2926      25 -81.2832
      26 -81.5288      27 -81.6043      28 -81.5265      29 -81.6565      30 -81.0584
      31 -81.1884      32 -81.3489      33 -81.8292      34 -81.8033      35 -81.6750
      36 -81.4484      37 -81.6620      38 -81.3734      39 -81.4246      40 -81.3520
      41 -81.5186      42 -81.7722      43 -81.6773      44 -81.4966      45 -81.5176
      46 -81.6715      47 -80.9971      48 -81.4992      49 -81.5097      50 -81.8924
      51 -81.6462      52 -81.4116      53 -81.5443      54 -81.4910      55 -81.4152
      56 -81.7052      57 -81.4579      58 -81.5165      59 -81.6970      60 -81.4586
      61 -81.5890      62 -81.6494      63 -81.4905      64 -81.5038      65 -81.7992
      66 -81.7727      67-109.3427      68-109.7924      69-109.2622      70-109.4874
      71-109.5625      72-109.5639      73-109.8486      74-109.3806      75-109.3829
      76-109.5614      77-109.5428      78-109.9936
```

Here p = 0.775, and C = 0.158 V with a scatter of 0.060 V, so the correction is 0.153 − 0.7292 × (−0.225)² + 0.7292 × (0.775)² − (0.775)(0.158) − (+1)(−0.011) = +0.443 eV. Charge 0 then relaxes by (−762.3787 + (0.443)) − (−762.8921 + (0.000)) = 0.96 eV. At these atoms the hole is spread widely enough to count as a band's, so the defect's own relaxation energy may be larger than this.

At charge −1, with the atoms of charge 0, VASP ended with these iterations and levels, in eV.

```
       N       E                     dE             d eps       ncg     rms          rms(c)
...
DAV:   3    -0.759841271060E+03    0.52766E-02   -0.56858E-01   712   0.188E+00    0.130E+00
DAV:   4    -0.759836474240E+03    0.47968E-02   -0.99102E-02   664   0.899E-01    0.722E-01
DAV:   5    -0.759835879674E+03    0.59457E-03   -0.18269E-02   744   0.446E-01    0.156E-01
DAV:   6    -0.759835707456E+03    0.17222E-03   -0.26646E-03   664   0.166E-01    0.107E-01
DAV:   7    -0.759835630944E+03    0.76512E-04   -0.16653E-03   536   0.128E-01    0.397E-02
DAV:   8    -0.759835704396E+03   -0.73452E-04   -0.19726E-04   360   0.466E-02
   1 F= -.75983570E+03 E0= -.75983570E+03  d E =-.531080E-39

  free  energy   TOTEN  =      -759.83570440 eV
  energy  without entropy=     -759.83570440  energy(sigma->0) =     -759.83570440

 k-point     1 :       0.2300    0.2700   -0.2500
  band No.  band energies     occupation
    283       0.8594      2.00000
    284       1.0589      2.00000
    285       1.1016      2.00000
    286       1.2560      2.00000
    287       1.7471      2.00000
    288       3.4975      2.00000
    289       6.0691      0.00000
    290       6.1585      0.00000
    291       6.2664      0.00000
    292       6.3338      0.00000
    293       6.4312      0.00000
    294       6.5628      0.00000
```

Its potentials at the atoms were these, and are compared with those of the old charge's relaxed cell. Its atoms are B 1 to 12, O 13 to 19, F 20 to 66 and Sn 67 to 78.

```
       1 -33.0821       2 -32.8838       3 -32.7356       4 -32.8718       5 -33.0355
       6 -32.5157       7 -32.5480       8 -32.9610       9 -33.0578      10 -32.7342
      11 -32.4680      12 -32.8295      13 -76.9749      14 -76.7008      15 -76.9503
      16 -76.1255      17 -76.9490      18 -76.3471      19 -74.7969      20 -81.7072
      21 -82.0105      22 -81.5096      23 -81.6750      24 -81.7470      25 -81.7910
      26 -82.0332      27 -81.6947      28 -81.5454      29 -81.2396      30 -81.4021
      31 -81.4673      32 -81.6071      33 -81.5557      34 -81.8715      35 -82.0264
      36 -81.4631      37 -82.0184      38 -81.6288      39 -81.7710      40 -81.1316
      41 -81.6853      42 -81.9822      43 -81.5769      44 -81.5954      45 -81.3200
      46 -80.7797      47 -80.5835      48 -81.5969      49 -81.5515      50 -81.6088
      51 -81.8000      52 -81.5700      53 -81.8133      54 -81.4136      55 -81.4932
      56 -81.5821      57 -81.7338      58 -82.1033      59 -81.7751      60 -81.1371
      61 -81.3025      62 -81.3396      63 -81.6878      64 -81.0766      65 -81.5767
      66 -81.6745      67-109.6905      68-109.5119      69-109.4839      70-109.6638
      71-109.6389      72-109.8833      73-107.4796      74-109.4960      75-109.7491
      76-109.8319      77-108.8305      78-108.9490
```

Here p = 0.000, and C = −0.041 V with a scatter of 0.045 V, so the correction is 0.000 − 0.7292 × (0.000)² + 0.7292 × (−1.000)² − (−1.000)(−0.041) − (−1)(0.000) = +0.688 eV. Charge −1 then relaxes by (−759.8357 + (0.688)) − (−760.8506 + (0.153)) = 1.55 eV.

The level is the difference of the two formation energies, 3.76 − (2.46) = 1.30 eV above the valence band. Charge 0 is never the lowest, so it is metastable. A carrier spread out at the other charge's atoms, so the marked energies may be only bounds, with no band shape.

| The carrier comes from or goes to the | Zero-phonon line (eV) | Absorption (eV) | Emission (eV) | Width at 300 K (eV) |
|---|---|---|---|---|
| conduction band | 5.41 − 1.30 = 4.11 | 4.11 + 0.96 = 5.07 ± 0.12 or more | 4.11 − 1.55 = 2.56 ± 0.05 |  |
| valence band | 1.30 | 1.30 + 1.55 = 2.85 ± 0.05 | 1.30 − 0.96 = 0.34 ± 0.12 or less |  |

### The O-on-F antisite (+1/0)

Among the native defects, the two relaxed states gave these values.

| State | E_defect − E_perfect (eV) | Far atoms' constant (V) | E_corr (eV) | E_f against the pure elements, at E_F = 0 (eV) |
|---|---|---|---|---|
| O-on-F antisite at +1 | −2.918 | 0.079 | 0.085 | 0.88 |
| O-on-F antisite at 0 | −0.362 | 0.000 | 0.000 | 2.46 |

At charge +1, with the atoms of charge 0, VASP ended with these iterations and levels, in eV.

```
       N       E                     dE             d eps       ncg     rms          rms(c)
...
DAV:   4    -0.764225831176E+03    0.62849E-02   -0.13748E-01   816   0.114E+00    0.893E-01
DAV:   5    -0.764226799810E+03   -0.96863E-03   -0.59357E-02   728   0.876E-01    0.430E-01
DAV:   6    -0.764225348058E+03    0.14518E-02   -0.16070E-02   744   0.427E-01    0.200E-01
DAV:   7    -0.764225195304E+03    0.15275E-03   -0.33864E-03   768   0.202E-01    0.965E-02
DAV:   8    -0.764225232026E+03   -0.36722E-04   -0.17275E-03   640   0.141E-01    0.517E-02
DAV:   9    -0.764225231010E+03    0.10156E-05   -0.22388E-04   352   0.572E-02
   1 F= -.76422523E+03 E0= -.76422523E+03  d E =-.106244E-04

  free  energy   TOTEN  =      -764.22523101 eV
  energy  without entropy=     -764.22522039  energy(sigma->0) =     -764.22522570

 k-point     1 :       0.2300    0.2700   -0.2500
  band No.  band energies     occupation
    282       0.6482      2.00000
    283       0.8739      2.00000
    284       1.0410      2.00000
    285       1.1480      2.00000
    286       1.2509      2.00000
    287       1.2875      1.99991
    288       1.3982      0.00009
    289       6.2391      0.00000
    290       6.3078      0.00000
    291       6.3593      0.00000
    292       6.4357      0.00000
    293       6.5114      0.00000
```

Its potentials at the atoms were these, and are compared with those of the old charge's relaxed cell. Its atoms are B 1 to 12, O 13 to 19, F 20 to 66 and Sn 67 to 78.

```
       1 -32.5283       2 -32.4929       3 -32.7541       4 -32.6523       5 -32.7121
       6 -32.8786       7 -32.9581       8 -32.5841       9 -32.6594      10 -32.5639
      11 -32.5926      12 -32.8734      13 -76.5765      14 -76.4679      15 -76.5791
      16 -77.4083      17 -76.7056      18 -76.4694      19 -76.9532      20 -81.2163
      21 -81.4612      22 -81.3143      23 -81.4682      24 -81.3297      25 -81.2573
      26 -81.4550      27 -81.4456      28 -81.4750      29 -81.5369      30 -81.2645
      31 -81.2683      32 -81.3251      33 -81.7798      34 -81.9026      35 -81.6031
      36 -81.5469      37 -81.5759      38 -81.4246      39 -81.5003      40 -81.6135
      41 -81.4496      42 -81.7830      43 -81.5598      44 -81.3600      45 -81.4877
      46 -81.8827      47 -82.0165      48 -81.3398      49 -81.6255      50 -81.9411
      51 -81.7052      52 -81.2054      53 -81.5606      54 -81.1439      55 -81.1176
      56 -81.6145      57 -81.4478      58 -81.6313      59 -81.4989      60 -81.9282
      61 -81.4795      62 -81.5467      63 -81.5929      64 -81.3536      65 -81.7321
      66 -81.7564      67-109.2461      68-109.8429      69-109.2594      70-109.4478
      71-109.6386      72-109.6334      73-111.1962      74-109.6788      75-109.3393
      76-109.3783      77-109.3695      78-109.9682
```

Here p = 0.000, and C = 0.196 V with a scatter of 0.120 V, so the correction is 0.000 − 0.7292 × (0.000)² + 0.7292 × (1.000)² − (1.000)(0.196) − (+1)(0.000) = +0.534 eV. Charge +1 then relaxes by (−764.2252 + (0.534)) − (−765.4479 + (0.085)) = 1.67 eV.

At charge 0, with the atoms of charge +1, VASP ended with these iterations and levels, in eV.

```
       N       E                     dE             d eps       ncg     rms          rms(c)
DAV:   1    -0.760135842121E+03   -0.76014E+03   -0.38383E-04   720   0.435E-02    0.705E-03
DAV:   2    -0.760135847119E+03   -0.49974E-05   -0.43914E-05   720   0.223E-02    0.715E-03
DAV:   3    -0.760135847539E+03   -0.42008E-06   -0.11172E-05   688   0.106E-02    0.792E-03
DAV:   4    -0.760135847783E+03   -0.24454E-06   -0.39954E-06   672   0.716E-03
   1 F= -.76013585E+03 E0= -.76013585E+03  d E =-.346993E-24  mag=     1.0000

  free  energy   TOTEN  =      -760.13584778 eV
  energy  without entropy=     -760.13584778  energy(sigma->0) =     -760.13584778

 spin component 1
 k-point     1 :       0.2300    0.2700   -0.2500
  band No.  band energies     occupation
    283       0.8694      1.00000
    284       1.0406      1.00000
    285       1.2078      1.00000
    286       1.2556      1.00000
    287       1.6637      1.00000
    288       5.5567      1.00000
    289       6.0295      0.00000
    290       6.1555      0.00000
    291       6.2140      0.00000
    292       6.2903      0.00000
    293       6.4624      0.00000
    294       6.5067      0.00000
 spin component 2
 k-point     1 :       0.2300    0.2700   -0.2500
  band No.  band energies     occupation
    282       0.8336      1.00000
    283       0.8967      1.00000
    284       1.0556      1.00000
    285       1.2344      1.00000
    286       1.2797      1.00000
    287       1.7203      1.00000
    288       5.9507      0.00000
    289       6.1071      0.00000
    290       6.1904      0.00000
    291       6.3063      0.00000
    292       6.3801      0.00000
    293       6.4941      0.00000
```

Its potentials at the atoms were these, and are compared with those of the old charge's relaxed cell. Its atoms are B 1 to 12, O 13 to 19, F 20 to 66 and Sn 67 to 78.

```
       1 -33.0757       2 -32.7716       3 -32.8014       4 -32.7498       5 -33.0586
       6 -32.7687       7 -32.7376       8 -32.7100       9 -32.8928      10 -32.9522
      11 -32.5837      12 -33.4344      13 -76.7514      14 -76.6342      15 -76.8062
      16 -76.6226      17 -77.4458      18 -76.5596      19 -75.2436      20 -81.5444
      21 -82.2651      22 -81.3288      23 -81.4967      24 -81.6466      25 -81.7741
      26 -82.0845      27 -81.6637      28 -81.6071      29 -81.4436      30 -81.1962
      31 -81.3518      32 -81.4502      33 -81.6988      34 -82.0351      35 -81.6724
      36 -81.6516      37 -81.9091      38 -81.4374      39 -81.4855      40 -81.6703
      41 -81.6367      42 -81.8980      43 -81.3548      44 -81.4001      45 -81.7015
      46 -80.8936      47 -81.0773      48 -81.4277      49 -81.6410      50 -81.6534
      51 -82.8311      52 -82.0163      53 -81.6719      54 -81.2823      55 -81.2970
      56 -81.7550      57 -81.5971      58 -82.0308      59 -81.9756      60 -79.8252
      61 -81.4016      62 -81.2624      63 -82.7178      64 -81.2916      65 -81.6662
      66 -81.5949      67-109.5187      68-109.3185      69-109.2635      70-109.4694
      71-109.4648      72-109.8401      73-108.5241      74-109.4959      75-109.8615
      76-109.7257      77-108.8454      78-108.9462
```

Here p = −0.775, and C = −0.089 V with a scatter of 0.061 V, so the correction is 0.085 − 0.7292 × (0.225)² + 0.7292 × (−0.775)² − (−0.775)(−0.089) − (−1)(0.079) = +0.496 eV. Charge 0 then relaxes by (−760.1359 + (0.496)) − (−762.8921 + (0.000)) = 3.25 eV.

The level is the difference of the two formation energies, 2.46 − (0.88) = 1.58 eV above the valence band. Charge 0 is never the lowest, so it is metastable. No band shape: the two structures differ by up to 1.3 Å, by a rebuilding or a change of site, so absorption and emission needn't belong to one cycle.

| The carrier comes from or goes to the | Zero-phonon line (eV) | Absorption (eV) | Emission (eV) | Width at 300 K (eV) |
|---|---|---|---|---|
| conduction band | 5.41 − 1.58 = 3.83 | 3.83 + 1.67 = 5.50 ± 0.13 | 3.83 − 3.25 = 0.58 ± 0.32 |  |
| valence band | 1.58 | 1.58 + 3.25 = 4.83 ± 0.32 | 1.58 − 1.67 = −0.10 ± 0.13 (so no light) |  |

### The F vacancy (+1/0)

Among the native defects, the two relaxed states gave these values.

| State | E_defect − E_perfect (eV) | Far atoms' constant (V) | E_corr (eV) | E_f against the pure elements, at E_F = 0 (eV) |
|---|---|---|---|---|
| F vacancy at +1 | 3.394 | 0.115 | 0.049 | 1.48 |
| F vacancy at 0 | 8.600 | 0.000 | 0.000 | 5.74 |

At charge +1, with the atoms of charge 0, VASP ended with these iterations and levels, in eV.

```
       N       E                     dE             d eps       ncg     rms          rms(c)
...
DAV:   4    -0.757868141212E+03    0.33233E-01   -0.24950E-01   688   0.165E+00    0.927E-01
DAV:   5    -0.757869648559E+03   -0.15073E-02   -0.12041E-01   704   0.953E-01    0.475E-01
DAV:   6    -0.757871809539E+03   -0.21610E-02   -0.18697E-02   712   0.356E-01    0.468E-01
DAV:   7    -0.757867248235E+03    0.45613E-02   -0.12682E-02   640   0.461E-01    0.163E-01
DAV:   8    -0.757867327606E+03   -0.79371E-04   -0.78404E-03   704   0.239E-01    0.685E-02
DAV:   9    -0.757867384249E+03   -0.56644E-04   -0.27006E-04   360   0.544E-02
   1 F= -.75786738E+03 E0= -.75786738E+03  d E =-.392229E-42

  free  energy   TOTEN  =      -757.86738425 eV
  energy  without entropy=     -757.86738425  energy(sigma->0) =     -757.86738425

 k-point     1 :       0.2300    0.2700   -0.2500
  band No.  band energies     occupation
    279       0.7605      2.00000
    280       0.9445      2.00000
    281       1.1143      2.00000
    282       1.2971      2.00000
    283       1.3619      2.00000
    284       1.4150      2.00000
    285       3.7086      0.00000
    286       5.3726      0.00000
    287       5.6313      0.00000
    288       6.1708      0.00000
    289       6.4438      0.00000
    290       6.5549      0.00000
```

Its potentials at the atoms were these, and are compared with those of the old charge's relaxed cell. Its atoms are B 1 to 12, O 13 to 18, F 19 to 65 and Sn 66 to 77.

```
       1 -32.4424       2 -32.8324       3 -32.7908       4 -32.8178       5 -32.6054
       6 -33.1802       7 -32.7974       8 -32.4908       9 -33.3140      10 -32.6975
      11 -32.8068      12 -32.5304      13 -77.2506      14 -76.6200      15 -76.4704
      16 -77.0608      17 -76.4843      18 -76.5938      19 -81.7836      20 -81.2357
      21 -81.3687      22 -81.3644      23 -81.3208      24 -81.2070      25 -81.5217
      26 -82.1702      27 -81.5104      28 -81.6708      29 -81.0800      30 -81.0982
      31 -81.4191      32 -81.9004      33 -81.6077      34 -81.4909      35 -82.0151
      36 -81.4078      37 -80.9842      38 -81.2262      39 -82.1019      40 -81.2979
      41 -81.7599      42 -82.2087      43 -81.2748      44 -81.4189      45 -81.6964
      46 -81.7261      47 -81.2761      48 -81.4148      49 -81.8954      50 -81.5803
      51 -81.2838      52 -82.6029      53 -81.5139      54 -81.0600      55 -81.8298
      56 -82.8111      57 -81.5956      58 -81.4922      59 -81.4312      60 -80.9183
      61 -81.6916      62 -81.0847      63 -81.8492      64 -82.0161      65 -81.7667
      66-109.2958      67-111.1935      68-109.1140      69-109.3831      70-109.2343
      71-109.3892      72-110.8176      73-109.3855      74-109.1732      75-109.3633
      76-109.0859      77-109.4364
```

Here p = 0.000, and C = 0.112 V with a scatter of 0.162 V, so the correction is 0.000 − 0.7292 × (0.000)² + 0.7292 × (1.000)² − (1.000)(0.112) − (+1)(0.000) = +0.617 eV. Charge +1 then relaxes by (−757.8674 + (0.617)) − (−759.1360 + (0.049)) = 1.84 eV.

At charge 0, with the atoms of charge +1, VASP ended with these iterations and levels, in eV.

```
       N       E                     dE             d eps       ncg     rms          rms(c)
DAV:   1    -0.753053462981E+03   -0.75305E+03   -0.60099E-04   720   0.436E-02    0.190E-02
DAV:   2    -0.753053469678E+03   -0.66970E-05   -0.48770E-05   712   0.265E-02    0.165E-02
DAV:   3    -0.753053464972E+03    0.47059E-05   -0.16931E-05   720   0.254E-02    0.114E-02
DAV:   4    -0.753053459368E+03    0.56046E-05   -0.32154E-05   720   0.337E-02
   1 F= -.75305346E+03 E0= -.75305345E+03  d E =-.137483E-04  mag=     1.0000

  free  energy   TOTEN  =      -753.05345937 eV
  energy  without entropy=     -753.05344562  energy(sigma->0) =     -753.05345249

 spin component 1
 k-point     1 :       0.2300    0.2700   -0.2500
  band No.  band energies     occupation
    280       0.8831      1.00000
    281       1.0205      1.00000
    282       1.0792      1.00000
    283       1.2078      1.00000
    284       1.2959      1.00000
    285       6.0690      0.99988
    286       6.1726      0.00012
    287       6.2356      0.00000
    288       6.3386      0.00000
    289       6.3669      0.00000
    290       6.3940      0.00000
    291       6.5335      0.00000
 spin component 2
 k-point     1 :       0.2300    0.2700   -0.2500
  band No.  band energies     occupation
    279       0.8438      1.00000
    280       0.9278      1.00000
    281       1.0584      1.00000
    282       1.1223      1.00000
    283       1.2569      1.00000
    284       1.3588      1.00000
    285       6.1982      0.00000
    286       6.2762      0.00000
    287       6.3613      0.00000
    288       6.4245      0.00000
    289       6.4683      0.00000
    290       6.5270      0.00000
```

Its potentials at the atoms were these, and are compared with those of the old charge's relaxed cell. Its atoms are B 1 to 12, O 13 to 18, F 19 to 65 and Sn 66 to 77.

```
       1 -32.8390       2 -33.0251       3 -32.8798       4 -33.0017       5 -32.7774
       6 -32.7154       7 -32.8889       8 -32.8901       9 -33.4506      10 -32.6765
      11 -32.8755      12 -32.8391      13 -77.4105      14 -76.8180      15 -76.7596
      16 -76.6604      17 -76.7341      18 -76.6757      19 -81.9125      20 -81.6753
      21 -80.9420      22 -81.2945      23 -81.7821      24 -81.5475      25 -81.8473
      26 -82.0788      27 -81.7299      28 -81.8592      29 -81.4349      30 -81.3846
      31 -81.6584      32 -81.5934      33 -81.7778      34 -81.8416      35 -81.3738
      36 -81.6068      37 -81.4400      38 -81.2411      39 -81.4595      40 -81.4908
      41 -81.6531      42 -81.7955      43 -81.7099      44 -81.7030      45 -81.2690
      46 -81.4059      47 -81.6074      48 -81.7719      49 -81.9703      50 -81.8286
      51 -81.3736      52 -82.8608      53 -81.4788      54 -81.3468      55 -81.3000
      56 -82.7928      57 -81.7382      58 -81.5749      59 -81.8435      60 -81.1690
      61 -81.3348      62 -81.5698      63 -81.6082      64 -81.8873      65 -81.7611
      66-109.3669      67-109.1607      68-109.4637      69-109.6118      70-109.2755
      71-109.3656      72-109.1249      73-109.5392      74-109.3398      75-109.5910
      76-109.1374      77-109.4830
```

Here p = −0.775, and C = −0.223 V with a scatter of 0.095 V, so the correction is 0.049 − 0.7292 × (0.225)² + 0.7292 × (−0.775)² − (−0.775)(−0.223) − (−1)(0.115) = +0.392 eV. Charge 0 then relaxes by (−753.0534 + (0.392)) − (−753.9302 + (0.000)) = 1.27 eV. At these atoms the electron is spread widely enough to count as a band's, so the defect's own relaxation energy may be larger than this.

The level is the difference of the two formation energies, 5.74 − (1.48) = 4.26 eV above the valence band. Charge 0 is never the lowest, so it is metastable. A carrier spread out at the other charge's atoms, so the marked energies may be only bounds, with no band shape.

| The carrier comes from or goes to the | Zero-phonon line (eV) | Absorption (eV) | Emission (eV) | Width at 300 K (eV) |
|---|---|---|---|---|
| conduction band | 5.41 − 4.26 = 1.15 | 1.15 + 1.84 = 2.98 ± 0.17 | 1.15 − 1.27 = −0.12 ± 0.17 or less (so no light) |  |
| valence band | 4.26 | 4.26 + 1.27 = 5.53 ± 0.17 or more | 4.26 − 1.84 = 2.42 ± 0.17 |  |

### The F vacancy (0/−1)

Among the native defects, the two relaxed states gave these values.

| State | E_defect − E_perfect (eV) | Far atoms' constant (V) | E_corr (eV) | E_f against the pure elements, at E_F = 0 (eV) |
|---|---|---|---|---|
| F vacancy at 0 | 8.600 | 0.000 | 0.000 | 5.74 |
| F vacancy at −1 | 12.827 | −0.075 | 0.089 | 9.16 |

At charge 0, with the atoms of charge −1, VASP ended with these iterations and levels, in eV.

```
       N       E                     dE             d eps       ncg     rms          rms(c)
DAV:   1    -0.752364194707E+03   -0.75236E+03   -0.99967E-05   704   0.308E-02    0.535E-03
DAV:   2    -0.752364199014E+03   -0.43065E-05   -0.21110E-05   704   0.165E-02    0.622E-03
DAV:   3    -0.752364200029E+03   -0.10154E-05   -0.71976E-06   696   0.871E-03    0.769E-03
DAV:   4    -0.752364199691E+03    0.33856E-06   -0.27696E-06   672   0.612E-03
   1 F= -.75236420E+03 E0= -.75236420E+03  d E =-.695502E-24  mag=     1.0000

  free  energy   TOTEN  =      -752.36419969 eV
  energy  without entropy=     -752.36419969  energy(sigma->0) =     -752.36419969

 spin component 1
 k-point     1 :       0.2300    0.2700   -0.2500
  band No.  band energies     occupation
    280       1.0005      1.00000
    281       1.0327      1.00000
    282       1.2593      1.00000
    283       1.3389      1.00000
    284       1.3976      1.00000
    285       1.5754      1.00000
    286       5.0028      0.00000
    287       5.2502      0.00000
    288       5.6193      0.00000
    289       6.2447      0.00000
    290       6.4121      0.00000
    291       6.5056      0.00000
 spin component 2
 k-point     1 :       0.2300    0.2700   -0.2500
  band No.  band energies     occupation
    279       0.8238      1.00000
    280       1.0119      1.00000
    281       1.0553      1.00000
    282       1.3292      1.00000
    283       1.3974      1.00000
    284       1.5768      1.00000
    285       2.4419      0.00000
    286       5.3041      0.00000
    287       5.6003      0.00000
    288       5.7739      0.00000
    289       6.2999      0.00000
    290       6.4504      0.00000
```

Its potentials at the atoms were these, and are compared with those of the old charge's relaxed cell. Its atoms are B 1 to 12, O 13 to 18, F 19 to 65 and Sn 66 to 77.

```
       1 -32.7546       2 -32.4628       3 -32.7322       4 -32.9721       5 -32.9018
       6 -33.2264       7 -32.7853       8 -32.5776       9 -33.4522      10 -33.0463
      11 -32.7453      12 -32.3477      13 -77.5007      14 -76.4390      15 -76.7132
      16 -77.0256      17 -76.5602      18 -76.6771      19 -81.3582      20 -81.7863
      21 -81.7029      22 -81.6456      23 -81.1844      24 -81.4558      25 -81.6898
      26 -81.2533      27 -81.4262      28 -81.6444      29 -80.8264      30 -80.9232
      31 -81.5001      32 -81.9258      33 -81.5339      34 -81.5371      35 -82.3092
      36 -81.6327      37 -81.3705      38 -81.3439      39 -82.2531      40 -81.6005
      41 -82.4582      42 -81.9928      43 -81.1798      44 -81.5304      45 -80.8293
      46 -80.9423      47 -81.3831      48 -81.3637      49 -81.7703      50 -81.3092
      51 -81.7693      52 -82.3752      53 -81.3060      54 -81.4251      55 -82.3469
      56 -82.5864      57 -81.9724      58 -80.8890      59 -81.1916      60 -80.7277
      61 -81.2349      62 -81.0778      63 -81.9037      64 -81.7930      65 -81.8501
      66-109.4544      67-110.7004      68-108.9750      69-109.2017      70-109.4822
      71-109.6683      72-110.8705      73-108.9324      74-109.4338      75-109.5098
      76-109.1434      77-109.2714
```

Here p = 0.775, and C = 0.086 V with a scatter of 0.079 V, so the correction is 0.089 − 0.7292 × (−0.225)² + 0.7292 × (0.775)² − (0.775)(0.086) − (+1)(−0.075) = +0.499 eV. Charge 0 then relaxes by (−752.3642 + (0.499)) − (−753.9302 + (0.000)) = 2.06 eV.

At charge −1, with the atoms of charge 0, VASP ended with these iterations and levels, in eV.

```
       N       E                     dE             d eps       ncg     rms          rms(c)
...
DAV:   4    -0.748326824927E+03    0.46400E-01   -0.30678E-01   704   0.190E+00    0.102E+00
DAV:   5    -0.748328364286E+03   -0.15394E-02   -0.16407E-01   696   0.111E+00    0.532E-01
DAV:   6    -0.748332707366E+03   -0.43431E-02   -0.23538E-02   784   0.383E-01    0.568E-01
DAV:   7    -0.748326573864E+03    0.61335E-02   -0.15960E-02   720   0.499E-01    0.230E-01
DAV:   8    -0.748326278892E+03    0.29497E-03   -0.11329E-02   696   0.295E-01    0.762E-02
DAV:   9    -0.748326285010E+03   -0.61178E-05   -0.51487E-04   472   0.716E-02
   1 F= -.74832629E+03 E0= -.74832629E+03  d E =-.108600E-30

  free  energy   TOTEN  =      -748.32628501 eV
  energy  without entropy=     -748.32628501  energy(sigma->0) =     -748.32628501

 k-point     1 :       0.2300    0.2700   -0.2500
  band No.  band energies     occupation
    280       0.8570      2.00000
    281       1.0480      2.00000
    282       1.1532      2.00000
    283       1.1838      2.00000
    284       1.4659      2.00000
    285       5.6938      2.00000
    286       6.0682      0.00000
    287       6.1740      0.00000
    288       6.2423      0.00000
    289       6.3211      0.00000
    290       6.4387      0.00000
    291       6.6035      0.00000
```

Its potentials at the atoms were these, and are compared with those of the old charge's relaxed cell. Its atoms are B 1 to 12, O 13 to 18, F 19 to 65 and Sn 66 to 77.

```
       1 -33.0309       2 -32.9280       3 -32.8256       4 -33.1460       5 -32.6116
       6 -32.7891       7 -32.8474       8 -33.1074       9 -33.5913      10 -32.8426
      11 -32.9038      12 -32.6681      13 -77.4507      14 -76.8263      15 -77.0191
      16 -76.4631      17 -76.6576      18 -76.8171      19 -81.9621      20 -81.7726
      21 -80.8110      22 -80.7976      23 -81.6343      24 -81.7523      25 -82.0516
      26 -81.6682      27 -81.8915      28 -81.6242      29 -81.4528      30 -81.5291
      31 -81.7564      32 -81.5060      33 -81.7912      34 -82.1075      35 -81.5053
      36 -81.5681      37 -81.3776      38 -81.5633      39 -81.4369      40 -81.4913
      41 -81.1303      42 -82.2349      43 -81.8663      44 -81.6667      45 -80.9549
      46 -81.1641      47 -81.7982      48 -81.6756      49 -82.0921      50 -81.8683
      51 -81.5309      52 -82.9596      53 -81.1095      54 -81.4019      55 -81.5112
      56 -83.0249      57 -81.8506      58 -81.1163      59 -81.6622      60 -81.3044
      61 -81.4870      62 -81.4293      63 -81.5784      64 -82.0247      65 -81.9721
      66-109.3796      67-107.7932      68-109.4645      69-109.8056      70-109.5980
      71-109.6474      72-107.9999      73-109.4965      74-109.3877      75-109.6934
      76-109.3967      77-109.5911
```

Here p = 0.000, and C = −0.141 V with a scatter of 0.130 V, so the correction is 0.000 − 0.7292 × (0.000)² + 0.7292 × (−1.000)² − (−1.000)(−0.141) − (−1)(0.000) = +0.588 eV. Charge −1 then relaxes by (−748.3263 + (0.588)) − (−749.7033 + (0.089)) = 1.88 eV.

The level is the difference of the two formation energies, 9.16 − (5.74) = 3.42 eV above the valence band. Between the two relaxed structures the atoms move by ΔQ = √(Σ m Δr²) = 17.90 amu^½ Å, and the furthest by 1.00 Å. Charge 0 is never the lowest, so it is metastable. ΔQ counts only the supercell's atoms, so the frequency takes the relaxation energies E′ before any correction, 1.566 eV at charge 0 and 1.377 eV at −1. Taking that one coordinate as harmonic, ħω = ħ√(2E′)/ΔQ is then 6.4 and 6.0 meV. The Huang–Rhys factors, the corrected energies over those, are 323.0 and 313.1. An emission band's width is √(8 ln 2) S_g ħω_g √(coth(ħω_e/2kT)/S_e), where g is the state that it ends in and e the one that it starts from.

| The carrier comes from or goes to the | Zero-phonon line (eV) | Absorption (eV) | Emission (eV) | Width at 300 K (eV) |
|---|---|---|---|---|
| conduction band | 5.41 − 3.42 = 1.99 | 1.99 + 2.06 = 4.05 ± 0.28 | 1.99 − 1.88 = 0.11 ± 0.14 | 0.70 |
| valence band | 3.42 | 3.42 + 1.88 = 5.30 ± 0.14 | 3.42 − 2.06 = 1.36 ± 0.28 | 0.81 |

### The F-on-O antisite (+1/0)

Among the native defects, the two relaxed states gave these values.

| State | E_defect − E_perfect (eV) | Far atoms' constant (V) | E_corr (eV) | E_f against the pure elements, at E_F = 0 (eV) |
|---|---|---|---|---|
| F-on-O antisite at +1 | −0.261 | 0.054 | 0.110 | −2.07 |
| F-on-O antisite at 0 | 5.078 | 0.000 | 0.000 | 2.26 |

At charge +1, with the atoms of charge 0, VASP ended with these iterations and levels, in eV.

```
       N       E                     dE             d eps       ncg     rms          rms(c)
...
DAV:   4    -0.761538895857E+03    0.12795E-01   -0.10719E-01   672   0.104E+00    0.908E-01
DAV:   5    -0.761536712441E+03    0.21834E-02   -0.66081E-02   736   0.828E-01    0.309E-01
DAV:   6    -0.761536910259E+03   -0.19782E-03   -0.14153E-02   672   0.282E-01    0.302E-01
DAV:   7    -0.761535138409E+03    0.17718E-02   -0.61550E-03   640   0.325E-01    0.968E-02
DAV:   8    -0.761535254297E+03   -0.11589E-03   -0.27847E-03   696   0.144E-01    0.666E-02
DAV:   9    -0.761535283996E+03   -0.29700E-04   -0.26160E-04   368   0.656E-02
   1 F= -.76153528E+03 E0= -.76153528E+03  d E =-.673765E-33

  free  energy   TOTEN  =      -761.53528400 eV
  energy  without entropy=     -761.53528400  energy(sigma->0) =     -761.53528400

 k-point     1 :       0.2300    0.2700   -0.2500
  band No.  band energies     occupation
    283       0.7595      2.00000
    284       1.0402      2.00000
    285       1.2317      2.00000
    286       1.3518      2.00000
    287       1.4592      2.00000
    288       1.4661      2.00000
    289       3.8616      0.00000
    290       5.3342      0.00000
    291       5.4539      0.00000
    292       6.1468      0.00000
    293       6.3714      0.00000
    294       6.4787      0.00000
```

Its potentials at the atoms were these, and are compared with those of the old charge's relaxed cell. Its atoms are B 1 to 12, O 13 to 17, F 18 to 66 and Sn 67 to 78.

```
       1 -32.3958       2 -32.6933       3 -32.9223       4 -32.6629       5 -32.5048
       6 -32.6766       7 -32.8421       8 -32.4998       9 -32.4424      10 -33.8023
      11 -33.4957      12 -32.5211      13 -76.4191      14 -76.6576      15 -76.3512
      16 -76.5731      17 -76.4453      18 -81.4184      19 -81.1760      20 -81.4343
      21 -81.0372      22 -81.6063      23 -81.1517      24 -81.5897      25 -81.5902
      26 -81.8678      27 -81.4793      28 -81.2178      29 -81.7268      30 -81.1396
      31 -81.9574      32 -82.3338      33 -81.8373      34 -81.3781      35 -81.3483
      36 -81.1791      37 -81.2642      38 -81.2281      39 -81.3169      40 -81.5850
      41 -82.1095      42 -81.1802      43 -82.0534      44 -81.0170      45 -80.9537
      46 -81.2631      47 -81.7867      48 -81.6577      49 -81.6860      50 -83.5636
      51 -82.3825      52 -81.1814      53 -80.9201      54 -80.9693      55 -82.3965
      56 -81.2078      57 -81.5269      58 -82.2093      59 -81.2469      60 -81.8752
      61 -81.4373      62 -81.4308      63 -81.3028      64 -81.8197      65 -82.1777
      66 -81.8077      67-109.0540      68-109.3363      69-109.1985      70-109.5197
      71-109.0259      72-110.7771      73-109.1298      74-109.4369      75-108.9707
      76-109.2342      77-111.3387      78-109.3809
```

Here p = 0.000, and C = 0.115 V with a scatter of 0.148 V, so the correction is 0.000 − 0.7292 × (0.000)² + 0.7292 × (1.000)² − (1.000)(0.115) − (+1)(0.000) = +0.614 eV. Charge +1 then relaxes by (−761.5353 + (0.614)) − (−762.7911 + (0.110)) = 1.76 eV.

At charge 0, with the atoms of charge +1, VASP ended with these iterations and levels, in eV.

```
       N       E                     dE             d eps       ncg     rms          rms(c)
DAV:   1    -0.756637597738E+03   -0.75664E+03   -0.36551E-03   824   0.740E-02    0.401E-02
DAV:   2    -0.756637612598E+03   -0.14860E-04   -0.22940E-04   696   0.397E-02    0.299E-02
DAV:   3    -0.756637611121E+03    0.14770E-05   -0.47309E-05   704   0.366E-02    0.215E-02
DAV:   4    -0.756637606847E+03    0.42736E-05   -0.19808E-04   712   0.871E-02
   1 F= -.75663761E+03 E0= -.75663421E+03  d E =-.679531E-02  mag=     1.0000

  free  energy   TOTEN  =      -756.63760685 eV
  energy  without entropy=     -756.63081154  energy(sigma->0) =     -756.63420919

 spin component 1
 k-point     1 :       0.2300    0.2700   -0.2500
  band No.  band energies     occupation
    284       0.9481      1.00000
    285       1.0691      1.00000
    286       1.1979      1.00000
    287       1.2527      1.00000
    288       1.2744      1.00000
    289       6.1347      0.84306
    290       6.1632      0.15694
    291       6.2729      0.00000
    292       6.3435      0.00000
    293       6.3927      0.00000
    294       6.4665      0.00000
    295       6.6242      0.00000
 spin component 2
 k-point     1 :       0.2300    0.2700   -0.2500
  band No.  band energies     occupation
    283       0.8664      1.00000
    284       0.9948      1.00000
    285       1.1116      1.00000
    286       1.2433      1.00000
    287       1.2995      1.00000
    288       1.3162      1.00000
    289       6.2801      0.00000
    290       6.3243      0.00000
    291       6.4284      0.00000
    292       6.4657      0.00000
    293       6.5141      0.00000
    294       6.5500      0.00000
```

Its potentials at the atoms were these, and are compared with those of the old charge's relaxed cell. Its atoms are B 1 to 12, O 13 to 17, F 18 to 66 and Sn 67 to 78.

```
       1 -32.7730       2 -32.7777       3 -32.6623       4 -33.0521       5 -32.8545
       6 -32.7328       7 -32.7061       8 -32.7229       9 -32.7527      10 -33.7231
      11 -33.5918      12 -32.7365      13 -76.7904      14 -76.6031      15 -76.6285
      16 -76.6467      17 -76.6936      18 -81.5948      19 -81.6391      20 -81.1499
      21 -81.3485      22 -81.5278      23 -81.5028      24 -81.8616      25 -81.7943
      26 -82.2462      27 -81.3440      28 -81.3304      29 -81.3917      30 -81.6593
      31 -81.4063      32 -81.7941      33 -81.9244      34 -81.4663      35 -81.9264
      36 -81.2121      37 -81.3699      38 -81.5276      39 -81.5326      40 -81.8315
      41 -81.7016      42 -81.3731      43 -81.3920      44 -81.1883      45 -81.3409
      46 -81.3776      47 -81.4958      48 -81.7549      49 -81.8868      50 -83.4571
      51 -82.2510      52 -81.5954      53 -81.2248      54 -81.1552      55 -82.1273
      56 -81.4005      57 -81.7133      58 -82.2659      59 -81.4171      60 -81.9684
      61 -81.2019      62 -81.2924      63 -81.3891      64 -82.0545      65 -82.1873
      66 -82.0034      67-109.2807      68-109.4499      69-109.1887      70-109.3196
      71-109.1193      72-109.4104      73-109.2090      74-109.3672      75-109.1190
      76-109.4395      77-109.4664      78-109.2798
```

Here p = −0.775, and C = −0.228 V with a scatter of 0.115 V, so the correction is 0.110 − 0.7292 × (0.225)² + 0.7292 × (−0.775)² − (−0.775)(−0.228) − (−1)(0.054) = +0.389 eV. Charge 0 then relaxes by (−756.6342 + (0.389)) − (−757.4520 + (0.000)) = 1.21 eV. At these atoms the electron is spread widely enough to count as a band's, so the defect's own relaxation energy may be larger than this.

The level is the difference of the two formation energies, 2.26 − (−2.07) = 4.33 eV above the valence band. Charge 0 is never the lowest, so it is metastable. A carrier spread out at the other charge's atoms, so the marked energies may be only bounds, with no band shape.

| The carrier comes from or goes to the | Zero-phonon line (eV) | Absorption (eV) | Emission (eV) | Width at 300 K (eV) |
|---|---|---|---|---|
| conduction band | 5.41 − 4.33 = 1.08 | 1.08 + 1.76 = 2.83 ± 0.15 | 1.08 − 1.21 = −0.13 ± 0.19 or less (so no light) |  |
| valence band | 4.33 | 4.33 + 1.21 = 5.54 ± 0.19 or more | 4.33 − 1.76 = 2.57 ± 0.15 |  |

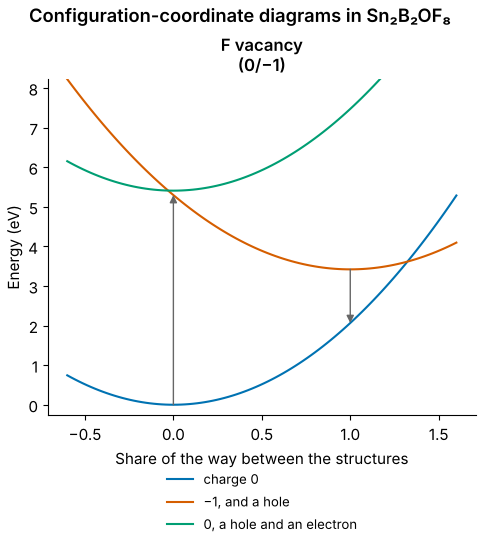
For one transition that has a band shape, each charge state's energy along the straight line between the two relaxed structures, drawn as a parabola through its two calculated points. The arrow up is absorption of an electron from the valence band into the defect, and any arrow down is emission as a hole is caught. The green curve is the blue one raised by the gap.

### Limits

Only two points fix each parabola, so a large change of structure is described roughly. No transition's strength was calculated, nor the rate at which it would pass without light, so these are where bands would lie and not how bright they would be. An absorption above the gap would be hidden by the crystal's own. The error bars leave out the cell's size and the functional.
